# Simulated properties of TiXeO3, polymorph S7 (part 1 of 2)

The nominal charges in TiXeO3 are Ti +4, Xe +2 and O -2. A structure search gave the polymorphs and their orderings their names. “The learned potential” is the interatomic potential of that search. PET-MAD and PET-OMat are open learned potentials, and are named wherever they're used. Our DFT code, like VASP, is a plane-wave DFT code. These logs supplement a report on the compound, whose other calculations supply the inputs that aren't derived here.

S7, an ordered state, as relaxed in r²SCAN+rVV10 with no U, in fractional coordinates:
P1; a 7.420, b 8.972, c 20.684, α 87.6, β 85.5, γ 90.0
Ti 0.995 0.201 0.451
Ti 0.722 0.024 0.558
Ti 0.496 0.534 0.451
Ti 0.222 0.357 0.558
Ti 0.995 0.867 0.451
Ti 0.222 0.691 0.558
Ti 0.495 0.201 0.451
Ti 0.222 0.024 0.558
Ti 0.995 0.534 0.451
Ti 0.722 0.357 0.558
Ti 0.495 0.867 0.451
Ti 0.722 0.691 0.558
Xe 0.182 0.486 0.087
Xe 0.930 0.793 0.755
Xe 0.290 0.747 0.256
Xe 0.933 0.306 0.746
Xe 0.285 0.241 0.265
Xe 0.222 0.806 0.927
Xe 0.673 0.765 0.085
Xe 0.431 0.045 0.748
Xe 0.789 0.996 0.254
Xe 0.430 0.560 0.754
Xe 0.789 0.505 0.259
Xe 0.742 0.499 0.923
O 0.834 0.063 0.888
O 0.711 0.186 0.608
O 0.739 0.198 0.480
O 0.978 0.027 0.529
O 0.158 0.910 0.102
O 0.007 0.039 0.401
O 0.608 0.251 0.126
O 0.210 0.519 0.608
O 0.239 0.532 0.480
O 0.478 0.360 0.529
O 0.690 0.998 0.892
O 0.507 0.372 0.401
O 0.171 0.030 0.126
O 0.709 0.853 0.608
O 0.739 0.865 0.480
O 0.478 0.693 0.529
O 0.229 0.384 0.905
O 0.508 0.706 0.401
O 0.461 0.205 0.996
O 0.211 0.186 0.608
O 0.239 0.198 0.480
O 0.478 0.027 0.529
O 0.882 0.110 0.028
O 0.506 0.039 0.401
O 0.235 0.265 0.880
O 0.712 0.519 0.608
O 0.739 0.531 0.481
O 0.978 0.360 0.529
O 0.450 0.075 0.014
O 0.006 0.372 0.401
O 0.015 0.174 0.004
O 0.212 0.853 0.608
O 0.239 0.864 0.480
O 0.978 0.694 0.529
O 0.694 0.355 0.102
O 0.004 0.706 0.401
Ti has 6 O at 1.81–2.20 Å; O–O contacts of 1.21 Å; Ti–Ti contacts of 2.99 Å.
By those neighbours, the Ti polyhedra share corners and edges with one another and form sheets; no two Xe share an anion. All the bonds between cations and anions together form isolated groups and sheets.

A calculation below may use another cell or other axes, or relax the structure again.

## Charges and bonding of TiXeO3 in polymorph S7

It is one ordered structure, in space group P1.

Bader's analysis divides space at the surfaces across which the electron density has no gradient, so that each nucleus has a basin. The basins were found in the density of all electrons, rebuilt from the projector-augmented waves, with the weights of Yu and Trinkle in critic2. The smooth valence density was then added up in them, since a grid can't resolve the cusps at the nuclei.

The cell has 60 atoms, and these vectors in Å, which fix the axes x, y and z and all fractional coordinates: a₁ = (7.4197, 0.0011, 0.0028); a₂ = (0.0039, 8.9718, 0.0059); a₃ = (1.6256, 0.8430, 20.6032). The density is that of r²SCAN+rVV10 in VASP at 600 eV, on a 3×2×1 mesh of k-points, and is tabulated on a grid of 108×144×300 points. No Hubbard U is added. The spins are parallel, as in the relaxation, which need not be the lowest order.

```
       N       E                     dE             d eps       ncg     rms          rms(c)
DAV:   1     0.893830918701E+04    0.89383E+04   -0.20736E+05  5032   0.171E+03
DAV:   2     0.142471467071E+04   -0.75136E+04   -0.70796E+04  7832   0.989E+02
DAV:   3    -0.703840803378E+03   -0.21286E+04   -0.20371E+04  9056   0.619E+02
DAV:   4    -0.103548951021E+04   -0.33165E+03   -0.32039E+03  9040   0.239E+02
DAV:   5    -0.107689060904E+04   -0.41401E+02   -0.40345E+02  8896   0.869E+01
DAV:   6    -0.108395574661E+04   -0.70651E+01   -0.68810E+01  8848   0.276E+01    0.612E+01
DAV:   7    -0.813134272791E+03    0.27082E+03   -0.95023E+01  8192   0.583E+01    0.374E+01
DAV:   8    -0.799374477310E+03    0.13760E+02   -0.38659E+02  8704   0.789E+01    0.431E+01
DAV:   9    -0.787584767808E+03    0.11790E+02   -0.10061E+02  8248   0.787E+01    0.140E+01
DAV:  10    -0.793538980475E+03   -0.59542E+01   -0.44137E+01  8568   0.267E+01    0.177E+01
DAV:  11    -0.786722674848E+03    0.68163E+01   -0.13861E+01  8504   0.222E+01    0.574E+00
DAV:  12    -0.786558310816E+03    0.16436E+00   -0.39628E+00  8864   0.913E+00    0.211E+00
DAV:  13    -0.786641404167E+03   -0.83093E-01   -0.90000E-01  8552   0.346E+00    0.157E+00
DAV:  14    -0.786629436700E+03    0.11967E-01   -0.10967E-01  8592   0.223E+00    0.922E-01
DAV:  15    -0.786619162279E+03    0.10274E-01   -0.67546E-02  8416   0.139E+00    0.618E-01
DAV:  16    -0.786617724332E+03    0.14379E-02   -0.30476E-02  8480   0.629E-01    0.604E-01
DAV:  17    -0.786611337210E+03    0.63871E-02   -0.73769E-03  8824   0.534E-01    0.272E-01
DAV:  18    -0.786608756521E+03    0.25807E-02   -0.78777E-03  8424   0.422E-01    0.127E-01
DAV:  19    -0.786608523708E+03    0.23281E-03   -0.19111E-03  8008   0.223E-01    0.798E-02
DAV:  20    -0.786608401878E+03    0.12183E-03   -0.56488E-04  8088   0.170E-01    0.901E-02
DAV:  21    -0.786608188753E+03    0.21312E-03   -0.61699E-04  7288   0.147E-01    0.291E-02
DAV:  22    -0.786608169691E+03    0.19062E-04   -0.24070E-04  6536   0.683E-02    0.254E-02
DAV:  23    -0.786608128665E+03    0.41026E-04   -0.31879E-05  3960   0.476E-02    0.199E-02
DAV:  24    -0.786608109439E+03    0.19226E-04   -0.56600E-05  4432   0.450E-02    0.209E-02
DAV:  25    -0.786608092672E+03    0.16767E-04   -0.16167E-05  3760   0.438E-02
   1 F= -.78660809E+03 E0= -.78660809E+03  d E =-.133542E-26  mag=    12.0017
```

This is critic2's table, with the atoms in order of atomic number. Volumes are in bohr³, each of 0.14818 Å³. The last column has the valence electrons in each basin, and the columns cp, ncp and mult, which label the sites, aren't used. Nor are Pop and Lap, the sums of the whole density and its Laplacian, which the cusps spoil.

```
* Integrated atomic properties
# Integrable properties 1 to 4
# Id   cp   ncp   Name  Z   mult     Volume            Pop             Lap          electrons
  1    1    1      O    8   --   1.25050030E+02  8.02794304E+00  2.51392010E-01  6.01377402E+00
  2    2    2      O    8   --   1.22727464E+02  9.01975454E+00 -1.61048249E-01  7.04224566E+00
  3    3    3      O    8   --   8.16733143E+01  9.25927482E+00 -4.58606394E-02  7.25682996E+00
  4    4    4      O    8   --   8.17136387E+01  9.22728657E+00  8.47325707E-02  7.25729224E+00
  5    5    5      O    8   --   1.24258687E+02  8.04395287E+00 -1.32258726E+00  6.01421813E+00
  6    6    6      O    8   --   1.23194659E+02  9.00442430E+00 -4.02900787E-02  7.04203121E+00
  7    7    7      O    8   --   1.26095599E+02  8.01483925E+00 -3.54018612E-03  6.01192764E+00
  8    8    8      O    8   --   1.23355529E+02  9.00172737E+00 -6.14222763E-02  7.04204565E+00
  9    9    9      O    8   --   8.17156487E+01  9.26173111E+00 -1.83448493E-02  7.25755606E+00
  10   10   10     O    8   --   8.17039015E+01  9.22931179E+00  9.40049582E-02  7.25703798E+00
  11   11   11     O    8   --   1.37681612E+02  7.96385172E+00  2.44266831E-02  6.01119114E+00
  12   12   12     O    8   --   1.22779086E+02  8.99929215E+00 -2.20376308E-02  7.04220706E+00
  13   13   13     O    8   --   1.28067258E+02  7.98776033E+00  2.79487099E-01  6.01227123E+00
  14   14   14     O    8   --   1.23555994E+02  8.99540860E+00 -6.30941949E-03  7.04169109E+00
  15   15   15     O    8   --   8.09226258E+01  9.25396251E+00 -2.40823163E-02  7.25660000E+00
  16   16   16     O    8   --   8.10157702E+01  9.22372217E+00  6.23324425E-02  7.25683090E+00
  17   17   17     O    8   --   1.24207760E+02  7.97615728E+00 -7.33301418E-01  6.01508061E+00
  18   18   18     O    8   --   1.23618998E+02  9.02041686E+00 -1.23030671E-02  7.04179141E+00
  19   19   19     O    8   --   1.16715692E+02  7.98722767E+00 -4.71131114E-02  6.01276528E+00
  20   20   20     O    8   --   1.22536663E+02  9.02222917E+00 -8.32249229E-02  7.04162821E+00
  21   21   21     O    8   --   8.02859307E+01  9.25789797E+00  3.20343229E-02  7.25683745E+00
  22   22   22     O    8   --   8.03456458E+01  9.22044071E+00  3.32257526E-02  7.25648863E+00
  23   23   23     O    8   --   1.17707388E+02  7.99123092E+00 -7.66115711E-02  6.00918812E+00
  24   24   24     O    8   --   1.23271795E+02  8.99225513E+00  2.86767223E-05  7.04143113E+00
  25   25   25     O    8   --   1.29161176E+02  8.00609658E+00 -1.44358508E+00  6.01073089E+00
  26   26   26     O    8   --   1.23312525E+02  9.02468737E+00 -8.35677882E-02  7.04142922E+00
  27   27   27     O    8   --   8.03655446E+01  9.24929874E+00 -1.38896847E-01  7.25637020E+00
  28   28   28     O    8   --   8.03274245E+01  9.22158522E+00 -1.79033218E-01  7.25664409E+00
  29   29   29     O    8   --   1.13910010E+02  8.01556962E+00 -9.51578589E-03  6.00955738E+00
  30   30   30     O    8   --   1.22421433E+02  8.99281568E+00 -1.71848903E-01  7.04173363E+00
  31   31   31     O    8   --   1.15254812E+02  7.99341780E+00 -3.55059473E-03  6.00815669E+00
  32   32   32     O    8   --   1.23459978E+02  9.03350287E+00  1.03302332E-01  7.04165381E+00
  33   33   33     O    8   --   8.13327596E+01  9.26252989E+00 -9.59823358E-03  7.25733118E+00
  34   34   34     O    8   --   8.11531066E+01  9.22951428E+00  6.13063298E-02  7.25707053E+00
  35   35   35     O    8   --   1.25202128E+02  8.00692395E+00  8.30422674E-02  6.01607556E+00
  36   36   36     O    8   --   1.23713411E+02  8.98630389E+00 -4.22200768E-02  7.04161812E+00
  37   37   37     Ti   22  --   5.01176010E+01  1.89931630E+01  9.54801483E-03  9.70891958E+00
  38   38   38     Ti   22  --   5.01433023E+01  1.89438747E+01 -2.62941790E-02  9.70879930E+00
  39   39   39     Ti   22  --   5.01457005E+01  1.89761509E+01  3.57341644E-02  9.70892096E+00
  40   40   40     Ti   22  --   5.01426645E+01  1.89431088E+01 -5.64088003E-02  9.70914141E+00
  41   41   41     Ti   22  --   5.02238945E+01  1.89750576E+01  1.56951087E-02  9.70904919E+00
  42   42   42     Ti   22  --   5.02021791E+01  1.89408395E+01 -1.96793301E-01  9.70904376E+00
  43   43   43     Ti   22  --   5.01860767E+01  1.90081570E+01  1.83348440E-02  9.70886934E+00
  44   44   44     Ti   22  --   5.02211619E+01  1.89564201E+01 -4.08418323E-02  9.70941402E+00
  45   45   45     Ti   22  --   5.02165281E+01  1.89781283E+01  1.67249381E-02  9.70946703E+00
  46   46   46     Ti   22  --   5.01977298E+01  1.89386564E+01 -9.15445598E-03  9.70889523E+00
  47   47   47     Ti   22  --   5.02494705E+01  1.90332660E+01  3.64100532E-02  9.70945093E+00
  48   48   48     Ti   22  --   5.02410709E+01  1.89380330E+01 -2.32180308E-02  9.70936596E+00
  49   49   49     Xe   54  --   4.04671690E+02  5.31243405E+01  4.54056750E-02  7.97688494E+00
  50   50   50     Xe   54  --   3.87166526E+02  5.16628656E+01 -1.45752873E-01  7.98481966E+00
  51   51   51     Xe   54  --   3.85725792E+02  5.16509067E+01  4.74621744E-01  7.98374921E+00
  52   52   52     Xe   54  --   3.78615677E+02  5.46947154E+01  7.23567323E-01  7.97732843E+00
  53   53   53     Xe   54  --   3.76838821E+02  5.18687947E+01  5.92802163E-02  7.97604100E+00
  54   54   54     Xe   54  --   4.12282832E+02  7.99984543E+01  1.58999277E+00  7.97738638E+00
  55   55   55     Xe   54  --   4.05038265E+02  5.19635125E+01  8.92474060E-01  7.97880690E+00
  56   56   56     Xe   54  --   3.85776662E+02  5.12326253E+01  6.51250522E-02  7.97771245E+00
  57   57   57     Xe   54  --   3.93605306E+02  5.22859099E+01 -2.83257227E-01  7.98114975E+00
  58   58   58     Xe   54  --   3.87780828E+02  5.17220871E+01 -1.06582635E-01  7.98401449E+00
  59   59   59     Xe   54  --   3.86153575E+02  5.28058332E+01  5.12419166E-01  7.98345196E+00
  60   60   60     Xe   54  --   4.15090234E+02  5.92429453E+01  2.35482798E-02  7.97999307E+00
------------------------------------------------------------------------------------------------
  Sum                            9.25484859E+03  1.20488219E+03 -1.27880415E-11  4.56000007E+02
```

critic2 took 15.5 s, reading the grids included, with 16 threads (AMD EPYC).

The basins hold 456.000 of the cell's 456 valence electrons, and fill 1371.43 of its 1371.43 Å³. An atom's charge is the valence count that the calculation gives it, less the electrons N in its basin. Its radius is that of a sphere of the basin's volume.

The moments are sums of VASP's spin density in soft-edged spheres round the atoms, as large as can be without overlapping (radii O 0.55 Å). They miss the spin between the spheres, so they can lie below VASP's projected moments.

| Site | Atoms | Fractional position | Valence | N | Charge (e) | Volume (Å³) | Radius (Å) | Moment in a sphere (μB) |
| --- | --- | --- | --- | --- | --- | --- | --- | --- |
| Ti1 | 1 | 0.995 0.201 0.451 | 12 | 9.709 | +2.291 | 7.43 | 1.21 | 0.00 |
| Ti2 | 1 | 0.722 0.024 0.558 | 12 | 9.709 | +2.291 | 7.43 | 1.21 | 0.00 |
| Ti3 | 1 | 0.496 0.534 0.451 | 12 | 9.709 | +2.291 | 7.43 | 1.21 | 0.00 |
| Ti4 | 1 | 0.222 0.357 0.558 | 12 | 9.709 | +2.291 | 7.43 | 1.21 | 0.00 |
| Ti5 | 1 | 0.995 0.867 0.451 | 12 | 9.709 | +2.291 | 7.44 | 1.21 | 0.00 |
| Ti6 | 1 | 0.222 0.691 0.558 | 12 | 9.709 | +2.291 | 7.44 | 1.21 | 0.00 |
| Ti7 | 1 | 0.495 0.201 0.451 | 12 | 9.709 | +2.291 | 7.44 | 1.21 | 0.00 |
| Ti8 | 1 | 0.222 0.024 0.558 | 12 | 9.709 | +2.291 | 7.44 | 1.21 | 0.00 |
| Ti9 | 1 | 0.995 0.534 0.451 | 12 | 9.710 | +2.290 | 7.44 | 1.21 | 0.00 |
| Ti10 | 1 | 0.722 0.357 0.558 | 12 | 9.709 | +2.291 | 7.44 | 1.21 | 0.00 |
| Ti11 | 1 | 0.495 0.867 0.451 | 12 | 9.710 | +2.290 | 7.45 | 1.21 | 0.00 |
| Ti12 | 1 | 0.722 0.691 0.558 | 12 | 9.709 | +2.291 | 7.44 | 1.21 | 0.00 |
| Xe1 | 1 | 0.182 0.486 0.087 | 8 | 7.977 | +0.023 | 59.97 | 2.43 | +0.01 |
| Xe2 | 1 | 0.930 0.793 0.755 | 8 | 7.985 | +0.015 | 57.37 | 2.39 | 0.00 |
| Xe3 | 1 | 0.290 0.747 0.256 | 8 | 7.984 | +0.016 | 57.16 | 2.39 | 0.00 |
| Xe4 | 1 | 0.933 0.306 0.746 | 8 | 7.977 | +0.023 | 56.11 | 2.37 | 0.00 |
| Xe5 | 1 | 0.285 0.241 0.265 | 8 | 7.976 | +0.024 | 55.84 | 2.37 | 0.00 |
| Xe6 | 1 | 0.222 0.806 0.927 | 8 | 7.977 | +0.023 | 61.09 | 2.44 | +0.01 |
| Xe7 | 1 | 0.673 0.765 0.085 | 8 | 7.979 | +0.021 | 60.02 | 2.43 | +0.01 |
| Xe8 | 1 | 0.431 0.045 0.748 | 8 | 7.978 | +0.022 | 57.17 | 2.39 | 0.00 |
| Xe9 | 1 | 0.789 0.996 0.254 | 8 | 7.981 | +0.019 | 58.33 | 2.41 | 0.00 |
| Xe10 | 1 | 0.430 0.560 0.754 | 8 | 7.984 | +0.016 | 57.46 | 2.39 | 0.00 |
| Xe11 | 1 | 0.789 0.505 0.259 | 8 | 7.984 | +0.016 | 57.22 | 2.39 | 0.00 |
| Xe12 | 1 | 0.742 0.499 0.923 | 8 | 7.980 | +0.020 | 61.51 | 2.45 | +0.01 |
| O1 | 1 | 0.834 0.063 0.888 | 6 | 6.014 | -0.014 | 18.53 | 1.64 | +0.58 |
| O2 | 1 | 0.711 0.186 0.608 | 6 | 7.042 | -1.042 | 18.19 | 1.63 | 0.00 |
| O3 | 1 | 0.739 0.198 0.480 | 6 | 7.257 | -1.257 | 12.10 | 1.42 | 0.00 |
| O4 | 1 | 0.978 0.027 0.529 | 6 | 7.257 | -1.257 | 12.11 | 1.42 | 0.00 |
| O5 | 1 | 0.158 0.910 0.102 | 6 | 6.014 | -0.014 | 18.41 | 1.64 | +0.58 |
| O6 | 1 | 0.007 0.039 0.401 | 6 | 7.042 | -1.042 | 18.26 | 1.63 | 0.00 |
| O7 | 1 | 0.608 0.251 0.126 | 6 | 6.012 | -0.012 | 18.69 | 1.65 | +0.58 |
| O8 | 1 | 0.210 0.519 0.608 | 6 | 7.042 | -1.042 | 18.28 | 1.63 | 0.00 |
| O9 | 1 | 0.239 0.532 0.480 | 6 | 7.258 | -1.258 | 12.11 | 1.42 | 0.00 |
| O10 | 1 | 0.478 0.360 0.529 | 6 | 7.257 | -1.257 | 12.11 | 1.42 | 0.00 |
| O11 | 1 | 0.690 0.998 0.892 | 6 | 6.011 | -0.011 | 20.40 | 1.70 | +0.58 |
| O12 | 1 | 0.507 0.372 0.401 | 6 | 7.042 | -1.042 | 18.19 | 1.63 | 0.00 |
| O13 | 1 | 0.171 0.030 0.126 | 6 | 6.012 | -0.012 | 18.98 | 1.65 | +0.58 |
| O14 | 1 | 0.709 0.853 0.608 | 6 | 7.042 | -1.042 | 18.31 | 1.64 | 0.00 |
| O15 | 1 | 0.739 0.865 0.480 | 6 | 7.257 | -1.257 | 11.99 | 1.42 | 0.00 |
| O16 | 1 | 0.478 0.693 0.529 | 6 | 7.257 | -1.257 | 12.01 | 1.42 | 0.00 |
| O17 | 1 | 0.229 0.384 0.905 | 6 | 6.015 | -0.015 | 18.41 | 1.64 | +0.58 |
| O18 | 1 | 0.508 0.706 0.401 | 6 | 7.042 | -1.042 | 18.32 | 1.64 | 0.00 |
| O19 | 1 | 0.461 0.205 0.996 | 6 | 6.013 | -0.013 | 17.30 | 1.60 | +0.58 |
| O20 | 1 | 0.211 0.186 0.608 | 6 | 7.042 | -1.042 | 18.16 | 1.63 | 0.00 |
| O21 | 1 | 0.239 0.198 0.480 | 6 | 7.257 | -1.257 | 11.90 | 1.42 | 0.00 |
| O22 | 1 | 0.478 0.027 0.529 | 6 | 7.256 | -1.256 | 11.91 | 1.42 | 0.00 |
| O23 | 1 | 0.882 0.110 0.028 | 6 | 6.009 | -0.009 | 17.44 | 1.61 | +0.58 |
| O24 | 1 | 0.506 0.039 0.401 | 6 | 7.041 | -1.041 | 18.27 | 1.63 | 0.00 |
| O25 | 1 | 0.235 0.265 0.880 | 6 | 6.011 | -0.011 | 19.14 | 1.66 | +0.58 |
| O26 | 1 | 0.712 0.519 0.608 | 6 | 7.041 | -1.041 | 18.27 | 1.63 | 0.00 |
| O27 | 1 | 0.739 0.531 0.481 | 6 | 7.256 | -1.256 | 11.91 | 1.42 | 0.00 |
| O28 | 1 | 0.978 0.360 0.529 | 6 | 7.257 | -1.257 | 11.90 | 1.42 | 0.00 |
| O29 | 1 | 0.450 0.075 0.014 | 6 | 6.010 | -0.010 | 16.88 | 1.59 | +0.58 |
| O30 | 1 | 0.006 0.372 0.401 | 6 | 7.042 | -1.042 | 18.14 | 1.63 | 0.00 |
| O31 | 1 | 0.015 0.174 0.004 | 6 | 6.008 | -0.008 | 17.08 | 1.60 | +0.58 |
| O32 | 1 | 0.212 0.853 0.608 | 6 | 7.042 | -1.042 | 18.29 | 1.63 | 0.00 |
| O33 | 1 | 0.239 0.864 0.480 | 6 | 7.257 | -1.257 | 12.05 | 1.42 | 0.00 |
| O34 | 1 | 0.978 0.694 0.529 | 6 | 7.257 | -1.257 | 12.03 | 1.42 | 0.00 |
| O35 | 1 | 0.694 0.355 0.102 | 6 | 6.016 | -0.016 | 18.55 | 1.64 | +0.58 |
| O36 | 1 | 0.004 0.706 0.401 | 6 | 7.042 | -1.042 | 18.33 | 1.64 | 0.00 |

For an error bar the charges were found again in r²SCAN with lighter settings: 500 eV, a 2×1×1 mesh, a grid of 90×108×250 points and no rVV10.

```
* Integrated atomic properties
# Integrable properties 1 to 4
# Id   cp   ncp   Name  Z   mult     Volume            Pop             Lap          electrons
  1    1    1      O    8   --   1.25275957E+02  8.20948408E+00 -1.64297069E-01  6.01428328E+00
  2    2    2      O    8   --   1.23051037E+02  9.50167057E+00 -2.86156780E-01  7.03799282E+00
  3    3    3      O    8   --   8.17464217E+01  9.19096182E+00  1.31279539E-01  7.25670932E+00
  4    4    4      O    8   --   8.17678014E+01  9.39586816E+00  1.68172338E-01  7.25709300E+00
  5    5    5      O    8   --   1.24111422E+02  7.94113513E+00 -3.20131075E-01  6.01206202E+00
  6    6    6      O    8   --   1.23449988E+02  8.98654143E+00 -8.37453654E-02  7.03766776E+00
  7    7    7      O    8   --   1.26570732E+02  7.96188147E+00  1.33879866E-01  6.01129231E+00
  8    8    8      O    8   --   1.23581541E+02  9.36480308E+00 -9.81975963E-02  7.03763440E+00
  9    9    9      O    8   --   8.17526783E+01  9.18408909E+00  1.37461353E-01  7.25699038E+00
  10   10   10     O    8   --   8.17805356E+01  9.41684988E+00  1.27315115E-01  7.25712896E+00
  11   11   11     O    8   --   1.37599861E+02  8.26299601E+00 -6.11150801E-01  6.01063766E+00
  12   12   12     O    8   --   1.23103513E+02  8.97130144E+00 -2.92720828E-01  7.03792610E+00
  13   13   13     O    8   --   1.28054818E+02  7.92992396E+00  2.39421809E-02  6.01362372E+00
  14   14   14     O    8   --   1.23755794E+02  9.30790703E+00 -8.10027155E-02  7.03722960E+00
  15   15   15     O    8   --   8.09850798E+01  9.17778268E+00  9.58435570E-02  7.25624133E+00
  16   16   16     O    8   --   8.10655540E+01  9.40147563E+00  1.89633712E-01  7.25655926E+00
  17   17   17     O    8   --   1.23926696E+02  7.90018505E+00 -3.39384994E-01  6.01140797E+00
  18   18   18     O    8   --   1.23826878E+02  9.02583962E+00 -1.07252113E-01  7.03732426E+00
  19   19   19     O    8   --   1.16811458E+02  8.00397177E+00  8.97415852E-02  6.01382133E+00
  20   20   20     O    8   --   1.22849448E+02  9.52293528E+00 -5.43532580E-01  7.03741971E+00
  21   21   21     O    8   --   8.03132046E+01  9.18403380E+00 -2.76673496E-01  7.25654311E+00
  22   22   22     O    8   --   8.03787062E+01  9.49013441E+00 -8.19302369E-02  7.25616022E+00
  23   23   23     O    8   --   1.17785007E+02  8.06202706E+00  2.06271335E-01  6.01024609E+00
  24   24   24     O    8   --   1.23504334E+02  8.97403764E+00 -5.17115199E-02  7.03711865E+00
  25   25   25     O    8   --   1.28562362E+02  8.02120080E+00 -1.54017338E-01  6.01318065E+00
  26   26   26     O    8   --   1.23523157E+02  9.44615206E+00 -7.52397224E-02  7.03704180E+00
  27   27   27     O    8   --   8.04056423E+01  9.18163218E+00  5.47263941E-03  7.25574533E+00
  28   28   28     O    8   --   8.03690878E+01  9.43467952E+00  1.88792864E-01  7.25659835E+00
  29   29   29     O    8   --   1.13871995E+02  7.93013075E+00 -1.19710922E-01  6.01052748E+00
  30   30   30     O    8   --   1.22729204E+02  8.96543739E+00 -3.75711515E-01  7.03750403E+00
  31   31   31     O    8   --   1.15191704E+02  8.01911002E+00 -8.68300624E-03  6.00781273E+00
  32   32   32     O    8   --   1.23645107E+02  9.41335407E+00 -1.76958540E-01  7.03718665E+00
  33   33   33     O    8   --   8.13829629E+01  9.19664513E+00  2.29374282E-01  7.25696784E+00
  34   34   34     O    8   --   8.12031600E+01  9.43140642E+00  2.02767933E-01  7.25682153E+00
  35   35   35     O    8   --   1.24928425E+02  7.90249933E+00  1.77679301E-01  6.01637154E+00
  36   36   36     O    8   --   1.23927295E+02  8.97566367E+00 -1.67082713E-01  7.03721712E+00
  37   37   37     Ti   22  --   4.97777610E+01  1.85618079E+01 -3.96089100E-02  9.71289963E+00
  38   38   38     Ti   22  --   4.98087359E+01  1.85798411E+01  4.89841499E-02  9.71282462E+00
  39   39   39     Ti   22  --   4.98087809E+01  1.86200405E+01 -4.03023629E-02  9.71291631E+00
  40   40   40     Ti   22  --   4.98082483E+01  1.85942714E+01  8.90170340E-02  9.71315302E+00
  41   41   41     Ti   22  --   4.98725389E+01  1.85501946E+01 -2.86422551E-02  9.71307879E+00
  42   42   42     Ti   22  --   4.98548539E+01  1.86121797E+01 -8.28769650E-02  9.71309393E+00
  43   43   43     Ti   22  --   4.98400908E+01  1.85265902E+01 -3.63887713E-02  9.71284527E+00
  44   44   44     Ti   22  --   4.98755418E+01  1.85976894E+01  2.60511140E-02  9.71338239E+00
  45   45   45     Ti   22  --   4.98713651E+01  1.85606622E+01  2.33565248E-03  9.71335846E+00
  46   46   46     Ti   22  --   4.98560832E+01  1.86269493E+01  9.43024181E-04  9.71292704E+00
  47   47   47     Ti   22  --   4.98974357E+01  1.85583600E+01 -3.99540587E-02  9.71344207E+00
  48   48   48     Ti   22  --   4.98903557E+01  1.86384968E+01  3.07156342E-02  9.71336493E+00
  49   49   49     Xe   54  --   4.05345082E+02  5.04949052E+01 -6.43870719E-02  7.97821630E+00
  50   50   50     Xe   54  --   3.87337872E+02  5.02160811E+01 -1.75478325E-01  7.98522977E+00
  51   51   51     Xe   54  --   3.85578078E+02  5.36128874E+01 -3.33082182E-01  7.98389911E+00
  52   52   52     Xe   54  --   3.78473402E+02  5.35637690E+01  6.48375382E-03  7.97745642E+00
  53   53   53     Xe   54  --   3.76554603E+02  5.32579916E+01  8.02437962E-01  7.97627923E+00
  54   54   54     Xe   54  --   4.12707117E+02  5.63188224E+01  4.39305013E-01  7.97885551E+00
  55   55   55     Xe   54  --   4.05387996E+02  5.01597881E+01  1.48702001E-03  7.98009063E+00
  56   56   56     Xe   54  --   3.85466239E+02  6.25359929E+01  7.15212315E-01  7.97783853E+00
  57   57   57     Xe   54  --   3.93483823E+02  5.09754800E+01 -8.24880615E-02  7.98151298E+00
  58   58   58     Xe   54  --   3.87739237E+02  4.95372154E+01  1.34185342E-01  7.98425605E+00
  59   59   59     Xe   54  --   3.86067326E+02  5.26414600E+01  3.17461134E-01  7.98374216E+00
  60   60   60     Xe   54  --   4.15757452E+02  5.51510865E+01  6.16253139E-01  7.98125517E+00
------------------------------------------------------------------------------------------------
  Sum                            9.25484859E+03  1.17977831E+03  1.03173026E-12  4.56000007E+02
```

critic2 took 7.8 s, reading the grids included, with 16 threads (AMD EPYC).

Then they were found with those settings in the hybrid HSE06.

```
       N       E                     dE             d eps       ncg     rms          rms(c)
DAV:   1    -0.508225316187E+03   -0.50823E+03   -0.11781E+01  3464   0.210E+01    0.716E+00
DAV:   2    -0.508111881871E+03    0.11343E+00   -0.77584E-01  4056   0.503E+00    0.556E+00
DAV:   3    -0.508025338775E+03    0.86543E-01   -0.30754E-01  4216   0.298E+00    0.427E+00
DAV:   4    -0.508020241299E+03    0.50975E-02   -0.58380E-02  3800   0.129E+00    0.323E+00
DAV:   5    -0.508006495392E+03    0.13746E-01   -0.21023E-02  3320   0.641E-01    0.238E+00
DAV:   6    -0.508002401616E+03    0.40938E-02   -0.11886E-02  2880   0.418E-01    0.175E+00
DAV:   7    -0.508000893898E+03    0.15077E-02   -0.32302E-03  1896   0.336E-01    0.131E+00
DAV:   8    -0.507999925221E+03    0.96868E-03   -0.23183E-03  1792   0.268E-01    0.974E-01
DAV:   9    -0.507999443649E+03    0.48157E-03   -0.12701E-03  1512   0.283E-01    0.725E-01
DAV:  10    -0.507999171133E+03    0.27252E-03   -0.11051E-03  1328   0.230E-01    0.538E-01
DAV:  11    -0.507999004578E+03    0.16655E-03   -0.88523E-04  1312   0.270E-01    0.398E-01
DAV:  12    -0.507998898079E+03    0.10650E-03   -0.85790E-04  1312   0.207E-01    0.293E-01
DAV:  13    -0.507998820773E+03    0.77306E-04   -0.68464E-04  1312   0.239E-01    0.215E-01
DAV:  14    -0.507998759994E+03    0.60779E-04   -0.62496E-04  1312   0.176E-01
   1 F= -.50799876E+03 E0= -.50799876E+03  d E =-.604600E-38  mag=    12.0000
```

```
* Integrated atomic properties
# Integrable properties 1 to 4
# Id   cp   ncp   Name  Z   mult     Volume            Pop             Lap          electrons
  1    1    1      O    8   --   1.25585032E+02  8.20922824E+00 -1.30367992E-01  6.01297421E+00
  2    2    2      O    8   --   1.23869225E+02  9.53885954E+00 -2.92642437E-01  7.07636472E+00
  3    3    3      O    8   --   8.18444626E+01  9.22667384E+00  1.36015014E-01  7.29308493E+00
  4    4    4      O    8   --   8.18668210E+01  9.43138821E+00  1.60134159E-01  7.29337811E+00
  5    5    5      O    8   --   1.24478355E+02  7.94150784E+00 -3.20415240E-01  6.01141800E+00
  6    6    6      O    8   --   1.24247174E+02  9.02398393E+00 -8.15391251E-02  7.07603679E+00
  7    7    7      O    8   --   1.26868068E+02  7.96133968E+00  1.32941095E-01  6.00974181E+00
  8    8    8      O    8   --   1.24372339E+02  9.40195376E+00 -1.08187990E-01  7.07590608E+00
  9    9    9      O    8   --   8.18560265E+01  9.21972793E+00  1.46349413E-01  7.29330365E+00
  10   10   10     O    8   --   8.18782412E+01  9.45239040E+00  1.24019606E-01  7.29346005E+00
  11   11   11     O    8   --   1.38154246E+02  8.26311060E+00 -5.39920574E-01  6.00962551E+00
  12   12   12     O    8   --   1.23924119E+02  9.00880277E+00 -2.92837944E-01  7.07636656E+00
  13   13   13     O    8   --   1.28399935E+02  7.92962632E+00  1.21706730E-02  6.01237286E+00
  14   14   14     O    8   --   1.24549051E+02  9.34514388E+00 -8.92747908E-02  7.07555046E+00
  15   15   15     O    8   --   8.11051723E+01  9.21342393E+00  1.00136352E-01  7.29252628E+00
  16   16   16     O    8   --   8.11881749E+01  9.43698063E+00  1.82593468E-01  7.29283283E+00
  17   17   17     O    8   --   1.24318514E+02  7.90048699E+00 -2.98203206E-01  6.01050522E+00
  18   18   18     O    8   --   1.24620303E+02  9.06326308E+00 -7.08854923E-02  7.07568825E+00
  19   19   19     O    8   --   1.16838689E+02  8.00344178E+00  8.59801716E-02  6.01121129E+00
  20   20   20     O    8   --   1.23664903E+02  9.56011149E+00 -5.28441616E-01  7.07578203E+00
  21   21   21     O    8   --   8.04654502E+01  9.21973082E+00 -2.61990298E-01  7.29287509E+00
  22   22   22     O    8   --   8.05192506E+01  9.52557221E+00 -2.95760959E-02  7.29239156E+00
  23   23   23     O    8   --   1.17870232E+02  8.06174098E+00  2.15000902E-01  6.00896310E+00
  24   24   24     O    8   --   1.24300072E+02  9.01146023E+00 -5.06895061E-02  7.07545572E+00
  25   25   25     O    8   --   1.28920491E+02  8.02090034E+00 -1.73860624E-01  6.01176462E+00
  26   26   26     O    8   --   1.24319171E+02  9.48328047E+00 -8.00021501E-02  7.07532098E+00
  27   27   27     O    8   --   8.05429452E+01  9.21723502E+00  2.51687836E-02  7.29200255E+00
  28   28   28     O    8   --   8.05150314E+01  9.47018503E+00  1.75631127E-01  7.29287923E+00
  29   29   29     O    8   --   1.13896109E+02  7.92970582E+00 -1.15564544E-01  6.00809506E+00
  30   30   30     O    8   --   1.23547030E+02  9.00290726E+00 -3.68760788E-01  7.07592537E+00
  31   31   31     O    8   --   1.15302504E+02  8.01891389E+00 -9.80920691E-03  6.00661011E+00
  32   32   32     O    8   --   1.24441274E+02  9.45052468E+00 -1.85699784E-01  7.07549571E+00
  33   33   33     O    8   --   8.14983781E+01  9.23229411E+00  2.35168591E-01  7.29327606E+00
  34   34   34     O    8   --   8.13216116E+01  9.46689005E+00  1.99924757E-01  7.29308542E+00
  35   35   35     O    8   --   1.25308510E+02  7.90268418E+00  2.01471678E-01  6.01551185E+00
  36   36   36     O    8   --   1.24722605E+02  9.01309526E+00 -1.71396251E-01  7.07557483E+00
  37   37   37     Ti   22  --   4.91486931E+01  1.84878995E+01 -2.99935270E-02  9.64034398E+00
  38   38   38     Ti   22  --   4.91771778E+01  1.85059103E+01  4.96447831E-02  9.64030157E+00
  39   39   39     Ti   22  --   4.91780344E+01  1.85461200E+01 -3.96124209E-02  9.64041047E+00
  40   40   40     Ti   22  --   4.91762834E+01  1.85203121E+01  9.21369146E-02  9.64061531E+00
  41   41   41     Ti   22  --   4.92390586E+01  1.84763096E+01 -2.60175563E-02  9.64060679E+00
  42   42   42     Ti   22  --   4.92238511E+01  1.85383115E+01 -6.76444659E-02  9.64062816E+00
  43   43   43     Ti   22  --   4.92083543E+01  1.84526676E+01 -4.34195595E-02  9.64031533E+00
  44   44   44     Ti   22  --   4.92417098E+01  1.85237549E+01  3.11883408E-02  9.64085715E+00
  45   45   45     Ti   22  --   4.92384397E+01  1.84867460E+01  4.92559523E-03  9.64085051E+00
  46   46   46     Ti   22  --   4.92229086E+01  1.85530380E+01  8.35798696E-04  9.64039241E+00
  47   47   47     Ti   22  --   4.92630811E+01  1.84844550E+01 -3.21693906E-02  9.64095166E+00
  48   48   48     Ti   22  --   4.92581688E+01  1.85646203E+01  3.23295066E-02  9.64086245E+00
  49   49   49     Xe   54  --   4.04629461E+02  5.04960956E+01 -5.89325152E-02  7.97604978E+00
  50   50   50     Xe   54  --   3.86936704E+02  5.02169731E+01 -1.62770436E-01  7.98506488E+00
  51   51   51     Xe   54  --   3.85216632E+02  5.36138656E+01 -3.38512261E-01  7.98361367E+00
  52   52   52     Xe   54  --   3.77874268E+02  5.35649295E+01  2.57781659E-02  7.97784633E+00
  53   53   53     Xe   54  --   3.75915372E+02  5.32590901E+01  8.01019447E-01  7.97632134E+00
  54   54   54     Xe   54  --   4.11910413E+02  5.63197544E+01  3.64790789E-01  7.97659747E+00
  55   55   55     Xe   54  --   4.04659525E+02  5.01607084E+01  7.50608585E-03  7.97755038E+00
  56   56   56     Xe   54  --   3.84888254E+02  6.25372017E+01  6.33900451E-01  7.97810155E+00
  57   57   57     Xe   54  --   3.93014627E+02  5.09767900E+01 -8.98971463E-02  7.98146877E+00
  58   58   58     Xe   54  --   3.87357252E+02  4.95382892E+01  1.18807462E-01  7.98420077E+00
  59   59   59     Xe   54  --   3.85632804E+02  5.26424372E+01  2.87674448E-01  7.98353595E+00
  60   60   60     Xe   54  --   4.15117995E+02  5.51521248E+01  5.05791353E-01  7.97916329E+00
------------------------------------------------------------------------------------------------
  Sum                            9.25484859E+03  1.17977697E+03 -1.02737818E-11  4.56000007E+02
```

The error bar is the root of the sum of the squares of the two changes in each element's mean. It covers the settings and the choice between these two functionals, and not the choice of how to divide space.

| Element | First run (e) | Lighter settings (e) | HSE06 (e) | ± |
| --- | --- | --- | --- | --- |
| Ti | +2.291 | +2.287 | +2.359 | 0.073 |
| Xe | +0.020 | +0.019 | +0.020 | 0.001 |
| O | -0.770 | -0.769 | -0.793 | 0.024 |

Hirshfeld's rule divides space otherwise. It shares the density at each point among the atoms in proportion to their free, neutral densities, and usually gives smaller charges. Here it was applied to the smooth valence density of the first run.

```
* Integrated atomic properties
# Integrable properties 1 to 4
# Id   cp   ncp   Name  Z   mult     Volume            Pop             Lap          electrons
  1    1    1      O    8   --   1.26228984E+02  8.02420804E+00 -6.33038446E-02  6.00997293E+00
  2    2    2      O    8   --   7.36821470E+01  8.29893641E+00 -1.93953340E+00  6.32265628E+00
  3    3    3      O    8   --   4.92985203E+01  8.30702888E+00 -2.64599915E+00  6.30711362E+00
  4    4    4      O    8   --   4.93160633E+01  8.27462172E+00 -2.64074330E+00  6.30715834E+00
  5    5    5      O    8   --   1.24147124E+02  8.04079967E+00 -6.11293348E-02  6.01098834E+00
  6    6    6      O    8   --   7.42038652E+01  8.28338822E+00 -1.93531114E+00  6.32222796E+00
  7    7    7      O    8   --   1.27156631E+02  8.01239020E+00 -5.16521935E-02  6.00940899E+00
  8    8    8      O    8   --   7.43676611E+01  8.28063231E+00 -1.93588450E+00  6.32219054E+00
  9    9    9      O    8   --   4.93280326E+01  8.30884112E+00 -2.64737069E+00  6.30719634E+00
  10   10   10     O    8   --   4.93090014E+01  8.27689188E+00 -2.64061368E+00  6.30714823E+00
  11   11   11     O    8   --   1.37196485E+02  7.96258868E+00 -3.50750733E-02  6.00987087E+00
  12   12   12     O    8   --   7.37805361E+01  8.27844330E+00 -1.93495521E+00  6.32258423E+00
  13   13   13     O    8   --   1.27457931E+02  7.98597089E+00 -4.32740227E-02  6.01041518E+00
  14   14   14     O    8   --   7.45158294E+01  8.27444464E+00 -1.93445182E+00  6.32196935E+00
  15   15   15     O    8   --   4.91744223E+01  8.30189877E+00 -2.64443856E+00  6.30706900E+00
  16   16   16     O    8   --   4.92068960E+01  8.27149241E+00 -2.63935005E+00  6.30713330E+00
  17   17   17     O    8   --   1.24665668E+02  7.97185285E+00 -5.26693294E-02  6.01069614E+00
  18   18   18     O    8   --   7.44986689E+01  8.29930428E+00 -1.93793170E+00  6.32191291E+00
  19   19   19     O    8   --   1.16502202E+02  7.98363145E+00 -3.75611322E-02  6.00910491E+00
  20   20   20     O    8   --   7.35964941E+01  8.30169993E+00 -1.93947171E+00  6.32232576E+00
  21   21   21     O    8   --   4.91030242E+01  8.30581660E+00 -2.64458666E+00  6.30728617E+00
  22   22   22     O    8   --   4.90825962E+01  8.26855400E+00 -2.63754380E+00  6.30713449E+00
  23   23   23     O    8   --   1.17943061E+02  7.98937229E+00 -3.59694609E-02  6.00728156E+00
  24   24   24     O    8   --   7.42897888E+01  8.27156109E+00 -1.93269879E+00  6.32197088E+00
  25   25   25     O    8   --   1.28142836E+02  8.00527114E+00 -5.05957935E-02  6.00983821E+00
  26   26   26     O    8   --   7.43818501E+01  8.30398669E+00 -1.93909867E+00  6.32196765E+00
  27   27   27     O    8   --   4.90736085E+01  8.29748494E+00 -2.64296715E+00  6.30709045E+00
  28   28   28     O    8   --   4.90946961E+01  8.26963287E+00 -2.63783674E+00  6.30722262E+00
  29   29   29     O    8   --   1.14603656E+02  8.01303222E+00 -4.66793423E-02  6.00694444E+00
  30   30   30     O    8   --   7.36020555E+01  8.27224367E+00 -1.93380414E+00  6.32238436E+00
  31   31   31     O    8   --   1.15273807E+02  7.99132210E+00 -3.23529284E-02  6.00601425E+00
  32   32   32     O    8   --   7.44848258E+01  8.31255511E+00 -1.94051228E+00  6.32194692E+00
  33   33   33     O    8   --   4.92700685E+01  8.30984658E+00 -2.64701958E+00  6.30717847E+00
  34   34   34     O    8   --   4.92342835E+01  8.27707619E+00 -2.64050709E+00  6.30716353E+00
  35   35   35     O    8   --   1.24518171E+02  8.00355354E+00 -5.89256965E-02  6.01262734E+00
  36   36   36     O    8   --   7.46135343E+01  8.26534199E+00 -1.93265607E+00  6.32189131E+00
  37   37   37     Ti   22  --   1.40349227E+02  2.06986489E+01  4.64192817E+00  1.14100512E+01
  38   38   38     Ti   22  --   1.41150791E+02  2.06485197E+01  4.64353574E+00  1.14091371E+01
  39   39   39     Ti   22  --   1.41068504E+02  2.06806673E+01  4.64275039E+00  1.14091546E+01
  40   40   40     Ti   22  --   1.40846887E+02  2.06478708E+01  4.64385988E+00  1.14095732E+01
  41   41   41     Ti   22  --   1.42158028E+02  2.06781326E+01  4.63855721E+00  1.14079046E+01
  42   42   42     Ti   22  --   1.41459666E+02  2.06445511E+01  4.64370373E+00  1.14085099E+01
  43   43   43     Ti   22  --   1.40549512E+02  2.07134637E+01  4.64132804E+00  1.14098285E+01
  44   44   44     Ti   22  --   1.41195278E+02  2.06603387E+01  4.64432777E+00  1.14090343E+01
  45   45   45     Ti   22  --   1.41032666E+02  2.06819672E+01  4.63804046E+00  1.14090242E+01
  46   46   46     Ti   22  --   1.41052168E+02  2.06433862E+01  4.64586566E+00  1.14093021E+01
  47   47   47     Ti   22  --   1.42143506E+02  2.07356324E+01  4.63746422E+00  1.14075962E+01
  48   48   48     Ti   22  --   1.41538849E+02  2.06409173E+01  4.64087375E+00  1.14080044E+01
  49   49   49     Xe   54  --   4.03863171E+02  5.31282725E+01  8.48289729E-02  7.98092618E+00
  50   50   50     Xe   54  --   3.71317354E+02  5.16220227E+01 -6.41602348E-02  7.94466769E+00
  51   51   51     Xe   54  --   3.69760461E+02  5.16102994E+01 -5.95185787E-02  7.94385577E+00
  52   52   52     Xe   54  --   3.64534000E+02  5.46461695E+01 -6.38767766E-02  7.92978906E+00
  53   53   53     Xe   54  --   3.63396712E+02  5.18179981E+01 -6.59294565E-02  7.92633727E+00
  54   54   54     Xe   54  --   4.11186851E+02  8.00014746E+01  8.01585663E-02  7.98051358E+00
  55   55   55     Xe   54  --   4.04812615E+02  5.19679283E+01  8.32871306E-02  7.98333718E+00
  56   56   56     Xe   54  --   3.71517779E+02  5.11851171E+01 -6.36827484E-02  7.93113403E+00
  57   57   57     Xe   54  --   3.77298827E+02  5.22461597E+01 -5.19433958E-02  7.94207039E+00
  58   58   58     Xe   54  --   3.72268603E+02  5.16812203E+01 -6.25220338E-02  7.94385398E+00
  59   59   59     Xe   54  --   3.71492697E+02  5.27590271E+01 -7.89922324E-02  7.93748327E+00
  60   60   60     Xe   54  --   4.14509408E+02  5.92466887E+01  7.45897734E-02  7.98383249E+00
------------------------------------------------------------------------------------------------
  Sum                            9.25484859E+03  1.20488219E+03 -3.28573478E-09  4.56000007E+02
```

critic2 took 22.8 s, reading the grids included, with 16 threads (AMD EPYC).

| Element | Valence | Mean N | Hirshfeld charge (e) | Bader charge (e) |
| --- | --- | --- | --- | --- |
| Ti | 12 | 11.409 | +0.591 | +2.291 |
| Xe | 8 | 7.952 | +0.048 | +0.020 |
| O | 6 | 6.213 | -0.213 | -0.770 |

The nominal charges are oxidation states that were assumed with the composition, and not calculated, so they need not be this structure's. Against them the mean Bader charges are Ti +2.29 for +4 (57%), Xe +0.02 for +2 (1%) and O -0.77 for -2 (39%).

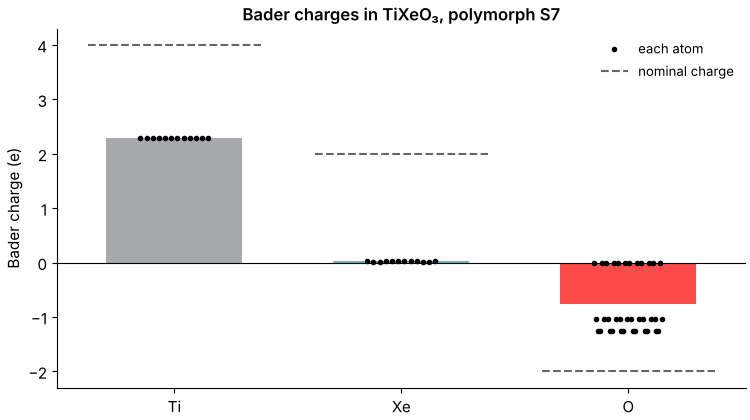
The Bader charge of each atom (dots) and each element's mean (bars), with the assumed nominal charges (dashed).

Neighbours are pairs with no third atom in the sphere that they span, and within 1.2 times either atom's nearest distance, with each distance scaled by the two covalent radii. A contact with under a fifth of the density of the densest one between the same elements is left out, as is one whose line dips twice. Along each pair's straight line the density of all electrons was interpolated, and its least value found. That lies close to the bond critical point of an unbent bond. It is low where closed shells touch, and higher where electrons are shared. Its place divides the distance into two radii.

| Pair | Distance (Å) | In the cell | Least density (e/Å³) | First radius (Å) | Second radius (Å) |
| --- | --- | --- | --- | --- | --- |
| O19–O29 | 1.208 | 1 | 3.732 | 0.60 | 0.60 |
| O23–O31 | 1.208 | 1 | 3.739 | 0.60 | 0.60 |
| O1–O11 | 1.209 | 1 | 3.730 | 0.60 | 0.60 |
| O13–O5 | 1.209 | 1 | 3.730 | 0.60 | 0.60 |
| O17–O25 | 1.209 | 1 | 3.731 | 0.60 | 0.60 |
| O35–O7 | 1.209 | 1 | 3.728 | 0.60 | 0.60 |
| Ti2–O2 | 1.812 | 1 | 1.043 | 0.92 | 0.89 |
| Ti8–O20 | 1.812 | 1 | 1.044 | 0.92 | 0.89 |
| Ti9–O30 | 1.812 | 1 | 1.044 | 0.92 | 0.89 |
| Ti1–O6 | 1.813 | 1 | 1.041 | 0.92 | 0.89 |
| Ti1–O30 | 1.813 | 1 | 1.041 | 0.92 | 0.89 |
| Ti3–O12 | 1.813 | 1 | 1.043 | 0.92 | 0.89 |
| Ti3–O18 | 1.813 | 1 | 1.041 | 0.92 | 0.89 |
| Ti4–O8 | 1.813 | 1 | 1.041 | 0.92 | 0.89 |
| Ti4–O20 | 1.813 | 1 | 1.042 | 0.92 | 0.89 |
| Ti5–O6 | 1.813 | 1 | 1.042 | 0.92 | 0.89 |
| Ti5–O36 | 1.813 | 1 | 1.042 | 0.92 | 0.89 |
| Ti6–O32 | 1.813 | 1 | 1.042 | 0.92 | 0.89 |
| Ti6–O8 | 1.813 | 1 | 1.041 | 0.92 | 0.89 |
| Ti7–O12 | 1.813 | 1 | 1.041 | 0.92 | 0.89 |
| Ti7–O24 | 1.813 | 1 | 1.041 | 0.92 | 0.89 |
| Ti8–O32 | 1.813 | 1 | 1.040 | 0.92 | 0.89 |
| Ti9–O36 | 1.813 | 1 | 1.041 | 0.92 | 0.89 |
| Ti10–O2 | 1.813 | 1 | 1.042 | 0.92 | 0.89 |
| Ti10–O26 | 1.813 | 1 | 1.041 | 0.92 | 0.89 |
| Ti11–O24 | 1.813 | 1 | 1.042 | 0.92 | 0.89 |
| Ti11–O18 | 1.813 | 1 | 1.042 | 0.92 | 0.89 |
| Ti12–O14 | 1.813 | 1 | 1.042 | 0.92 | 0.89 |
| Ti12–O26 | 1.813 | 1 | 1.041 | 0.92 | 0.89 |
| Ti2–O14 | 1.814 | 1 | 1.040 | 0.93 | 0.89 |
| Ti4–O28 | 1.950 | 1 | 0.719 | 0.97 | 0.97 |
| Ti8–O22 | 1.950 | 1 | 0.720 | 0.97 | 0.97 |
| Ti9–O27 | 1.950 | 1 | 0.720 | 0.97 | 0.97 |
| Ti1–O3 | 1.951 | 1 | 0.719 | 0.98 | 0.98 |
| Ti1–O21 | 1.951 | 1 | 0.719 | 0.98 | 0.98 |
| Ti2–O22 | 1.951 | 1 | 0.718 | 0.98 | 0.98 |
| Ti3–O27 | 1.951 | 1 | 0.719 | 0.98 | 0.98 |
| Ti4–O10 | 1.951 | 1 | 0.719 | 0.98 | 0.98 |
| Ti5–O15 | 1.951 | 1 | 0.718 | 0.98 | 0.98 |
| Ti6–O16 | 1.951 | 1 | 0.718 | 0.98 | 0.98 |
| Ti7–O3 | 1.951 | 1 | 0.718 | 0.98 | 0.98 |
| Ti7–O21 | 1.951 | 1 | 0.719 | 0.98 | 0.98 |
| Ti8–O4 | 1.951 | 1 | 0.718 | 0.98 | 0.98 |
| Ti9–O9 | 1.951 | 1 | 0.718 | 0.98 | 0.98 |
| Ti10–O28 | 1.951 | 1 | 0.719 | 0.98 | 0.98 |
| Ti11–O15 | 1.951 | 1 | 0.719 | 0.98 | 0.98 |
| Ti11–O33 | 1.951 | 1 | 0.718 | 0.98 | 0.98 |
| Ti12–O34 | 1.951 | 1 | 0.718 | 0.98 | 0.98 |
| Ti12–O16 | 1.951 | 1 | 0.718 | 0.98 | 0.98 |
| Ti2–O4 | 1.952 | 1 | 0.716 | 0.98 | 0.98 |
| Ti3–O9 | 1.952 | 1 | 0.716 | 0.98 | 0.98 |
| Ti5–O33 | 1.952 | 1 | 0.717 | 0.98 | 0.98 |
| Ti6–O34 | 1.952 | 1 | 0.717 | 0.98 | 0.98 |
| Ti10–O10 | 1.952 | 1 | 0.717 | 0.98 | 0.98 |
| Ti10–O27 | 2.188 | 1 | 0.400 | 1.07 | 1.12 |
| Ti2–O15 | 2.189 | 1 | 0.399 | 1.07 | 1.12 |
| Ti7–O22 | 2.189 | 1 | 0.399 | 1.07 | 1.12 |
| Ti3–O16 | 2.190 | 1 | 0.398 | 1.07 | 1.12 |
| Ti1–O28 | 2.191 | 1 | 0.396 | 1.07 | 1.12 |
| Ti5–O34 | 2.191 | 1 | 0.397 | 1.07 | 1.12 |
| Ti6–O33 | 2.191 | 1 | 0.397 | 1.07 | 1.12 |
| Ti3–O10 | 2.192 | 1 | 0.396 | 1.07 | 1.12 |
| Ti9–O28 | 2.192 | 1 | 0.395 | 1.07 | 1.12 |
| Ti2–O3 | 2.193 | 1 | 0.395 | 1.07 | 1.12 |
| Ti4–O21 | 2.193 | 1 | 0.395 | 1.07 | 1.12 |
| Ti5–O4 | 2.193 | 1 | 0.395 | 1.07 | 1.12 |
| Ti8–O21 | 2.193 | 1 | 0.395 | 1.07 | 1.12 |
| Ti11–O22 | 2.193 | 1 | 0.395 | 1.07 | 1.12 |
| Ti12–O27 | 2.193 | 1 | 0.394 | 1.07 | 1.12 |
| Ti6–O9 | 2.194 | 1 | 0.394 | 1.08 | 1.12 |
| Ti1–O4 | 2.195 | 1 | 0.393 | 1.08 | 1.12 |
| Ti4–O9 | 2.195 | 1 | 0.393 | 1.08 | 1.12 |
| Ti12–O15 | 2.195 | 1 | 0.393 | 1.08 | 1.12 |
| Ti8–O33 | 2.196 | 1 | 0.392 | 1.08 | 1.12 |
| Ti9–O34 | 2.196 | 1 | 0.392 | 1.08 | 1.12 |
| Ti11–O16 | 2.196 | 1 | 0.392 | 1.08 | 1.12 |
| Ti7–O10 | 2.197 | 1 | 0.391 | 1.08 | 1.12 |
| Ti10–O3 | 2.197 | 1 | 0.391 | 1.08 | 1.12 |
| Xe3–O18 | 3.535 | 1 | 0.042 | 1.98 | 1.56 |
| Xe3–O36 | 3.551 | 1 | 0.041 | 1.99 | 1.56 |
| Xe7–O29 | 3.566 | 1 | 0.034 | 2.03 | 1.53 |
| Xe2–O32 | 3.567 | 1 | 0.039 | 2.00 | 1.57 |
| Xe10–O26 | 3.567 | 1 | 0.039 | 2.00 | 1.57 |
| Xe12–O19 | 3.570 | 1 | 0.033 | 2.03 | 1.54 |
| Xe7–O23 | 3.572 | 1 | 0.033 | 2.04 | 1.54 |
| Xe6–O29 | 3.573 | 1 | 0.035 | 2.04 | 1.54 |
| Xe2–O14 | 3.575 | 1 | 0.039 | 2.00 | 1.57 |
| Xe10–O8 | 3.580 | 1 | 0.038 | 2.00 | 1.58 |
| Xe5–O7 | 3.584 | 1 | 0.034 | 2.04 | 1.54 |
| Xe9–O6 | 3.593 | 1 | 0.038 | 2.01 | 1.58 |
| Xe9–O24 | 3.595 | 1 | 0.037 | 2.01 | 1.58 |
| Xe4–O20 | 3.597 | 1 | 0.038 | 2.01 | 1.58 |
| Xe5–O30 | 3.604 | 1 | 0.038 | 2.02 | 1.59 |
| Xe4–O1 | 3.608 | 1 | 0.033 | 2.06 | 1.55 |
| Xe1–O31 | 3.611 | 1 | 0.033 | 2.06 | 1.55 |
| Xe8–O2 | 3.612 | 1 | 0.037 | 2.02 | 1.59 |
| Xe5–O12 | 3.614 | 1 | 0.037 | 2.02 | 1.59 |
| Xe4–O2 | 3.616 | 1 | 0.037 | 2.02 | 1.59 |
| Xe11–O30 | 3.618 | 1 | 0.036 | 2.03 | 1.59 |
| Xe8–O20 | 3.621 | 1 | 0.036 | 2.03 | 1.59 |
| Xe11–O12 | 3.630 | 1 | 0.036 | 2.03 | 1.60 |
| Xe8–O25 | 3.644 | 1 | 0.028 | 2.08 | 1.57 |
| Xe3–O5 | 3.645 | 1 | 0.032 | 2.08 | 1.57 |
| Xe10–O17 | 3.653 | 1 | 0.031 | 2.08 | 1.57 |
| Xe5–O13 | 3.655 | 1 | 0.028 | 2.08 | 1.57 |
| Xe8–O11 | 3.678 | 1 | 0.029 | 2.10 | 1.58 |
| Xe7–O35 | 3.683 | 1 | 0.027 | 2.10 | 1.58 |
| Xe11–O35 | 3.697 | 1 | 0.028 | 2.11 | 1.59 |
| Xe4–O25 | 3.708 | 1 | 0.028 | 2.11 | 1.59 |
| Xe9–O13 | 3.720 | 1 | 0.027 | 2.12 | 1.60 |
| Xe1–O19 | 3.740 | 1 | 0.026 | 2.13 | 1.61 |
| Xe9–O7 | 3.750 | 1 | 0.025 | 2.14 | 1.61 |
| Xe5–O6 | 3.763 | 1 | 0.029 | 2.11 | 1.66 |
| Xe3–O13 | 3.769 | 1 | 0.026 | 2.11 | 1.66 |
| Xe5–O24 | 3.769 | 1 | 0.029 | 2.11 | 1.66 |
| Xe6–O5 | 3.775 | 1 | 0.023 | 2.15 | 1.62 |
| Xe12–Xe7 | 4.197 | 1 | 0.032 | 2.10 | 2.10 |
| Xe12–Xe4 | 4.251 | 1 | 0.029 | 2.13 | 2.13 |
| Xe10–Xe2 | 4.259 | 1 | 0.029 | 2.13 | 2.13 |
| Xe10–Xe2 | 4.261 | 1 | 0.029 | 2.13 | 2.13 |
| Xe7–Xe9 | 4.275 | 1 | 0.028 | 2.14 | 2.14 |
| Xe1–Xe6 | 4.292 | 1 | 0.027 | 2.15 | 2.15 |
| Xe11–Xe3 | 4.292 | 1 | 0.027 | 2.15 | 2.15 |
| Xe11–Xe3 | 4.302 | 1 | 0.026 | 2.15 | 2.15 |
| Xe5–Xe9 | 4.309 | 1 | 0.026 | 2.15 | 2.15 |
| Xe1–Xe5 | 4.322 | 1 | 0.025 | 2.16 | 2.16 |
| Xe2–Xe6 | 4.322 | 1 | 0.026 | 2.16 | 2.16 |
| Xe3–Xe9 | 4.325 | 1 | 0.025 | 2.16 | 2.16 |
| Xe5–Xe9 | 4.330 | 1 | 0.025 | 2.17 | 2.17 |
| Xe3–Xe9 | 4.341 | 1 | 0.025 | 2.17 | 2.17 |
| Xe2–Xe8 | 4.344 | 1 | 0.025 | 2.17 | 2.17 |
| Xe2–Xe8 | 4.346 | 1 | 0.025 | 2.17 | 2.17 |
| Xe3–Xe7 | 4.346 | 1 | 0.025 | 2.17 | 2.17 |
| Xe11–Xe7 | 4.350 | 1 | 0.024 | 2.17 | 2.17 |
| Xe10–Xe4 | 4.353 | 1 | 0.024 | 2.18 | 2.18 |
| Xe10–Xe8 | 4.354 | 1 | 0.024 | 2.18 | 2.18 |
| Xe10–Xe12 | 4.360 | 1 | 0.024 | 2.18 | 2.18 |
| Xe10–Xe4 | 4.365 | 1 | 0.024 | 2.18 | 2.18 |
| Xe6–Xe8 | 4.374 | 1 | 0.023 | 2.19 | 2.19 |
| Xe4–Xe8 | 4.376 | 1 | 0.023 | 2.19 | 2.19 |
| Xe2–Xe4 | 4.380 | 1 | 0.023 | 2.19 | 2.19 |
| Xe11–Xe5 | 4.384 | 1 | 0.023 | 2.19 | 2.19 |
| Xe4–Xe8 | 4.393 | 1 | 0.022 | 2.20 | 2.20 |
| Xe1–Xe3 | 4.400 | 1 | 0.022 | 2.20 | 2.20 |
| Xe11–Xe9 | 4.407 | 1 | 0.022 | 2.20 | 2.20 |
| Xe11–Xe5 | 4.418 | 1 | 0.022 | 2.21 | 2.21 |
| Xe12–Xe2 | 4.420 | 1 | 0.021 | 2.21 | 2.21 |
| Xe1–Xe7 | 4.421 | 1 | 0.021 | 2.21 | 2.21 |
| Xe1–Xe11 | 4.429 | 1 | 0.021 | 2.21 | 2.21 |
| Xe3–Xe5 | 4.445 | 1 | 0.021 | 2.22 | 2.22 |
| Xe10–Xe6 | 4.453 | 1 | 0.020 | 2.23 | 2.23 |
| Xe12–Xe6 | 4.509 | 1 | 0.018 | 2.25 | 2.25 |
| Xe1–Xe7 | 4.533 | 1 | 0.018 | 2.27 | 2.27 |
| Xe3–Xe5 | 4.535 | 1 | 0.018 | 2.27 | 2.27 |
| Xe11–Xe9 | 4.568 | 1 | 0.017 | 2.28 | 2.28 |
| Xe2–Xe4 | 4.598 | 1 | 0.016 | 2.30 | 2.30 |

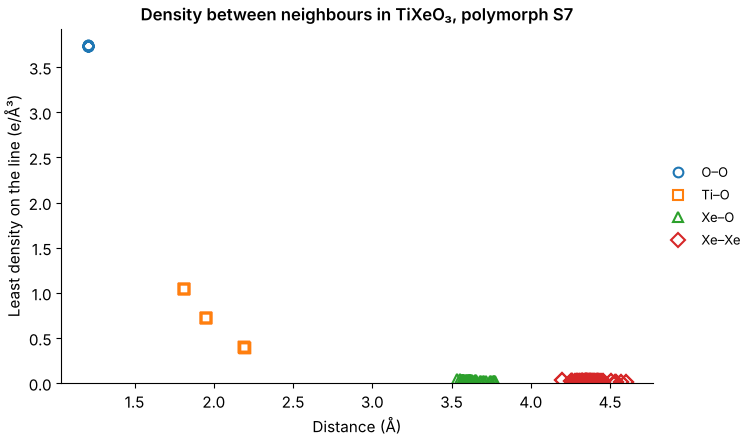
The least electron density on the straight line between each pair of neighbours, against their distance.

This is the density in e/Å³ along the densest contact of each pair of elements, against the share of the way from the first atom to the second.

| Share | O–O, 1.21 Å | Ti–O, 1.81 Å | Xe–O, 3.54 Å | Xe–Xe, 4.20 Å |
| --- | --- | --- | --- | --- |
| 0.15 | 15.3 | 16.7 | 8.78 | 3.82 |
| 0.20 | 7.21 | 9.92 | 2.3 | 1.28 |
| 0.25 | 5.6 | 7.31 | 1.1 | 0.66 |
| 0.30 | 4.92 | 4.72 | 0.636 | 0.332 |
| 0.35 | 4.42 | 2.85 | 0.356 | 0.161 |
| 0.40 | 4.04 | 1.76 | 0.194 | 0.0775 |
| 0.45 | 3.82 | 1.22 | 0.104 | 0.0416 |
| 0.50 | 3.74 | 1.05 | 0.0595 | 0.0317 |
| 0.55 | 3.81 | 1.12 | 0.0426 | 0.0415 |
| 0.60 | 4.04 | 1.41 | 0.0476 | 0.0773 |
| 0.65 | 4.42 | 1.93 | 0.0831 | 0.16 |
| 0.70 | 4.92 | 2.73 | 0.181 | 0.332 |
| 0.75 | 5.6 | 3.88 | 0.423 | 0.66 |
| 0.80 | 7.21 | 5.38 | 1.04 | 1.28 |
| 0.85 | 15.3 | 7.31 | 2.52 | 3.82 |

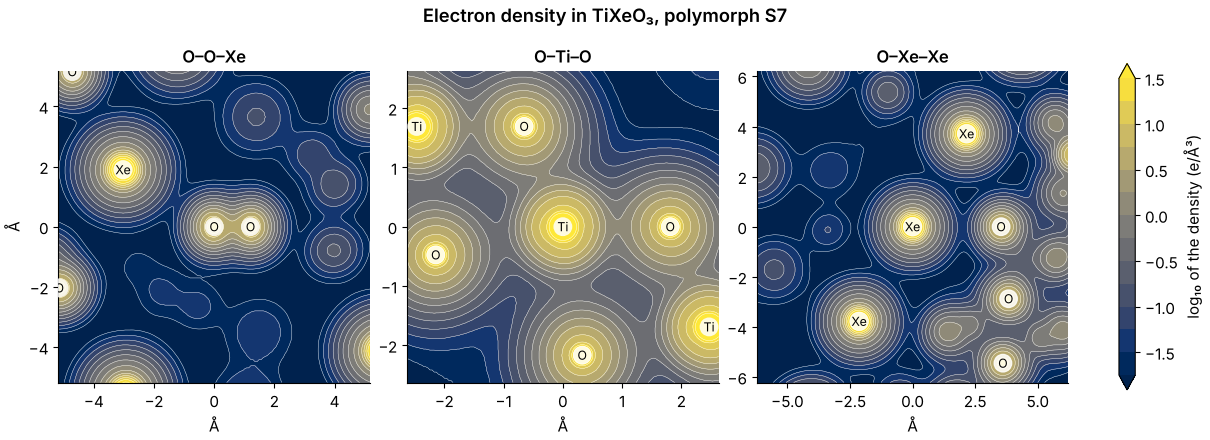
The density of all electrons in planes through O–O–Xe, O–Ti–O and O–Xe–Xe, with contours a quarter of a decade apart. Atoms within 0.35 Å of a plane are labelled.

The electron localisation function, ELF, is near 1 where electrons pair, 0.5 in a uniform gas, and near 0 between closed shells. It was found from the smooth valence orbitals, as the mean of the two spins', on a grid of 48×54×126 points, so it is only qualitative near a nucleus, and means nothing inside the cores. These are its values along the same lines.

| Share | O–O | Ti–O | Xe–O | Xe–Xe |
| --- | --- | --- | --- | --- |
| 0.25 | 0.47 | 0.81 | 0.90 | 0.90 |
| 0.30 | 0.59 | 0.77 | 0.89 | 0.85 |
| 0.35 | 0.68 | 0.64 | 0.85 | 0.75 |
| 0.40 | 0.76 | 0.42 | 0.77 | 0.41 |
| 0.45 | 0.80 | 0.26 | 0.50 | 0.07 |
| 0.50 | 0.82 | 0.26 | 0.12 | 0.02 |
| 0.55 | 0.80 | 0.42 | 0.02 | 0.07 |
| 0.60 | 0.76 | 0.64 | 0.03 | 0.41 |
| 0.65 | 0.68 | 0.79 | 0.17 | 0.74 |
| 0.70 | 0.59 | 0.82 | 0.54 | 0.85 |
| 0.75 | 0.48 | 0.80 | 0.75 | 0.90 |

| Pair | Mean ELF where the density is least |
| --- | --- |
| O–O | 0.82 |
| Ti–O | 0.21 |
| Xe–O | 0.01 |
| Xe–Xe | 0.02 |

Its maxima above 0.6 that lie over 0.45 Å from every nucleus mark bonding pairs, lone pairs, or the closed outer shell of an anion or a cation. One this close to a heavy atom can lie inside its core. In a void with almost no density the function is unreliable. Those over 0.5 Å beyond the nearest atom's covalent radius aren't listed. This is the highest beside each site.

| Nearest site | ELF | Fractional position | Distance (Å) | Next nearest | Its distance (Å) |
| --- | --- | --- | --- | --- | --- |
| Xe9 | 0.90 | 0.667 0.981 0.246 | 0.95 | O24 | 3.39 |
| Xe3 | 0.90 | 0.188 0.759 0.230 | 0.96 | O5 | 2.95 |
| Xe4 | 0.90 | 0.958 0.204 0.738 | 0.96 | O20 | 3.17 |
| Xe10 | 0.90 | 0.312 0.556 0.778 | 0.96 | O17 | 3.02 |
| Xe5 | 0.90 | 0.333 0.167 0.238 | 0.94 | O13 | 3.00 |
| Xe8 | 0.90 | 0.312 0.037 0.770 | 0.96 | O25 | 3.15 |
| Xe2 | 0.90 | 0.812 0.796 0.778 | 0.96 | O11 | 3.12 |
| Xe7 | 0.90 | 0.688 0.667 0.103 | 0.95 | O35 | 2.79 |
| Xe11 | 0.90 | 0.854 0.574 0.230 | 0.95 | O35 | 3.64 |
| Xe6 | 0.90 | 0.250 0.907 0.913 | 0.96 | O29 | 3.10 |
| Xe12 | 0.90 | 0.625 0.500 0.944 | 0.95 | O19 | 3.03 |
| Xe1 | 0.90 | 0.146 0.556 0.119 | 0.95 | O5 | 3.19 |
| O1 | 0.90 | 0.854 0.111 0.905 | 0.59 | O11 | 1.63 |
| O13 | 0.90 | 0.229 0.074 0.119 | 0.59 | O5 | 1.62 |
| O35 | 0.90 | 0.750 0.352 0.079 | 0.60 | O7 | 1.63 |
| O23 | 0.90 | 0.854 0.111 0.056 | 0.59 | O31 | 1.62 |
| O31 | 0.90 | 0.083 0.148 0.992 | 0.60 | O23 | 1.65 |
| O17 | 0.90 | 0.167 0.426 0.905 | 0.59 | O25 | 1.62 |
| O11 | 0.90 | 0.625 0.019 0.881 | 0.58 | O1 | 1.62 |
| O29 | 0.90 | 0.417 0.056 0.040 | 0.59 | O19 | 1.61 |
| O7 | 0.90 | 0.583 0.204 0.111 | 0.58 | O35 | 1.59 |
| O25 | 0.90 | 0.292 0.222 0.881 | 0.57 | O17 | 1.62 |
| O5 | 0.90 | 0.208 0.889 0.079 | 0.62 | O13 | 1.64 |
| O19 | 0.90 | 0.396 0.241 0.992 | 0.59 | O29 | 1.59 |

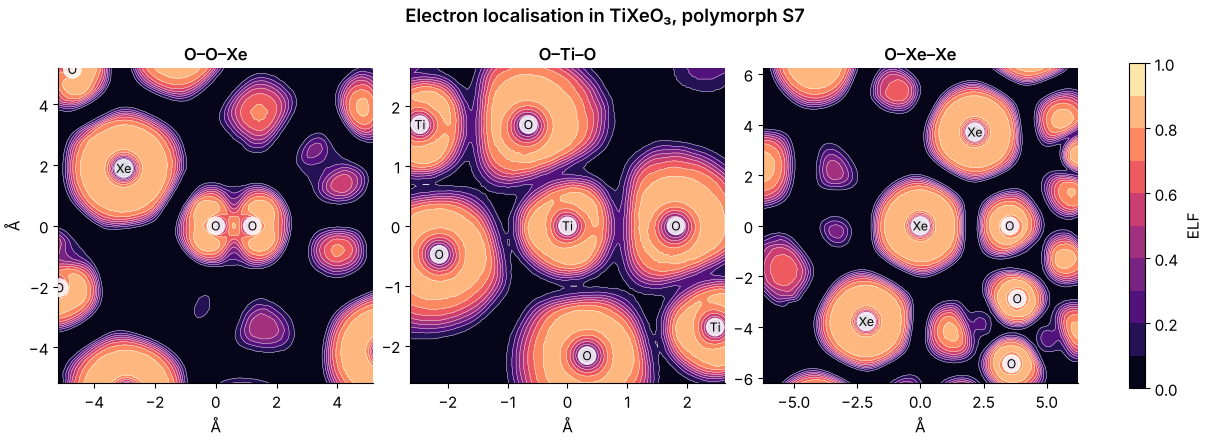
The electron localisation function of the valence electrons in planes through O–O–Xe, O–Ti–O and O–Xe–Xe. Atoms within 0.35 Å of a plane are labelled, and values inside their cores mean nothing. Any specks or ragged edges where the density is low are numerical noise.

VASP averages an electron's electrostatic energy in the smooth density over a small sphere round each nucleus. Between atoms of one element, a lower energy tends to bind the core electrons more tightly. It isn't a core level, which also feels exchange and correlation, and the true shape of the atom's own shells inside its sphere. So calculated core levels can split by more or less. These are VASP's values in eV, with the atoms in order of atomic number.

```
 average (electrostatic) potential at core
       1-126.5496       2-124.4543       3-124.6899       4-124.6925       5-126.5483
       6-124.4546       7-126.5380       8-124.4562       9-124.6923      10-124.6908
      11-126.5437      12-124.4542      13-126.5458      14-124.4575      15-124.6938
      16-124.6923      17-126.5106      18-124.4566      19-126.5271      20-124.4596
      21-124.6932      22-124.6964      23-126.5884      24-124.4585      25-126.5056
      26-124.4587      27-124.6966      28-124.6947      29-126.5254      30-124.4580
      31-126.5895      32-124.4578      33-124.6923      34-124.6925      35-126.5369
      36-124.4565      37-110.6859      38-110.6845      39-110.6827      40-110.6850
      41-110.6829      42-110.6845      43-110.6866      44-110.6840      45-110.6826
      46-110.6853      47-110.6841      48-110.6862      49 -60.3087      50 -60.3181
      51 -60.3146      52 -60.3300      53 -60.3146      54 -60.3038      55 -60.2887
      56 -60.3177      57 -60.3194      58 -60.3169      59 -60.3318      60 -60.3211
```

| Site | Energy at the core (eV) | Below the element's mean (eV) | Madelung potential of the Bader charges (V) | Of the nominal charges (V) |
| --- | --- | --- | --- | --- |
| Ti1 | -110.686 | 0.00 | -20.79 | -9.46 |
| Ti2 | -110.684 | 0.00 | -20.79 | -9.41 |
| Ti3 | -110.683 | 0.00 | -20.80 | -9.03 |
| Ti4 | -110.685 | 0.00 | -20.79 | -9.33 |
| Ti5 | -110.683 | 0.00 | -20.79 | -9.32 |
| Ti6 | -110.684 | 0.00 | -20.78 | -8.93 |
| Ti7 | -110.687 | 0.00 | -20.79 | -9.50 |
| Ti8 | -110.684 | 0.00 | -20.78 | -9.37 |
| Ti9 | -110.683 | 0.00 | -20.78 | -9.00 |
| Ti10 | -110.685 | 0.00 | -20.79 | -9.32 |
| Ti11 | -110.684 | 0.00 | -20.78 | -9.29 |
| Ti12 | -110.686 | 0.00 | -20.78 | -8.93 |
| Xe1 | -60.309 | -0.01 | -1.84 | -43.90 |
| Xe2 | -60.318 | 0.00 | -1.72 | -4.50 |
| Xe3 | -60.315 | 0.00 | -1.74 | -5.06 |
| Xe4 | -60.330 | +0.01 | -1.77 | -7.70 |
| Xe5 | -60.315 | 0.00 | -1.77 | -7.50 |
| Xe6 | -60.304 | -0.01 | -1.83 | -43.95 |
| Xe7 | -60.289 | -0.03 | -1.82 | -42.58 |
| Xe8 | -60.318 | 0.00 | -1.77 | -7.95 |
| Xe9 | -60.319 | 0.00 | -1.78 | -9.80 |
| Xe10 | -60.317 | 0.00 | -1.73 | -4.51 |
| Xe11 | -60.332 | +0.02 | -1.73 | -4.11 |
| Xe12 | -60.321 | +0.01 | -1.82 | -43.25 |
| O1 | -126.550 | +1.32 | -1.75 | -39.36 |
| O2 | -124.454 | -0.78 | +16.58 | +55.60 |
| O3 | -124.690 | -0.54 | +21.60 | +63.42 |
| O4 | -124.692 | -0.54 | +21.61 | +63.51 |
| O5 | -126.548 | +1.32 | -1.73 | -37.97 |
| O6 | -124.455 | -0.78 | +16.57 | +55.53 |
| O7 | -126.538 | +1.31 | -1.80 | -38.17 |
| O8 | -124.456 | -0.77 | +16.57 | +56.33 |
| O9 | -124.692 | -0.54 | +21.62 | +63.86 |
| O10 | -124.691 | -0.54 | +21.61 | +63.58 |
| O11 | -126.544 | +1.31 | -1.77 | -37.26 |
| O12 | -124.454 | -0.78 | +16.57 | +56.05 |
| O13 | -126.546 | +1.32 | -1.78 | -38.77 |
| O14 | -124.457 | -0.77 | +16.56 | +56.31 |
| O15 | -124.694 | -0.54 | +21.61 | +63.67 |
| O16 | -124.692 | -0.54 | +21.61 | +63.91 |
| O17 | -126.511 | +1.28 | -1.71 | -36.89 |
| O18 | -124.457 | -0.77 | +16.56 | +56.41 |
| O19 | -126.527 | +1.30 | -1.84 | -61.85 |
| O20 | -124.460 | -0.77 | +16.57 | +55.60 |
| O21 | -124.693 | -0.54 | +21.62 | +63.55 |
| O22 | -124.696 | -0.53 | +21.62 | +63.59 |
| O23 | -126.588 | +1.36 | -1.86 | -61.97 |
| O24 | -124.459 | -0.77 | +16.56 | +55.54 |
| O25 | -126.506 | +1.27 | -1.79 | -37.23 |
| O26 | -124.459 | -0.77 | +16.56 | +56.41 |
| O27 | -124.697 | -0.53 | +21.62 | +63.89 |
| O28 | -124.695 | -0.54 | +21.62 | +63.70 |
| O29 | -126.525 | +1.29 | -1.88 | -61.08 |
| O30 | -124.458 | -0.77 | +16.57 | +56.18 |
| O31 | -126.590 | +1.36 | -1.87 | -62.70 |
| O32 | -124.458 | -0.77 | +16.57 | +56.38 |
| O33 | -124.692 | -0.54 | +21.62 | +63.69 |
| O34 | -124.692 | -0.54 | +21.62 | +63.92 |
| O35 | -126.537 | +1.31 | -1.73 | -38.45 |
| O36 | -124.457 | -0.77 | +16.56 | +56.35 |

The Madelung potentials are Ewald sums over point charges at the other nuclei. A higher one binds electrons more tightly, but it leaves out the atom's own charge and the shapes of its neighbours, so it need not follow small shifts. Their energy, E = ½ Σ qV, is -9.21 eV per atom with the Bader charges and -22.20 with the nominal ones.

## Elastic constants of TiXeO3, polymorph S7

The elastic tensor says how hard the crystal is to deform in each way, and so whether it is mechanically stable, how stiff a polycrystal or a film of it would be, and how fast sound travels in it. It is found here by straining the cell a little, relaxing the atoms and reading the stress.

### The set-up

The calculations are in VASP, with the projector augmented-wave method, plane waves up to 600 eV and r²SCAN+rVV10. The cell has 60 atoms, and its k-mesh is 3×2×1, centred on Γ. There is no spin–orbit coupling. Every distorted cell keeps that mesh and the same Fourier grids, of which the finer is 108×144×300, so that the errors of the grids cancel between cells. VASP calculates one fixed geometry at a time, which is called a point, and a quasi-Newton optimiser outside it moves the atoms between points, with a first guess at the curvatures that it corrects as it goes. The spins are parallel, since no other order had been established for this structure in a cell of this size. The cell's moment is 12.00 μB, and the moments within the atoms' spheres are 0.58, 0.00, 0.00, 0.00, 0.58, 0.00, 0.58, 0.00, 0.00, 0.00, 0.58, 0.00, 0.58, 0.00, 0.00, 0.00, 0.58, 0.00, 0.58, 0.00, 0.00, 0.00, 0.58, 0.00, 0.58, 0.00, 0.00, 0.00, 0.58, 0.00, 0.58, 0.00, 0.00, 0.00, 0.58, 0.00 μB on O.

These settings move the minimum a little, so the cell was relaxed again, from where an earlier relaxation had ended, and then the atoms alone. The points' volumes were 1371.43, 1387.95, 1373.13, 1372.77, 1372.59, 1370.43, 1371.50, 1369.59, 1369.59, 1386.36, 1373.07, 1371.85, 1370.72, 1369.91, 1369.88, 1370.63, 1371.35, 1371.41, 1371.29, 1371.21, 1368.58, 1370.28, 1370.48, 1370.48, 1386.43, 1371.02, 1368.48, 1365.75, 1366.67, 1366.70, 1368.80, 1369.84, 1369.78, 1369.78, 1385.90, 1371.02, 1369.75, 1368.17, 1363.06, 1365.21, 1377.63, 1377.63, 1361.53, 1369.19, 1367.83, 1368.73, 1369.68, 1369.68, 1385.71, 1370.79, 1369.58, 1366.09, 1366.09, 1382.17, 1369.83, 1369.29, 1368.03, 1362.63, 1363.92, 1374.57, 1370.53, 1368.99, 1365.58, 1365.58, 1367.75, 1368.59, 1368.38, 1368.38, 1368.38, 1368.38, 1368.38, 1368.38, 1368.38, 1368.38, 1368.38, 1368.38, 1368.38, 1368.38, 1368.38, 1368.38, 1368.38, 1368.38, 1368.38, 1368.38, 1368.38, 1368.38, 1368.38, 1368.38, 1368.38, 1368.38, 1368.38, 1368.38, 1368.38, 1368.38, 1368.38, 1368.38 and 1368.38 Å³. A soft crystal's stress depends strongly on where its atoms sit, so the limit on forces is 3 meV/Å, or 6 after eight points. VASP's input for the last of these points was:

```
ENCUT = 600
PREC = Normal
LASPH = True
GGA_COMPAT = False
LMAXMIX = 6
LREAL = False
ISIF = 2
ALGO = Normal
EDIFF = 3e-06
NELM = 55
NELMIN = 14
NBANDS = 288
ISMEAR = 0
SIGMA = 0.03
NGXF = 108
NGYF = 144
NGZF = 300
NGX = 48
NGY = 60
NGZ = 128
AMIX = 0.2
AMIX_MAG = 0.6
BMIX_MAG = 0.3
AMIN = 0.03
ISPIN = 2
MAGMOM = 0.871 0.0 0.0 0.0 0.87 0.0 0.87 0.0 0.0 0.0 0.87 0.0 0.869 0.0 0.0 0.0 0.871 0.0 0.867 0.0 0.0 0.0 0.867 0.0 0.869 0.0 0.0 0.0 0.873 0.0 0.872 0.0 0.0 0.0 0.869 0.0 0.0 0.0 0.0 0.0 0.0 0.0 0.0 0.0 0.0 0.0 0.0 0.0 0.0 0.0 0.0 0.0 0.0 0.0 0.0 0.0 0.0 0.0 0.0 0.0
METAGGA = R2SCAN
LUSE_VDW = True
IVDW_NL = 2
BPARAM = 11.95
CPARAM = 0.0093
```

The run was last resumed at point 95, which starts the electrons afresh. There they settled in these cycles, whose columns are the step, the energy in eV, its change, the change of the band energy, the number of evaluations, and the residuals of the orbitals and of the density:

```
DAV:   1     0.864024362463E+04    0.86402E+04   -0.20801E+05  5220   0.164E+03
DAV:   2     0.119437097947E+04   -0.74459E+04   -0.70103E+04  8130   0.916E+02
DAV:   3    -0.768269074066E+03   -0.19626E+04   -0.18809E+04  9270   0.577E+02
DAV:   4    -0.104839799725E+04   -0.28013E+03   -0.27030E+03  9255   0.235E+02
DAV:   5    -0.108009555222E+04   -0.31698E+02   -0.30948E+02  9480   0.824E+01
DAV:   6    -0.108469156724E+04   -0.45960E+01   -0.44898E+01  9270   0.239E+01    0.615E+01
DAV:   7    -0.813271389220E+03    0.27142E+03   -0.85736E+01  8715   0.552E+01    0.371E+01
DAV:   8    -0.798805008631E+03    0.14466E+02   -0.31754E+02  9150   0.725E+01    0.417E+01
DAV:   9    -0.787978298039E+03    0.10827E+02   -0.83274E+01  8865   0.704E+01    0.136E+01
DAV:  10    -0.793218804491E+03   -0.52405E+01   -0.31830E+01  9330   0.220E+01    0.175E+01
DAV:  11    -0.786714094754E+03    0.65047E+01   -0.10942E+01  9315   0.206E+01    0.534E+00
DAV:  12    -0.786629700746E+03    0.84394E-01   -0.29266E+00  9450   0.795E+00    0.238E+00
DAV:  13    -0.786682721385E+03   -0.53021E-01   -0.47739E-01  8910   0.283E+00    0.144E+00
DAV:  14    -0.786670649034E+03    0.12072E-01   -0.65879E-02  9300   0.161E+00    0.878E-01
DAV:  15    -0.786652708313E+03    0.17941E-01   -0.69549E-02  9105   0.149E+00    0.482E-01
DAV:  16    -0.786654466079E+03   -0.17578E-02   -0.27016E-02  9045   0.767E-01    0.617E-01
DAV:  17    -0.786646590895E+03    0.78752E-02   -0.12602E-02  9330   0.840E-01    0.151E-01
DAV:  18    -0.786645345368E+03    0.12455E-02   -0.38261E-03  8745   0.313E-01    0.122E-01
DAV:  19    -0.786645038516E+03    0.30685E-03   -0.16113E-03  9210   0.275E-01    0.128E-01
DAV:  20    -0.786644793223E+03    0.24529E-03   -0.49426E-04  8955   0.109E-01    0.904E-02
DAV:  21    -0.786644557431E+03    0.23579E-03   -0.63183E-04  8160   0.984E-02    0.305E-02
DAV:  22    -0.786644520637E+03    0.36794E-04   -0.18930E-04  8955   0.505E-02    0.233E-02
DAV:  23    -0.786644479401E+03    0.41236E-04   -0.23835E-05  6780   0.245E-02    0.180E-02
DAV:  24    -0.786644445848E+03    0.33553E-04   -0.37127E-05  7455   0.318E-02    0.140E-02
DAV:  25    -0.786644430474E+03    0.15373E-04   -0.15075E-05  5640   0.239E-02    0.119E-02
DAV:  26    -0.786644412447E+03    0.18028E-04   -0.20053E-05  6360   0.191E-02    0.881E-03
DAV:  27    -0.786644406812E+03    0.56343E-05   -0.15950E-05  5535   0.140E-02    0.695E-03
DAV:  28    -0.786644402739E+03    0.40733E-05   -0.25738E-06  3495   0.987E-03    0.580E-03
DAV:  29    -0.786644397144E+03    0.55955E-05   -0.12808E-05  5310   0.158E-02    0.299E-03
DAV:  30    -0.786644396998E+03    0.14555E-06   -0.81597E-06  4110   0.113E-02
```

For each point the next listing has VASP's last cycle, its energy in eV and its stress, and then the largest force. The stress is in kbar, in the order xx, yy, zz, xy, yz, zx, and is positive in compression. Below, stresses are multiplied by −0.1, to be in GPa and positive in tension, and are put in the order xx, yy, zz, yz, xz, xy.

```
point 1
DAV:  30    -0.786607591792E+03    0.11657E-05   -0.65978E-06  3872   0.136E-02
   1 F= -.78660759E+03 E0= -.78660759E+03  d E =-.208034E-52  mag=    12.0001
  in kB      -3.47748    -3.42781    -3.35971     0.00225    -0.01561    -0.03221
  largest force 37.2 meV/Å
point 2
DAV:  15    -0.786600903656E+03   -0.21533E-05   -0.18678E-05  4840   0.193E-02
   1 F= -.78660090E+03 E0= -.78660090E+03  d E =-.146136E-29  mag=    12.0000
  in kB      -5.20175    -5.30541    -4.51549     0.12442     0.00605    -0.02091
  largest force 31.9 meV/Å
point 3
DAV:  16    -0.786608283481E+03    0.17577E-05   -0.27194E-06  2888   0.130E-02
   1 F= -.78660828E+03 E0= -.78660828E+03  d E =-.103781E-31  mag=    12.0000
  in kB      -3.32975    -3.33582    -3.30685    -0.03827     0.03237    -0.00691
  largest force 18.6 meV/Å
point 4
DAV:  10    -0.786608645630E+03   -0.97240E-06   -0.20212E-06  2848   0.117E-02
   1 F= -.78660865E+03 E0= -.78660865E+03  d E =-.326759E-31  mag=    12.0000
  in kB      -3.30060    -3.28213    -3.31090     0.01564     0.04128    -0.00665
  largest force 20.7 meV/Å
point 5
DAV:   9    -0.786608869232E+03   -0.20498E-05   -0.41281E-06  3456   0.134E-02
   1 F= -.78660887E+03 E0= -.78660887E+03  d E =-.802963E-31  mag=    12.0000
  in kB      -3.37316    -3.30302    -3.35323    -0.00891    -0.00669    -0.00289
  largest force 34.4 meV/Å
point 6
DAV:  11    -0.786606640822E+03   -0.10220E-05   -0.18768E-05  5056   0.199E-02
   1 F= -.78660664E+03 E0= -.78660664E+03  d E =-.614723E-34  mag=    12.0000
  in kB      -4.33583    -3.79761    -3.63865    -0.56033    -0.10717     0.22301
  largest force 592.7 meV/Å
point 7
DAV:  11    -0.786610176209E+03   -0.96967E-06   -0.12637E-05  4352   0.176E-02
   1 F= -.78661018E+03 E0= -.78661018E+03  d E =-.443718E-28  mag=    12.0000
  in kB      -3.38349    -3.36961    -3.37572    -0.00827    -0.02400    -0.03390
  largest force 21.8 meV/Å
point 8
DAV:  12    -0.786608624139E+03    0.15323E-05   -0.58477E-06  3944   0.175E-02
   1 F= -.78660862E+03 E0= -.78660862E+03  d E =-.538271E-32  mag=    12.0000
  in kB      -4.12301    -3.94927    -3.57824    -0.59709     0.00351     0.20955
  largest force 568.7 meV/Å
point 9
DAV:  27    -0.786608623550E+03    0.26110E-05   -0.97506E-06  4576   0.162E-02
   1 F= -.78660862E+03 E0= -.78660862E+03  d E =-.288861E-15  mag=    12.0006
  in kB      -4.08347    -3.90324    -3.44171    -0.59212     0.02448     0.20364
  largest force 567.3 meV/Å
point 10
DAV:  15    -0.786603107360E+03   -0.37116E-06   -0.20239E-05  4912   0.198E-02
   1 F= -.78660311E+03 E0= -.78660311E+03  d E =-.109919E-44  mag=    12.0000
  in kB      -6.00307    -5.87912    -4.64727    -0.61611     0.01205     0.21704
  largest force 560.5 meV/Å
point 11
DAV:  16    -0.786612596993E+03   -0.45817E-06   -0.10503E-05  3688   0.146E-02
   1 F= -.78661260E+03 E0= -.78661260E+03  d E =-.287014E-40  mag=    12.0000
  in kB      -3.37592    -3.67863    -3.48938     0.05860     0.01922    -0.04192
  largest force 53.9 meV/Å
point 12
DAV:  10    -0.786612695087E+03   -0.21351E-05   -0.40820E-06  3744   0.183E-02
   1 F= -.78661270E+03 E0= -.78661270E+03  d E =-.293568E-36  mag=    12.0000
  in kB      -3.33688    -3.16117    -3.37893    -0.02802    -0.03421    -0.07923
  largest force 130.3 meV/Å
point 13
DAV:  10    -0.786613957519E+03   -0.12038E-05   -0.57060E-06  3120   0.177E-02
   1 F= -.78661396E+03 E0= -.78661396E+03  d E =-.219245E-33  mag=    12.0000
  in kB      -3.34090    -3.24334    -3.41593     0.01757    -0.00663    -0.05249
  largest force 41.0 meV/Å
point 14
DAV:  10    -0.786614278282E+03   -0.92899E-06   -0.31966E-06  3120   0.168E-02
   1 F= -.78661428E+03 E0= -.78661428E+03  d E =-.117438E-30  mag=    12.0000
  in kB      -3.42150    -3.44841    -3.39942     0.00381     0.01565    -0.01266
  largest force 71.2 meV/Å
point 15
DAV:   9    -0.786615192841E+03   -0.26386E-05   -0.14329E-05  4832   0.172E-02
   1 F= -.78661519E+03 E0= -.78661519E+03  d E =-.162470E-28  mag=    12.0000
  in kB      -3.61247    -3.64629    -3.39967    -0.16002     0.04659     0.11628
  largest force 221.3 meV/Å
point 16
DAV:  10    -0.786615789085E+03    0.24347E-05   -0.10453E-05  4488   0.198E-02
   1 F= -.78661579E+03 E0= -.78661579E+03  d E =-.191834E-27  mag=    12.0000
  in kB      -3.91765    -3.78726    -3.47624    -0.26530     0.11353     0.20102
  largest force 427.2 meV/Å
point 17
DAV:  10    -0.786617083980E+03    0.22970E-05   -0.30954E-06  2872   0.149E-02
   1 F= -.78661708E+03 E0= -.78661708E+03  d E =-.151813E-25  mag=    12.0000
  in kB      -3.61651    -3.42503    -3.41687    -0.05305     0.01771     0.03287
  largest force 46.9 meV/Å
point 18
DAV:   8    -0.786618169135E+03   -0.28754E-05   -0.12821E-05  4528   0.195E-02
   1 F= -.78661817E+03 E0= -.78661817E+03  d E =-.108843E-25  mag=    12.0000
  in kB      -3.44361    -3.33294    -3.37203    -0.01824     0.01760     0.02995
  largest force 18.9 meV/Å
point 19
DAV:  12    -0.786603362594E+03   -0.26155E-05   -0.66674E-06  4376   0.156E-02
   1 F= -.78660336E+03 E0= -.78660336E+03  d E =-.312690E-31  mag=    12.0000
  in kB      -3.66529    -4.45262    -3.33864    -1.03025     0.65364     0.34730
  largest force 1497.9 meV/Å
point 20
DAV:  13    -0.786618824192E+03   -0.17561E-05   -0.74269E-06  4592   0.155E-02
   1 F= -.78661882E+03 E0= -.78661882E+03  d E =-.340661E-25  mag=    12.0000
  in kB      -3.30512    -3.20004    -3.35913     0.12476    -0.00023    -0.09625
  largest force 121.5 meV/Å
point 21
DAV:  12    -0.786615885389E+03    0.13022E-05   -0.11559E-05  4912   0.191E-02
   1 F= -.78661589E+03 E0= -.78661589E+03  d E =-.157329E-27  mag=    12.0000
  in kB      -3.36868    -3.76080    -3.56731    -0.10478     0.09785     0.01889
  largest force 216.7 meV/Å
point 22
DAV:  12    -0.786619826876E+03   -0.26118E-05   -0.59462E-06  4104   0.165E-02
   1 F= -.78661983E+03 E0= -.78661983E+03  d E =-.181871E-22  mag=    12.0000
  in kB      -3.11585    -3.19643    -3.30020     0.13976    -0.03242    -0.09175
  largest force 178.6 meV/Å
point 23
DAV:  14    -0.786610963674E+03   -0.89981E-06   -0.23271E-06  3600   0.129E-02
   1 F= -.78661096E+03 E0= -.78661096E+03  d E =-.902687E-26  mag=    12.0000
  in kB      -3.89641    -4.97629    -3.90493    -0.82556     0.45262     0.49628
  largest force 1044.7 meV/Å
point 24
DAV:  29    -0.786610969572E+03    0.18749E-05   -0.26238E-06  3648   0.122E-02
   1 F= -.78661097E+03 E0= -.78661097E+03  d E =-.131905E-10  mag=    12.0001
  in kB      -3.88600    -4.95479    -3.85763    -0.82401     0.46834     0.48993
  largest force 1043.0 meV/Å
point 25
DAV:  15    -0.786602953045E+03   -0.20704E-06   -0.29606E-05  4984   0.198E-02
   1 F= -.78660295E+03 E0= -.78660295E+03  d E =-.353080E-35  mag=    12.0000
  in kB      -5.27599    -6.73173    -4.88263    -0.73855     0.47993     0.50984
  largest force 1035.9 meV/Å
point 26
DAV:  16    -0.786620345251E+03    0.37490E-06   -0.61328E-06  3688   0.140E-02
   1 F= -.78662035E+03 E0= -.78662035E+03  d E =-.445212E-30  mag=    12.0000
  in kB      -3.46104    -3.47558    -3.45175    -0.04291     0.02614     0.10027
  largest force 74.3 meV/Å
point 27
DAV:  10    -0.786620872751E+03   -0.99080E-06   -0.49645E-06  3960   0.187E-02
   1 F= -.78662087E+03 E0= -.78662087E+03  d E =-.319624E-29  mag=    12.0000
  in kB      -3.22171    -3.03577    -3.39830     0.08086    -0.06298    -0.05011
  largest force 149.5 meV/Å
point 28
DAV:  14    -0.786621604158E+03    0.18637E-05   -0.10535E-05  3144   0.151E-02
   1 F= -.78662160E+03 E0= -.78662160E+03  d E =-.315028E-26  mag=    12.0000
  in kB      -3.09684    -3.07045    -3.19563    -0.02814    -0.00921    -0.03168
  largest force 78.4 meV/Å
point 29
DAV:   8    -0.786622376133E+03    0.21064E-05   -0.16893E-05  5256   0.222E-02
   1 F= -.78662238E+03 E0= -.78662238E+03  d E =-.755762E-25  mag=    12.0000
  in kB      -3.66840    -3.77405    -3.58410    -0.05014     0.07735     0.06335
  largest force 149.7 meV/Å
point 30
DAV:   8    -0.786622912199E+03   -0.23147E-05   -0.89315E-06  4488   0.185E-02
   1 F= -.78662291E+03 E0= -.78662291E+03  d E =-.623966E-25  mag=    12.0000
  in kB      -3.40061    -3.60076    -3.36631    -0.09274     0.05820     0.03831
  largest force 148.0 meV/Å
point 31
DAV:  12    -0.786623022048E+03    0.20511E-05   -0.73511E-06  3408   0.178E-02
   1 F= -.78662302E+03 E0= -.78662302E+03  d E =-.516824E-24  mag=    12.0000
  in kB      -3.22007    -3.32382    -3.21221    -0.04995     0.01359     0.03656
  largest force 55.1 meV/Å
point 32
DAV:  11    -0.786623646751E+03    0.25669E-05   -0.50644E-06  2936   0.155E-02
   1 F= -.78662365E+03 E0= -.78662365E+03  d E =-.563548E-24  mag=    12.0000
  in kB      -3.36463    -3.35999    -3.31925    -0.04883     0.02833     0.01133
  largest force 31.6 meV/Å
point 33
DAV:   8    -0.786624031556E+03   -0.20018E-05   -0.79489E-06  4440   0.149E-02
   1 F= -.78662403E+03 E0= -.78662403E+03  d E =-.602520E-25  mag=    12.0000
  in kB      -3.40782    -3.46017    -3.36462    -0.07884     0.07530    -0.01497
  largest force 166.3 meV/Å
point 34
DAV:  26    -0.786624043866E+03    0.24197E-05   -0.69801E-06  4248   0.172E-02
   1 F= -.78662404E+03 E0= -.78662404E+03  d E =-.375181E-27  mag=    12.0009
  in kB      -3.39993    -3.44033    -3.28249    -0.07682     0.08132    -0.00825
  largest force 167.3 meV/Å
point 35
DAV:  17    -0.786616831203E+03    0.16153E-05   -0.56641E-06  3360   0.136E-02
   1 F= -.78661683E+03 E0= -.78661683E+03  d E =-.576116E-37  mag=    12.0000
  in kB      -4.75989    -5.24898    -4.35453    -0.02874     0.09946    -0.00810
  largest force 155.7 meV/Å
point 36
DAV:  16    -0.786624174565E+03    0.18237E-05   -0.59944E-06  3416   0.147E-02
   1 F= -.78662417E+03 E0= -.78662417E+03  d E =-.789007E-30  mag=    12.0000
  in kB      -3.44665    -3.48678    -3.46024    -0.04439     0.01799    -0.00389
  largest force 24.1 meV/Å
point 37
DAV:  10    -0.786624485603E+03   -0.85300E-06   -0.63144E-06  3464   0.173E-02
   1 F= -.78662449E+03 E0= -.78662449E+03  d E =-.126463E-26  mag=    12.0000
  in kB      -3.47502    -3.41558    -3.55150     0.01695    -0.03017     0.02118
  largest force 129.0 meV/Å
point 38
DAV:   9    -0.786625244687E+03   -0.29325E-05   -0.70194E-06  4000   0.180E-02
   1 F= -.78662524E+03 E0= -.78662524E+03  d E =-.124290E-25  mag=    12.0000
  in kB      -3.43773    -3.37630    -3.53353     0.04667    -0.00152     0.02496
  largest force 89.9 meV/Å
point 39
DAV:  16    -0.786624610167E+03    0.59896E-06   -0.65046E-06  3200   0.132E-02
   1 F= -.78662461E+03 E0= -.78662461E+03  d E =-.456391E-25  mag=    12.0000
  in kB      -3.31359    -3.55806    -3.26559    -0.02992     0.11557     0.03505
  largest force 133.1 meV/Å
point 40
DAV:  13    -0.786626164894E+03   -0.42962E-06   -0.97153E-06  3648   0.148E-02
   1 F= -.78662616E+03 E0= -.78662616E+03  d E =-.177605E-23  mag=    12.0000
  in kB      -3.43740    -3.61483    -3.36780    -0.06796     0.10774     0.03653
  largest force 128.2 meV/Å
point 41
DAV:  16    -0.786623379830E+03    0.27957E-05   -0.35540E-06  3144   0.140E-02
   1 F= -.78662338E+03 E0= -.78662338E+03  d E =-.970703E-20  mag=    12.0000
  in kB      -3.72084    -3.29712    -3.70854     0.00193    -0.08519    -0.02829
  largest force 135.3 meV/Å
point 42
DAV:  27    -0.786623378319E+03   -0.90331E-07   -0.99046E-06  4760   0.149E-02
   1 F= -.78662338E+03 E0= -.78662338E+03  d E =-.188490E-33  mag=    12.0004
  in kB      -3.64578    -3.21352    -3.61932     0.00236    -0.08606    -0.02838
  largest force 138.0 meV/Å
point 43
DAV:  16    -0.786621537416E+03   -0.26994E-06   -0.74790E-06  3840   0.146E-02
   1 F= -.78662154E+03 E0= -.78662154E+03  d E =-.113726E-34  mag=    12.0000
  in kB      -2.07611    -1.32222    -2.40908    -0.04207    -0.06485    -0.02191
  largest force 148.2 meV/Å
point 44
DAV:  14    -0.786625458638E+03    0.11432E-06   -0.86656E-06  3544   0.145E-02
   1 F= -.78662546E+03 E0= -.78662546E+03  d E =-.331623E-30  mag=    12.0000
  in kB      -3.34363    -3.44506    -3.34704     0.01736    -0.00161    -0.01554
  largest force 24.6 meV/Å
point 45
DAV:  10    -0.786625764587E+03   -0.20559E-05   -0.35488E-06  3576   0.172E-02
   1 F= -.78662576E+03 E0= -.78662576E+03  d E =-.152129E-30  mag=    12.0000
  in kB      -3.32265    -3.33882    -3.40257     0.00192     0.04529     0.02868
  largest force 46.2 meV/Å
point 46
DAV:  10    -0.786626839395E+03    0.20915E-05   -0.32015E-06  3328   0.166E-02
   1 F= -.78662684E+03 E0= -.78662684E+03  d E =-.154874E-27  mag=    12.0000
  in kB      -3.43775    -3.41733    -3.45785    -0.05385     0.03792     0.03119
  largest force 27.0 meV/Å
point 47
DAV:  10    -0.786627021473E+03    0.27333E-05   -0.30984E-06  2936   0.160E-02
   1 F= -.78662702E+03 E0= -.78662702E+03  d E =-.277568E-26  mag=    12.0000
  in kB      -3.49432    -3.51541    -3.44594    -0.01527     0.01902     0.00689
  largest force 17.4 meV/Å
point 48
DAV:  26    -0.786627029467E+03    0.20685E-05   -0.46888E-06  4072   0.155E-02
   1 F= -.78662703E+03 E0= -.78662703E+03  d E =-.138526E-17  mag=    12.0008
  in kB      -3.42618    -3.44201    -3.34703    -0.01329     0.01451     0.00405
  largest force 16.4 meV/Å
point 49
DAV:  15    -0.786619742922E+03   -0.12834E-05   -0.27250E-05  5048   0.202E-02
   1 F= -.78661974E+03 E0= -.78661974E+03  d E =-.215620E-47  mag=    12.0000
  in kB      -4.84253    -5.21897    -4.44412     0.04717     0.02705    -0.01205
  largest force 28.9 meV/Å
point 50
DAV:  16    -0.786627057371E+03    0.28936E-05   -0.45144E-06  3280   0.138E-02
   1 F= -.78662706E+03 E0= -.78662706E+03  d E =-.170328E-40  mag=    12.0000
  in kB      -3.41627    -3.38289    -3.49975    -0.01317     0.02428     0.02965
  largest force 18.9 meV/Å
point 51
DAV:  10    -0.786627519044E+03   -0.14137E-05   -0.44935E-06  3104   0.177E-02
   1 F= -.78662752E+03 E0= -.78662752E+03  d E =-.855476E-39  mag=    12.0000
  in kB      -3.36125    -3.33476    -3.48161    -0.01856     0.03032     0.02418
  largest force 24.7 meV/Å
point 52
DAV:  14    -0.786628591061E+03    0.23002E-05   -0.21676E-06  2864   0.125E-02
   1 F= -.78662859E+03 E0= -.78662859E+03  d E =-.585251E-37  mag=    12.0000
  in kB      -3.34114    -3.67896    -3.36755    -0.05471     0.08831     0.00233
  largest force 117.5 meV/Å
point 53
DAV:  29    -0.786628593050E+03    0.18044E-05   -0.81564E-06  4192   0.153E-02
   1 F= -.78662859E+03 E0= -.78662859E+03  d E =-.329760E-19  mag=    12.0001
  in kB      -3.34890    -3.66743    -3.30125    -0.05343     0.08613    -0.00084
  largest force 114.2 meV/Å
point 54
DAV:  15    -0.786623159858E+03   -0.12024E-05   -0.19471E-05  4928   0.195E-02
   1 F= -.78662316E+03 E0= -.78662316E+03  d E =-.161775E-44  mag=    12.0000
  in kB      -4.87555    -5.48538    -4.44662     0.02208     0.07545    -0.02890
  largest force 130.3 meV/Å
point 55
DAV:  16    -0.786628678379E+03    0.72266E-06   -0.82449E-06  3312   0.142E-02
   1 F= -.78662868E+03 E0= -.78662868E+03  d E =-.138019E-40  mag=    12.0000
  in kB      -3.45187    -3.40688    -3.52757    -0.02357     0.01579     0.03244
  largest force 27.9 meV/Å
point 56
DAV:  10    -0.786630083215E+03   -0.83273E-06   -0.30636E-06  3048   0.166E-02
   1 F= -.78663008E+03 E0= -.78663008E+03  d E =-.151479E-38  mag=    12.0000
  in kB      -3.42286    -3.36152    -3.47981    -0.00374     0.00213     0.01668
  largest force 22.1 meV/Å
point 57
DAV:  10    -0.786631008495E+03   -0.79202E-06   -0.73403E-06  3272   0.179E-02
   1 F= -.78663101E+03 E0= -.78663101E+03  d E =-.114895E-37  mag=    12.0000
  in kB      -3.37654    -3.44024    -3.43316    -0.02279     0.01941    -0.00112
  largest force 19.6 meV/Å
point 58
DAV:  16    -0.786631128825E+03    0.16611E-05   -0.11326E-05  3520   0.137E-02
   1 F= -.78663113E+03 E0= -.78663113E+03  d E =-.205269E-37  mag=    12.0000
  in kB      -3.21668    -3.99187    -3.13224    -0.09272     0.13048    -0.00485
  largest force 261.5 meV/Å
point 59
DAV:  11    -0.786633166459E+03    0.20470E-05   -0.42808E-06  3160   0.151E-02
   1 F= -.78663317E+03 E0= -.78663317E+03  d E =-.812092E-34  mag=    12.0000
  in kB      -3.39642    -4.02051    -3.28461    -0.08143     0.09687     0.01690
  largest force 236.1 meV/Å
point 60
DAV:  16    -0.786630764510E+03   -0.17591E-05   -0.13611E-05  4232   0.157E-02
   1 F= -.78663076E+03 E0= -.78663076E+03  d E =-.350576E-24  mag=    12.0000
  in kB      -3.81403    -2.61078    -3.80572     0.01625    -0.11236     0.04680
  largest force 384.1 meV/Å
point 61
DAV:  15    -0.786635440167E+03    0.21814E-05   -0.90646E-06  3384   0.135E-02
   1 F= -.78663544E+03 E0= -.78663544E+03  d E =-.196019E-33  mag=    12.0000
  in kB      -3.55952    -3.97624    -3.56823    -0.09772     0.10501     0.04491
  largest force 218.8 meV/Å
point 62
DAV:  10    -0.786636151541E+03   -0.70164E-06   -0.51334E-06  3016   0.167E-02
   1 F= -.78663615E+03 E0= -.78663615E+03  d E =-.280857E-30  mag=    12.0000
  in kB      -3.51143    -3.19389    -3.54399    -0.03013     0.00122     0.02433
  largest force 109.8 meV/Å
point 63
DAV:  14    -0.786637129396E+03    0.15045E-05   -0.54398E-06  3176   0.142E-02
   1 F= -.78663713E+03 E0= -.78663713E+03  d E =-.114374E-30  mag=    12.0000
  in kB      -3.44335    -3.50714    -3.41397    -0.06321    -0.00120     0.01604
  largest force 54.9 meV/Å
point 64
DAV:  29    -0.786637132302E+03    0.27946E-05   -0.39791E-06  3800   0.129E-02
   1 F= -.78663713E+03 E0= -.78663713E+03  d E =-.938779E-53  mag=    11.9999
  in kB      -3.45811    -3.50679    -3.37670    -0.06267    -0.00221     0.01441
  largest force 55.2 meV/Å
point 65
DAV:  13    -0.786636944414E+03    0.35666E-06   -0.11507E-05  4064   0.146E-02
   1 F= -.78663694E+03 E0= -.78663694E+03  d E =-.556828E-44  mag=    12.0000
  in kB      -3.43681    -3.51835    -3.36754    -0.03754     0.01607     0.01336
  largest force 27.0 meV/Å
point 66
DAV:  11    -0.786638024040E+03    0.24713E-05   -0.57660E-06  3152   0.147E-02
   1 F= -.78663802E+03 E0= -.78663802E+03  d E =-.107895E-40  mag=    12.0000
  in kB      -3.39022    -3.40368    -3.38332     0.01448     0.02209    -0.00063
  largest force 23.9 meV/Å
point 67
DAV:   8    -0.786638176291E+03   -0.20955E-05   -0.35822E-06  3656   0.151E-02
   1 F= -.78663818E+03 E0= -.78663818E+03  d E =-.105347E-40  mag=    12.0000
  in kB      -3.34757    -3.31926    -3.33981    -0.02076     0.02320    -0.02047
  largest force 17.4 meV/Å
point 68
DAV:   5    -0.786638180095E+03   -0.13835E-06   -0.11831E-06  2688   0.963E-03
   1 F= -.78663818E+03 E0= -.78663818E+03  d E =-.104056E-39  mag=    12.0000
  in kB      -3.39215    -3.35262    -3.38173    -0.01994     0.02230    -0.02129
  largest force 17.7 meV/Å
point 69
DAV:   8    -0.786636706603E+03   -0.17924E-05   -0.10791E-05  4704   0.190E-02
   1 F= -.78663671E+03 E0= -.78663671E+03  d E =-.752517E-38  mag=    12.0000
  in kB      -3.47833    -3.50275    -3.55700    -0.02263     0.03356     0.08196
  largest force 37.7 meV/Å
point 70
DAV:   8    -0.786638484155E+03   -0.28920E-06   -0.43422E-06  3800   0.152E-02
   1 F= -.78663848E+03 E0= -.78663848E+03  d E =-.903903E-37  mag=    12.0000
  in kB      -3.48727    -3.49995    -3.53437    -0.03608    -0.00537     0.05581
  largest force 12.3 meV/Å
point 71
DAV:   9    -0.786638601098E+03   -0.19601E-05   -0.11022E-05  4304   0.142E-02
   1 F= -.78663860E+03 E0= -.78663860E+03  d E =-.224383E-35  mag=    12.0000
  in kB      -3.54249    -3.57955    -3.60981    -0.04205     0.03828     0.06252
  largest force 18.8 meV/Å
point 72
DAV:  14    -0.786638920718E+03   -0.81840E-07   -0.54541E-07  2688   0.627E-03
   1 F= -.78663892E+03 E0= -.78663892E+03  d E =-.123230E-33  mag=    12.0000
  in kB      -3.56361    -3.64272    -3.62723    -0.05109     0.01605     0.03649
  largest force 28.8 meV/Å
point 73
DAV:  14    -0.786639392629E+03   -0.47970E-07   -0.54450E-07  2688   0.674E-03
   1 F= -.78663939E+03 E0= -.78663939E+03  d E =-.130814E-32  mag=    12.0000
  in kB      -3.49813    -3.57094    -3.51474    -0.05038     0.03467     0.00655
  largest force 26.7 meV/Å
point 74
DAV:  14    -0.786639755574E+03   -0.39872E-07   -0.54124E-07  2688   0.661E-03
   1 F= -.78663976E+03 E0= -.78663976E+03  d E =-.108758E-31  mag=    12.0000
  in kB      -3.46753    -3.53881    -3.46886    -0.05198     0.03685    -0.00844
  largest force 25.6 meV/Å
point 75
DAV:  14    -0.786640362901E+03   -0.87479E-07   -0.52394E-07  2592   0.563E-03
   1 F= -.78664036E+03 E0= -.78664036E+03  d E =-.242179E-31  mag=    12.0000
  in kB      -3.48872    -3.59822    -3.47196    -0.07121     0.03152     0.00619
  largest force 50.4 meV/Å
point 76
DAV:  14    -0.786640937988E+03   -0.10822E-06   -0.77664E-07  2736   0.725E-03
   1 F= -.78664094E+03 E0= -.78664094E+03  d E =-.106877E-31  mag=    12.0000
  in kB      -3.56348    -3.82529    -3.53543    -0.10541     0.07767     0.06015
  largest force 109.7 meV/Å
point 77
DAV:  14    -0.786641417005E+03   -0.21915E-07   -0.45717E-07  2568   0.618E-03
   1 F= -.78664142E+03 E0= -.78664142E+03  d E =-.692697E-30  mag=    12.0000
  in kB      -3.51895    -3.58946    -3.55220    -0.07937     0.00221     0.00888
  largest force 33.1 meV/Å
point 78
DAV:  29    -0.786641419931E+03    0.16121E-05   -0.10940E-05  4760   0.145E-02
   1 F= -.78664142E+03 E0= -.78664142E+03  d E =-.118716E-26  mag=    12.0000
  in kB      -3.51238    -3.57733    -3.52656    -0.07933     0.00080     0.00858
  largest force 32.9 meV/Å
point 79
DAV:  14    -0.786641525818E+03    0.76907E-07   -0.53798E-07  2880   0.604E-03
   1 F= -.78664153E+03 E0= -.78664153E+03  d E =-.161042E-52  mag=    12.0000
  in kB      -3.45242    -3.50331    -3.45994    -0.06417     0.01531    -0.03049
  largest force 8.7 meV/Å
point 80
DAV:  14    -0.786641661918E+03   -0.23363E-07   -0.41280E-07  2688   0.533E-03
   1 F= -.78664166E+03 E0= -.78664166E+03  d E =-.128803E-12  mag=    12.0000
  in kB      -3.40777    -3.43301    -3.41748    -0.04945     0.01025    -0.04984
  largest force 23.6 meV/Å
point 81
DAV:  14    -0.786641836897E+03    0.90222E-09   -0.34428E-07  2688   0.504E-03
   1 F= -.78664184E+03 E0= -.78664184E+03  d E =-.332592E-48  mag=    12.0000
  in kB      -3.43460    -3.44174    -3.45324    -0.05530     0.01920    -0.03824
  largest force 15.8 meV/Å
point 82
DAV:  14    -0.786642060205E+03   -0.20693E-07   -0.41917E-07  2688   0.594E-03
   1 F= -.78664206E+03 E0= -.78664206E+03  d E =-.122438E-42  mag=    12.0000
  in kB      -3.51002    -3.50831    -3.54280    -0.06555     0.02705    -0.02164
  largest force 13.9 meV/Å
point 83
DAV:  14    -0.786642330054E+03   -0.35012E-07   -0.47627E-07  2688   0.582E-03
   1 F= -.78664233E+03 E0= -.78664233E+03  d E =-.284806E-38  mag=    12.0000
  in kB      -3.59372    -3.61737    -3.64297    -0.08461    -0.01113    -0.00656
  largest force 54.2 meV/Å
point 84
DAV:  14    -0.786642695286E+03   -0.43859E-07   -0.37330E-07  2688   0.506E-03
   1 F= -.78664270E+03 E0= -.78664270E+03  d E =-.388662E-35  mag=    12.0000
  in kB      -3.59526    -3.65977    -3.64148    -0.09152     0.03648     0.01426
  largest force 78.6 meV/Å
point 85
DAV:  14    -0.786643129698E+03   -0.57800E-07   -0.46149E-07  2640   0.583E-03
   1 F= -.78664313E+03 E0= -.78664313E+03  d E =-.567441E-33  mag=    12.0000
  in kB      -3.53841    -3.61186    -3.56877    -0.08035     0.02179     0.00559
  largest force 65.0 meV/Å
point 86
DAV:  14    -0.786643498634E+03   -0.43605E-07   -0.50352E-07  2688   0.582E-03
   1 F= -.78664350E+03 E0= -.78664350E+03  d E =-.550982E-32  mag=    12.0000
  in kB      -3.47622    -3.52558    -3.49997    -0.07369     0.03349    -0.01873
  largest force 27.0 meV/Å
point 87
DAV:  14    -0.786643806219E+03   -0.81098E-07   -0.55690E-07  2712   0.626E-03
   1 F= -.78664381E+03 E0= -.78664381E+03  d E =-.214236E-32  mag=    12.0000
  in kB      -3.53299    -3.61759    -3.57308    -0.08662     0.04604     0.00664
  largest force 56.6 meV/Å
point 88
DAV:  14    -0.786643824426E+03   -0.39923E-07   -0.41237E-07  2664   0.574E-03
   1 F= -.78664382E+03 E0= -.78664382E+03  d E =-.358549E-30  mag=    12.0000
  in kB      -3.39031    -3.31768    -3.47280    -0.06949     0.00899    -0.11416
  largest force 110.7 meV/Å
point 89
DAV:  14    -0.786644048100E+03   -0.62428E-07   -0.64135E-07  2712   0.634E-03
   1 F= -.78664405E+03 E0= -.78664405E+03  d E =-.332753E-32  mag=    12.0000
  in kB      -3.58083    -3.64780    -3.63114    -0.09302     0.03573     0.02855
  largest force 90.1 meV/Å
point 90
DAV:  14    -0.786644109332E+03   -0.53747E-07   -0.72729E-07  2688   0.785E-03
   1 F= -.78664411E+03 E0= -.78664411E+03  d E =-.247745E-30  mag=    12.0000
  in kB      -3.49209    -3.46157    -3.55816    -0.08142    -0.03629    -0.03228
  largest force 28.6 meV/Å
point 91
DAV:  14    -0.786644395013E+03   -0.61184E-07   -0.47486E-07  2496   0.584E-03
   1 F= -.78664440E+03 E0= -.78664440E+03  d E =-.133525E-30  mag=    12.0000
  in kB      -3.47180    -3.50271    -3.54276    -0.08434     0.01856    -0.03688
  largest force 15.9 meV/Å
point 92
DAV:  14    -0.786644450803E+03   -0.38424E-07   -0.31866E-07  2496   0.481E-03
   1 F= -.78664445E+03 E0= -.78664445E+03  d E =-.115181E-30  mag=    12.0000
  in kB      -3.51914    -3.49656    -3.56993    -0.09185    -0.00027    -0.00993
  largest force 32.1 meV/Å
point 93
DAV:  14    -0.786644395135E+03   -0.22628E-07   -0.32493E-07  2496   0.489E-03
   1 F= -.78664440E+03 E0= -.78664440E+03  d E =-.345289E-30  mag=    12.0000
  in kB      -3.47140    -3.50248    -3.54369    -0.08465     0.02008    -0.03682
  largest force 16.4 meV/Å
point 94
DAV:  14    -0.786644395259E+03   -0.15352E-08   -0.31282E-08  2496   0.154E-03
   1 F= -.78664440E+03 E0= -.78664440E+03  d E =-.528182E-30  mag=    12.0000
  in kB      -3.47116    -3.50230    -3.54389    -0.08485     0.02151    -0.03674
  largest force 15.6 meV/Å
point 95
DAV:  30    -0.786644396998E+03    0.14555E-06   -0.81597E-06  4110   0.113E-02
   1 F= -.78664440E+03 E0= -.78664440E+03  d E =-.975158E-35  mag=    12.0001
  in kB      -3.45997    -3.49313    -3.51006    -0.08478     0.02202    -0.03694
  largest force 16.3 meV/Å
point 96
DAV:  14    -0.786644452596E+03   -0.35325E-07   -0.20304E-07  2760   0.377E-03
   1 F= -.78664445E+03 E0= -.78664445E+03  d E =-.154753E-21  mag=    12.0000
  in kB      -3.44874    -3.45284    -3.47163    -0.09055     0.00147    -0.03457
  largest force 4.2 meV/Å
point 97
DAV:  14    -0.786644452731E+03   -0.15789E-08   -0.15485E-08  2760   0.109E-03
   1 F= -.78664445E+03 E0= -.78664445E+03  d E =-.245323E-13  mag=    12.0000
  in kB      -3.44837    -3.45157    -3.47264    -0.09041     0.00122    -0.03448
  largest force 3.6 meV/Å
```

The last point's cell, and its atoms' positions in Å and forces in eV/Å, follow. The atoms are in the order 36 O, 12 Ti and 12 Xe.

```
  volume of cell :     1368.38
      direct lattice vectors                 reciprocal lattice vectors
     7.420759100 -0.000980500 -0.030503700     0.134715391  0.000065977 -0.010149561
     0.004226500  8.970864700  0.114413800    -0.000010208  0.111549382 -0.006068922
     1.548700500  1.118897900 20.563216900     0.000199895 -0.000620563  0.048649235

 POSITION                                       TOTAL-FORCE (eV/Angst)
 -----------------------------------------------------------------------------------
      6.82450      1.63445     18.25584        -0.002762      0.000775      0.001537
      6.27553      2.25389     12.51015         0.000709     -0.000227      0.002235
      6.25863      2.28631      9.88056        -0.000021     -0.000060     -0.000226
      8.11743      0.77597     10.85762        -0.000108      0.000213      0.000093
      1.19574      8.37954      2.13843         0.001162     -0.001696      0.000801
      0.69169      0.81304      8.25834        -0.000697      0.000428     -0.001976
      4.77583      2.35834      2.65469         0.001559      0.000877     -0.000517
      2.55157      5.24461     12.56380         0.000589     -0.000373      0.002162
      2.54900      5.28068      9.93384         0.000069     -0.000087     -0.000297
      4.40791      3.77039     10.91252         0.000229     -0.000006      0.000176
      6.81453      9.47035     18.78630         0.002238      0.001262     -0.002048
      4.39366      3.80321      8.28295         0.000300     -0.000230     -0.002159
      1.53513      0.47908      2.46820        -0.001504      0.001634     -0.001091
      6.25948      8.23439     12.58928        -0.001407     -0.000038      0.002898
      6.26052      8.27039      9.96015         0.000071     -0.000020     -0.000059
      4.40996      6.75705     10.94650         0.000163      0.000142      0.000683
      3.02381      4.61638     18.59487        -0.000646     -0.001652     -0.000836
      4.41027      6.79361      8.31681         0.001824     -0.000298     -0.003016
      3.25134      2.04709      0.12378        -0.001384     -0.000099     -0.000717
      2.55269      2.25434     12.52693        -0.000112     -0.000063      0.002274
      2.54779      2.28788      9.89971         0.000131     -0.000397     -0.000624
      4.40624      0.78241     10.87009         0.000099      0.000111      0.000046
      6.52826      1.34763      0.47329         0.000349      0.002621     -0.000426
      4.38963      0.81264      8.24138         0.001041      0.000352     -0.001866
      3.34227      3.54849     18.12720         0.000626      0.000389      0.000322
      6.27932      5.24396     12.55027        -0.000265     -0.000257      0.001936
      6.26012      5.27553      9.92241        -0.000026     -0.000108     -0.000052
      8.11865      3.76919     10.89119        -0.000210     -0.000051      0.000269
      3.30070      0.84481      0.01054         0.001149      0.001229      0.000484
      0.68883      3.80390      8.29562        -0.000113     -0.000085     -0.001988
      1.61912      2.45884     20.33691        -0.000009     -0.003058     -0.000233
      2.57401      8.23474     12.60416        -0.000607     -0.000343      0.000365
      2.55160      8.26518      9.97332         0.000208      0.000080     -0.000200
      8.11929      6.76317     10.93317         0.000050      0.000450      0.000306
      4.93170      3.47555      2.22035        -0.002168     -0.000139      0.000745
      0.67600      6.79436      8.33305        -0.001863      0.000175     -0.003109
      8.11191      2.29486      9.27114         0.000322      0.000142      0.000583
      6.26365      0.77104     11.46753         0.000131     -0.000095     -0.000048
      4.40287      5.28629      9.32488        -0.000633      0.000371      0.000740
      2.55403      3.76209     11.52052        -0.000461     -0.000024     -0.000663
      8.11331      8.27475      9.34776         0.000904     -0.000458      0.000289
      2.55708      6.75330     11.55881        -0.000185     -0.000357     -0.000494
      4.39976      2.29400      9.28702        -0.000557     -0.000176      0.000088
      2.55448      0.77211     11.48353         0.000026     -0.000029     -0.000305
      8.11147      5.28491      9.30854         0.000643      0.000476      0.000534
      6.26712      3.76259     11.50528         0.000044     -0.000126     -0.000526
      4.40414      8.27540      9.36129        -0.000909     -0.000460      0.000495
      6.26666      6.75239     11.54494         0.000332     -0.000233      0.000092
      1.18363      4.45242      1.82811        -0.001142     -0.000116      0.000219
      8.12537      8.11014     15.60513         0.000254     -0.000365      0.000866
      2.52446      6.95134      5.29208         0.000756     -0.000491     -0.000641
      8.14513      3.65093     15.39979        -0.000019      0.000422      0.000957
      2.51386      2.45626      5.44726         0.000799      0.000624     -0.001476
      3.11063      8.27298     19.13214         0.001904     -0.000719     -0.000419
      5.00078      7.14274      1.78169         0.000336     -0.000407     -0.000230
      4.42915      1.34627     15.43165         0.000504     -0.000329      0.001079
      6.26352      9.18367      5.33543        -0.000025     -0.000347     -0.000357
      4.42760      6.01613     15.49565         0.000040     -0.000176      0.001488
      6.22804      4.82631      5.37964        -0.000593      0.001247      0.000015
      6.88621      5.59618     19.05047        -0.001134      0.000177      0.001821
 -----------------------------------------------------------------------------------
    total drift:                                0.007463     -0.002485     -0.014024
```

This is the unstrained structure of polymorph S7. Reduced by its symmetry, with the conventional cell in Å and degrees and one atom of each site, it is:

```
P1; a 7.421, b 8.972, c 20.652, α 86.2, β 85.9, γ 90.0
Ti 0.999 0.200 0.451
Ti 0.727 0.016 0.559
Ti 0.499 0.533 0.451
Ti 0.227 0.350 0.559
Ti 0.999 0.866 0.451
Ti 0.228 0.683 0.559
Ti 0.499 0.199 0.451
Ti 0.228 0.016 0.559
Ti 0.999 0.533 0.451
Ti 0.728 0.350 0.559
Ti 0.499 0.866 0.451
Ti 0.727 0.683 0.559
Xe 0.141 0.486 0.086
Xe 0.937 0.810 0.756
Xe 0.287 0.743 0.254
Xe 0.941 0.314 0.749
Xe 0.284 0.241 0.264
Xe 0.225 0.807 0.926
Xe 0.656 0.786 0.083
Xe 0.440 0.056 0.751
Xe 0.790 0.992 0.255
Xe 0.440 0.577 0.751
Xe 0.785 0.506 0.260
Xe 0.735 0.509 0.925
O 0.734 0.071 0.888
O 0.719 0.175 0.608
O 0.743 0.195 0.481
O 0.983 0.021 0.529
O 0.140 0.922 0.099
O 0.009 0.041 0.401
O 0.617 0.247 0.129
O 0.217 0.509 0.608
O 0.243 0.529 0.481
O 0.483 0.354 0.529
O 0.728 0.942 0.909
O 0.508 0.374 0.401
O 0.182 0.038 0.120
O 0.716 0.842 0.609
O 0.743 0.862 0.481
O 0.483 0.687 0.529
O 0.219 0.402 0.902
O 0.510 0.707 0.401
O 0.437 0.228 0.005
O 0.217 0.175 0.609
O 0.243 0.195 0.481
O 0.483 0.021 0.529
O 0.875 0.147 0.023
O 0.508 0.041 0.401
O 0.267 0.286 0.880
O 0.719 0.509 0.609
O 0.743 0.528 0.481
O 0.983 0.354 0.529
O 0.445 0.094 0.001
O 0.009 0.374 0.401
O 0.012 0.151 0.988
O 0.219 0.842 0.609
O 0.243 0.861 0.481
O 0.983 0.688 0.529
O 0.642 0.374 0.107
O 0.007 0.707 0.401
Ti has 6 O at 1.81–2.20 Å; O–O contacts of 1.21 Å; Ti–Ti contacts of 2.99 Å.
```

Tensors and directions refer to the frame that has x along a. In it the conventional cell's vectors, in Å, are:

```
a = 7.4208 -0.0010 -0.0305
b = 0.0042 8.9709 0.1144
c = 1.5487 1.1189 20.5632
```

### The strained cells

Hooke's law in Voigt's notation is σ = C ε, where the indices 1 to 6 stand for xx, yy, zz, yz, xz and xy, and a shear is the engineering strain, twice the tensor's entry. The symmetry of this cell leaves 21 independent constants. Each strain gives six stresses, and 6 strains fix them all. Each is taken with both signs, and half the difference of the two stresses is used, which cancels the stress at rest and the term of second order. In each run the first point has the atoms carried along by the strain, and the later ones relax them at a fixed cell. The last geometry is calculated again, from its own orbitals, since the stress settles later than the energy. The forces' change between such repeats is their noise, and can take them a little over the limit.

Strain 1 is ε₁ = 1%.

```
point 1
DAV:  29    -0.786589742254E+03    0.23946E-05   -0.74086E-06  4200   0.167E-02
   1 F= -.78658974E+03 E0= -.78658974E+03  d E =-.389675E-12  mag=    12.0001
  in kB     -16.13757    -5.96819    -7.04906    -0.09229    -0.05046     0.37027
  largest force 573.6 meV/Å
point 2
DAV:   9    -0.786609050170E+03    0.17982E-05   -0.15174E-05  5272   0.241E-02
   1 F= -.78660905E+03 E0= -.78660905E+03  d E =-.198466E-37  mag=    12.0000
  in kB     -11.34531    -5.91558    -3.68334    -0.09210     0.00858     0.02408
  largest force 33.1 meV/Å
point 3
DAV:   8    -0.786609051598E+03    0.19493E-06   -0.41511E-06  4080   0.149E-02
   1 F= -.78660905E+03 E0= -.78660905E+03  d E =-.653758E-32  mag=    12.0000
  in kB     -11.69107    -5.94403    -3.96038    -0.09391    -0.08809    -0.01794
  largest force 24.8 meV/Å
point 4
DAV:   8    -0.786609438300E+03   -0.30683E-06   -0.33531E-06  3968   0.153E-02
   1 F= -.78660944E+03 E0= -.78660944E+03  d E =-.212905E-28  mag=    12.0000
  in kB     -11.81196    -5.88130    -4.01576    -0.09514    -0.01570    -0.00456
  largest force 11.7 meV/Å
point 5
DAV:  14    -0.786609458114E+03   -0.75263E-07   -0.57956E-07  2688   0.685E-03
   1 F= -.78660946E+03 E0= -.78660946E+03  d E =-.216410E-23  mag=    12.0000
  in kB     -11.69349    -5.89322    -3.93185    -0.09559    -0.06240    -0.00624
  largest force 10.1 meV/Å
point 6
DAV:  14    -0.786609563426E+03   -0.56294E-07   -0.41974E-07  2688   0.605E-03
   1 F= -.78660956E+03 E0= -.78660956E+03  d E =-.174113E-20  mag=    12.0000
  in kB     -11.63666    -5.91152    -3.90350    -0.09586    -0.04576    -0.00091
  largest force 4.9 meV/Å
point 7
DAV:  14    -0.786609603535E+03   -0.72396E-08   -0.27362E-07  2688   0.440E-03
   1 F= -.78660960E+03 E0= -.78660960E+03  d E =-.523908E-19  mag=    12.0000
  in kB     -11.68755    -5.90732    -3.94422    -0.09683    -0.03366    -0.00794
  largest force 3.5 meV/Å
point 8
DAV:  14    -0.786609638199E+03   -0.27314E-07   -0.25769E-07  2640   0.439E-03
   1 F= -.78660964E+03 E0= -.78660964E+03  d E =-.203998E-18  mag=    12.0000
  in kB     -11.69112    -5.90499    -3.94446    -0.09765    -0.04463    -0.00731
  largest force 2.6 meV/Å
point 9
DAV:  14    -0.786609670836E+03   -0.47570E-07   -0.27568E-07  2592   0.427E-03
   1 F= -.78660967E+03 E0= -.78660967E+03  d E =-.231460E-18  mag=    12.0000
  in kB     -11.66961    -5.90751    -3.92597    -0.09853    -0.04092    -0.00466
  largest force 3.3 meV/Å
point 10
DAV:  14    -0.786609671004E+03   -0.24011E-08   -0.37751E-08  2568   0.160E-03
   1 F= -.78660967E+03 E0= -.78660967E+03  d E =-.241285E-18  mag=    12.0000
  in kB     -11.66979    -5.90713    -3.92647    -0.09834    -0.04052    -0.00472
  largest force 3.4 meV/Å
```

The last point's cell, positions and forces are:

```
  volume of cell :     1382.06
      direct lattice vectors                 reciprocal lattice vectors
     7.494966700 -0.000980500 -0.030503700     0.133381575  0.000065977 -0.010149561
     0.004268800  8.970864700  0.114413800    -0.000010107  0.111549382 -0.006068922
     1.564187500  1.118897900 20.563216900     0.000197916 -0.000620563  0.048649235

 POSITION                                       TOTAL-FORCE (eV/Angst)
 -----------------------------------------------------------------------------------
      6.87841      1.65255     18.25607        -0.002745     -0.001364      0.001518
      6.34043      2.25328     12.49859         0.000587     -0.000060     -0.000232
      6.32371      2.28535      9.87612         0.000242     -0.000108     -0.000316
      8.20099      0.77518     10.86156         0.000235      0.000164     -0.000101
      1.20053      8.37548      2.14307         0.000453      0.000173      0.000973
      0.70083      0.81171      8.26941         0.000467      0.000069     -0.000367
      4.81858      2.35832      2.65475         0.001243     -0.000463     -0.000926
      2.58031      5.24411     12.55211        -0.000346     -0.000289      0.000050
      2.57708      5.27958      9.92908         0.000259     -0.000050      0.000104
      4.45447      3.76940     10.91642         0.000198     -0.000230     -0.000288
      6.87843      9.48627     18.78074         0.001959      0.000836     -0.000881
      4.44047      3.80169      8.29396        -0.000213      0.000075     -0.000368
      1.53734      0.47823      2.46707        -0.001552     -0.000456     -0.001192
      6.32442      8.23370     12.57781         0.000013      0.000737     -0.000076
      6.32579      8.26924      9.95563         0.000146     -0.000049     -0.000103
      4.45653      6.75639     10.95043         0.000059     -0.000006      0.000262
      3.04162      4.60623     18.58750        -0.000697     -0.000524     -0.001159
      4.45762      6.79207      8.32780         0.000112      0.000293      0.000074
      3.26600      2.05534      0.12605        -0.001468     -0.001296      0.000456
      2.58085      2.25377     12.51511        -0.000431     -0.000312      0.000145
      2.57582      2.28671      9.89481         0.000295     -0.000044     -0.000022
      4.45284      0.78128     10.87415         0.000097      0.000096     -0.000344
      6.59243      1.35485      0.47153         0.000953      0.001184     -0.000384
      4.43705      0.81119      8.25242        -0.000288     -0.000130      0.000162
      3.36506      3.53873     18.12239         0.000003     -0.000018      0.000478
      6.34362      5.24347     12.53863         0.000332     -0.000226      0.000012
      6.32522      5.27437      9.91779         0.000191      0.000108     -0.000123
      8.20233      3.76839     10.89565         0.000354     -0.000043     -0.000276
      3.32411      0.85329      0.01421         0.000785      0.000707      0.000955
      0.69836      3.80239      8.30686         0.000398      0.000076     -0.000760
      1.62604      2.44857     20.33747        -0.001816     -0.001533      0.000604
      2.60090      8.23418     12.59187         0.001417      0.000281      0.001200
      2.57963      8.26420      9.96811         0.000201      0.000039      0.000494
      8.20301      6.76205     10.93707         0.000250     -0.000315     -0.000174
      4.97036      3.47804      2.22548        -0.001820      0.000092      0.001592
      0.68500      6.79284      8.34407        -0.000280      0.000074     -0.000475
      8.19555      2.29321      9.28297         0.000374      0.000656     -0.000615
      6.32865      0.77053     11.45539         0.000542     -0.000196     -0.000779
      4.44964      5.28465      9.33653        -0.000020      0.000207      0.000033
      2.58202      3.76172     11.50820         0.000715      0.000128     -0.000646
      8.19712      8.27316      9.35929         0.000087      0.000338     -0.000130
      2.58506      6.75275     11.54622         0.000133      0.000264      0.000869
      4.44652      2.29241      9.29868         0.000466      0.000730     -0.000189
      2.58234      0.77180     11.47090         0.000197     -0.000474      0.000175
      8.19519      5.28335      9.32029         0.000352      0.000593     -0.000211
      6.33203      3.76211     11.49311         0.000394      0.000089     -0.001086
      4.45098      8.27375      9.37287         0.000199      0.000570      0.000749
      6.33171      6.75197     11.53264         0.000106      0.000182      0.000092
      1.17735      4.45073      1.83853        -0.001390     -0.000027     -0.000008
      8.21208      8.11009     15.59483        -0.000097      0.000028     -0.000033
      2.55329      6.95028      5.30598        -0.000277      0.000040      0.000113
      8.23302      3.65134     15.38702        -0.000386     -0.000216      0.000006
      2.54623      2.45545      5.45685        -0.001067      0.000175      0.000415
      3.14764      8.27178     19.12481         0.001154     -0.001118     -0.000009
      5.04150      7.14917      1.79006         0.000292      0.000500     -0.000165
      4.48047      1.34690     15.41760        -0.000345     -0.000238     -0.000313
      6.33320      9.19074      5.34691        -0.000023     -0.000355      0.000259
      4.47848      6.01394     15.48759        -0.000689     -0.000453      0.000003
      6.29111      4.83175      5.39534         0.000592      0.000651      0.000333
      6.95763      5.59452     19.05013        -0.000904      0.000436      0.000624
 -----------------------------------------------------------------------------------
    total drift:                                0.018060      0.005454     -0.012845
```

Strain 1 reversed is ε₁ = −1%.

```
point 1
DAV:  29    -0.786585129076E+03    0.25782E-05   -0.15012E-05  4880   0.152E-02
   1 F= -.78658513E+03 E0= -.78658513E+03  d E =-.342439E-33  mag=    12.0000
  in kB      10.54096    -0.70462     0.50049    -0.09211     0.04991    -0.47080
  largest force 605.4 meV/Å
point 2
DAV:  10    -0.786607134734E+03   -0.43510E-08   -0.11429E-05  4712   0.225E-02
   1 F= -.78660713E+03 E0= -.78660713E+03  d E =-.715926E-13  mag=    12.0000
  in kB       4.70095    -0.92508    -3.33403    -0.09636    -0.03168    -0.10154
  largest force 64.8 meV/Å
point 3
DAV:   8    -0.786606177815E+03    0.38068E-06   -0.17504E-05  5568   0.255E-02
   1 F= -.78660618E+03 E0= -.78660618E+03  d E =-.912306E-58  mag=    12.0000
  in kB       4.90235    -0.85096    -3.16252    -0.10000     0.15052    -0.06197
  largest force 45.0 meV/Å
point 4
DAV:   8    -0.786607835227E+03    0.11682E-05   -0.84975E-06  4584   0.190E-02
   1 F= -.78660784E+03 E0= -.78660784E+03  d E =-.508130E-52  mag=    12.0000
  in kB       5.16300    -0.95110    -3.08717    -0.09722     0.01431    -0.05842
  largest force 9.7 meV/Å
point 5
DAV:  14    -0.786607879966E+03   -0.51048E-07   -0.38985E-07  2688   0.571E-03
   1 F= -.78660788E+03 E0= -.78660788E+03  d E =-.325608E-14  mag=    12.0000
  in kB       5.13707    -0.96330    -3.11006    -0.09779     0.06809    -0.04740
  largest force 14.2 meV/Å
point 6
DAV:  14    -0.786607937367E+03   -0.12224E-07   -0.27921E-07  2688   0.473E-03
   1 F= -.78660794E+03 E0= -.78660794E+03  d E =-.110437E-12  mag=    12.0000
  in kB       5.05751    -0.94975    -3.14731    -0.09754     0.04498    -0.04708
  largest force 7.3 meV/Å
point 7
DAV:  14    -0.786607974055E+03   -0.24047E-07   -0.36096E-07  2688   0.547E-03
   1 F= -.78660797E+03 E0= -.78660797E+03  d E =-.130823E-11  mag=    12.0000
  in kB       5.02511    -0.94683    -3.16442    -0.09772     0.01278    -0.06054
  largest force 5.5 meV/Å
point 8
DAV:  14    -0.786608010846E+03   -0.29700E-07   -0.26875E-07  2640   0.422E-03
   1 F= -.78660801E+03 E0= -.78660801E+03  d E =-.834968E-11  mag=    12.0000
  in kB       5.06104    -0.95595    -3.15106    -0.09896     0.03738    -0.05444
  largest force 3.1 meV/Å
point 9
DAV:  28    -0.786608014234E+03    0.27938E-05   -0.22825E-05  5640   0.208E-02
   1 F= -.78660801E+03 E0= -.78660801E+03  d E =-.318526E-49  mag=    11.9999
  in kB       5.09225    -0.92517    -3.11140    -0.09865     0.03916    -0.05468
  largest force 3.3 meV/Å
point 10
DAV:  14    -0.786607998548E+03    0.32000E-07   -0.45170E-07  2896   0.532E-03
   1 F= -.78660800E+03 E0= -.78660800E+03  d E =-.441409E-11  mag=    12.0000
  in kB       5.06237    -0.93418    -3.12169    -0.09842     0.01104    -0.05532
  largest force 6.5 meV/Å
point 11
DAV:  14    -0.786608037022E+03   -0.28886E-07   -0.25175E-07  2760   0.417E-03
   1 F= -.78660804E+03 E0= -.78660804E+03  d E =-.101035E-51  mag=    12.0000
  in kB       5.07203    -0.92243    -3.10880    -0.09702     0.03412    -0.05210
  largest force 4.5 meV/Å
point 12
DAV:  14    -0.786608037131E+03   -0.84401E-08   -0.32895E-08  2688   0.171E-03
   1 F= -.78660804E+03 E0= -.78660804E+03  d E =-.105232E-14  mag=    12.0000
  in kB       5.07229    -0.92111    -3.10808    -0.09694     0.03519    -0.05215
  largest force 3.0 meV/Å
```

The last point's cell, positions and forces are:

```
  volume of cell :     1354.70
      direct lattice vectors                 reciprocal lattice vectors
     7.346551500 -0.000980500 -0.030503700     0.136076153  0.000065978 -0.010149561
     0.004184200  8.970864700  0.114413800    -0.000010311  0.111549382 -0.006068922
     1.533213500  1.118897900 20.563216900     0.000201914 -0.000620563  0.048649235

 POSITION                                       TOTAL-FORCE (eV/Angst)
 -----------------------------------------------------------------------------------
      6.74739      1.64672     18.25692        -0.002517      0.000417      0.001533
      6.21180      2.25278     12.52280        -0.000013     -0.000022      0.000557
      6.19432      2.28553      9.88556        -0.000094      0.000378      0.000447
      8.03454      0.77499     10.85371         0.000017     -0.000256     -0.000282
      1.19129      8.37853      2.13528         0.001151     -0.000243      0.000405
      0.68257      0.81267      8.24665         0.000163      0.000079     -0.000424
      4.73720      2.36707      2.65242         0.001865     -0.000353      0.000236
      2.52427      5.24351     12.57631         0.000080      0.000224      0.000498
      2.52170      5.28012      9.93856        -0.000071      0.000429     -0.000374
      4.36207      3.76960     10.90866         0.000057     -0.000193      0.000018
      6.75194      9.48100     18.78317         0.002837      0.000231      0.000598
      4.34801      3.80274      8.27138        -0.000162     -0.000049     -0.000532
      1.51956      0.48305      2.46154        -0.001142      0.000791     -0.000444
      6.19441      8.23323     12.60219         0.000510      0.000529      0.000452
      6.19605      8.26977      9.96545         0.000154      0.000652      0.000938
      4.36416      6.75606     10.94241         0.000241     -0.000067      0.000772
      3.00585      4.61025     18.59357        -0.001159     -0.000764      0.000603
      4.36561      6.79319      8.30498        -0.001234     -0.000466     -0.000750
      3.22083      2.04640      0.12752        -0.000100     -0.000933      0.000136
      2.52505      2.25334     12.53958         0.000232      0.000008      0.000652
      2.52051      2.28704      9.90469        -0.000189      0.000327     -0.000473
      4.36038      0.78187     10.86606        -0.000088     -0.000191      0.000216
      6.46380      1.35479      0.47015         0.001629      0.002060     -0.000892
      4.34426      0.81220      8.22960        -0.000036      0.000139     -0.000701
      3.32810      3.54344     18.12606         0.001594      0.000059      0.000589
      6.21552      5.24277     12.56278        -0.000243      0.000156      0.000766
      6.19581      5.27466      9.92747        -0.000006     -0.000208      0.000768
      8.03578      3.76846     10.88677        -0.000059     -0.000380      0.000364
      3.27409      0.84406      0.01697         0.000215      0.001223      0.000869
      0.68003      3.80357      8.28380         0.000111     -0.000169     -0.000494
      1.60976      2.45241     20.32932        -0.001167     -0.002467      0.000302
      2.54700      8.23362     12.61673        -0.000342     -0.000325     -0.000064
      2.52445      8.26430      9.97806        -0.000063      0.000226     -0.000232
      8.03633      6.76263     10.92922        -0.000300      0.000210      0.000041
      4.88063      3.48631      2.21903        -0.001471      0.000327     -0.000620
      0.66639      6.79422      8.32138         0.000511     -0.001046     -0.002092
      8.02892      2.29465      9.25889        -0.000139     -0.000829      0.001269
      6.19936      0.76980     11.48079        -0.000404     -0.000042     -0.001815
      4.35709      5.28598      9.31273         0.000108      0.000208      0.001754
      2.52677      3.76094     11.53357        -0.000323      0.000067     -0.002290
      8.03027      8.27454      9.33577        -0.000610     -0.001691     -0.000399
      2.52993      6.75216     11.57182        -0.000175      0.000183     -0.001598
      4.35391      2.29353      9.27488        -0.000466     -0.000448      0.001344
      2.52733      0.77104     11.49670        -0.000058      0.000163     -0.002131
      8.02840      5.28466      9.29623        -0.000360      0.000176      0.001389
      6.20298      3.76138     11.51827        -0.000519      0.000834     -0.001466
      4.35833      8.27500      9.34907         0.000220     -0.001180      0.000148
      6.20237      6.75127     11.55812        -0.000182      0.000366     -0.000384
      1.17687      4.45357      1.82371        -0.000691     -0.000116     -0.000802
      8.04053      8.10845     15.62161         0.001481      0.000103      0.000837
      2.49958      6.95370      5.27773        -0.000149      0.000101     -0.000981
      8.05762      3.65189     15.41375         0.001142      0.000170      0.001831
      2.48666      2.46035      5.43337         0.000521     -0.000136     -0.001446
      3.09010      8.26662     19.13967         0.001488     -0.000428      0.000413
      4.96007      7.14183      1.77258         0.000092      0.000344     -0.000622
      4.37820      1.33888     15.44298         0.000380     -0.000204      0.000279
      6.19796      9.18357      5.32044        -0.000066     -0.000055     -0.000436
      4.38334      6.01348     15.50767        -0.002023      0.000163      0.001398
      6.16413      4.83015      5.36884         0.000539      0.000691     -0.001078
      6.81809      5.59615     19.05860        -0.000719      0.001226      0.001400
 -----------------------------------------------------------------------------------
    total drift:                               -0.000139     -0.005265     -0.008336
```

Strain 2 is ε₂ = 1%.

```
point 1
DAV:  29    -0.786550229347E+03    0.29958E-05   -0.74633E-06  4360   0.170E-02
   1 F= -.78655023E+03 E0= -.78655023E+03  d E =-.151293E-12  mag=    11.9998
  in kB      -6.05870   -25.29834    -8.83970    -0.20618    -0.12747     0.01346
  largest force 879.0 meV/Å
point 2
DAV:  14    -0.786593608510E+03    0.14142E-05   -0.44093E-06  3520   0.142E-02
   1 F= -.78659361E+03 E0= -.78659361E+03  d E =-.175006E-46  mag=    12.0000
  in kB      -5.96272   -15.14837    -3.56101    -0.10045    -0.08064    -0.00188
  largest force 62.2 meV/Å
point 3
DAV:   8    -0.786593059468E+03    0.46674E-06   -0.13978E-05  5240   0.218E-02
   1 F= -.78659306E+03 E0= -.78659306E+03  d E =-.559052E-39  mag=    12.0000
  in kB      -5.95723   -14.96122    -3.73294    -0.09414    -0.22701    -0.02262
  largest force 47.2 meV/Å
point 4
DAV:   8    -0.786594298279E+03   -0.50393E-06   -0.56633E-06  4336   0.162E-02
   1 F= -.78659430E+03 E0= -.78659430E+03  d E =-.158845E-37  mag=    12.0000
  in kB      -5.91344   -15.10253    -3.80880    -0.09604    -0.12875    -0.01980
  largest force 11.8 meV/Å
point 5
DAV:  14    -0.786594346543E+03    0.74804E-07   -0.52545E-07  2688   0.653E-03
   1 F= -.78659435E+03 E0= -.78659435E+03  d E =-.398455E-33  mag=    12.0000
  in kB      -5.95550   -15.13192    -3.89214    -0.09693    -0.17085    -0.02112
  largest force 12.5 meV/Å
point 6
DAV:  14    -0.786594421199E+03   -0.45984E-07   -0.27968E-07  2688   0.488E-03
   1 F= -.78659442E+03 E0= -.78659442E+03  d E =-.231137E-31  mag=    12.0000
  in kB      -5.97647   -15.14141    -3.87528    -0.09950    -0.14445    -0.01816
  largest force 4.0 meV/Å
point 7
DAV:  14    -0.786594450728E+03   -0.53726E-07   -0.26777E-07  2688   0.454E-03
   1 F= -.78659445E+03 E0= -.78659445E+03  d E =-.220655E-30  mag=    12.0000
  in kB      -5.96206   -15.12856    -3.81755    -0.09899    -0.12923    -0.01318
  largest force 8.6 meV/Å
point 8
DAV:  14    -0.786594490291E+03   -0.30705E-07   -0.32841E-07  2616   0.471E-03
   1 F= -.78659449E+03 E0= -.78659449E+03  d E =-.315526E-29  mag=    12.0000
  in kB      -5.94868   -15.11864    -3.81898    -0.10040    -0.16170    -0.01839
  largest force 4.8 meV/Å
point 9
DAV:  14    -0.786594528423E+03    0.28012E-08   -0.26782E-07  2592   0.430E-03
   1 F= -.78659453E+03 E0= -.78659453E+03  d E =-.321719E-28  mag=    12.0000
  in kB      -5.95146   -15.11244    -3.85168    -0.10047    -0.15031    -0.01917
  largest force 4.2 meV/Å
point 10
DAV:  14    -0.786594528496E+03   -0.48967E-08   -0.34641E-08  2568   0.154E-03
   1 F= -.78659453E+03 E0= -.78659453E+03  d E =-.106727E-27  mag=    12.0000
  in kB      -5.95146   -15.11292    -3.85083    -0.10021    -0.14854    -0.01913
  largest force 4.0 meV/Å
```

The last point's cell, positions and forces are:

```
  volume of cell :     1382.06
      direct lattice vectors                 reciprocal lattice vectors
     7.420759100 -0.000990300 -0.030503700     0.134715391  0.000065324 -0.010149561
     0.004226500  9.060573300  0.114413800    -0.000010208  0.110444933 -0.006068922
     1.548700500  1.130086900 20.563216900     0.000199895 -0.000614419  0.048649235

 POSITION                                       TOTAL-FORCE (eV/Angst)
 -----------------------------------------------------------------------------------
      6.81837      1.65529     18.25545        -0.000996      0.003116     -0.000311
      6.27456      2.27711     12.49712        -0.000488      0.000109     -0.001267
      6.25797      2.30914      9.87985        -0.000138     -0.000142     -0.000232
      8.11674      0.78383     10.85873        -0.000197      0.000133     -0.000114
      1.20239      8.46555      2.14001         0.000017     -0.002610     -0.000588
      0.69021      0.82044      8.27177        -0.000380     -0.000130      0.000210
      4.78751      2.39861      2.65653         0.000852     -0.001669      0.001135
      2.55163      5.29790     12.55060        -0.000408     -0.000094     -0.000636
      2.54828      5.33347      9.93296        -0.000069      0.000324     -0.000216
      4.40723      3.80826     10.91371        -0.000242     -0.000185     -0.000169
      6.81972      9.57884     18.78033         0.001227     -0.002562      0.001384
      4.39321      3.84048      8.29654        -0.000009      0.000017      0.000180
      1.52850      0.48059      2.46718        -0.000001      0.002458      0.000957
      6.25925      8.31747     12.57667        -0.000048      0.000026     -0.002487
      6.25981      8.35293      9.95949        -0.000102      0.000237      0.000502
      4.40935      6.82490     10.94748        -0.000335     -0.000600      0.000015
      3.02873      4.65801     18.59554        -0.001414      0.002244      0.001372
      4.40913      6.86078      8.32986         0.000832      0.000330      0.001309
      3.25047      2.05723      0.12533        -0.000306      0.003225      0.000919
      2.55228      2.27767     12.51401         0.000095     -0.000212     -0.000408
      2.54707      2.31055      9.89893        -0.000006      0.000019     -0.000302
      4.40556      0.79040     10.87118        -0.000246      0.000255     -0.000155
      6.53263      1.36696      0.46986         0.001669      0.001571     -0.001220
      4.38980      0.82001      8.25465         0.000281     -0.000136      0.000272
      3.34943      3.59421     18.12024         0.001784     -0.002454     -0.001581
      6.27782      5.29724     12.53728         0.000273     -0.000006     -0.000857
      6.25948      5.32814      9.92169        -0.000209     -0.000094     -0.000633
      8.11800      3.80709     10.89246        -0.000073     -0.000137     -0.000705
      3.30474      0.85483      0.01633         0.000084     -0.003991      0.000253
      0.68806      3.84123      8.30901         0.000011      0.000099     -0.000164
      1.62241      2.47521     20.33231        -0.001538     -0.002021      0.000330
      2.57204      8.31781     12.59083         0.000435      0.000307     -0.000515
      2.55097      8.34770      9.97221        -0.000143     -0.000429     -0.000269
      8.11854      6.83110     10.93406         0.000107     -0.000285     -0.000186
      4.92611      3.51752      2.22081        -0.000783      0.002912     -0.001272
      0.67571      6.86153      8.34598        -0.000594      0.001116      0.003430
      8.11117      2.31756      9.27084         0.000637     -0.000869     -0.001046
      6.26298      0.77895     11.46823         0.000335      0.000715      0.001168
      4.40225      5.33896      9.32462         0.000011     -0.000453     -0.000920
      2.55335      3.80002     11.52116        -0.000210      0.000416      0.001395
      8.11259      8.35710      9.34739         0.000354     -0.000359     -0.001041
      2.55641      6.82113     11.55911         0.000187      0.000554      0.001774
      4.39908      2.31656      9.28678        -0.000057     -0.000493     -0.001176
      2.55378      0.78029     11.48414         0.000067     -0.000134      0.000788
      8.11073      5.33759      9.30809         0.000252     -0.000760     -0.000790
      6.26643      3.80052     11.50592         0.000615      0.000628      0.001461
      4.40348      8.35778      9.36079         0.000029     -0.000062     -0.000805
      6.26595      6.82032     11.54572         0.000357      0.000333      0.001484
      1.18630      4.48899      1.82710        -0.001756     -0.000705      0.000025
      8.12387      8.18596     15.60817        -0.000210      0.000844     -0.000610
      2.52183      7.01744      5.29074         0.000543      0.000232     -0.000230
      8.14054      3.69106     15.39548         0.000937     -0.000909     -0.000830
      2.51182      2.47833      5.45034         0.000083      0.000285      0.000194
      3.11953      8.34718     19.14079         0.001494     -0.000974      0.000529
      5.00731      7.20897      1.77277         0.000963      0.000466      0.000085
      4.42614      1.34875     15.42917        -0.000812      0.000012     -0.000757
      6.26016      9.27247      5.33413        -0.000464     -0.001662      0.000510
      4.42596      6.08564     15.49344        -0.000809     -0.000586      0.000176
      6.22590      4.88214      5.38751        -0.000497      0.001936     -0.000859
      6.88639      5.64196     19.05506        -0.000995      0.000804      0.001495
 -----------------------------------------------------------------------------------
    total drift:                                0.013727     -0.000696     -0.011313
```

Strain 2 reversed is ε₂ = −1%.

```
point 1
DAV:  26    -0.786545647480E+03   -0.94566E-07   -0.30866E-06  3856   0.168E-02
   1 F= -.78654565E+03 E0= -.78654565E+03  d E =-.554150E-41  mag=    12.0001
  in kB      -0.76141    20.04084     2.49899     0.03193     0.12101    -0.08913
  largest force 962.1 meV/Å
point 2
DAV:  14    -0.786592027067E+03    0.46951E-06   -0.41176E-06  3552   0.138E-02
   1 F= -.78659203E+03 E0= -.78659203E+03  d E =-.815817E-47  mag=    12.0000
  in kB      -0.92715     9.21525    -3.35090    -0.07994     0.09959    -0.07332
  largest force 124.4 meV/Å
point 3
DAV:  10    -0.786589940137E+03    0.85432E-06   -0.16367E-05  5128   0.233E-02
   1 F= -.78658994E+03 E0= -.78658994E+03  d E =-.387399E-47  mag=    12.0000
  in kB      -0.96786     8.37871    -3.46453    -0.09674     0.27795    -0.03933
  largest force 66.0 meV/Å
point 4
DAV:   8    -0.786593206700E+03    0.98834E-06   -0.17930E-05  5848   0.266E-02
   1 F= -.78659321E+03 E0= -.78659321E+03  d E =-.672484E-46  mag=    12.0000
  in kB      -1.03224     8.68876    -3.29239    -0.09551     0.16357    -0.04725
  largest force 22.1 meV/Å
point 5
DAV:  14    -0.786593153828E+03   -0.65309E-07   -0.60951E-07  2736   0.689E-03
   1 F= -.78659315E+03 E0= -.78659315E+03  d E =-.125576E-45  mag=    12.0000
  in kB      -1.01630     8.64568    -3.25998    -0.09836     0.17851    -0.04934
  largest force 20.4 meV/Å
point 6
DAV:  28    -0.786593159525E+03    0.15198E-05   -0.31578E-06  3904   0.115E-02
   1 F= -.78659316E+03 E0= -.78659316E+03  d E =-.520542E-58  mag=    12.0005
  in kB      -0.97194     8.69672    -3.18075    -0.09839     0.17957    -0.05041
  largest force 18.8 meV/Å
point 7
DAV:  14    -0.786593261398E+03    0.57888E-07   -0.10386E-06  2952   0.814E-03
   1 F= -.78659326E+03 E0= -.78659326E+03  d E =-.178465E-48  mag=    12.0000
  in kB      -0.95571     8.73553    -3.18183    -0.09716     0.17706    -0.04233
  largest force 15.9 meV/Å
point 8
DAV:  14    -0.786593348608E+03   -0.25611E-07   -0.37603E-07  2760   0.569E-03
   1 F= -.78659335E+03 E0= -.78659335E+03  d E =-.289767E-47  mag=    12.0000
  in kB      -0.96520     8.74831    -3.20589    -0.09599     0.15128    -0.05167
  largest force 6.7 meV/Å
point 9
DAV:  14    -0.786593399304E+03   -0.33069E-07   -0.40542E-07  2688   0.584E-03
   1 F= -.78659340E+03 E0= -.78659340E+03  d E =-.281314E-46  mag=    12.0000
  in kB      -1.00028     8.71088    -3.26502    -0.09690     0.16894    -0.04557
  largest force 8.6 meV/Å
point 10
DAV:  14    -0.786593478791E+03   -0.41793E-07   -0.29054E-07  2688   0.475E-03
   1 F= -.78659348E+03 E0= -.78659348E+03  d E =-.229430E-45  mag=    12.0000
  in kB      -1.00035     8.69994    -3.25897    -0.09880     0.16817    -0.04748
  largest force 4.4 meV/Å
point 11
DAV:  14    -0.786593478912E+03   -0.43801E-08   -0.28503E-08  2640   0.139E-03
   1 F= -.78659348E+03 E0= -.78659348E+03  d E =-.308929E-44  mag=    12.0000
  in kB      -0.99978     8.69963    -3.25781    -0.09863     0.16793    -0.04761
  largest force 4.0 meV/Å
```

The last point's cell, positions and forces are:

```
  volume of cell :     1354.70
      direct lattice vectors                 reciprocal lattice vectors
     7.420759100 -0.000970700 -0.030503700     0.134715391  0.000066644 -0.010149561
     0.004226500  8.881156100  0.114413800    -0.000010208  0.112676143 -0.006068922
     1.548700500  1.107708900 20.563216900     0.000199895 -0.000626832  0.048649235

 POSITION                                       TOTAL-FORCE (eV/Angst)
 -----------------------------------------------------------------------------------
      6.80695      1.63832     18.26003        -0.003672     -0.000270      0.001670
      6.27945      2.22885     12.52353         0.000419     -0.000141     -0.000417
      6.26157      2.26183      9.88060         0.000033      0.000355      0.000260
      8.12036      0.76637     10.85670         0.000286     -0.000136     -0.000028
      1.18492      8.29146      2.13673         0.000918     -0.000258      0.001899
      0.69509      0.80428      8.24408         0.000778      0.000596      0.000552
      4.76929      2.32364      2.65061         0.000221     -0.000941     -0.002136
      2.55437      5.18929     12.57733         0.000320     -0.000246     -0.000634
      2.55202      5.22626      9.93381         0.000010      0.000468     -0.000304
      4.41085      3.73062     10.91155        -0.000050     -0.000190      0.000161
      6.80927      9.38345     18.78781         0.002708      0.000794     -0.001438
      4.39655      3.76434      8.26854        -0.000036     -0.000247      0.000894
      1.52245      0.48323      2.46190        -0.001578      0.000147     -0.001954
      6.26181      8.14944     12.60261        -0.001243     -0.000533      0.002117
      6.26354      8.18615      9.96037         0.000128      0.000267      0.000782
      4.41282      6.68759     10.94582         0.000361      0.000247     -0.000162
      3.01323      4.56165     18.59093        -0.001104     -0.000745     -0.002016
      4.41501      6.72489      8.30281        -0.000698     -0.000516     -0.000384
      3.23509      2.04318      0.12744        -0.001349      0.000599      0.000467
      2.55501      2.22913     12.54027         0.000042      0.000016     -0.000693
      2.55076      2.26337      9.89972         0.000078      0.000146     -0.000037
      4.40918      0.77266     10.86950         0.000058     -0.000157     -0.000596
      6.52016      1.33953      0.47160         0.000183      0.001995     -0.000263
      4.39239      0.80371      8.22742        -0.000157      0.000188      0.000348
      3.33871      3.49317     18.12952         0.000275     -0.000096      0.002142
      6.28240      5.18883     12.56358         0.000250     -0.000260     -0.000244
      6.26304      5.22113      9.92240         0.000053     -0.000151      0.001449
      8.12160      3.72973     10.89021         0.000373     -0.000219     -0.000237
      3.29184      0.84115      0.01519         0.001036     -0.000277      0.000541
      0.69181      3.76514      8.28137         0.000629     -0.000394      0.000467
      1.61067      2.42756     20.33505        -0.000457     -0.001995     -0.000465
      2.57734      8.14958     12.61739         0.000359      0.000502      0.000447
      2.55454      8.18094      9.97333         0.000125     -0.000145     -0.000889
      8.12228      6.69338     10.93246        -0.000024      0.000410      0.000114
      4.92368      3.44312      2.22165        -0.001600      0.000761      0.001642
      0.67763      6.72587      8.31921        -0.000247     -0.001420     -0.002985
      8.11485      2.27083      9.27078        -0.000444     -0.000433      0.000516
      6.26663      0.76121     11.46716         0.000082     -0.000870      0.000435
      4.40585      5.23214      9.32444         0.001079      0.000760      0.001059
      2.55694      3.72216     11.51997         0.000275      0.000306     -0.000367
      8.11634      8.19109      9.34752        -0.000839     -0.001106     -0.000874
      2.55993      6.68330     11.55849         0.000473      0.000236     -0.000650
      4.40274      2.26993      9.28668         0.000706     -0.000378      0.000014
      2.55735      0.76209     11.48310         0.000191      0.000467     -0.000969
      8.11444      5.23093      9.30821        -0.000589      0.001863      0.001161
      6.27004      3.72278     11.50466        -0.000219     -0.000089      0.001393
      4.40710      8.19140      9.36121         0.001454      0.000123     -0.000418
      6.26958      6.68266     11.54446         0.000078      0.000371      0.000714
      1.16920      4.41325      1.83338        -0.002012      0.000293     -0.000733
      8.13169      8.03383     15.60924        -0.001325     -0.000679      0.000391
      2.52883      6.88956      5.29134        -0.000018     -0.000305     -0.000805
      8.15030      3.61422     15.40837         0.000026      0.000628      0.000546
      2.51916      2.43878      5.43710        -0.000194      0.000606     -0.000021
      3.11087      8.19232     19.12622         0.001400     -0.000834     -0.000173
      4.98810      7.07842      1.78792         0.000736      0.000402      0.000180
      4.43714      1.33777     15.43412        -0.000998      0.000190      0.000047
      6.26893      9.10562      5.33259         0.000220     -0.000681     -0.000872
      4.43084      5.94488     15.50556         0.002479      0.000036     -0.001457
      6.22995      4.77963      5.37360         0.000783      0.000501      0.000846
      6.88313      5.54367     19.05532        -0.000772      0.000440     -0.000032
 -----------------------------------------------------------------------------------
    total drift:                                0.006577      0.003666     -0.007031
```

Strain 3 is ε₃ = 1%.

```
point 1
DAV:  26    -0.786607264381E+03    0.22144E-05   -0.16448E-05  5552   0.145E-02
   1 F= -.78660726E+03 E0= -.78660726E+03  d E =-.236892E-22  mag=    12.0006
  in kB      -7.17243    -8.87719   -11.99634    -0.10772    -0.06666     0.19953
  largest force 333.9 meV/Å
point 2
DAV:  15    -0.786638757106E+03    0.27467E-06   -0.10477E-05  4032   0.128E-02
   1 F= -.78663876E+03 E0= -.78663876E+03  d E =-.658781E-13  mag=    12.0000
  in kB      -3.58486    -3.56031    -3.95210    -0.08922     0.09086    -0.00864
  largest force 42.8 meV/Å
point 3
DAV:   8    -0.786638227614E+03    0.77584E-07   -0.15515E-05  5272   0.237E-02
   1 F= -.78663823E+03 E0= -.78663823E+03  d E =-.585912E-49  mag=    12.0000
  in kB      -3.79590    -3.67250    -4.29403    -0.08902    -0.11449    -0.03761
  largest force 36.2 meV/Å
point 4
DAV:   8    -0.786639638597E+03   -0.31661E-06   -0.56105E-06  4312   0.161E-02
   1 F= -.78663964E+03 E0= -.78663964E+03  d E =-.106218E-47  mag=    12.0000
  in kB      -3.91852    -3.78262    -4.59310    -0.09009     0.02287    -0.03860
  largest force 8.8 meV/Å
point 5
DAV:  14    -0.786639657956E+03   -0.49695E-07   -0.43737E-07  2688   0.587E-03
   1 F= -.78663966E+03 E0= -.78663966E+03  d E =-.178451E-43  mag=    12.0000
  in kB      -3.91358    -3.79621    -4.59814    -0.09134    -0.04588    -0.03787
  largest force 10.4 meV/Å
point 6
DAV:  14    -0.786639748757E+03   -0.59612E-07   -0.29767E-07  2688   0.492E-03
   1 F= -.78663975E+03 E0= -.78663975E+03  d E =-.766566E-41  mag=    12.0000
  in kB      -3.85385    -3.77058    -4.48361    -0.09209    -0.01003    -0.04146
  largest force 4.0 meV/Å
point 7
DAV:  14    -0.786639821343E+03   -0.78151E-07   -0.29313E-07  2688   0.482E-03
   1 F= -.78663982E+03 E0= -.78663982E+03  d E =-.784818E-39  mag=    12.0000
  in kB      -3.82258    -3.74273    -4.40942    -0.09298     0.02315    -0.03613
  largest force 6.7 meV/Å
point 8
DAV:  14    -0.786639886457E+03   -0.39778E-07   -0.28192E-07  2664   0.443E-03
   1 F= -.78663989E+03 E0= -.78663989E+03  d E =-.475900E-37  mag=    12.0000
  in kB      -3.84781    -3.75905    -4.44905    -0.09429    -0.01437    -0.04225
  largest force 3.9 meV/Å
point 9
DAV:  14    -0.786639949369E+03   -0.37893E-07   -0.28334E-07  2664   0.481E-03
   1 F= -.78663995E+03 E0= -.78663995E+03  d E =-.157423E-35  mag=    12.0000
  in kB      -3.87381    -3.79781    -4.49993    -0.09614    -0.00126    -0.04279
  largest force 5.0 meV/Å
point 10
DAV:  30    -0.786639951037E+03    0.95764E-06   -0.73411E-06  4000   0.121E-02
   1 F= -.78663995E+03 E0= -.78663995E+03  d E =-.183725E-56  mag=    12.0002
  in kB      -3.86602    -3.79200    -4.46748    -0.09617    -0.00000    -0.04301
  largest force 6.4 meV/Å
point 11
DAV:  14    -0.786639928617E+03    0.19012E-07   -0.53388E-07  2880   0.600E-03
   1 F= -.78663993E+03 E0= -.78663993E+03  d E =-.117933E-12  mag=    12.0000
  in kB      -3.80262    -3.74145    -4.37386    -0.09786    -0.01205    -0.03761
  largest force 5.3 meV/Å
point 12
DAV:  14    -0.786639928896E+03   -0.65484E-08   -0.38508E-08  2712   0.168E-03
   1 F= -.78663993E+03 E0= -.78663993E+03  d E =-.747564E-11  mag=    12.0000
  in kB      -3.80172    -3.73755    -4.37427    -0.09786    -0.01224    -0.03768
  largest force 4.7 meV/Å
```

The last point's cell, positions and forces are:

```
  volume of cell :     1382.06
      direct lattice vectors                 reciprocal lattice vectors
     7.420759100 -0.000980500 -0.030808700     0.134715391  0.000065977 -0.010049070
     0.004226500  8.970864700  0.115557900    -0.000010208  0.111549382 -0.006008834
     1.548700500  1.118897900 20.768849100     0.000199895 -0.000620563  0.048167559

 POSITION                                       TOTAL-FORCE (eV/Angst)
 -----------------------------------------------------------------------------------
      6.80582      1.65361     18.43023        -0.002825     -0.000037      0.002301
      6.27665      2.25374     12.61368         0.000014      0.000237      0.002244
      6.25949      2.28641      9.98365         0.000157      0.000146      0.000202
      8.11832      0.77615     10.95994         0.000174     -0.000085      0.000262
      1.20274      8.38338      2.17625         0.000745      0.000758     -0.000094
      0.69165      0.81322      8.36057         0.000216      0.000587     -0.001876
      4.76853      2.34613      2.69128         0.000848     -0.000185     -0.004583
      2.55363      5.24442     12.66807         0.000426     -0.000130      0.001742
      2.54997      5.28060     10.03746        -0.000096     -0.000126      0.000167
      4.40881      3.77016     11.01564         0.000022      0.000397     -0.000262
      6.81330      9.48835     18.95888         0.002453      0.001510      0.000698
      4.39463      3.80322      8.38565         0.000252      0.000295     -0.002094
      1.53281      0.48601      2.50458        -0.001171      0.000449     -0.001585
      6.26148      8.23434     12.69367        -0.000441     -0.001688      0.003227
      6.26150      8.27015     10.06396        -0.000023      0.000206      0.000038
      4.41089      6.75734     11.05027         0.000138      0.000369     -0.000951
      3.02842      4.59514     18.75856        -0.000700     -0.001672      0.000058
      4.41131      6.79344      8.41971        -0.001740      0.001004     -0.000209
      3.24291      2.05393      0.12874         0.000046     -0.002387     -0.000544
      2.55363      2.25414     12.63050         0.000339      0.000152      0.001924
      2.54863      2.28777     10.00255         0.000061      0.000062     -0.000153
      4.40721      0.78224     10.97306         0.000000     -0.000127      0.000060
      6.52542      1.35931      0.47005         0.001028      0.001236     -0.001602
      4.39120      0.81259      8.34374         0.000322      0.000453     -0.001946
      3.35189      3.52617     18.29678         0.000835     -0.000757      0.002698
      6.27920      5.24387     12.65435        -0.000024     -0.000313      0.001858
      6.26101      5.27558     10.02588         0.000019     -0.000121     -0.000386
      8.11957      3.76935     10.99444         0.000257      0.000040      0.000029
      3.29813      0.85143      0.02013         0.000178      0.002125      0.001253
      0.68943      3.80410      8.39845        -0.000024      0.000194     -0.002222
      1.61741      2.45083     20.54153        -0.001270     -0.001658      0.000900
      2.57368      8.23464     12.70836        -0.000054     -0.001218      0.001784
      2.55253      8.26527     10.07697         0.000030      0.000261      0.000017
      8.12028      6.76285     11.03662         0.000101      0.000148      0.000311
      4.92032      3.46742      2.26609        -0.000918     -0.000847      0.001112
      0.67731      6.79455      8.43632        -0.000332     -0.001110     -0.004081
      8.11260      2.29479      9.37355         0.000460     -0.000555      0.000666
      6.26470      0.77111     11.57067        -0.000040     -0.000627      0.000053
      4.40376      5.28607      9.42801         0.000053      0.000260      0.000081
      2.55498      3.76214     11.62423         0.000386     -0.000186     -0.000537
      8.11424      8.27480      9.45098        -0.000290     -0.000540     -0.000455
      2.55801      6.75319     11.66290         0.000074      0.000100     -0.000008
      4.40065      2.29380      9.38968        -0.000001      0.000291      0.000990
      2.55533      0.77215     11.58661         0.000052      0.000087      0.000271
      8.11240      5.28491      9.41150        -0.000203      0.000550      0.000510
      6.26793      3.76266     11.60886         0.000063     -0.000277      0.000084
      4.40509      8.27505      9.46471         0.000029      0.000118     -0.000128
      6.26769      6.75243     11.64898        -0.000367      0.000817      0.000242
      1.17519      4.45771      1.86319        -0.000834      0.000234      0.000292
      8.12775      8.11779     15.74034         0.000321     -0.001324      0.002050
      2.52545      6.95615      5.36737        -0.001703     -0.000206     -0.000602
      8.15016      3.65647     15.53037        -0.002572     -0.000331      0.000547
      2.51618      2.46099      5.52432        -0.001206      0.000121     -0.000368
      3.11529      8.26922     19.31183         0.002178     -0.000981     -0.000840
      4.99736      7.14451      1.81303         0.000297      0.000446      0.000105
      4.43077      1.34162     15.55462         0.000675      0.000687      0.000995
      6.26174      9.18415      5.41383        -0.000114     -0.000134     -0.000270
      4.42795      6.00012     15.63685         0.002262      0.000311     -0.002246
      6.22152      4.81694      5.45736         0.003468      0.001735     -0.000969
      6.89116      5.59997     19.23815        -0.002030      0.001233     -0.000765
 -----------------------------------------------------------------------------------
    total drift:                                0.008150     -0.006842     -0.007085
```

Strain 3 reversed is ε₃ = −1%.

```
point 1
DAV:  30    -0.786606540694E+03    0.65022E-06   -0.93505E-06  4488   0.164E-02
   1 F= -.78660654E+03 E0= -.78660654E+03  d E =-.111691E-32  mag=    12.0000
  in kB       0.44597     2.43107     5.60376    -0.07503     0.07679    -0.27659
  largest force 342.9 meV/Å
point 2
DAV:  14    -0.786640088212E+03   -0.78977E-06   -0.99277E-06  4072   0.151E-02
   1 F= -.78664009E+03 E0= -.78664009E+03  d E =-.193744E-12  mag=    12.0000
  in kB      -3.12351    -3.23088    -2.60932    -0.09789    -0.06002    -0.06104
  largest force 45.1 meV/Å
point 3
DAV:  10    -0.786638121509E+03    0.83035E-06   -0.17653E-05  5296   0.244E-02
   1 F= -.78663812E+03 E0= -.78663812E+03  d E =-.118893E-47  mag=    12.0000
  in kB      -3.21128    -3.45290    -2.92432    -0.10467     0.06986    -0.00684
  largest force 63.1 meV/Å
point 4
DAV:   8    -0.786641199399E+03   -0.48451E-06   -0.12036E-05  5152   0.232E-02
   1 F= -.78664120E+03 E0= -.78664120E+03  d E =-.718109E-44  mag=    12.0000
  in kB      -3.04105    -3.22060    -2.50095    -0.09878    -0.01108    -0.03377
  largest force 12.3 meV/Å
point 5
DAV:  14    -0.786641235559E+03   -0.62013E-07   -0.47505E-07  2688   0.620E-03
   1 F= -.78664124E+03 E0= -.78664124E+03  d E =-.164787E-40  mag=    12.0000
  in kB      -3.04349    -3.19217    -2.48979    -0.09798     0.02403    -0.02613
  largest force 11.0 meV/Å
point 6
DAV:  14    -0.786641290927E+03   -0.23654E-07   -0.29363E-07  2688   0.488E-03
   1 F= -.78664129E+03 E0= -.78664129E+03  d E =-.102797E-37  mag=    12.0000
  in kB      -3.05842    -3.18871    -2.50056    -0.09787    -0.01361    -0.03422
  largest force 8.7 meV/Å
point 7
DAV:  14    -0.786641377970E+03   -0.10114E-07   -0.30631E-07  2688   0.509E-03
   1 F= -.78664138E+03 E0= -.78664138E+03  d E =-.946998E-36  mag=    12.0000
  in kB      -3.07295    -3.19160    -2.52680    -0.09813    -0.00727    -0.02827
  largest force 5.6 meV/Å
point 8
DAV:  14    -0.786641425850E+03   -0.14596E-07   -0.27954E-07  2664   0.471E-03
   1 F= -.78664143E+03 E0= -.78664143E+03  d E =-.216934E-34  mag=    12.0000
  in kB      -3.07699    -3.20423    -2.54601    -0.09884     0.00236    -0.02367
  largest force 3.6 meV/Å
point 9
DAV:  14    -0.786641493690E+03    0.20809E-08   -0.31015E-07  2592   0.499E-03
   1 F= -.78664149E+03 E0= -.78664149E+03  d E =-.187498E-33  mag=    12.0000
  in kB      -3.07880    -3.21162    -2.56776    -0.09769     0.00155    -0.02404
  largest force 5.6 meV/Å
point 10
DAV:  14    -0.786641493767E+03   -0.18117E-08   -0.35044E-08  2568   0.153E-03
   1 F= -.78664149E+03 E0= -.78664149E+03  d E =-.104381E-32  mag=    12.0000
  in kB      -3.07839    -3.21232    -2.56677    -0.09765     0.00137    -0.02395
  largest force 5.6 meV/Å
```

The last point's cell, positions and forces are:

```
  volume of cell :     1354.70
      direct lattice vectors                 reciprocal lattice vectors
     7.420759100 -0.000980500 -0.030198700     0.134715391  0.000065978 -0.010252081
     0.004226500  8.970864700  0.113269700    -0.000010208  0.111549382 -0.006130224
     1.548700500  1.118897900 20.357584700     0.000199895 -0.000620563  0.049140641

 POSITION                                       TOTAL-FORCE (eV/Angst)
 -----------------------------------------------------------------------------------
      6.81264      1.64544     18.08305        -0.001811     -0.001763      0.000835
      6.27800      2.25230     12.40579         0.000272     -0.000189     -0.000882
      6.26068      2.28446      9.77631        -0.000500      0.000262      0.000141
      8.11942      0.77414     10.75401        -0.000415     -0.000560     -0.000821
      1.18096      8.37160      2.11010         0.000916      0.000841      0.001178
      0.69413      0.81116      8.15466         0.000319     -0.000027      0.001530
      4.78680      2.37668      2.62064         0.002614      0.003872     -0.000154
      2.55262      5.24275     12.45881         0.000209     -0.000177     -0.000910
      2.55092      5.27934      9.82895         0.000032     -0.000317      0.000551
      4.40984      3.76858     10.80866        -0.000150      0.000083     -0.000848
      6.81412      9.47785     18.60302         0.001548      0.002084     -0.000981
      4.39521      3.80132      8.17932         0.000897      0.000009      0.000356
      1.51327      0.47832      2.42897        -0.000684     -0.000910     -0.000469
      6.26055      8.23300     12.48445        -0.002246     -0.001213      0.001190
      6.26240      8.26893      9.85592         0.000200     -0.000215     -0.000438
      4.41191      6.75497     10.84230         0.000406      0.000421     -0.001496
      3.01393      4.62237     18.42178        -0.000673     -0.001708      0.000656
      4.41466      6.79166      8.21264        -0.001112     -0.000147      0.000482
      3.23971      2.05047      0.12778        -0.000675     -0.001115      0.001414
      2.55392      2.25259     12.42255         0.000308      0.000012     -0.001662
      2.54978      2.28598      9.79565        -0.000308      0.000448     -0.000569
      4.40807      0.78096     10.76620         0.000273     -0.000653     -0.000543
      6.52628      1.35429      0.46924         0.004672      0.001933     -0.002386
      4.39145      0.81063      8.13777         0.000410      0.000031      0.000472
      3.33987      3.55839     17.95042         0.000174      0.001037     -0.001084
      6.28174      5.24225     12.44608         0.000403      0.000116     -0.001658
      6.26212      5.27331      9.81869         0.000021      0.000506     -0.000929
      8.12068      3.76740     10.78688        -0.000443     -0.000052     -0.000062
      3.29594      0.84846      0.01520         0.000383      0.000001     -0.000773
      0.69117      3.80217      8.19153        -0.000142     -0.000343      0.000714
      1.61433      2.44973     20.12356        -0.004138     -0.002147      0.001295
      2.57635      8.23307     12.49862         0.000576      0.000085     -0.000436
      2.55363      8.26285      9.86795        -0.000020      0.000642      0.000732
      8.12108      6.76167     10.82906        -0.000113     -0.000206     -0.001233
      4.92550      3.49655      2.18722        -0.003483     -0.003016     -0.000159
      0.67589      6.79265      8.22888         0.000562     -0.001351     -0.001858
      8.11400      2.29321      9.16740        -0.000767      0.000307      0.000004
      6.26548      0.76930     11.36344        -0.000112     -0.000085      0.001438
      4.40494      5.28459      9.22098         0.001857     -0.000106     -0.000062
      2.55584      3.76007     11.41583        -0.000342      0.000141      0.002769
      8.11522      8.27311      9.24352        -0.001900      0.000459      0.000648
      2.55884      6.75136     11.45374         0.000510      0.000004      0.002111
      4.40177      2.29214      9.18323         0.000099     -0.000091     -0.000101
      2.55629      0.77036     11.37918         0.000959      0.000479      0.002729
      8.11331      5.28324      9.20461        -0.001571     -0.000038      0.000396
      6.26920      3.76099     11.40094        -0.000898     -0.000117      0.001353
      4.40620      8.27364      9.25675         0.001996      0.000055      0.000489
      6.26845      6.75064     11.44067         0.000145      0.000079     -0.000091
      1.17471      4.44995      1.80211        -0.001402     -0.000677     -0.001003
      8.12729      8.10128     15.47369        -0.001086     -0.000417     -0.000190
      2.52717      6.95039      5.21554         0.000229     -0.000096      0.000093
      8.14579      3.64519     15.27097         0.000099      0.000232     -0.000683
      2.51546      2.45535      5.36675         0.000134      0.000106     -0.000333
      3.12072      8.26828     18.95635         0.000743     -0.000030     -0.000272
      5.00130      7.14589      1.74689         0.000201      0.001794      0.000564
      4.42998      1.33810     15.30300         0.000002      0.000263     -0.001407
      6.26774      9.18731      5.25475        -0.000191      0.000699      0.000248
      4.42662      6.02157     15.36553         0.002971      0.001171     -0.001973
      6.22848      4.84567      5.30745         0.000315     -0.000563      0.001561
      6.88326      5.59062     18.87452        -0.000275      0.000155      0.000519
 -----------------------------------------------------------------------------------
    total drift:                                0.006800     -0.000545     -0.003427
```

Strain 4 is ε₄ = 1.5%.

```
point 1
DAV:  30    -0.786602843717E+03    0.76355E-06   -0.85554E-06  3920   0.146E-02
   1 F= -.78660284E+03 E0= -.78660284E+03  d E =-.178087E-19  mag=    12.0001
  in kB      -3.44510    -3.19267    -3.31331    -0.00327    -6.55851    -0.05929
  largest force 472.4 meV/Å
point 2
DAV:  10    -0.786640838984E+03   -0.15471E-05   -0.56522E-06  4408   0.212E-02
   1 F= -.78664084E+03 E0= -.78664084E+03  d E =-.577684E-13  mag=    12.0000
  in kB      -3.26273    -3.43999    -3.04724    -0.05991    -0.35761    -0.01839
  largest force 64.2 meV/Å
point 3
DAV:  11    -0.786635020819E+03   -0.15177E-05   -0.71366E-06  4512   0.154E-02
   1 F= -.78663502E+03 E0= -.78663502E+03  d E =-.689735E-44  mag=    12.0000
  in kB      -3.59042    -3.72918    -3.55899    -0.07986     0.60863    -0.07142
  largest force 102.4 meV/Å
point 4
DAV:  10    -0.786644247966E+03    0.20160E-06   -0.18139E-05  5624   0.229E-02
   1 F= -.78664425E+03 E0= -.78664425E+03  d E =-.434898E-40  mag=    12.0000
  in kB      -3.56453    -3.71883    -3.57140    -0.07579    -0.09901    -0.01620
  largest force 10.9 meV/Å
point 5
DAV:  14    -0.786644188882E+03   -0.33644E-07   -0.78646E-07  2688   0.737E-03
   1 F= -.78664419E+03 E0= -.78664419E+03  d E =-.906504E-39  mag=    12.0000
  in kB      -3.53035    -3.76060    -3.54466    -0.07618    -0.02635    -0.05966
  largest force 20.1 meV/Å
point 6
DAV:  14    -0.786644538754E+03   -0.53049E-07   -0.57003E-07  2688   0.665E-03
   1 F= -.78664454E+03 E0= -.78664454E+03  d E =-.675315E-38  mag=    12.0000
  in kB      -3.53205    -3.77077    -3.54234    -0.07378    -0.06059    -0.03212
  largest force 6.7 meV/Å
point 7
DAV:  14    -0.786644605923E+03   -0.47716E-07   -0.43974E-07  2688   0.629E-03
   1 F= -.78664461E+03 E0= -.78664461E+03  d E =-.137975E-37  mag=    12.0000
  in kB      -3.54681    -3.74578    -3.54590    -0.07635    -0.09614    -0.02531
  largest force 7.1 meV/Å
point 8
DAV:  14    -0.786644684347E+03   -0.32662E-07   -0.33565E-07  2640   0.500E-03
   1 F= -.78664468E+03 E0= -.78664468E+03  d E =-.325921E-37  mag=    12.0000
  in kB      -3.53804    -3.75065    -3.54020    -0.07514    -0.07735    -0.03564
  largest force 5.5 meV/Å
point 9
DAV:  14    -0.786644724824E+03   -0.27918E-07   -0.27377E-07  2616   0.453E-03
   1 F= -.78664472E+03 E0= -.78664472E+03  d E =-.616648E-37  mag=    12.0000
  in kB      -3.53028    -3.75850    -3.53403    -0.07662    -0.06934    -0.03234
  largest force 4.2 meV/Å
point 10
DAV:  14    -0.786644724934E+03   -0.20518E-08   -0.29857E-08  2544   0.144E-03
   1 F= -.78664472E+03 E0= -.78664472E+03  d E =-.909252E-37  mag=    12.0000
  in kB      -3.53091    -3.75855    -3.53421    -0.07646    -0.06901    -0.03247
  largest force 3.9 meV/Å
```

The last point's cell, positions and forces are:

```
  volume of cell :     1368.30
      direct lattice vectors                 reciprocal lattice vectors
     7.420759100 -0.001209300 -0.030511100     0.134715391  0.000142107 -0.010150626
     0.004226500  8.971722800  0.181695300    -0.000010208  0.111601176 -0.006905931
     1.548700500  1.273122000 20.571608600     0.000199895 -0.000985488  0.048656626

 POSITION                                       TOTAL-FORCE (eV/Angst)
 -----------------------------------------------------------------------------------
      6.81754      1.79620     18.27547        -0.002286      0.000251      0.001387
      6.27920      2.31422     12.52719        -0.000112      0.000844     -0.000027
      6.25989      2.36776      9.89815         0.000117      0.000202     -0.000673
      8.11852      0.84826     10.86296         0.000294     -0.000021      0.000515
      1.19381      8.38630      2.21044         0.000516      0.000367      0.000680
      0.68990      0.90648      8.26461         0.000995     -0.001146      0.000415
      4.77606      2.36524      2.66981         0.001773      0.000117      0.000603
      2.55502      5.30553     12.60247        -0.000389      0.000301     -0.000138
      2.55029      5.36232      9.97303         0.000044      0.000594      0.000020
      4.40891      3.84271     10.94085         0.000012     -0.000344     -0.000522
      6.81424      9.62905     18.86255         0.001872      0.000941     -0.001049
      4.39273      3.89627      8.31163         0.000140     -0.000573     -0.000310
      1.52608      0.48695      2.47366        -0.001008     -0.000645      0.000017
      6.26073      8.29519     12.65144        -0.000372      0.000494     -0.000371
      6.26174      8.35149     10.02326         0.000093     -0.000107     -0.001002
      4.41124      6.83077     10.99636        -0.000117     -0.000286      0.000234
      3.01906      4.76904     18.61977        -0.000757     -0.000082      0.000028
      4.41425      6.88705      8.36716        -0.003208      0.000425      0.002095
      3.24230      2.05138      0.14267        -0.000861      0.000533      0.000018
      2.55174      2.31485     12.54384        -0.000062      0.000316     -0.000030
      2.54883      2.36779      9.91688         0.000076      0.000309     -0.000017
      4.40750      0.85539     10.87661        -0.000164     -0.000018     -0.000222
      6.52342      1.35947      0.48264         0.001557      0.001831     -0.001058
      4.39393      0.90568      8.24809        -0.000902     -0.000654      0.000269
      3.34264      3.70187     18.15399         0.001234      0.000678     -0.000151
      6.27823      5.30470     12.58932         0.000951      0.000355     -0.000691
      6.26122      5.35558      9.96190        -0.000032      0.000819     -0.001454
      8.11996      3.84291     10.91935         0.000410     -0.000822      0.000246
      3.29492      0.85013      0.02056        -0.000112     -0.000604     -0.000386
      0.69216      3.89741      8.32403         0.000325     -0.000962     -0.000351
      1.61281      2.60554     20.35320        -0.001405     -0.001665      0.000636
      2.57447      8.29564     12.66472         0.000748      0.001291      0.000999
      2.55283      8.34652     10.03379         0.000071      0.000558      0.000817
      8.12040      6.83599     10.98375         0.000136     -0.000480      0.000268
      4.92395      3.48391      2.23645        -0.002124     -0.000283      0.000628
      0.67470      6.88829      8.38385         0.002836     -0.001540      0.000154
      8.11293      2.38054      9.28828        -0.000094     -0.000576     -0.001212
      6.26508      0.83875     11.47377         0.000149      0.000030      0.000893
      4.40416      5.37215      9.36412         0.000490     -0.000381     -0.001547
      2.55510      3.83030     11.54876         0.000567     -0.000250      0.000535
      8.11411      8.36094      9.40950        -0.000843     -0.000489      0.000000
      2.55841      6.82174     11.60865         0.000265     -0.000617      0.001707
      4.40105      2.37953      9.30454         0.000283      0.000861     -0.001042
      2.55541      0.84039     11.48910        -0.000023     -0.000308      0.000599
      8.11264      5.37082      9.34786        -0.000841     -0.000980     -0.001436
      6.26824      3.83066     11.53366         0.000332     -0.000271     -0.001027
      4.40585      8.36112      9.42305         0.000674     -0.000145      0.000409
      6.26773      6.82100     11.59571        -0.000484      0.000047      0.000429
      1.17722      4.45343      1.85688        -0.001899     -0.001846      0.000248
      8.12952      8.27338     15.67180        -0.000897      0.001580      0.000104
      2.52738      6.94188      5.34096        -0.001297     -0.000909      0.000438
      8.14846      3.78815     15.43140        -0.000377      0.000653     -0.000556
      2.51574      2.47780      5.46410        -0.000432     -0.000732      0.000013
      3.11558      8.42932     19.19740         0.001530     -0.000326     -0.000112
      4.99942      7.14717      1.83446         0.001588     -0.000484     -0.000701
      4.43366      1.49827     15.45913        -0.000451      0.001004     -0.000089
      6.26523      9.18233      5.41512        -0.000216     -0.000869      0.000429
      4.42968      6.16814     15.52706         0.000994      0.000884     -0.000467
      6.22545      4.83208      5.40038         0.001911      0.000167     -0.001414
      6.88439      5.74979     19.08877        -0.001220      0.002960      0.002224
 -----------------------------------------------------------------------------------
    total drift:                                0.008623     -0.008246     -0.011951
```

Strain 4 reversed is ε₄ = −1.5%.

```
point 1
DAV:  29    -0.786602946054E+03    0.17756E-05   -0.24231E-06  3712   0.115E-02
   1 F= -.78660295E+03 E0= -.78660295E+03  d E =-.606574E-24  mag=    12.0000
  in kB      -3.28824    -2.81279    -3.09435    -0.17790     6.56616    -0.00843
  largest force 487.1 meV/Å
point 2
DAV:  10    -0.786640990794E+03   -0.15469E-05   -0.45825E-06  4168   0.205E-02
   1 F= -.78664099E+03 E0= -.78664099E+03  d E =-.121922E-13  mag=    12.0000
  in kB      -3.32728    -3.16686    -3.28997    -0.11923     0.44482    -0.06241
  largest force 68.9 meV/Å
point 3
DAV:  11    -0.786634883685E+03   -0.53747E-06   -0.32370E-06  4040   0.129E-02
   1 F= -.78663488E+03 E0= -.78663488E+03  d E =-.124951E-10  mag=    12.0000
  in kB      -3.38160    -3.15323    -3.41720    -0.10078    -0.52405     0.01530
  largest force 87.4 meV/Å
point 4
DAV:  10    -0.786644022191E+03   -0.14856E-05   -0.88451E-06  4400   0.188E-02
   1 F= -.78664402E+03 E0= -.78664402E+03  d E =-.112170E-45  mag=    12.0000
  in kB      -3.45235    -3.25228    -3.54574    -0.11768     0.17811    -0.03953
  largest force 12.3 meV/Å
point 5
DAV:  14    -0.786643877735E+03   -0.46639E-07   -0.63541E-07  2688   0.677E-03
   1 F= -.78664388E+03 E0= -.78664388E+03  d E =-.798092E-42  mag=    12.0000
  in kB      -3.45434    -3.35501    -3.60291    -0.11407     0.12381    -0.03790
  largest force 24.3 meV/Å
point 6
DAV:  14    -0.786644364804E+03   -0.48225E-07   -0.43025E-07  2688   0.591E-03
   1 F= -.78664436E+03 E0= -.78664436E+03  d E =-.167262E-39  mag=    12.0000
  in kB      -3.43191    -3.32502    -3.55065    -0.11848     0.14119    -0.03418
  largest force 4.7 meV/Å
point 7
DAV:  14    -0.786644442237E+03   -0.48982E-07   -0.36343E-07  2688   0.552E-03
   1 F= -.78664444E+03 E0= -.78664444E+03  d E =-.141764E-37  mag=    12.0000
  in kB      -3.44243    -3.30053    -3.54457    -0.11795     0.15786    -0.03333
  largest force 5.0 meV/Å
point 8
DAV:  29    -0.786644366775E+03    0.18701E-05   -0.11637E-05  4824   0.150E-02
   1 F= -.78664437E+03 E0= -.78664437E+03  d E =-.592857E-30  mag=    12.0000
  in kB      -3.40855    -3.28906    -3.51250    -0.11840     0.14087    -0.03503
  largest force 3.6 meV/Å
point 9
DAV:  14    -0.786644405193E+03    0.49418E-07   -0.54519E-07  2896   0.617E-03
   1 F= -.78664441E+03 E0= -.78664441E+03  d E =-.319023E-52  mag=    12.0000
  in kB      -3.42568    -3.30615    -3.52022    -0.11641     0.13831    -0.03847
  largest force 5.3 meV/Å
point 10
DAV:  14    -0.786644526072E+03   -0.32254E-07   -0.30209E-07  2736   0.480E-03
   1 F= -.78664453E+03 E0= -.78664453E+03  d E =-.131115E-49  mag=    12.0000
  in kB      -3.41734    -3.29622    -3.50670    -0.11840     0.15110    -0.02805
  largest force 3.9 meV/Å
point 11
DAV:  14    -0.786644526233E+03   -0.10114E-08   -0.27215E-08  2688   0.147E-03
   1 F= -.78664453E+03 E0= -.78664453E+03  d E =-.613050E-14  mag=    12.0000
  in kB      -3.41710    -3.29573    -3.50697    -0.11818     0.15155    -0.02815
  largest force 3.3 meV/Å
```

The last point's cell, positions and forces are:

```
  volume of cell :     1368.30
      direct lattice vectors                 reciprocal lattice vectors
     7.420759100 -0.000751700 -0.030496300     0.134715391 -0.000010145 -0.010149637
     0.004226500  8.970006600  0.047132300    -0.000010208  0.111510137 -0.005232596
     1.548700500  0.964673800 20.554825200     0.000199895 -0.000255708  0.048647317

 POSITION                                       TOTAL-FORCE (eV/Angst)
 -----------------------------------------------------------------------------------
      6.80955      1.49065     18.23830        -0.002432     -0.000406      0.001429
      6.27495      2.19226     12.49279        -0.000283      0.000177      0.000315
      6.25991      2.20501      9.86279        -0.000184      0.000764      0.000049
      8.11880      0.70317     10.85133         0.000187     -0.000172     -0.000726
      1.18838      8.36385      2.07311         0.000642     -0.001594     -0.000145
      0.69465      0.72068      8.25107        -0.000000     -0.000491     -0.000245
      4.77914      2.35981      2.63816         0.001005     -0.000217     -0.001514
      2.55162      5.18234     12.52412        -0.000367      0.000634      0.000557
      2.55029      5.19931      9.89330         0.000056      0.000494      0.000851
      4.40940      3.69739     10.88356        -0.000194     -0.000761     -0.000036
      6.81266      9.32665     18.70435         0.002239      0.000916     -0.000540
      4.39743      3.71070      8.25365         0.000188     -0.000327     -0.000037
      1.52393      0.46943      2.46047        -0.001129      0.002288     -0.001680
      6.26063      8.17242     12.52754         0.000557     -0.000274     -0.001813
      6.26194      8.18940      9.89743        -0.000055      0.000214     -0.000650
      4.41132      6.68308     10.89579         0.000054     -0.000519      0.000726
      3.02247      4.45230     18.56405        -0.000746     -0.000328      0.000103
      4.41183      6.70063      8.26537        -0.000484     -0.000874      0.000105
      3.24230      2.04742      0.11215        -0.001105      0.001047      0.000495
      2.55628      2.19237     12.50936         0.000063      0.000350      0.000228
      2.54928      2.20758      9.88155         0.000097      0.000739      0.000139
      4.40749      0.70868     10.86288         0.000054     -0.000368      0.000421
      6.52902      1.34253      0.45894         0.001113      0.002259     -0.000838
      4.38991      0.72024      8.23377        -0.000530     -0.000121     -0.000413
      3.34442      3.38491     18.09768         0.000881     -0.002033      0.001155
      6.28236      5.18211     12.51107        -0.000695      0.000516      0.000806
      6.26157      5.19491      9.88303         0.000007      0.000557     -0.000126
      8.11996      3.69516     10.86246        -0.000081     -0.000835      0.000555
      3.29848      0.84439      0.01090         0.001489     -0.000549      0.000891
      0.68816      3.71130      8.26652        -0.000690     -0.000337     -0.000078
      1.62032      2.29709     20.31476        -0.001850     -0.002379      0.000898
      2.57444      8.17226     12.54180         0.000951      0.000882      0.000993
      2.55294      8.18362      9.91074        -0.000063      0.000203     -0.000210
      8.12059      6.68966     10.88157         0.000048     -0.000499      0.000084
      4.92728      3.47839      2.20465        -0.001963      0.001152      0.000779
      0.67724      6.70136      8.28119         0.000065     -0.000491     -0.000021
      8.11317      2.21021      9.25329         0.000633      0.000347     -0.000161
      6.26478      0.70185     11.46106         0.000269      0.000245     -0.000412
      4.40447      5.20116      9.28499         0.000172      0.000414     -0.000254
      2.55548      3.69227     11.49155        -0.000292      0.000452     -0.000276
      8.11481      8.18961      9.28489         0.000686      0.000065      0.000322
      2.55820      6.68313     11.50749        -0.000134      0.000705      0.000700
      4.40126      2.20906      9.26880         0.000269      0.000412      0.000025
      2.55591      0.70254     11.47686         0.000777      0.000294      0.000304
      8.11255      5.20017      9.26846         0.001077     -0.000436      0.000844
      6.26844      3.69329     11.47664         0.000711     -0.000614     -0.000327
      4.40537      8.19025      9.29852         0.000411     -0.000148     -0.000214
      6.26809      6.68269     11.49415         0.001459     -0.000597     -0.001041
      1.17308      4.45044      1.80864        -0.000352      0.001366     -0.002699
      8.12799      7.94861     15.54135        -0.000674     -0.002185     -0.000288
      2.52540      6.96064      5.24765         0.000584      0.000915     -0.001473
      8.14626      3.51613     15.37126         0.000212     -0.001764      0.002040
      2.51539      2.43823      5.42296         0.000330      0.000894     -0.001166
      3.11492      8.10995     19.06805         0.001140     -0.002117      0.001214
      4.99093      7.13908      1.73124        -0.000279      0.001331     -0.000672
      4.43200      1.18987     15.40416        -0.001779      0.000170     -0.000174
      6.26393      9.18842      5.25607         0.000091      0.001665     -0.001471
      4.42885      5.85692     15.46657         0.000579     -0.000712      0.003187
      6.22982      4.82580      5.36505        -0.001418      0.000191     -0.002089
      6.88555      5.43410     19.01625        -0.001315     -0.000511      0.001573
 -----------------------------------------------------------------------------------
    total drift:                                0.013656     -0.000670     -0.015209
```

Strain 5 is ε₅ = 1.5%.

```
point 1
DAV:  30    -0.786617241040E+03    0.14429E-05   -0.53874E-06  3808   0.142E-02
   1 F= -.78661724E+03 E0= -.78661724E+03  d E =-.170147E-16  mag=    12.0001
  in kB      -2.69942    -3.32727    -3.02063    -0.19782    -0.02388    -4.31015
  largest force 694.7 meV/Å
point 2
DAV:  10    -0.786640192689E+03   -0.26252E-05   -0.31671E-06  3992   0.143E-02
   1 F= -.78664019E+03 E0= -.78664019E+03  d E =-.212689E-53  mag=    12.0000
  in kB      -3.16979    -3.38978    -3.28657    -0.16454     0.03263    -0.25686
  largest force 78.5 meV/Å
point 3
DAV:   8    -0.786640055808E+03    0.99117E-06   -0.12745E-05  5264   0.216E-02
   1 F= -.78664006E+03 E0= -.78664006E+03  d E =-.586570E-11  mag=    12.0000
  in kB      -3.48314    -3.45281    -3.50758    -0.14187    -0.09075    -0.53062
  largest force 44.6 meV/Å
point 4
DAV:   8    -0.786641309779E+03    0.60152E-06   -0.56189E-06  4240   0.165E-02
   1 F= -.78664131E+03 E0= -.78664131E+03  d E =-.929967E-48  mag=    12.0000
  in kB      -3.51930    -3.45050    -3.53042    -0.14647     0.03020    -0.73087
  largest force 21.8 meV/Å
point 5
DAV:  14    -0.786641434943E+03   -0.30224E-07   -0.63515E-07  2784   0.741E-03
   1 F= -.78664143E+03 E0= -.78664143E+03  d E =-.116740E-43  mag=    12.0000
  in kB      -3.42857    -3.46314    -3.50734    -0.15660    -0.01492    -0.56127
  largest force 12.5 meV/Å
point 6
DAV:  14    -0.786641497495E+03   -0.32400E-07   -0.46185E-07  2688   0.610E-03
   1 F= -.78664150E+03 E0= -.78664150E+03  d E =-.212859E-40  mag=    12.0000
  in kB      -3.42711    -3.49523    -3.52974    -0.15399    -0.01094    -0.48956
  largest force 10.2 meV/Å
point 7
DAV:  14    -0.786641590563E+03   -0.48552E-07   -0.37252E-07  2688   0.579E-03
   1 F= -.78664159E+03 E0= -.78664159E+03  d E =-.384796E-38  mag=    12.0000
  in kB      -3.46406    -3.46826    -3.51669    -0.15354     0.01065    -0.57017
  largest force 8.5 meV/Å
point 8
DAV:  14    -0.786641644410E+03   -0.14756E-07   -0.28049E-07  2688   0.474E-03
   1 F= -.78664164E+03 E0= -.78664164E+03  d E =-.266509E-36  mag=    12.0000
  in kB      -3.45594    -3.46672    -3.51559    -0.15495    -0.00755    -0.55257
  largest force 3.9 meV/Å
point 9
DAV:  14    -0.786641684655E+03   -0.34946E-07   -0.27434E-07  2664   0.444E-03
   1 F= -.78664168E+03 E0= -.78664168E+03  d E =-.652040E-35  mag=    12.0000
  in kB      -3.44795    -3.47288    -3.51395    -0.15574    -0.00088    -0.51539
  largest force 3.2 meV/Å
point 10
DAV:  14    -0.786641684792E+03   -0.26484E-08   -0.30966E-08  2592   0.138E-03
   1 F= -.78664168E+03 E0= -.78664168E+03  d E =-.187670E-34  mag=    12.0000
  in kB      -3.44791    -3.47315    -3.51436    -0.15571     0.00019    -0.51594
  largest force 3.5 meV/Å
```

The last point's cell, positions and forces are:

```
  volume of cell :     1368.30
      direct lattice vectors                 reciprocal lattice vectors
     7.420530300 -0.000980500  0.025152000     0.134799096  0.000065978 -0.011160554
     0.005084600  8.970864700  0.114445500     0.000035311  0.111549382 -0.006069187
     1.702924600  1.118897900 20.574832200    -0.000164984 -0.000620563  0.048650472

 POSITION                                       TOTAL-FORCE (eV/Angst)
 -----------------------------------------------------------------------------------
      6.94072      1.64812     18.31037        -0.002984     -0.000677      0.001483
      6.34165      2.25330     12.55573         0.000619      0.000132      0.000268
      6.34254      2.28561      9.92603         0.000031      0.000140      0.000189
      8.19366      0.77499     10.91674         0.000085      0.000220     -0.000093
      1.21363      8.37612      2.16066         0.001917      0.001066      0.001568
      0.78590      0.81216      8.26147        -0.000624     -0.000097      0.000196
      4.80377      2.35985      2.68464         0.001361      0.000627     -0.000367
      2.61758      5.24392     12.58181         0.000263      0.000227     -0.000038
      2.63330      5.27999      9.95147         0.000030     -0.000169      0.000339
      4.48454      3.76941     10.94414         0.000170      0.000188      0.000041
      6.94586      9.48294     18.83815         0.002501      0.001628     -0.001092
      4.48902      3.80233      8.31443        -0.000082     -0.000060      0.000001
      1.54423      0.47905      2.48835        -0.002184     -0.000689     -0.001311
      6.32368      8.23375     12.63569         0.002223     -0.000318     -0.001082
      6.34485      8.26946     10.00620        -0.000084      0.000158      0.000168
      4.48699      6.75626     10.97777         0.000139     -0.000072     -0.000446
      3.15518      4.61257     18.63287        -0.001102     -0.000885      0.000721
      4.50706      6.79288      8.34757        -0.002289     -0.000297      0.001372
      3.24548      2.03549      0.15551         0.000523     -0.000041     -0.000681
      2.61760      2.25347     12.54476         0.000579      0.000200     -0.000238
      2.63152      2.28692      9.91711        -0.000066     -0.000099      0.000048
      4.48275      0.78185     10.90168        -0.000048      0.000079     -0.000247
      6.52533      1.34581      0.52392         0.000912      0.002988     -0.001409
      4.48569      0.81195      8.27288        -0.000505     -0.000201     -0.000230
      3.47709      3.54739     18.16143         0.001325      0.001132     -0.000685
      6.34470      5.24313     12.59591         0.000733      0.000109     -0.000300
      6.34410      5.27467      9.96799        -0.000129     -0.000117     -0.000101
      8.19543      3.76856     10.95041         0.000290      0.000112      0.000037
      3.29023      0.83271      0.04586        -0.000951      0.000284      0.000304
      0.78384      3.80340      8.29905        -0.000674      0.000049     -0.000022
      1.77290      2.44572     20.34670        -0.000707     -0.003415     -0.000108
      2.63972      8.23406     12.62145         0.000913     -0.000562     -0.000042
      2.63620      8.26438      9.99038         0.000044      0.000255     -0.000054
      8.19612      6.76252     10.99302         0.000138     -0.000018     -0.000191
      4.94741      3.48194      2.25871        -0.001675     -0.000373      0.000714
      0.77157      6.79359      8.33708        -0.001465     -0.000456     -0.000610
      0.77938      2.29506      9.30489        -0.000328     -0.000517      0.000206
      6.33562      0.77024     11.51333        -0.000680     -0.000384      0.001175
      4.49152      5.28571      9.35612         0.000313     -0.000477      0.000410
      2.62642      3.76138     11.53839         0.000379     -0.000339      0.000359
      0.78148      8.27512      9.38199        -0.000165     -0.000220     -0.000296
      2.62977      6.75240     11.57643         0.000051      0.000210      0.000384
      4.48813      2.29324      9.31863        -0.000375     -0.000792     -0.000405
      2.62659      0.77153     11.50095        -0.000049      0.000301      0.000617
      0.77929      5.28505      9.34295        -0.000138     -0.000720     -0.000253
      6.33945      3.76193     11.55069        -0.000187     -0.000419      0.000461
      4.49312      8.27445      9.39256         0.000459      0.000097     -0.000541
      6.33913      6.75192     11.59089        -0.000696      0.000094      0.000827
      1.21421      4.45479      1.83331        -0.001682     -0.000991      0.000786
      8.20116      8.11229     15.66950         0.000607      0.000015     -0.000239
      2.60304      6.95607      5.31109         0.000597     -0.000317     -0.000182
      8.22506      3.65517     15.46374        -0.000382      0.000154      0.000129
      2.59053      2.45863      5.46614         0.000504      0.000952     -0.000640
      3.23155      8.27359     19.14994         0.000141     -0.000405      0.000278
      5.03384      7.14596      1.81597         0.002239      0.001280     -0.000536
      4.50519      1.35016     15.46523         0.001111     -0.000083     -0.000095
      6.33930      9.18965      5.37501         0.000103      0.000636      0.000150
      4.50475      6.01865     15.53086        -0.000504      0.000270     -0.000361
      6.30526      4.83155      5.42500         0.000469      0.000027     -0.000585
      7.00343      5.59864     19.10553        -0.001015      0.000581      0.000250
 -----------------------------------------------------------------------------------
    total drift:                                0.017347     -0.000567     -0.010610
```

Strain 5 reversed is ε₅ = −1.5%.

```
point 1
DAV:  30    -0.786618176693E+03    0.27459E-07   -0.11937E-05  4592   0.127E-02
   1 F= -.78661818E+03 E0= -.78661818E+03  d E =-.130535E-12  mag=    12.0000
  in kB      -3.96337    -3.47575    -3.75477     0.01150     0.02642     4.21883
  largest force 649.7 meV/Å
point 2
DAV:  11    -0.786640822018E+03   -0.16718E-05   -0.31189E-06  3936   0.131E-02
   1 F= -.78664082E+03 E0= -.78664082E+03  d E =-.153722E-12  mag=    12.0000
  in kB      -3.41339    -3.52019    -3.42149    -0.02468    -0.01496     0.16924
  largest force 38.3 meV/Å
point 3
DAV:   8    -0.786641102173E+03   -0.26667E-05   -0.11101E-05  5192   0.211E-02
   1 F= -.78664110E+03 E0= -.78664110E+03  d E =-.746427E-49  mag=    12.0000
  in kB      -3.53699    -3.50383    -3.48877    -0.04046     0.02700     0.51152
  largest force 30.1 meV/Å
point 4
DAV:   8    -0.786641731034E+03    0.17109E-06   -0.40159E-06  4232   0.148E-02
   1 F= -.78664173E+03 E0= -.78664173E+03  d E =-.174548E-45  mag=    12.0000
  in kB      -3.58946    -3.51295    -3.52704    -0.04404    -0.04520     0.72459
  largest force 15.5 meV/Å
point 5
DAV:  14    -0.786641878086E+03   -0.47854E-07   -0.69263E-07  2784   0.758E-03
   1 F= -.78664188E+03 E0= -.78664188E+03  d E =-.106877E-40  mag=    12.0000
  in kB      -3.52867    -3.53044    -3.50202    -0.03241     0.01011     0.56223
  largest force 19.6 meV/Å
point 6
DAV:  29    -0.786641733773E+03    0.21416E-05   -0.97709E-06  4584   0.173E-02
   1 F= -.78664173E+03 E0= -.78664173E+03  d E =-.803015E-59  mag=    11.9999
  in kB      -3.54948    -3.46964    -3.45833    -0.04341    -0.04409     0.72655
  largest force 16.0 meV/Å
point 7
DAV:  14    -0.786641371802E+03   -0.48822E-08   -0.53980E-07  2928   0.660E-03
   1 F= -.78664137E+03 E0= -.78664137E+03  d E =-.112815E-13  mag=    12.0000
  in kB      -3.47824    -3.49927    -3.42731    -0.03036     0.03456     0.46122
  largest force 23.3 meV/Å
point 8
DAV:  14    -0.786642023816E+03   -0.40971E-07   -0.35041E-07  2760   0.553E-03
   1 F= -.78664202E+03 E0= -.78664202E+03  d E =-.163019E-11  mag=    12.0000
  in kB      -3.48684    -3.50822    -3.44117    -0.03507    -0.01420     0.43870
  largest force 8.2 meV/Å
point 9
DAV:  14    -0.786642062568E+03   -0.32385E-07   -0.40311E-07  2688   0.605E-03
   1 F= -.78664206E+03 E0= -.78664206E+03  d E =-.107846E-46  mag=    12.0000
  in kB      -3.51288    -3.51357    -3.47562    -0.03312     0.01729     0.47197
  largest force 8.6 meV/Å
point 10
DAV:  14    -0.786642130636E+03   -0.37973E-07   -0.33875E-07  2688   0.525E-03
   1 F= -.78664213E+03 E0= -.78664213E+03  d E =-.460840E-42  mag=    12.0000
  in kB      -3.53348    -3.52507    -3.49675    -0.03476    -0.01029     0.50623
  largest force 5.4 meV/Å
point 11
DAV:  14    -0.786642130790E+03   -0.39290E-08   -0.41315E-08  2688   0.170E-03
   1 F= -.78664213E+03 E0= -.78664213E+03  d E =-.184414E-38  mag=    12.0000
  in kB      -3.53329    -3.52504    -3.49653    -0.03474    -0.01169     0.50568
  largest force 5.5 meV/Å
```

The last point's cell, positions and forces are:

```
  volume of cell :     1368.30
      direct lattice vectors                 reciprocal lattice vectors
     7.420987900 -0.000980500 -0.086159400     0.134646843  0.000065977 -0.009139709
     0.003368400  8.970864700  0.114382100    -0.000055728  0.111549382 -0.006069340
     1.394476400  1.118897900 20.551601600     0.000564796 -0.000620563  0.048653471

 POSITION                                       TOTAL-FORCE (eV/Angst)
 -----------------------------------------------------------------------------------
      6.68696      1.63331     18.20721        -0.001350     -0.000551      0.000481
      6.21186      2.25405     12.46448         0.000434     -0.000218      0.000053
      6.17676      2.28665      9.83492        -0.000090     -0.000263     -0.000332
      8.04300      0.77622     10.79823        -0.000029     -0.000115     -0.000214
      1.18268      8.37718      2.11402         0.000717     -0.000361      0.000541
      0.59922      0.81342      8.25473        -0.000756      0.000228     -0.000251
      4.75417      2.36235      2.62226         0.000459      0.000326     -0.000140
      2.48692      5.24480     12.54560         0.000355     -0.000115     -0.000115
      2.46660      5.28099      9.91570         0.000242     -0.000025     -0.000142
      4.33317      3.77089     10.88070        -0.000123     -0.000153     -0.000070
      6.68054      9.46695     18.73156         0.001508      0.001462     -0.001168
      4.30123      3.80377      8.25097        -0.000920     -0.000372     -0.000041
      1.51766      0.48093      2.43768        -0.001104     -0.000031     -0.000784
      6.19425      8.23457     12.54309         0.000585      0.000661     -0.000688
      6.17814      8.27073      9.91404        -0.000037     -0.000195     -0.000073
      4.33474      6.75719     10.91484         0.000029     -0.000165      0.000039
      2.88329      4.61040     18.55830         0.000194     -0.001011     -0.001886
      4.31650      6.79402      8.28530         0.000268      0.000072     -0.000309
      3.24752      2.05510      0.09614        -0.002216     -0.001027      0.000884
      2.48860      2.25485     12.50877         0.000110     -0.000059     -0.000013
      2.46604      2.28827      9.88168        -0.000015     -0.000303     -0.000029
      4.33160      0.78279     10.83808        -0.000109     -0.000123     -0.000378
      6.52831      1.35998      0.41757         0.000860      0.001158     -0.000264
      4.29724      0.81303      8.20943        -0.000565     -0.000194     -0.000034
      3.20756      3.54298     18.09356         0.000779     -0.000006      0.001061
      6.21609      5.24440     12.50449        -0.000302     -0.000291     -0.000320
      6.17812      5.27594      9.87655         0.000163     -0.000154     -0.000042
      8.04376      3.76942     10.83139         0.000029      0.000267     -0.000184
      3.30964      0.85345     -0.01752         0.002017      0.002065      0.000746
      0.59634      3.80385      8.29162        -0.000512     -0.000020     -0.000271
      1.46185      2.46172     20.32163        -0.000850     -0.001170      0.000357
      2.50993      8.23499     12.58626         0.000533     -0.000070      0.000140
      2.46902      8.26556      9.95547         0.000243     -0.000225     -0.000474
      8.04431      6.76370     10.87293        -0.000126      0.000064      0.000277
      4.90912      3.47808      2.18384        -0.000474     -0.000412      0.000396
      0.58224      6.79454      8.32814         0.001193      0.001365      0.001650
      8.02591      2.29508      9.21185         0.000131      0.001228     -0.000030
      6.19347      0.77137     11.42158        -0.000348     -0.000247     -0.000026
      4.31625      5.28662      9.29323         0.000461      0.000780     -0.000172
      2.48334      3.76239     11.50220        -0.000099      0.000326     -0.000027
      8.02658      8.27464      9.28783         0.000496      0.001126      0.001258
      2.48623      6.75363     11.54078        -0.000282      0.000263     -0.000420
      4.31362      2.29444      9.25506         0.000107      0.000145      0.000207
      2.48420      0.77234     11.46559        -0.000304      0.000376      0.000061
      8.02504      5.28522      9.24845         0.000370      0.000487      0.000695
      6.19673      3.76282     11.45957         0.000007      0.000194     -0.000466
      4.31721      8.27594      9.32960         0.000186     -0.000172      0.000005
      6.19594      6.75254     11.49882        -0.000216      0.000080     -0.000333
      1.15890      4.45682      1.82462        -0.003287     -0.001009     -0.001658
      8.04409      8.10249     15.54344         0.001444     -0.000046      0.000256
      2.44802      6.95065      5.27033        -0.000407     -0.000340      0.000225
      8.06241      3.64666     15.34113         0.000224     -0.000517      0.000089
      2.43806      2.45554      5.42307        -0.000297      0.000009     -0.000058
      2.98312      8.26907     19.11173         0.005109     -0.001142      0.001553
      4.97861      7.13893      1.74936        -0.002557      0.001116     -0.000223
      4.34797      1.33718     15.39828         0.000253     -0.000738      0.000228
      6.18565      9.18459      5.29679        -0.000153     -0.001476     -0.000890
      4.35073      6.00645     15.46589        -0.001109     -0.000381      0.000787
      6.15306      4.83051      5.33832        -0.001785      0.000465     -0.001169
      6.75448      5.59355     19.00531         0.000917     -0.000566      0.001709
 -----------------------------------------------------------------------------------
    total drift:                                0.008525      0.005483     -0.010023
```

Strain 6 is ε₆ = 1.5%.

```
point 1
DAV:  29    -0.786613866621E+03    0.16313E-05   -0.86522E-06  4544   0.141E-02
   1 F= -.78661387E+03 E0= -.78661387E+03  d E =-.820797E-21  mag=    12.0000
  in kB      -3.39549    -3.63838    -3.39790    -4.86084     0.08930    -0.13783
  largest force 346.2 meV/Å
point 2
DAV:   8    -0.786615633683E+03   -0.27590E-06   -0.30413E-06  3520   0.143E-02
   1 F= -.78661563E+03 E0= -.78661563E+03  d E =-.362872E-14  mag=    12.0000
  in kB      -3.50631    -3.55785    -3.54558    -4.59883     0.01637    -0.10200
  largest force 37.6 meV/Å
point 3
DAV:   8    -0.786615560746E+03   -0.90989E-06   -0.37258E-06  3984   0.152E-02
   1 F= -.78661556E+03 E0= -.78661556E+03  d E =-.583399E-47  mag=    12.0000
  in kB      -3.46698    -3.50783    -3.52020    -4.53606     0.04280    -0.06934
  largest force 47.9 meV/Å
point 4
DAV:   8    -0.786615795838E+03   -0.55037E-06   -0.29576E-06  3592   0.153E-02
   1 F= -.78661580E+03 E0= -.78661580E+03  d E =-.201574E-42  mag=    12.0000
  in kB      -3.47842    -3.54091    -3.54811    -4.54192     0.00487    -0.07903
  largest force 28.4 meV/Å
point 5
DAV:  14    -0.786615689211E+03   -0.38308E-07   -0.53089E-07  2688   0.644E-03
   1 F= -.78661569E+03 E0= -.78661569E+03  d E =-.442188E-39  mag=    12.0000
  in kB      -3.50388    -3.57171    -3.56707    -4.55713     0.04198    -0.09318
  largest force 14.4 meV/Å
point 6
DAV:  14    -0.786615869801E+03   -0.45038E-07   -0.41940E-07  2688   0.541E-03
   1 F= -.78661587E+03 E0= -.78661587E+03  d E =-.159811E-37  mag=    12.0000
  in kB      -3.51208    -3.56524    -3.57048    -4.55959     0.02327    -0.09642
  largest force 8.8 meV/Å
point 7
DAV:  14    -0.786615874086E+03   -0.30370E-07   -0.29130E-07  2688   0.467E-03
   1 F= -.78661587E+03 E0= -.78661587E+03  d E =-.125147E-36  mag=    12.0000
  in kB      -3.49261    -3.54440    -3.54595    -4.55211     0.02419    -0.09066
  largest force 7.2 meV/Å
point 8
DAV:  14    -0.786615932547E+03   -0.23938E-07   -0.26582E-07  2688   0.408E-03
   1 F= -.78661593E+03 E0= -.78661593E+03  d E =-.442664E-36  mag=    12.0000
  in kB      -3.49090    -3.54869    -3.54674    -4.55267     0.02000    -0.09256
  largest force 2.7 meV/Å
point 9
DAV:  14    -0.786615952481E+03   -0.12580E-07   -0.25329E-07  2664   0.418E-03
   1 F= -.78661595E+03 E0= -.78661595E+03  d E =-.112133E-35  mag=    12.0000
  in kB      -3.49936    -3.55283    -3.55822    -4.54965     0.02085    -0.09132
  largest force 2.9 meV/Å
point 10
DAV:  14    -0.786615952548E+03   -0.17535E-08   -0.29473E-08  2592   0.140E-03
   1 F= -.78661595E+03 E0= -.78661595E+03  d E =-.218547E-35  mag=    12.0000
  in kB      -3.49936    -3.55381    -3.55806    -4.54954     0.02041    -0.09138
  largest force 2.9 meV/Å
```

The last point's cell, positions and forces are:

```
  volume of cell :     1368.30
      direct lattice vectors                 reciprocal lattice vectors
     7.420751700  0.054675200 -0.030503700     0.134722475 -0.000944441 -0.010149560
     0.071508000  8.970896400  0.114413800    -0.000846876  0.111555733 -0.006068922
     1.557092200  1.130513200 20.563216900     0.000204561 -0.000622097  0.048649235

 POSITION                                       TOTAL-FORCE (eV/Angst)
 -----------------------------------------------------------------------------------
      6.82466      1.69370     18.25757        -0.002302     -0.000688      0.000826
      6.29290      2.30012     12.51222         0.000391     -0.000147      0.000294
      6.27594      2.33273      9.88203         0.000157      0.000281      0.000222
      8.12354      0.83618     10.85912        -0.000050     -0.000210     -0.000186
      1.26235      8.40007      2.13762         0.001270      0.000013      0.000091
      0.69755      0.81780      8.25929        -0.000155      0.000028     -0.000102
      4.80042      2.40478      2.65232         0.001533      0.000071      0.000214
      2.59174      5.26285     12.56588        -0.000238      0.000283      0.000138
      2.58882      5.29927      9.93523         0.000037      0.000123     -0.000255
      4.43652      3.80276     10.91353         0.000060      0.000049      0.000292
      6.88458      9.52644     18.77935         0.001610      0.001972     -0.001281
      4.42171      3.83562      8.28337        -0.000132      0.000186      0.000306
      1.52818      0.50434      2.46069        -0.001841     -0.000041     -0.000987
      6.32164      8.28043     12.59119         0.000756      0.000045      0.000344
      6.32283      8.31662      9.96167         0.000034      0.000173     -0.000025
      4.46098      6.78933     10.94803         0.000031      0.000285      0.000169
      3.05696      4.65027     18.58923        -0.000912     -0.002346     -0.001355
      4.46140      6.82621      8.31767        -0.000188     -0.000038      0.000234
      3.27130      2.08190      0.12053         0.001005     -0.001080      0.000193
      2.57047      2.27278     12.52820        -0.000111      0.000074     -0.000113
      2.56517      2.30613      9.90068         0.000047      0.000253      0.000255
      4.41257      0.81468     10.87178        -0.000103     -0.000094      0.000216
      6.53732      1.40454      0.45440        -0.000388      0.000056      0.000254
      4.39627      0.84503      8.24280         0.000198      0.000157     -0.000014
      3.37543      3.58149     18.12353         0.000780      0.001345      0.001039
      6.31954      5.29005     12.55136         0.000452      0.000099      0.000360
      6.29982      5.32182      9.92321         0.000081     -0.000265      0.000233
      8.14731      3.82933     10.89278         0.000045     -0.000103      0.000210
      3.30244      0.87882      0.00927        -0.001454      0.000661      0.000785
      0.71777      3.80860      8.29692         0.000141     -0.000028      0.000333
      1.63769      2.48269     20.31944        -0.000142     -0.000070      0.000055
      2.63610      8.25313     12.60581        -0.000459     -0.000281     -0.000331
      2.61379      8.28371      9.97453        -0.000206      0.000050     -0.000176
      8.17051      6.82329     10.93453        -0.000087      0.000072     -0.000031
      4.95285      3.52213      2.21711        -0.001908      0.000052      0.000529
      0.72634      6.79919      8.33382         0.000322     -0.000417      0.000248
      8.12922      2.35518      9.27234         0.000414     -0.000341     -0.000249
      6.26984      0.81721     11.46958         0.000104     -0.000021     -0.001003
      4.44255      5.31873      9.32554         0.000230     -0.000465      0.000577
      2.58267      3.78066     11.52201         0.000383     -0.000598      0.000086
      8.17549      8.33515      9.34875        -0.000080     -0.000002     -0.001133
      2.60827      6.77158     11.56071         0.000088     -0.000488     -0.000754
      4.41701      2.32664      9.28802         0.000264     -0.000403     -0.000408
      2.56077      0.79048     11.48499         0.000037     -0.000155     -0.000776
      8.15116      5.34545      9.30961         0.000125      0.000314     -0.000016
      6.29578      3.80856     11.50669         0.000224      0.000379      0.000084
      4.46635      8.30780      9.36263         0.000016      0.000083     -0.000419
      6.31785      6.79868     11.54633        -0.000101      0.000084      0.000247
      1.20657      4.46506      1.82557        -0.000784     -0.000122     -0.000430
      8.18723      8.14930     15.61013         0.000913     -0.000172     -0.000233
      2.57484      6.95140      5.28728        -0.000048     -0.000079      0.000139
      8.17290      3.69704     15.40645        -0.000900      0.000150     -0.000004
      2.53285      2.46287      5.44252        -0.000275      0.000174      0.000392
      3.17885      8.30383     19.13634         0.001365     -0.000941     -0.000618
      5.05899      7.19233      1.78453         0.000640      0.001107      0.001069
      4.43766      1.36230     15.43128         0.001200     -0.000431      0.000149
      6.33331      9.21864      5.33972        -0.000203      0.000231     -0.000256
      4.48082      6.03249     15.49849        -0.001407      0.000494      0.000155
      6.26553      4.86342      5.37981         0.000093     -0.000155     -0.000078
      6.92209      5.65494     19.05845        -0.000573      0.000834      0.000497
 -----------------------------------------------------------------------------------
    total drift:                                0.006619      0.001871     -0.016055
```

Strain 6 reversed is ε₆ = −1.5%.

```
point 1
DAV:  29    -0.786616005901E+03    0.25654E-05   -0.51237E-06  4024   0.135E-02
   1 F= -.78661601E+03 E0= -.78661601E+03  d E =-.465424E-43  mag=    12.0000
  in kB      -3.37822    -3.27302    -3.32860     4.67456    -0.08497     0.07159
  largest force 356.9 meV/Å
point 2
DAV:   8    -0.786617857195E+03   -0.11013E-05   -0.53101E-06  4128   0.171E-02
   1 F= -.78661786E+03 E0= -.78661786E+03  d E =-.160569E-14  mag=    12.0000
  in kB      -3.49038    -3.51163    -3.53901     4.40736    -0.04073     0.04425
  largest force 42.8 meV/Å
point 3
DAV:   9    -0.786617640267E+03   -0.18577E-05   -0.12797E-05  5040   0.162E-02
   1 F= -.78661764E+03 E0= -.78661764E+03  d E =-.489887E-51  mag=    12.0000
  in kB      -3.46450    -3.53898    -3.52368     4.31431     0.07025    -0.01539
  largest force 78.0 meV/Å
point 4
DAV:   8    -0.786618062882E+03   -0.11178E-05   -0.40297E-06  4112   0.151E-02
   1 F= -.78661806E+03 E0= -.78661806E+03  d E =-.114501E-12  mag=    12.0000
  in kB      -3.47429    -3.54344    -3.52967     4.36487    -0.01436     0.00705
  largest force 18.7 meV/Å
point 5
DAV:  14    -0.786618126443E+03   -0.26674E-07   -0.36636E-07  2688   0.517E-03
   1 F= -.78661813E+03 E0= -.78661813E+03  d E =-.127036E-10  mag=    12.0000
  in kB      -3.47642    -3.55321    -3.53401     4.34580     0.02186     0.00014
  largest force 44.8 meV/Å
point 6
DAV:  14    -0.786618233154E+03   -0.38155E-07   -0.31707E-07  2688   0.502E-03
   1 F= -.78661823E+03 E0= -.78661823E+03  d E =-.177138E-45  mag=    12.0000
  in kB      -3.49402    -3.55051    -3.56059     4.35379     0.00223     0.02295
  largest force 21.7 meV/Å
point 7
DAV:  14    -0.786618295449E+03   -0.46559E-07   -0.31550E-07  2688   0.493E-03
   1 F= -.78661830E+03 E0= -.78661830E+03  d E =-.650114E-42  mag=    12.0000
  in kB      -3.50662    -3.53917    -3.56713     4.36359    -0.02152     0.03131
  largest force 6.9 meV/Å
point 8
DAV:  14    -0.786618363500E+03   -0.30683E-07   -0.25607E-07  2688   0.436E-03
   1 F= -.78661836E+03 E0= -.78661836E+03  d E =-.744139E-39  mag=    12.0000
  in kB      -3.50531    -3.54075    -3.56448     4.36436    -0.01827     0.03093
  largest force 8.2 meV/Å
point 9
DAV:  14    -0.786618433948E+03   -0.30646E-07   -0.26684E-07  2616   0.440E-03
   1 F= -.78661843E+03 E0= -.78661843E+03  d E =-.277663E-36  mag=    12.0000
  in kB      -3.50146    -3.55311    -3.56365     4.35640    -0.02432     0.03590
  largest force 12.5 meV/Å
point 10
DAV:  14    -0.786618489107E+03   -0.36154E-07   -0.31321E-07  2568   0.418E-03
   1 F= -.78661849E+03 E0= -.78661849E+03  d E =-.326796E-34  mag=    12.0000
  in kB      -3.49846    -3.55646    -3.55887     4.34887    -0.01841     0.03481
  largest force 12.8 meV/Å
point 11
DAV:  14    -0.786618528890E+03   -0.26572E-07   -0.27473E-07  2520   0.429E-03
   1 F= -.78661853E+03 E0= -.78661853E+03  d E =-.104773E-32  mag=    12.0000
  in kB      -3.49182    -3.54279    -3.55165     4.34351    -0.01610     0.03068
  largest force 5.9 meV/Å
point 12
DAV:  14    -0.786618529009E+03   -0.35798E-08   -0.29455E-08  2496   0.146E-03
   1 F= -.78661853E+03 E0= -.78661853E+03  d E =-.817046E-32  mag=    12.0000
  in kB      -3.49162    -3.54284    -3.55186     4.34383    -0.01612     0.03064
  largest force 5.7 meV/Å
```

The last point's cell, positions and forces are:

```
  volume of cell :     1368.30
      direct lattice vectors                 reciprocal lattice vectors
     7.420766500 -0.056636200 -0.030503700     0.134723463  0.001076404 -0.010149561
    -0.063055000  8.970833000  0.114413800     0.000826459  0.111555580 -0.006068922
     1.540308800  1.107282600 20.563216900     0.000195252 -0.000619099  0.048649235

 POSITION                                       TOTAL-FORCE (eV/Angst)
 -----------------------------------------------------------------------------------
      6.79619      1.59529     18.25906        -0.001000     -0.000852     -0.000495
      6.26021      2.20776     12.50908         0.000042      0.000299      0.000081
      6.24307      2.24000      9.87922        -0.000035      0.000270      0.000544
      8.11302      0.71582     10.85665        -0.000038      0.000093      0.000299
      1.12832      8.35270      2.14211         0.000231      0.000399      0.000488
      0.68747      0.80865      8.25702        -0.000506     -0.000380      0.000653
      4.75945      2.31603      2.65182         0.000722      0.001462     -0.001842
      2.51378      5.22638     12.56269         0.000250      0.000377      0.000244
      2.51093      5.26237      9.93234         0.000093      0.000266      0.000254
      4.38098      3.73799     10.91202         0.000200      0.000057      0.000164
      6.75047      9.42998     18.78619         0.001046      0.002047      0.000917
      4.36738      3.77085      8.28226         0.000085     -0.000227      0.000376
      1.52048      0.46103      2.46163        -0.000205     -0.000206     -0.000432
      6.19872      8.18840     12.58882        -0.000871     -0.000141      0.001272
      6.20000      8.22430      9.95914         0.000154      0.000197      0.000450
      4.36072      6.72490     10.94553         0.000135     -0.000059      0.000624
      2.98391      4.56741     18.59553        -0.000805      0.000634      0.000457
      4.36234      6.76109      8.31534        -0.000522     -0.000221      0.000381
      3.20691      2.01726      0.13498        -0.000231     -0.000941      0.000763
      2.53640      2.23603     12.52658         0.000366      0.000552      0.000227
      2.53211      2.26954      9.89875         0.000073      0.000280      0.000194
      4.40164      0.75026     10.86901         0.000193      0.000064      0.000482
      6.52066      1.31292      0.48054         0.004725      0.000916     -0.003081
      4.38530      0.78035      8.23964         0.000789     -0.000488      0.000298
      3.31427      3.50391     18.12621         0.000436     -0.000783     -0.000212
      6.24046      5.19787     12.55016        -0.000073      0.000494      0.000168
      6.22219      5.22916      9.92184        -0.000027      0.000337      0.000629
      8.09174      3.70928     10.89007        -0.000002     -0.000063      0.000480
      3.30581      0.81766      0.02575         0.000353      0.001353     -0.000055
      0.66185      3.79949      8.29388         0.000267     -0.000046      0.000220
      1.59734      2.40640     20.33981        -0.004760     -0.001208      0.002141
      2.51290      8.21643     12.60321         0.000479     -0.000152     -0.000252
      2.49126      8.24657      9.97184         0.000109      0.000321      0.000399
      8.06981      6.70311     10.93239        -0.000045      0.000042      0.000477
      4.89138      3.44078      2.22911        -0.002035     -0.001343      0.001380
      0.62646      6.78995      8.33185        -0.000622     -0.000592     -0.000693
      8.09627      2.23490      9.26972         0.000118      0.000114     -0.000587
      6.25917      0.72488     11.46658        -0.000235     -0.000159     -0.000402
      4.36503      5.25401      9.32401        -0.000154      0.000078     -0.001106
      2.52702      3.74367     11.51979         0.000023     -0.000618     -0.001009
      8.05291      8.21472      9.34659         0.000310     -0.000906     -0.000361
      2.50764      6.73508     11.55770        -0.000143     -0.000634     -0.000660
      4.38427      2.26140      9.28592        -0.000412      0.000415     -0.001102
      2.54983      0.75398     11.48282         0.000141     -0.000286     -0.000089
      8.07346      5.22475      9.30721         0.000203     -0.000087     -0.001073
      6.24010      3.71671     11.50462        -0.000111     -0.000805     -0.000524
      4.34383      8.24297      9.35966        -0.000122      0.000577     -0.000247
      6.21721      6.70628     11.54466         0.000181     -0.000767     -0.001006
      1.13996      4.43581      1.83358        -0.001054     -0.000785      0.000382
      8.06715      8.06641     15.60927        -0.000246     -0.000248     -0.000132
      2.47719      6.94759      5.29086        -0.000179      0.000515      0.000410
      8.11990      3.60263     15.39770        -0.000460     -0.000072      0.000500
      2.50018      2.45275      5.44279        -0.000385     -0.001031     -0.000352
      3.06002      8.23242     19.13310         0.001605     -0.000440     -0.000146
      4.93993      7.09438      1.77142         0.001070      0.000844      0.001140
      4.42102      1.32403     15.43177         0.000128     -0.000409     -0.000954
      6.19643      9.14821      5.32872         0.000091      0.000313     -0.000433
      4.38008      5.99225     15.50044         0.000977      0.000438     -0.000399
      6.18982      4.79730      5.38180         0.000951      0.000461     -0.000096
      6.84689      5.52745     19.05172        -0.001269      0.000733      0.000245
 -----------------------------------------------------------------------------------
    total drift:                                0.002368     -0.002510     -0.014330
```

### From the stresses to their changes

With a finite basis, VASP's normal stresses carry an offset, which its energies don't, and which falls as one over the volume. It can be read from any strain that changes the volume, provided that both its cells settled and stayed in the same state. Between the two signs, Simpson's rule gives the work per volume as (σ₊ + 4σ₀ + σ₋)·ε/3, and the excess of that over the rise in energy per volume, divided by the change in relative volume, is the offset.

| strain | work (MPa) | rise in energy (MPa) | change in relative volume | offset (GPa) |
| --- | --- | --- | --- | --- |
| 1 | 6.80 | -0.19 | 0.020 | 0.349 |
| 2 | 6.74 | -0.12 | 0.020 | 0.343 |
| 3 | 6.94 | 0.18 | 0.020 | 0.338 |

Their median, 0.343 GPa, times the unstrained volume over the cell's own, is taken off every normal stress from here on. The values span 0.011 GPa. That leaves the unstrained cell with a stress of 0.002 0.002 0.004 0.000 0.003 0.009 GPa.

Strain 1. Less the offset, the relaxed stress is 0.827 0.251 0.053 0.004 0.000 0.010 GPa, and the opposite strain's -0.854 -0.254 -0.036 -0.004 0.005 0.010. Half their difference is 0.841 0.253 0.044 0.004 -0.002 0.000 GPa. From the first points, with the atoms clamped, it is 1.337 0.267 0.381 0.005 -0.042 0.000 GPa. The atoms relaxed away from where the strain put them. Taking half the difference between the two signs, the root mean square and the largest shift of each element are, in mÅ: O 9.1 and 15.2; Ti 12.5 and 13.1; Xe 12.8 and 15.0.

Strain 2. Less the offset, the relaxed stress is 0.255 1.172 0.045 0.015 0.002 0.010 GPa, and the opposite strain's -0.247 -1.217 -0.021 -0.017 0.005 0.010. Half their difference is 0.251 1.194 0.033 0.016 -0.001 0.000 GPa. From the first points, with the atoms clamped, it is 0.268 2.270 0.570 0.012 -0.005 0.012 GPa. The atoms relaxed away from where the strain put them. Taking half the difference between the two signs, the root mean square and the largest shift of each element are, in mÅ: O 10.0 and 16.9; Ti 2.1 and 2.3; Xe 9.6 and 13.7.

Strain 3. Less the offset, the relaxed stress is 0.040 0.034 0.098 0.001 0.004 0.010 GPa, and the opposite strain's -0.039 -0.025 -0.090 0.000 0.002 0.010. Half their difference is 0.040 0.030 0.094 0.001 0.001 0.000 GPa. From the first points, with the atoms clamped, it is 0.384 0.569 0.883 0.007 -0.024 0.002 GPa. The atoms relaxed away from where the strain put them. Taking half the difference between the two signs, the root mean square and the largest shift of each element are, in mÅ: O 15.1 and 23.4; Ti 10.8 and 11.3; Xe 21.8 and 28.6.

Strain 4. Less the offset, the relaxed stress is 0.010 0.033 0.010 0.007 0.003 0.008 GPa, and the opposite strain's -0.001 -0.014 0.008 -0.015 0.003 0.012. Half their difference is 0.006 0.023 0.001 0.011 0.000 -0.002 GPa. From the first points, with the atoms clamped, it is 0.008 0.019 0.011 0.656 0.003 -0.009 GPa. The atoms relaxed away from where the strain put them. Taking half the difference between the two signs, the root mean square and the largest shift of each element are, in mÅ: O 20.5 and 33.0; Ti 16.5 and 17.6; Xe 33.6 and 49.4.

Strain 5. Less the offset, the relaxed stress is 0.002 0.004 0.008 0.000 0.052 0.016 GPa, and the opposite strain's 0.010 0.009 0.006 0.001 -0.051 0.003. Half their difference is -0.004 -0.003 0.001 -0.001 0.051 0.006 GPa. From the first points, with the atoms clamped, it is -0.063 -0.007 -0.037 0.003 0.426 0.010 GPa. The atoms relaxed away from where the strain put them. Taking half the difference between the two signs, the root mean square and the largest shift of each element are, in mÅ: O 19.5 and 33.0; Ti 16.4 and 17.8; Xe 32.0 and 39.7.

Strain 6. Less the offset, the relaxed stress is 0.007 0.012 0.013 -0.002 0.009 0.455 GPa, and the opposite strain's 0.006 0.011 0.012 0.002 -0.003 -0.434. Half their difference is 0.000 0.001 0.000 -0.002 0.006 0.445 GPa. From the first points, with the atoms clamped, it is 0.001 0.018 0.003 -0.009 0.010 0.477 GPa. The atoms relaxed away from where the strain put them. Taking half the difference between the two signs, the root mean square and the largest shift of each element are, in mÅ: O 8.7 and 28.0; Ti 1.5 and 1.8; Xe 14.3 and 19.5.

### Checks

The energies give a second estimate of each strain's stiffness, ε·Cε/|ε|², which owes nothing to the stresses. It can be much noisier, since the number of plane waves changes in steps with the cell, and so is only a check against gross errors. The sag is the work done on a cell, by the trapezoid rule, less its rise in energy, as a mean over the two signs. It is near zero if the response is linear, and large if the atoms or electrons fell into another state.

| strain | stiffness from the stresses (GPa) | from the energies (GPa) | mean sag (meV/atom) | largest shift of an atom (mÅ) | largest stress that the fit misses (GPa) |
| --- | --- | --- | --- | --- | --- |
| 1 | 84.1 | 83.4 | 0.005 | 23.1 | 0.002 |
| 2 | 119.4 | 118.1 | 0.009 | 27.1 | 0.002 |
| 3 | 9.4 | 8.8 | 0.004 | 31.7 | 0.002 |
| 4 | 0.7 | -0.2 | 0.015 | 49.6 | 0.000 |
| 5 | 3.4 | 2.6 | 0.012 | 41.4 | 0.000 |
| 6 | 29.6 | 28.3 | 0.021 | 40.5 | 0.000 |

To test the strain's size, strain 6 was repeated at half of it.

For ε₆ = 0.75%, the points were:

```
point 1
DAV:  28    -0.786636590513E+03    0.28957E-05   -0.17029E-05  5104   0.132E-02
   1 F= -.78663659E+03 E0= -.78663659E+03  d E =-.351478E-23  mag=    12.0004
  in kB      -3.41787    -3.51941    -3.42079    -2.47429     0.04429    -0.08626
  largest force 173.8 meV/Å
point 2
DAV:   7    -0.786637021441E+03   -0.20854E-05   -0.10933E-05  4472   0.194E-02
   1 F= -.78663702E+03 E0= -.78663702E+03  d E =-.526138E-56  mag=    12.0000
  in kB      -3.46223    -3.52251    -3.51178    -2.34462     0.00109    -0.06547
  largest force 18.0 meV/Å
point 3
DAV:   8    -0.786636978930E+03    0.86293E-07   -0.25261E-06  3640   0.132E-02
   1 F= -.78663698E+03 E0= -.78663698E+03  d E =-.125041E-14  mag=    12.0000
  in kB      -3.47477    -3.47987    -3.52308    -2.28768     0.03568    -0.04209
  largest force 55.5 meV/Å
point 4
DAV:   7    -0.786637093672E+03   -0.12771E-05   -0.54997E-06  4048   0.164E-02
   1 F= -.78663709E+03 E0= -.78663709E+03  d E =-.339157E-13  mag=    12.0000
  in kB      -3.48418    -3.51027    -3.54083    -2.32363     0.00440    -0.05434
  largest force 10.8 meV/Å
point 5
DAV:  14    -0.786637102531E+03   -0.28667E-07   -0.24274E-07  2688   0.413E-03
   1 F= -.78663710E+03 E0= -.78663710E+03  d E =-.117089E-11  mag=    12.0000
  in kB      -3.48856    -3.52150    -3.55336    -2.32911     0.00940    -0.06216
  largest force 7.1 meV/Å
point 6
DAV:  14    -0.786637149581E+03   -0.57917E-08   -0.25072E-07  2688   0.444E-03
   1 F= -.78663715E+03 E0= -.78663715E+03  d E =-.499979E-49  mag=    12.0000
  in kB      -3.48709    -3.52332    -3.55646    -2.33474     0.02021    -0.06684
  largest force 9.5 meV/Å
point 7
DAV:  14    -0.786637177910E+03   -0.34619E-07   -0.29924E-07  2688   0.462E-03
   1 F= -.78663718E+03 E0= -.78663718E+03  d E =-.382459E-46  mag=    12.0000
  in kB      -3.49508    -3.52333    -3.56203    -2.32718     0.00376    -0.06187
  largest force 2.6 meV/Å
point 8
DAV:  14    -0.786637207547E+03   -0.36591E-07   -0.28636E-07  2688   0.415E-03
   1 F= -.78663721E+03 E0= -.78663721E+03  d E =-.155939E-43  mag=    12.0000
  in kB      -3.49865    -3.51636    -3.56314    -2.32252     0.01370    -0.05610
  largest force 4.1 meV/Å
point 9
DAV:  14    -0.786637228423E+03   -0.36911E-07   -0.33355E-07  2664   0.435E-03
   1 F= -.78663723E+03 E0= -.78663723E+03  d E =-.369465E-41  mag=    12.0000
  in kB      -3.49375    -3.51969    -3.55839    -2.32332     0.01679    -0.05920
  largest force 3.6 meV/Å
point 10
DAV:  14    -0.786637228566E+03   -0.25975E-08   -0.34961E-08  2616   0.156E-03
   1 F= -.78663723E+03 E0= -.78663723E+03  d E =-.594866E-39  mag=    12.0000
  in kB      -3.49374    -3.51992    -3.55869    -2.32314     0.01698    -0.05915
  largest force 3.2 meV/Å
```

For ε₆ = −0.75%, the points were:

```
point 1
DAV:  29    -0.786637062083E+03    0.27953E-05   -0.10846E-05  4344   0.169E-02
   1 F= -.78663706E+03 E0= -.78663706E+03  d E =-.298457E-52  mag=    12.0000
  in kB      -3.41634    -3.34067    -3.39862     2.28970    -0.04194     0.01752
  largest force 178.1 meV/Å
point 2
DAV:   8    -0.786637534866E+03   -0.50948E-06   -0.28698E-06  3536   0.135E-02
   1 F= -.78663753E+03 E0= -.78663753E+03  d E =-.332756E-49  mag=    12.0000
  in kB      -3.46596    -3.47051    -3.50440     2.15527    -0.02789     0.00607
  largest force 20.7 meV/Å
point 3
DAV:   9    -0.786637411667E+03   -0.18517E-05   -0.11976E-05  4568   0.153E-02
   1 F= -.78663741E+03 E0= -.78663741E+03  d E =-.466541E-47  mag=    12.0000
  in kB      -3.48127    -3.54074    -3.54917     2.06718     0.05358    -0.02751
  largest force 90.3 meV/Å
point 4
DAV:   8    -0.786637565544E+03   -0.24203E-05   -0.72269E-06  4224   0.170E-02
   1 F= -.78663757E+03 E0= -.78663757E+03  d E =-.486917E-45  mag=    12.0000
  in kB      -3.50278    -3.56357    -3.58064     2.08195     0.00227    -0.02884
  largest force 65.4 meV/Å
point 5
DAV:  14    -0.786637542454E+03   -0.48480E-07   -0.44511E-07  2688   0.593E-03
   1 F= -.78663754E+03 E0= -.78663754E+03  d E =-.290991E-42  mag=    12.0000
  in kB      -3.48940    -3.51667    -3.54538     2.13791     0.00398     0.01652
  largest force 17.3 meV/Å
point 6
DAV:  14    -0.786637701859E+03   -0.20460E-07   -0.35552E-07  2688   0.460E-03
   1 F= -.78663770E+03 E0= -.78663770E+03  d E =-.394531E-40  mag=    12.0000
  in kB      -3.48244    -3.48566    -3.52932     2.15860    -0.01186     0.00790
  largest force 36.0 meV/Å
point 7
DAV:  14    -0.786637743632E+03   -0.21122E-07   -0.30301E-07  2688   0.470E-03
   1 F= -.78663774E+03 E0= -.78663774E+03  d E =-.944797E-39  mag=    12.0000
  in kB      -3.49318    -3.51355    -3.55298     2.11704    -0.00472    -0.01027
  largest force 13.3 meV/Å
point 8
DAV:  14    -0.786637795941E+03   -0.17753E-07   -0.26061E-07  2688   0.415E-03
   1 F= -.78663780E+03 E0= -.78663780E+03  d E =-.156550E-37  mag=    12.0000
  in kB      -3.50219    -3.52832    -3.57007     2.11864    -0.00170    -0.00502
  largest force 10.6 meV/Å
point 9
DAV:  14    -0.786637845568E+03   -0.12304E-07   -0.31664E-07  2664   0.453E-03
   1 F= -.78663785E+03 E0= -.78663785E+03  d E =-.100438E-36  mag=    12.0000
  in kB      -3.49304    -3.51071    -3.55161     2.13652    -0.00864    -0.00212
  largest force 12.4 meV/Å
point 10
DAV:  14    -0.786637889784E+03   -0.31076E-07   -0.27656E-07  2592   0.413E-03
   1 F= -.78663789E+03 E0= -.78663789E+03  d E =-.419888E-36  mag=    12.0000
  in kB      -3.49437    -3.51937    -3.55430     2.12604    -0.00824    -0.00268
  largest force 5.4 meV/Å
point 11
DAV:  29    -0.786637892361E+03    0.26882E-05   -0.99668E-06  4264   0.177E-02
   1 F= -.78663789E+03 E0= -.78663789E+03  d E =-.134607E-56  mag=    12.0000
  in kB      -3.45713    -3.47292    -3.49087     2.12608    -0.00874    -0.00318
  largest force 4.8 meV/Å
point 12
DAV:  14    -0.786637889838E+03   -0.21959E-07   -0.27945E-07  2880   0.362E-03
   1 F= -.78663789E+03 E0= -.78663789E+03  d E =-.527510E-47  mag=    12.0000
  in kB      -3.49637    -3.51669    -3.55142     2.12618    -0.00863    -0.00257
  largest force 5.7 meV/Å
```

Less the offset, the relaxed stress is 0.006 0.009 0.013 -0.002 0.006 0.232 GPa, and the opposite strain's 0.006 0.009 0.012 0.001 0.000 -0.213. Half their difference is 0.000 0.000 0.000 -0.001 0.003 0.222 GPa. Doubled, that is 0.000 0.000 0.001 -0.003 0.006 0.445 GPa, against the whole strain's 0.000 0.001 0.000 -0.002 0.006 0.445. The difference has a part of 0.0002 GPa that is common to the three normal stresses, and at most 0.0007 GPa besides. The first is read as noise in the pressure, which any strain would have, and over a normal strain of 1% it is 0.02 GPa in a constant. The second holds noise as well as any curvature, and over the whole strain's smallest component, 1.5%, it is 0.05 GPa.

### The tensor

A least-squares fit of a tensor with the crystal's symmetry to all these stresses has 15 to spare. It leaves at most 0.24 GPa unexplained in a constant, and a standard deviation of 0.11 GPa. With the atoms relaxed it is, in GPa:

```
    84.1     25.2      4.2      0.4     -0.3      0.0
    25.2    119.4      3.1      1.6     -0.2      0.0
     4.2      3.1      9.4      0.1      0.1      0.0
     0.4      1.6      0.1      0.7      0.0     -0.1
    -0.3     -0.2      0.1      0.0      3.4      0.4
     0.0      0.0      0.0     -0.1      0.4     29.6
```

With the atoms clamped it is:

```
   133.7     26.7     38.3      0.5     -4.2      0.0
    26.7    227.0     57.0      1.3     -0.5      1.2
    38.3     57.0     88.3      0.7     -2.4      0.2
     0.5      1.3      0.7     43.7      0.2     -0.6
    -4.2     -0.5     -2.4      0.2     28.4      0.7
     0.0      1.2      0.2     -0.6      0.7     31.8
```

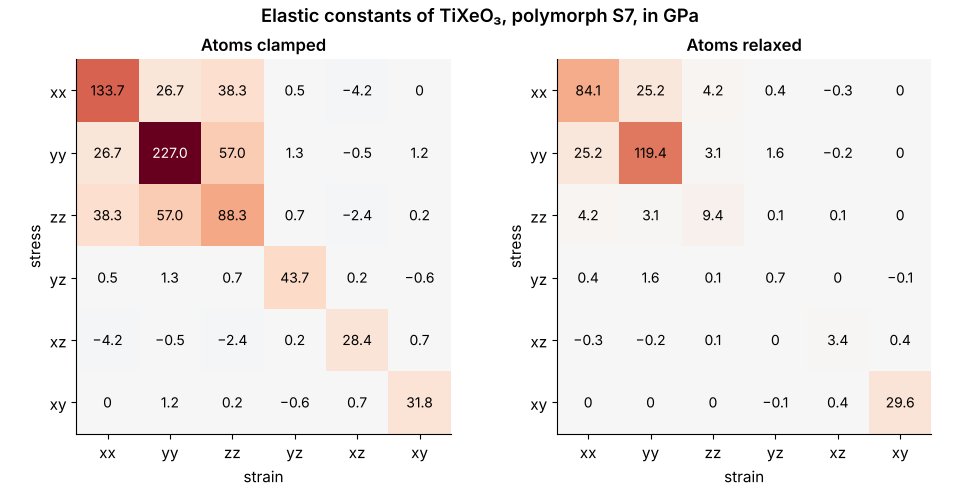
The elastic constants of polymorph S7 in GPa, with the atoms carried along by the strain (left) and after they relax (right). The atoms' own relaxation lowers the six diagonal constants by 7 to 98%.

The error bar of a constant is taken as the root of the summed squares of the fit's scatter and the change with the size of the strain, which is √(0.11² + 0.05²) = 0.12 GPa. A constant with an index of 1, 2 or 3 also has the noise in the pressure, which makes √(0.12² + 0.02²) = 0.12 GPa. It covers those alone, as far as the runs here test them. It leaves out the k-mesh, which wasn't tested, the cutoff, the Fourier grids, the limit on forces, the stress left in the unstrained cell, the functional's error and the effect of temperature.

A crystal is mechanically stable if every strain costs energy, which needs all six eigenvalues to be positive in Kelvin's form, where each shear's row and column is multiplied by √2. They are 1.4, 6.8, 9.1, 59.3, 71.0 and 132.7 GPa. It is mechanically stable, since the tensor's least eigenvalue is 1.4 GPa, for a strain in the proportions ε₄ = 1. This tests uniform strains only. The atoms relax within each strained cell's own size and symmetry, so an unstable vibration need not show.

### A polycrystal's moduli

The compliance is the tensor's inverse. In 1/TPa it is:

```
   12.92    -2.59    -4.92    -0.62     0.99    -0.02
   -2.59     9.20    -1.76   -17.94     0.21    -0.09
   -4.92    -1.76   109.47    -6.26    -2.49    -0.04
   -0.62   -17.94    -6.26  1400.29     3.66     6.13
    0.99     0.21    -2.49     3.66   294.28    -4.00
   -0.02    -0.09    -0.04     6.13    -4.00    33.81
```

Voigt's bound gives every grain the same strain. With A = C₁₁ + C₂₂ + C₃₃ = 212.8, B = C₁₂ + C₁₃ + C₂₃ = 32.5 and D = C₄₄ + C₅₅ + C₆₆ = 33.8 GPa, the bulk modulus is (A + 2B)/9 = 30.9 GPa and the shear modulus (A − B + 3D)/15 = 18.8 GPa. Reuss's bound gives every grain the same stress. The same sums of the compliance are A′ = 131.59, B′ = -9.27 and D′ = 1728.38 per TPa, so the bulk modulus is 1/(A′ + 2B′) = 8.8 GPa and the shear modulus 15/(4A′ − 4B′ + 3D′) = 2.6 GPa.

Hill's means of the two bounds are K = 19.9 GPa and G = 10.7 GPa. Young's modulus is then 9KG/(3K + G) = 27.2 GPa, and Poisson's ratio (3K − 2G)/(6K + 2G) = 0.272. The universal index of anisotropy comes from the ratios of the bounds, as 5 × 18.778/2.609 + 30.876/8.845 − 6 = 33.47, where an isotropic solid has 0. The bounds are so far apart that the means are only a rough guide.

Pugh's ratio K/G is 1.86. The larger it is, the more easily the crystal shears for its resistance to compression.

### How it depends on direction

Written with four indices, C_ijkl is the entry of Voigt's matrix, and S_ijkl is that of the compliance above, halved for each of its two pairs of indices that is a shear. Along a unit vector n, Young's modulus is 1/(S_ijkl n_i n_j n_k n_l), and the linear compressibility, by which a pressure shortens that direction, is S_ijkk n_i n_j. The shear modulus and Poisson's ratio also depend on a second direction at right angles, so the table has their ranges. The squares of the three sound speeds are the eigenvalues of C_ijkl n_j n_l over the density. The directions are those of the conventional cell.

| direction | Young's modulus (GPa) | linear compressibility (1/TPa) | shear modulus (GPa) | Poisson's ratio | sound speeds (km/s) |
| --- | --- | --- | --- | --- | --- |
| [1 0 0] | 77.4 | 5.43 | 3.4 to 29.7 | 0.20 to 0.38 | 1.01, 2.99, 5.04 |
| [0 1 0] | 111.5 | 4.55 | 0.7 to 29.6 | 0.20 to 0.29 | 0.47, 2.99, 6.01 |
| [0 0 1] | 8.9 | 100.51 | 0.7 to 3.4 | 0.03 to 0.08 | 0.64, 1.08, 1.69 |
| [1 1 0] | 82.1 | 4.87 | 1.0 to 36.6 | 0.26 to 0.35 | 0.74, 3.31, 5.46 |
| [1 −1 0] | 82.1 | 4.94 | 1.1 to 36.6 | 0.25 to 0.35 | 0.74, 3.31, 5.46 |
| [1 0 1] | 8.6 | 85.37 | 0.9 to 4.8 | -0.01 to 0.27 | 1.29, 1.51, 2.29 |
| [1 0 −1] | 8.6 | 94.31 | 0.8 to 4.1 | 0.00 to 0.19 | 1.00, 1.49, 1.86 |
| [0 1 1] | 3.6 | 73.78 | 1.7 to 4.2 | 0.01 to 0.72 | 1.50, 1.65, 2.76 |
| [0 1 −1] | 4.1 | 97.97 | 1.2 to 3.8 | 0.01 to 0.58 | 1.41, 1.57, 2.15 |
| [1 1 1] | 4.2 | 64.61 | 1.6 to 5.9 | -0.08 to 0.81 | 1.43, 2.00, 3.07 |
| [1 1 −1] | 4.3 | 92.58 | 1.2 to 4.6 | -0.05 to 0.64 | 1.47, 1.66, 2.42 |
| [1 −1 1] | 4.8 | 84.69 | 1.2 to 5.4 | -0.10 to 0.70 | 1.45, 1.82, 2.70 |
| [1 −1 −1] | 3.8 | 70.32 | 1.6 to 5.1 | -0.03 to 0.76 | 1.46, 1.83, 2.90 |

Over all directions, given as Cartesian unit vectors, Young's modulus runs from 2.5 GPa along (0.00, -0.68, 0.73) to 111.5 GPa along (0.00, 1.00, 0.01), and the linear compressibility runs from 3.29 per TPa along (0.07, 0.99, 0.12) to 104.34 per TPa along (-0.01, -0.12, 0.99). The shear modulus runs from 0.7 to 36.9 GPa, and Poisson's ratio from -1.11 to 1.84. For some directions of pull it widens sideways, with a negative Poisson's ratio.

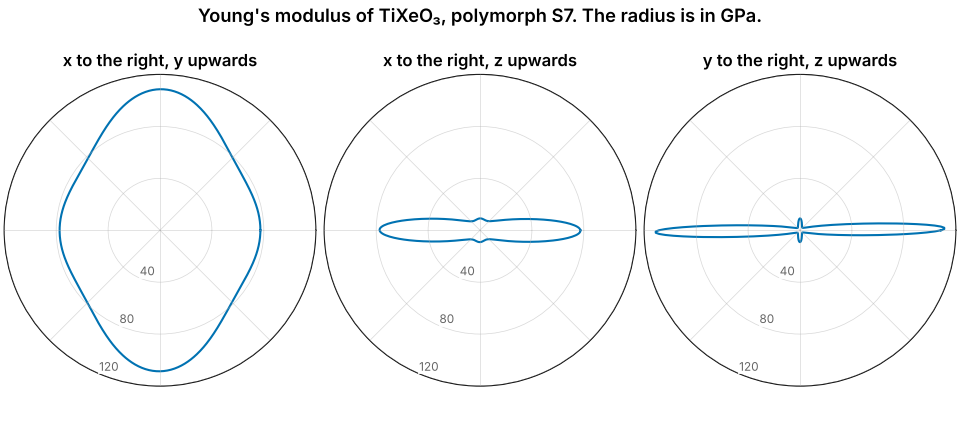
Young's modulus of polymorph S7 along each direction in the three Cartesian planes. An isotropic solid would give three equal circles. Over all directions, in these planes or not, it runs from 2.5 to 111.5 GPa.

### Sound and the Debye temperature

With the standard atomic masses, the cell's 2725.88 u in 1368.38 Å³ make a density ρ of 3.308 g/cm³. In a polycrystal the longitudinal speed is √((K + 4G/3)/ρ) = 3.212 km/s and the transverse √(G/ρ) = 1.798 km/s. With these as v_l and v_t, Debye's mean speed is v = [(2/v_t³ + 1/v_l³)/3]^(−1/3) = 2.001 km/s. Averaging the single crystal's own 1/v³ over directions gives 1.263 km/s instead. With 60 atoms in the cell, Debye's wave number is k_D = (6π² N/V)^(1/3) = 1.3745 per Å, and the Debye temperature is ħ k_D v/k_B = 210 K. It governs the lattice's heat capacity at low temperatures, and ignores the optical branches.

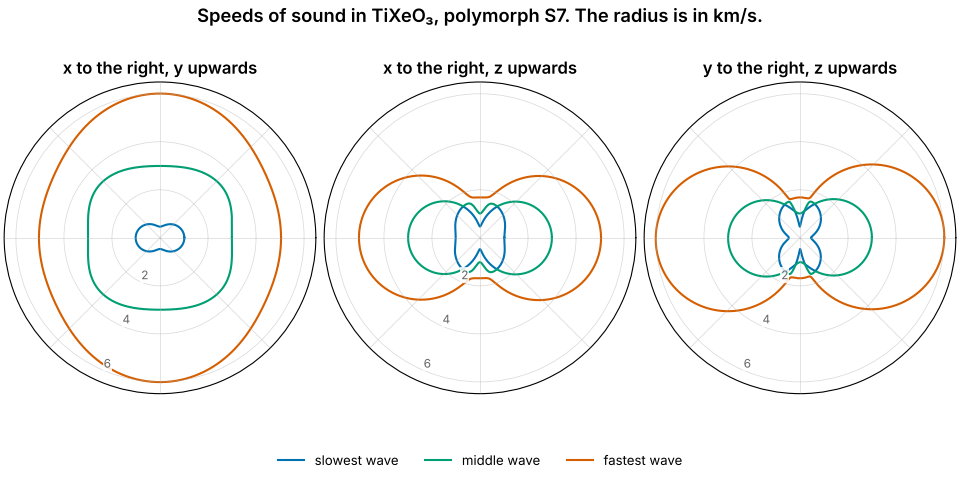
The phase speeds of the three sound waves of polymorph S7 along each direction in the three Cartesian planes. In these planes the slowest falls to 0.46 km/s, and the fastest reaches 6.01 km/s.

For error bars, the working above was repeated on 1,000 tensors. In each, every independent constant was shifted by a Gaussian draw with a standard deviation of 0.12 GPa. The noise in the pressure, 0.02 GPa, was drawn once for all the constants whose indices are both at most 3, and separately for each that has one such index. Half the range that holds the middle 68% of the results gives K = 19.9 ± 0.1 GPa, G = 10.7 ± 0.2 GPa, a Young's modulus of 27.2 ± 0.4 GPa, a Poisson's ratio of 0.272 ± 0.003, a longitudinal speed of 3.21 ± 0.01 km/s, a transverse speed of 1.80 ± 0.02 km/s and a Debye temperature of 210 ± 2 K. These leave out the uncertainty of Hill's mean itself, which the bounds put within ±11.0 GPa for K and ±8.1 GPa for G.

### Films

A film that is held to a substrate has an equal strain e in its plane and no stress on its faces. Its energy per volume is M e², where M is the plane's biaxial modulus, and its strain along the normal is proportional to e. The tensor gives these for the low-index planes:

| plane | biaxial modulus (GPa) | normal strain over e | energy at a misfit of 2% (meV/atom) |
| --- | --- | --- | --- |
| (1 0 0) | 62.4 | -0.36 | 3.6 |
| (0 1 0) | 47.4 | -0.29 | 2.7 |
| (0 0 1) | 124.1 | -0.78 | 7.1 |
| (1 1 0) | 48.2 | -0.43 | 2.7 |
| (1 0 1) | 62.2 | -0.46 | 3.5 |
| (1 0 −1) | 62.1 | -0.57 | 3.5 |
| (1 −1 0) | 48.3 | -0.40 | 2.8 |
| (0 1 1) | 42.4 | -1.03 | 2.4 |
| (0 1 −1) | 42.0 | -1.21 | 2.4 |
| (1 1 1) | 47.8 | -0.50 | 2.7 |
| (1 1 −1) | 47.2 | -0.71 | 2.7 |
| (1 −1 1) | 47.6 | -0.59 | 2.7 |
| (1 −1 −1) | 47.5 | -0.61 | 2.7 |

### How far to trust it

These are the constants of a perfect crystal at 0 K without vibrations. Warming usually softens a crystal, and pores soften a polycrystal much more. No error bar here covers the functional's own error. The cell has no centre of inversion, so a strain may polarise it. These constants are at zero electric field, and the sound speeds leave out the stiffening that such a polarisation would bring.

## Compression and biaxial strain of TiXeO3, polymorph S7

The elastic constants hold for small strains. These calculations go further, to see how the crystal stiffens under pressure, which of its bonds give way, and what it would cost to hold it to a substrate. They also follow its gap.

### The set-up

The settings and the unstrained structure are those of the elastic constants: VASP with plane waves up to 600 eV and r²SCAN+rVV10, in a cell of 60 atoms with a 3×2×1 k-mesh. There is no spin–orbit coupling. The spins are parallel, since no other order had been established for this structure in a cell of this size. Normal stresses first have the finite basis's offset taken off, which the strained cells put at 0.343 GPa, with tension positive, times the unstrained volume over the cell's own. The unstrained cell keeps a stress of 0.002 0.002 0.004 0.000 0.003 0.009 GPa, with tension positive and in the order xx, yy, zz, yz, xz, xy. All pressures, stresses and energies here are counted from the unstrained cell's. A gap is the least over the k-mesh and the two k-points at which an earlier k-mesh had its band edges, so an edge that moved elsewhere, or to another k-point that was equivalent before the strain, would be missed. The k-points are in the calculated cell's reciprocal vectors. A relaxation starts from a guess in the open learned potential PET-OMat, as far as that stays near the start, and DFT takes it to forces under 10 meV/Å, or 20 after eight points. One that doesn't get there may end by repeating its best geometry. For each point the listings have VASP's last cycle, its energy in eV and its stress, and then the largest force. The stress is in kbar, in the order xx, yy, zz, xy, yz, zx, and is positive in compression, so a tenth of the mean of the first three is a pressure in GPa. The unstrained cell's last point was:

```
DAV:  14    -0.786644452731E+03   -0.15789E-08   -0.15485E-08  2760   0.109E-03
   1 F= -.78664445E+03 E0= -.78664445E+03  d E =-.245323E-13  mag=    12.0000
  in kB      -3.44837    -3.45157    -3.47264    -0.09041     0.00122    -0.03448
```

The levels, in eV, are:

```
on the mesh  k = 0.0000 0.5000 0.0000  spin 1  highest filled -1.1194  lowest empty 1.1527
on the mesh  k = 0.0000 0.0000 0.0000  spin 1  highest filled -1.1200  lowest empty 1.1475
at an edge   k = 0.0000 0.0000 0.0000  spin 1  highest filled -1.1201  lowest empty 1.1477
at an edge   k = 0.0000 0.0000 0.0000  spin 2  highest filled -1.6822  lowest empty 1.1477
```

The gap is 1.1475 − (-1.1194) = 2.2669 eV.

### Under pressure

At each pressure the cell and the atoms relax to the least enthalpy, E + PV. The cell keeps its atoms and whatever symmetry it has, so a transition that needs a larger or less symmetric one would not show. Space groups are those found within 0.01 Å.

At a target of 0.75 GPa the points were:

```
point 1
DAV:  30    -0.785623519833E+03    0.85602E-07   -0.17276E-05  5000   0.176E-02
   1 F= -.78562352E+03 E0= -.78562352E+03  d E =-.831804E-56  mag=    12.0001
  in kB      10.40193     7.64639     6.09468    -1.70804    -0.85372    -0.48673
  largest force 3243.1 meV/Å
point 2
DAV:  13    -0.786145267918E+03    0.17427E-05   -0.45040E-06  3888   0.147E-02
   1 F= -.78614527E+03 E0= -.78614527E+03  d E =-.177828E-30  mag=    12.0000
  in kB       4.83307     3.42426     5.74499    -0.71998     0.77732     0.20534
  largest force 424.3 meV/Å
point 3
DAV:  12    -0.786282592434E+03    0.47441E-06   -0.46825E-06  4072   0.148E-02
   1 F= -.78628259E+03 E0= -.78628259E+03  d E =-.246823E-45  mag=    12.0000
  in kB       3.67794     1.00895     2.03481    -0.23288    -0.28150     0.22249
  largest force 867.1 meV/Å
point 4
DAV:  12    -0.786317443434E+03    0.84212E-06   -0.64035E-06  4160   0.172E-02
   1 F= -.78631744E+03 E0= -.78631744E+03  d E =-.516809E-50  mag=    12.0000
  in kB       2.69779     4.38295     4.45791     0.12700    -1.20128     0.04527
  largest force 2494.1 meV/Å
point 5
DAV:  12    -0.786374523507E+03   -0.25493E-05   -0.74715E-06  4392   0.156E-02
   1 F= -.78637452E+03 E0= -.78637452E+03  d E =-.322662E-27  mag=    12.0000
  in kB       3.62905     3.00992     2.10105     0.17858     1.58337     0.61536
  largest force 2022.6 meV/Å
point 6
DAV:  12    -0.786369598583E+03   -0.74560E-06   -0.73632E-06  4224   0.176E-02
   1 F= -.78636960E+03 E0= -.78636960E+03  d E =-.121790E-26  mag=    12.0000
  in kB       3.63745     3.79684     3.80130     0.08805    -1.42833     0.15077
  largest force 933.5 meV/Å
point 7
DAV:  10    -0.786379967010E+03   -0.15893E-05   -0.23708E-05  5208   0.218E-02
   1 F= -.78637997E+03 E0= -.78637997E+03  d E =-.232027E-25  mag=    12.0000
  in kB       4.23944     3.04717     3.26633    -0.22113     1.75207    -0.26189
  largest force 1500.9 meV/Å
point 8
DAV:  11    -0.786417552526E+03   -0.15014E-05   -0.20744E-05  5240   0.181E-02
   1 F= -.78641755E+03 E0= -.78641755E+03  d E =-.614463E-43  mag=    12.0000
  in kB       3.69965     2.39560     1.46913     0.29277     0.17766     0.18644
  largest force 873.2 meV/Å
point 9
DAV:  12    -0.786387869705E+03   -0.17298E-05   -0.69563E-06  4304   0.159E-02
   1 F= -.78638787E+03 E0= -.78638787E+03  d E =-.396127E-15  mag=    12.0000
  in kB       3.71059     5.33863     2.84910    -0.38434    -3.51031     0.32536
  largest force 2252.5 meV/Å
point 10
DAV:  30    -0.786417556782E+03   -0.12918E-06   -0.14154E-05  4856   0.171E-02
   1 F= -.78641756E+03 E0= -.78641756E+03  d E =-.117905E-51  mag=    12.0000
  in kB       3.74520     2.43604     1.52956     0.28990     0.18440     0.20076
  largest force 873.9 meV/Å
point 11
DAV:  12    -0.786443186746E+03    0.14051E-05   -0.94390E-06  4584   0.150E-02
   1 F= -.78644319E+03 E0= -.78644319E+03  d E =-.174382E-46  mag=    12.0000
  in kB       3.65577     2.39606     3.02099     0.13379     0.23008    -0.03721
  largest force 498.7 meV/Å
point 12
DAV:  17    -0.786438444325E+03   -0.11552E-06   -0.15630E-05  4240   0.149E-02
   1 F= -.78643844E+03 E0= -.78643844E+03  d E =-.109281E-30  mag=    12.0000
  in kB       4.16418     2.98056     3.40331    -0.53646    -0.20756    -0.24836
  largest force 771.5 meV/Å
point 13
DAV:  11    -0.786442351600E+03    0.13139E-05   -0.14418E-05  5232   0.165E-02
   1 F= -.78644235E+03 E0= -.78644235E+03  d E =-.148567E-39  mag=    12.0000
  in kB       3.64624     2.66382     3.07645    -0.25031    -0.25584    -0.29316
  largest force 490.4 meV/Å
point 14
DAV:  12    -0.786429529260E+03    0.10128E-05   -0.42196E-06  3880   0.176E-02
   1 F= -.78642953E+03 E0= -.78642953E+03  d E =-.200818E-37  mag=    12.0000
  in kB       3.60984     5.79642     3.51197     0.14612    -0.74258     0.46482
  largest force 581.2 meV/Å
point 15
DAV:  11    -0.786456427053E+03    0.40081E-06   -0.78213E-06  4408   0.141E-02
   1 F= -.78645643E+03 E0= -.78645643E+03  d E =-.494762E-35  mag=    12.0000
  in kB       3.78770     3.75369     3.33803    -0.15958     0.17965    -0.14588
  largest force 383.1 meV/Å
point 16
DAV:  11    -0.786459248688E+03   -0.23022E-05   -0.83084E-06  4536   0.154E-02
   1 F= -.78645925E+03 E0= -.78645925E+03  d E =-.735466E-49  mag=    12.0000
  in kB       3.67307     2.79838     2.91358     0.29155    -1.23599     0.32790
  largest force 1006.3 meV/Å
point 17
DAV:  12    -0.786454216966E+03   -0.10056E-05   -0.35360E-06  3656   0.137E-02
   1 F= -.78645422E+03 E0= -.78645422E+03  d E =-.392803E-42  mag=    12.0000
  in kB       3.74450     2.81981     3.04461    -0.23297    -0.22333    -0.01557
  largest force 874.7 meV/Å
point 18
DAV:  11    -0.786470019541E+03    0.81831E-06   -0.10823E-05  4576   0.197E-02
   1 F= -.78647002E+03 E0= -.78647002E+03  d E =-.829047E-37  mag=    12.0000
  in kB       4.10747     5.10508     3.96419    -0.14947     0.12384    -0.05366
  largest force 326.9 meV/Å
point 19
DAV:  10    -0.786472123552E+03   -0.26765E-05   -0.64424E-06  3760   0.164E-02
   1 F= -.78647212E+03 E0= -.78647212E+03  d E =-.302340E-45  mag=    12.0000
  in kB       3.81306     2.78558     3.20501    -0.17533     0.33539    -0.04327
  largest force 743.8 meV/Å
point 20
DAV:  10    -0.786469085783E+03   -0.20441E-05   -0.18907E-05  5128   0.211E-02
   1 F= -.78646909E+03 E0= -.78646909E+03  d E =-.216145E-11  mag=    12.0000
  in kB       3.19370     2.21349     2.89490    -0.18965    -1.15976     0.17340
  largest force 938.2 meV/Å
point 21
DAV:  10    -0.786476739104E+03    0.16540E-05   -0.11945E-05  4552   0.185E-02
   1 F= -.78647674E+03 E0= -.78647674E+03  d E =-.291486E-44  mag=    12.0000
  in kB       3.87550     4.00682     3.60436     0.01598     0.03672    -0.05199
  largest force 152.2 meV/Å
point 22
DAV:  10    -0.786479272721E+03   -0.12174E-05   -0.26680E-06  3048   0.120E-02
   1 F= -.78647927E+03 E0= -.78647927E+03  d E =-.130471E-44  mag=    12.0000
  in kB       3.93547     4.19184     3.69214    -0.27969    -0.35365    -0.03604
  largest force 238.5 meV/Å
point 23
DAV:  10    -0.786480783310E+03   -0.15439E-05   -0.67006E-06  3752   0.178E-02
   1 F= -.78648078E+03 E0= -.78648078E+03  d E =-.870039E-13  mag=    12.0000
  in kB       3.64706     2.75580     3.31339    -0.02625    -0.25374     0.15436
  largest force 252.5 meV/Å
point 24
DAV:  10    -0.786479139747E+03   -0.17346E-06   -0.25170E-05  5792   0.245E-02
   1 F= -.78647914E+03 E0= -.78647914E+03  d E =-.401677E-13  mag=    12.0000
  in kB       3.75798     2.64525     3.37909    -0.06499    -0.18243    -0.02576
  largest force 346.1 meV/Å
point 25
DAV:  12    -0.786473167447E+03    0.27023E-05   -0.84065E-06  3968   0.175E-02
   1 F= -.78647317E+03 E0= -.78647317E+03  d E =-.251831E-11  mag=    12.0000
  in kB       3.52793     3.57386     3.40438    -0.11916    -0.07482     0.20471
  largest force 366.1 meV/Å
point 26
DAV:  28    -0.786473155070E+03    0.67932E-06   -0.18572E-05  5216   0.175E-02
   1 F= -.78647316E+03 E0= -.78647316E+03  d E =-.120482E-24  mag=    11.9998
  in kB       3.57582     3.63101     3.51469    -0.11960    -0.08038     0.20147
  largest force 365.2 meV/Å
point 27
DAV:  11    -0.786480364478E+03    0.22540E-05   -0.36737E-06  3512   0.154E-02
   1 F= -.78648036E+03 E0= -.78648036E+03  d E =-.650061E-54  mag=    12.0000
  in kB       3.75488     3.72125     3.81563    -0.07656    -0.01822    -0.03008
  largest force 33.9 meV/Å
point 28
DAV:  10    -0.786483476547E+03    0.15898E-05   -0.36200E-06  3736   0.161E-02
   1 F= -.78648348E+03 E0= -.78648348E+03  d E =-.263088E-14  mag=    12.0000
  in kB       3.95385     3.82980     3.90315    -0.07733     0.03825    -0.04410
  largest force 159.8 meV/Å
point 29
DAV:  10    -0.786481532615E+03   -0.18243E-05   -0.44541E-06  3256   0.164E-02
   1 F= -.78648153E+03 E0= -.78648153E+03  d E =-.231194E-14  mag=    12.0000
  in kB       3.93531     3.88250     3.84502    -0.09601     0.00828    -0.06684
  largest force 16.9 meV/Å
```

The last point's cell, positions and forces are:

```
  volume of cell :     1288.81
      direct lattice vectors                 reciprocal lattice vectors
     7.393493720 -0.000420061 -0.028500303     0.135212812  0.000066288 -0.010699924
     0.004926566  8.943877742  0.117664917    -0.000018758  0.111894051 -0.006515302
     1.542476807  1.135635554 19.499009048     0.000197744 -0.000675117  0.051308334

 POSITION                                       TOTAL-FORCE (eV/Angst)
 -----------------------------------------------------------------------------------
      6.81409      1.59713     17.29285         0.000280      0.005265      0.002620
      6.26454      2.26293     11.97955        -0.001361      0.000204      0.001155
      6.24390      2.29662      9.34541         0.000256     -0.000401      0.000202
      8.09565      0.78851     10.32337         0.000177      0.000669     -0.000504
      1.07788      8.25270      1.98992        -0.000763      0.003895      0.009179
      0.70309      0.82775      7.71862         0.000539      0.000084     -0.001577
      5.00604      2.57705      2.52263         0.003152      0.004638     -0.006100
      2.54279      5.24382     12.03370         0.000023     -0.000408      0.001932
      2.54780      5.28370      9.40078         0.000955     -0.000782     -0.000393
      4.40003      3.77612     10.37854        -0.001069      0.000316      0.000159
      6.80234      9.40960     17.83589        -0.007424     -0.003605     -0.002540
      4.37898      3.80903      7.74485         0.000839     -0.000070     -0.001734
      1.47415      0.37695      2.27144        -0.001756     -0.002509     -0.008072
      6.23578      8.22551     12.06169         0.000527      0.000050      0.001300
      6.24582      8.26402      9.43035         0.000485     -0.000587      0.000397
      4.40272      6.75014     10.41240         0.000333     -0.000213      0.000521
      2.94425      4.63671     17.70749        -0.004139     -0.003594     -0.004233
      4.40872      6.79128      7.77972         0.001770     -0.000990     -0.001212
      3.19267      1.97760      0.28687         0.001279      0.012046      0.001570
      2.54796      2.26333     11.99631         0.000583     -0.000383      0.001823
      2.54677      2.29707      9.36775         0.000745      0.000163      0.000143
      4.39797      0.79832     10.33239         0.000044     -0.000590      0.000062
      6.52174      1.36020      0.40493        -0.011454      0.003430      0.011851
      4.37812      0.82739      7.70086         0.000101     -0.000404     -0.001433
      3.41823      3.62649     17.24369         0.002803      0.006485      0.004968
      6.27379      5.24314     12.02123        -0.001938      0.000044      0.001547
      6.24601      5.27481      9.39045         0.000345      0.000036     -0.000263
      8.09744      3.77379     10.35356        -0.000478     -0.000164      0.000247
      4.79683      1.96088     19.42810        -0.000622     -0.010845     -0.000595
      0.70247      3.80930      7.75460        -0.000407      0.000484     -0.001954
      1.61143      2.36577     19.18564         0.012518     -0.004814     -0.010353
      2.58111      8.22578     12.07537         0.000202     -0.001840      0.001531
      2.55157      8.25538      9.44180         0.001003     -0.001020     -0.000186
      8.09764      6.76175     10.40029         0.000374     -0.000686     -0.000363
      4.67585      3.66761      2.12020        -0.005187     -0.001118      0.005911
      0.67541      6.79208      7.79517         0.000006     -0.000543     -0.002229
      0.69792      2.30622      8.76407         0.002717     -0.000033     -0.004648
      6.24795      0.78462     10.93436         0.000170     -0.000184     -0.000966
      4.39527      5.28765      8.78969         0.001489      0.000250     -0.000527
      2.55219      3.76647     10.98734        -0.001476     -0.000784      0.000571
      0.69895      8.26768      8.84394         0.000159      0.001183      0.000332
      2.55615      6.74899     11.02729        -0.001346      0.000010     -0.001655
      4.39094      2.30350      8.74993         0.002737     -0.000178      0.003310
      2.55335      0.78613     10.94986        -0.000852      0.000142     -0.000948
      0.69692      5.28639      8.80152         0.000994     -0.000417      0.001685
      6.25344      3.76747     10.97263        -0.001216     -0.000134     -0.000035
      4.39701      8.26784      8.82692         0.001597      0.000303      0.000755
      6.25203      6.74813     11.01459         0.000928      0.000796     -0.000898
      1.02266      4.36509      1.69015         0.001458     -0.001357     -0.002032
      8.10183      8.00961     14.90794         0.001681      0.000573      0.000946
      2.51455      6.87016      4.90717         0.009516      0.002171     -0.000303
      8.14031      3.62473     14.73453        -0.001783     -0.000952      0.000012
      2.52323      2.40974      5.01327         0.001313      0.001704     -0.000533
      3.13318      8.19210     18.21020        -0.001485      0.001154      0.001061
      4.96582      7.17094      1.62663        -0.000730      0.003043     -0.003212
      4.41093      1.33337     14.75335        -0.002778     -0.003026      0.001947
      6.25897      9.18513      4.95039         0.000772     -0.000769     -0.001727
      4.42436      6.05733     14.78944        -0.003530      0.000587      0.004346
      6.21579      4.93553      5.04822        -0.005592     -0.005084     -0.003141
      6.78461      5.52166     18.14473         0.002516     -0.001241      0.002285
 -----------------------------------------------------------------------------------
    total drift:                                0.009127     -0.005713      0.009008
```

The levels, in eV, are:

```
on the mesh  k = 0.0000 0.5000 0.0000  spin 1  highest filled -0.7199  lowest empty 1.5652
at an edge   k = 0.0000 0.0000 0.0000  spin 1  highest filled -0.7219  lowest empty 1.5734
at an edge   k = 0.0000 0.0000 0.0000  spin 2  highest filled -1.2448  lowest empty 1.5734
```

The gap is 1.5652 − (-0.7199) = 2.2851 eV.

Together, the points are:

| pressure (GPa) | volume (Å³/atom) | energy (meV/atom) | a, b, c (Å) | space group | gap (eV) | cell's moment (μB) | largest atom's moment (μB) | Ti–O (Å) |
| --- | --- | --- | --- | --- | --- | --- | --- | --- |
| 0.000 | 22.806 | 0.00 | 7.4208, 8.9716, 20.6518 | P1 | 2.267 | 12.00 | 0.58 | 1.9857 |
| 0.756 | 21.480 | 2.72 | 7.3935, 8.9447, 19.5929 | P1 | 2.285 | 12.00 | 0.58 | 1.9822 |

By 0.76 GPa the crystal's lengths have changed by -1.98% on average, and its mean bond lengths by -0.18% for Ti–O. The columns of bonds follow the same pairs of atoms at every pressure, those that at rest are within 1.2 times an atom's nearest distance and under 1 Å longer than the sum of the covalent radii, or else under 1.1 times that sum, counting only a cation's distances to anions. No kind of bond shortens nearly as much as the cell, so the volume is lost largely by bending or from the spaces between the polyhedra.

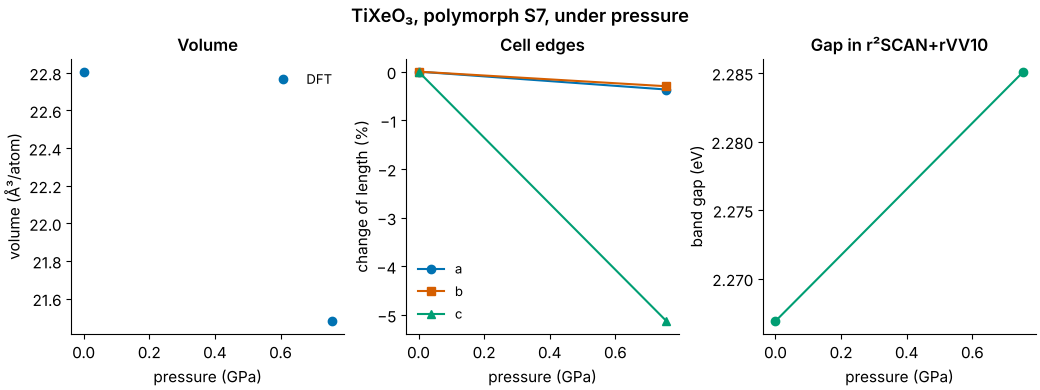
The volume of polymorph S7 against pressure (left), and the change in its cell's edges (middle) and its gap in DFT (right). That is the conventional P1 cell of these runs, whose a, b and c at rest are 7.42, 8.97 and 20.65 Å. At 0.76 GPa the volume is 5.8% smaller than at rest.

### As a strained film

The (0 0 1) planes are the lattice's most widely spaced, with the normal (0.00, -0.01, 1.00), and are the one orientation tried for a film. That plane is stretched or squeezed equally in all directions, as a substrate would hold it, with a positive misfit for a stretch, while the atoms, the thickness and the tilt of the cell's third axis relax. The cell is bulk crystal, with no surface or interface.

At a misfit of -2.0% the points were:

```
point 1
DAV:  26    -0.785899416504E+03   -0.85428E-06   -0.94831E-06  4464   0.186E-02
   1 F= -.78589942E+03 E0= -.78589942E+03  d E =-.126210E-36  mag=    11.9992
  in kB      32.10698    51.63784    17.78857     0.16688     0.62563    -1.11714
  largest force 2011.0 meV/Å
point 2
DAV:  12    -0.786199911001E+03    0.33083E-06   -0.48044E-06  3888   0.160E-02
   1 F= -.78619991E+03 E0= -.78619991E+03  d E =-.109957E-13  mag=    12.0000
  in kB      18.67334    28.10895    -3.27535    -0.04591     0.41952    -0.25223
  largest force 313.1 meV/Å
point 3
DAV:  12    -0.786203529326E+03    0.52946E-06   -0.45535E-06  4048   0.165E-02
   1 F= -.78620353E+03 E0= -.78620353E+03  d E =-.226478E-53  mag=    12.0000
  in kB      19.01787    26.39855    -3.43359    -0.08492     0.38315    -0.13205
  largest force 63.5 meV/Å
point 4
DAV:  13    -0.786204696413E+03    0.18902E-05   -0.89113E-06  4136   0.145E-02
   1 F= -.78620470E+03 E0= -.78620470E+03  d E =-.114269E-57  mag=    12.0000
  in kB      19.13916    25.75050    -3.41581    -0.10603     0.37585    -0.09255
  largest force 93.3 meV/Å
point 5
DAV:  12    -0.786206122142E+03    0.29549E-05   -0.81620E-06  3680   0.161E-02
   1 F= -.78620612E+03 E0= -.78620612E+03  d E =-.512920E-55  mag=    12.0000
  in kB      18.83109    26.22753    -3.42442    -0.09275     0.40545    -0.11748
  largest force 25.3 meV/Å
point 6
DAV:  10    -0.786206457193E+03    0.92202E-06   -0.29540E-06  3800   0.157E-02
   1 F= -.78620646E+03 E0= -.78620646E+03  d E =-.418830E-54  mag=    12.0000
  in kB      18.70037    26.40588    -3.52295    -0.08955     0.39939    -0.12485
  largest force 19.2 meV/Å
point 7
DAV:   8    -0.786206743368E+03    0.44239E-06   -0.32271E-06  3904   0.140E-02
   1 F= -.78620674E+03 E0= -.78620674E+03  d E =-.844762E-55  mag=    12.0000
  in kB      18.78350    26.29302    -3.54429    -0.09177     0.38783    -0.12346
  largest force 8.9 meV/Å
```

The last point's cell, positions and forces are:

```
  volume of cell :     1332.56
      direct lattice vectors                 reciprocal lattice vectors
     7.272341625 -0.000953837 -0.030447335     0.137465356  0.000063356 -0.010018258
     0.004143334  8.791443258  0.112450250    -0.000009943  0.113822959 -0.005940782
     1.519030653  1.088372800 20.850235934     0.000200793 -0.000613782  0.047978498

 POSITION                                       TOTAL-FORCE (eV/Angst)
 -----------------------------------------------------------------------------------
      6.67612      1.62904     18.50565        -0.006633      0.003858      0.001837
      6.15019      2.20130     12.70774         0.001514     -0.000321     -0.000103
      6.13269      2.23438     10.03436        -0.000077      0.000037     -0.001706
      7.95432      0.75445     10.99408        -0.000027     -0.001070     -0.000056
      1.18620      8.21498      2.16102         0.000369     -0.001275      0.002033
      0.67762      0.79199      8.35082        -0.000583      0.001124     -0.000611
      4.66221      2.27865      2.69346        -0.001342     -0.005567     -0.006790
      2.50162      5.13175     12.76088        -0.000045     -0.000886      0.000480
      2.49733      5.16894     10.08692        -0.000508     -0.001799     -0.000136
      4.31911      3.68836     11.04732         0.000248      0.000181      0.002057
      6.67654      9.28716     19.03880         0.006177     -0.001378     -0.002694
      4.30478      3.72248      8.37417         0.003170     -0.000067     -0.000101
      1.52353      0.49253      2.49778        -0.000359      0.005288      0.000153
      6.13239      8.06226     12.78592         0.000039     -0.000833      0.000862
      6.13459      8.09867     10.11298         0.000132      0.000057     -0.001447
      4.32103      6.61567     11.08182         0.000689      0.000850      0.000058
      2.98769      4.49417     18.84201        -0.002583      0.001657     -0.005990
      4.32239      6.65292      8.40828         0.001459     -0.000998     -0.003062
      3.18684      2.02854      0.12870        -0.002047      0.002622     -0.000822
      2.50176      2.20178     12.72384        -0.001900     -0.000331      0.000140
      2.49611      2.23599     10.05275        -0.000436     -0.000353      0.001396
      4.31743      0.76042     11.00611         0.000435     -0.001063      0.002052
      6.38730      1.33068      0.47585        -0.001763      0.003370     -0.000214
      4.30043      0.79161      8.33379         0.000671      0.000974     -0.000747
      3.30863      3.42540     18.37813         0.001747     -0.005171      0.006981
      6.15303      5.13113     12.74726        -0.000431     -0.000801     -0.000038
      6.13413      5.16407     10.07573         0.000169     -0.000541     -0.001229
      7.95557      3.68748     11.02693         0.000038      0.000657      0.000454
      3.23905      0.82648      0.01484         0.001220     -0.000829      0.001651
      0.67382      3.72317      8.38772        -0.001449     -0.000029     -0.000180
      1.59015      2.40423     20.61786         0.003976     -0.002980     -0.001133
      2.52281      8.06255     12.80003         0.002281     -0.001153      0.002730
      2.49988      8.09369     10.12560        -0.000885      0.001493      0.000194
      7.95617      6.62116     11.06916         0.000059      0.000276     -0.000430
      4.81863      3.39652      2.26107         0.000889      0.003197      0.006703
      0.66127      6.65397      8.42494        -0.003479     -0.001828     -0.004903
      7.94858      2.24358      9.39018         0.000662      0.000079      0.000758
      6.13790      0.74866     11.63878        -0.001597     -0.000684     -0.001920
      4.31400      5.17498      9.44305        -0.002385      0.003510      0.004359
      2.50269      3.67996     11.69037         0.001479      0.000116      0.000823
      7.95016      8.10414      9.46590         0.000951     -0.001812     -0.002367
      2.50566      6.61100     11.72890        -0.000523      0.001769     -0.002067
      4.31102      2.24285      9.40557        -0.003203      0.000598      0.003793
      2.50304      0.74974     11.65412         0.000298     -0.001428      0.000552
      7.94823      5.17386      9.42731         0.000836      0.004844      0.000463
      6.14123      3.68029     11.67547        -0.001653      0.000759     -0.000518
      4.31514      8.10455      9.47917        -0.001255     -0.000554      0.001899
      6.14071      6.61037     11.71516        -0.000036      0.000762     -0.002571
      1.15212      4.38222      1.85517         0.002591     -0.000780      0.003988
      7.96720      7.95002     15.82530         0.000603      0.001110      0.001856
      2.47569      6.83105      5.36004         0.002565     -0.003501     -0.000730
      7.98280      3.57647     15.62587         0.001369     -0.000202      0.002038
      2.46511      2.42465      5.51260         0.001556     -0.000366      0.000251
      3.04939      8.10024     19.38545         0.003201      0.000561     -0.005035
      4.90201      7.00494      1.81465        -0.000874      0.000637      0.004186
      4.34226      1.32406     15.64068         0.000324     -0.001757      0.001924
      6.13891      9.01219      5.40601        -0.002138      0.000109     -0.000656
      4.34543      5.85955     15.72490        -0.002282     -0.001820     -0.003792
      6.10528      4.71004      5.44287        -0.000670      0.001193     -0.000788
      6.75314      5.49357     19.31909        -0.000552      0.000487     -0.003835
 -----------------------------------------------------------------------------------
    total drift:                               -0.009679      0.017565     -0.004677
```

The levels, in eV, are:

```
on the mesh  k = 0.0000 0.5000 0.0000  spin 1  highest filled -0.9181  lowest empty 1.2903
at an edge   k = 0.0000 0.0000 0.0000  spin 1  highest filled -0.9218  lowest empty 1.4124
at an edge   k = 0.0000 0.0000 0.0000  spin 2  highest filled -1.4126  lowest empty 1.4124
```

The gap is 1.2903 − (-0.9181) = 2.2084 eV.

At a misfit of +2.0% the points were:

```
point 1
DAV:  28    -0.785971485442E+03   -0.23468E-06   -0.22986E-05  5288   0.166E-02
   1 F= -.78597149E+03 E0= -.78597149E+03  d E =-.760765E-29  mag=    11.9998
  in kB     -32.17995   -49.87425   -20.19503    -0.30658    -0.53034     0.87208
  largest force 1687.6 meV/Å
point 2
DAV:  12    -0.786226735019E+03    0.21262E-05   -0.60204E-06  4128   0.197E-02
   1 F= -.78622674E+03 E0= -.78622674E+03  d E =-.782114E-30  mag=    12.0000
  in kB     -23.23950   -30.34969    -3.06099    -0.09339    -0.32640     0.11422
  largest force 106.8 meV/Å
point 3
DAV:  16    -0.786224572161E+03    0.15871E-05   -0.87552E-06  3656   0.148E-02
   1 F= -.78622457E+03 E0= -.78622457E+03  d E =-.324029E-15  mag=    12.0000
  in kB     -23.38530   -30.18205    -3.24508    -0.10635    -0.33530    -0.09395
  largest force 112.2 meV/Å
point 4
DAV:  11    -0.786232199728E+03    0.13265E-06   -0.15351E-05  5104   0.160E-02
   1 F= -.78623220E+03 E0= -.78623220E+03  d E =-.398675E-57  mag=    12.0000
  in kB     -23.61452   -30.38523    -3.71234    -0.09992    -0.33449     0.01818
  largest force 66.0 meV/Å
point 5
DAV:  11    -0.786233165812E+03   -0.12312E-05   -0.28823E-06  2960   0.126E-02
   1 F= -.78623317E+03 E0= -.78623317E+03  d E =-.790262E-11  mag=    12.0000
  in kB     -23.58483   -30.63319    -3.70879    -0.09341    -0.34482     0.02590
  largest force 40.9 meV/Å
point 6
DAV:  10    -0.786233792414E+03   -0.13070E-05   -0.89356E-06  3912   0.209E-02
   1 F= -.78623379E+03 E0= -.78623379E+03  d E =-.323072E-11  mag=    12.0000
  in kB     -23.48146   -30.49184    -3.44763    -0.11790    -0.32188     0.03314
  largest force 33.8 meV/Å
point 7
DAV:  14    -0.786234758671E+03    0.44428E-06   -0.16769E-05  3936   0.158E-02
   1 F= -.78623476E+03 E0= -.78623476E+03  d E =-.102328E-55  mag=    12.0000
  in kB     -23.46963   -30.52965    -3.27588    -0.11017    -0.34202     0.02250
  largest force 11.3 meV/Å
point 8
DAV:   8    -0.786234911129E+03    0.30787E-06   -0.72885E-06  4024   0.166E-02
   1 F= -.78623491E+03 E0= -.78623491E+03  d E =-.109685E-55  mag=    12.0000
  in kB     -23.66729   -30.69403    -3.53135    -0.10634    -0.32094     0.05812
  largest force 44.2 meV/Å
point 9
DAV:  10    -0.786235378372E+03   -0.21717E-05   -0.36877E-06  3192   0.154E-02
   1 F= -.78623538E+03 E0= -.78623538E+03  d E =-.364138E-57  mag=    12.0000
  in kB     -23.50325   -30.63359    -3.37533    -0.11667    -0.27963     0.09565
  largest force 109.5 meV/Å
point 10
DAV:  11    -0.786235424337E+03    0.12381E-05   -0.31358E-06  2632   0.156E-02
   1 F= -.78623542E+03 E0= -.78623542E+03  d E =-.809602E-52  mag=    12.0000
  in kB     -23.57563   -30.51968    -3.38916    -0.09851    -0.35456     0.08569
  largest force 48.0 meV/Å
point 11
DAV:  28    -0.786235431609E+03    0.29058E-05   -0.12527E-05  4848   0.151E-02
   1 F= -.78623543E+03 E0= -.78623543E+03  d E =-.194917E-11  mag=    12.0003
  in kB     -23.48681   -30.42818    -3.31713    -0.09841    -0.35480     0.08421
  largest force 48.2 meV/Å
point 12
DAV:  10    -0.786235303182E+03    0.24064E-05   -0.29001E-06  3000   0.146E-02
   1 F= -.78623530E+03 E0= -.78623530E+03  d E =-.203290E-25  mag=    12.0000
  in kB     -23.57429   -30.50286    -3.41949    -0.10957    -0.34261     0.05918
  largest force 14.8 meV/Å
```

The last point's cell, positions and forces are:

```
  volume of cell :     1401.64
      direct lattice vectors                 reciprocal lattice vectors
     7.569181898 -0.001023492 -0.029257435     0.132074784  0.000071005 -0.010322336
     0.004317070  9.150263127  0.118179951    -0.000009301  0.109366970 -0.006232099
     1.581723708  1.153829433 20.246166774     0.000190914 -0.000638289  0.049413527

 POSITION                                       TOTAL-FORCE (eV/Angst)
 -----------------------------------------------------------------------------------
      6.95128      1.66347     17.97102        -0.000224      0.002036     -0.000615
      6.40600      2.30865     12.30061         0.000084      0.000185     -0.001172
      6.39087      2.34082      9.70954         0.000405      0.000513     -0.000887
      8.28653      0.80005     10.71050         0.000329     -0.000387     -0.000920
      1.18060      8.53856      2.12300        -0.000846     -0.002824     -0.001465
      0.71280      0.83647      8.14900         0.000078      0.001132      0.000136
      4.91363      2.45519      2.62365         0.004426     -0.004132      0.003334
      2.60882      5.35869     12.35496        -0.000151      0.000431     -0.000766
      2.60695      5.39581      9.76415        -0.000116     -0.001196     -0.000993
      4.50272      3.85436     10.76566        -0.000094      0.000476     -0.000110
      6.94738      9.67699     18.50038         0.000233     -0.001442     -0.000144
      4.48871      3.88708      8.17533         0.001107      0.000416      0.000111
      1.53409      0.46322      2.42619        -0.000048      0.002350      0.000449
      6.39072      8.40913     12.38280        -0.001815     -0.002351      0.001479
      6.39268      8.44450      9.79329         0.000471      0.001548     -0.002758
      4.50499      6.90034     10.80151        -0.000258      0.000213     -0.001046
      3.06339      4.73309     18.32811        -0.001078      0.000289      0.001347
      4.50678      6.93736      8.21070        -0.000605     -0.001198      0.001199
      3.28234      2.05546      0.14586         0.000728     -0.002799      0.001214
      2.61041      2.30893     12.31727        -0.000321      0.000562     -0.000855
      2.60570      2.34217      9.72862         0.000179      0.000448     -0.002007
      4.50100      0.80703     10.72168         0.000130     -0.000277     -0.000044
      6.66982      1.38098      0.46565         0.001172      0.000621     -0.002118
      4.48595      0.83585      8.13207         0.000750      0.000774      0.000372
      3.40913      3.68543     17.83483         0.000196     -0.002955      0.000134
      6.41011      5.35832     12.34271         0.000203      0.000013     -0.000422
      6.39235      5.38948      9.75397         0.000391     -0.001465     -0.002346
      8.28782      3.85290     10.74474         0.000351      0.000647     -0.000133
      3.34333      0.85695      0.00170         0.001437      0.004880     -0.000698
      0.71095      3.88810      8.18654        -0.000218      0.000011     -0.000677
      1.63304      2.49135     19.99627        -0.000556     -0.000734      0.000243
      2.63076      8.40922     12.39663         0.000082     -0.000031     -0.000402
      2.60967      8.43850      9.80518         0.000087      0.001141     -0.001191
      8.28832      6.90721     10.78899         0.000256      0.000166     -0.000415
      4.99895      3.57626      2.18006        -0.004784      0.005792     -0.004235
      0.69648      6.93808      8.22666         0.000994     -0.001362      0.000687
      8.28188      2.34906      9.13534        -0.003640     -0.002482      0.014133
      6.39526      0.79587     11.28416        -0.000441      0.000057      0.001343
      4.49841      5.40010      9.19138        -0.000039      0.000425     -0.001779
      2.61154      3.84625     11.33800        -0.000867      0.000994      0.000640
      8.28283      8.44818      9.21673        -0.000867     -0.001947     -0.002988
      2.61475      6.89749     11.37771        -0.000639      0.000888     -0.000165
      4.49502      2.34767      9.15099         0.001370     -0.001662      0.009195
      2.61203      0.79692     11.29980        -0.000392      0.000472      0.000782
      8.28102      5.39857      9.17549        -0.001574      0.001301     -0.001774
      6.39888      3.84724     11.32328        -0.000319     -0.000076      0.001295
      4.49973      8.44886      9.22911         0.000554     -0.001331     -0.003335
      6.39834      6.89680     11.36519        -0.000777      0.000423     -0.000948
      1.16524      4.49613      1.80176         0.000605      0.000339      0.000448
      8.28937      8.26448     15.37326        -0.001379     -0.000632      0.000816
      2.58036      7.07106      5.21458        -0.001065     -0.000294     -0.003051
      8.31084      3.73157     15.15809         0.000910     -0.001801     -0.001618
      2.57660      2.48617      5.36704        -0.002143      0.001318     -0.000901
      3.18254      8.42401     18.86858        -0.000882     -0.000222     -0.000243
      5.09541      7.28169      1.74011         0.001472      0.000774     -0.001644
      4.51822      1.36531     15.20323        -0.001082      0.000409     -0.003555
      6.40066      9.35856      5.25559         0.000146     -0.000031      0.001089
      4.51177      6.18988     15.25393         0.004736      0.002575     -0.002126
      6.35177      4.97084      5.31054         0.003293     -0.003020      0.005537
      7.00527      5.67866     18.76316         0.000043      0.002029      0.004568
 -----------------------------------------------------------------------------------
    total drift:                                0.003834      0.007808     -0.005835
```

The levels, in eV, are:

```
on the mesh  k = 0.0000 0.5000 0.0000  spin 1  highest filled -1.2897  lowest empty 1.0315
on the mesh  k = 0.0000 0.0000 0.0000  spin 1  highest filled -1.2908  lowest empty 0.9085
at an edge   k = 0.0000 0.0000 0.0000  spin 1  highest filled -1.2913  lowest empty 0.9088
at an edge   k = 0.0000 0.0000 0.0000  spin 2  highest filled -1.9151  lowest empty 0.9089
```

The gap is 0.9085 − (-1.2897) = 2.1982 eV.

The stress that the unstrained cell keeps does work on any strain, which would favour one sign. So the strain energy is the energy less V₀ σ₀:ε, where ε is the whole strain of the relaxed cell. Together, the points are:

| misfit (%) | energy (meV/atom) | strain energy (meV/atom) | from the elastic tensor (meV/atom) | mean tension in the plane (GPa) | strain along the normal (%) | space group | gap (eV) | cell's moment (μB) | largest atom's moment (μB) |
| --- | --- | --- | --- | --- | --- | --- | --- | --- | --- |
| -2.0 | 7.30 | 7.30 | 7.07 | -2.608 | 1.40 | P1 | 2.208 | 12.00 | 0.58 |
| 0.0 | 0.00 | 0.00 | 0.00 | 0.000 | 0.00 | P1 | 2.267 | 12.00 | 0.58 |
| 2.0 | 6.82 | 6.82 | 7.07 | 2.367 | -1.55 | P1 | 2.198 | 12.00 | 0.58 |

The elastic tensor gives this plane a biaxial modulus M of 124.1 GPa, an energy of M e² per volume, and a strain along the normal of -0.78 e. The strain energies depart from that as the response stops being linear.

A strain can split a band edge or change which band it is, so the gap's slope is given for each side, from the unstrained point and the nearest other. For each 1% by which the misfit rises it is +29 meV when squeezed and -34 meV when stretched.

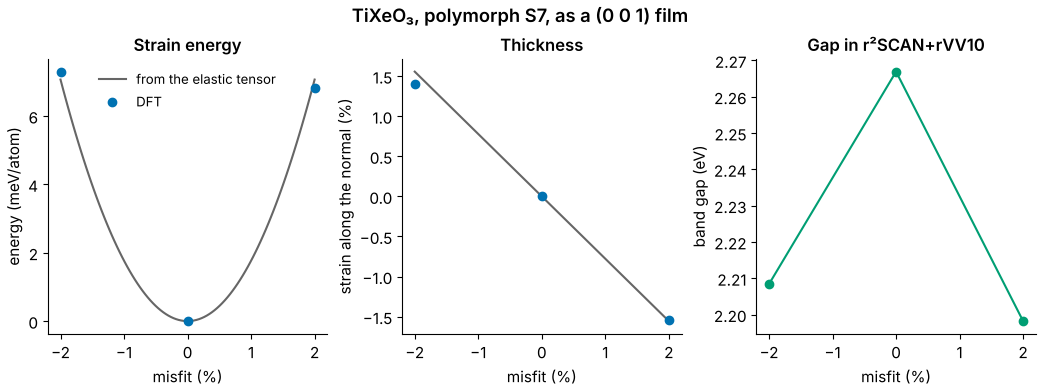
The strain energy of polymorph S7 when its (0 0 1) plane is stretched or squeezed equally in all directions (left), and its strain along the normal (middle) and its gap in DFT (right). The grey lines are what the elastic tensor predicts.

Too few pressures are left for a fit.

### Runs that are left out

The relaxation at 2 GPa is left out, since its atoms were still moving when it stopped, with a force of 438 meV/Å. Its last point was:

```
DAV:  10    -0.785840024611E+03    0.19158E-07   -0.75154E-06  4088   0.167E-02
   1 F= -.78584002E+03 E0= -.78584002E+03  d E =-.154441E-47  mag=    12.0000
  in kB      15.87327    15.32016    15.84489     0.25632     0.00234    -0.00712
```

The last point's cell, positions and forces are:

```
  volume of cell :     1210.03
      direct lattice vectors                 reciprocal lattice vectors
     7.362917505  0.001945659 -0.015454930     0.135791622  0.000085776 -0.011473360
     0.008313330  8.904690049  0.164963477    -0.000045600  0.112440631 -0.007568877
     1.560239996  1.244289909 18.475342624     0.000113999 -0.001003893  0.054184179

 POSITION                                       TOTAL-FORCE (eV/Angst)
 -----------------------------------------------------------------------------------
      6.60392      1.92893     16.48419         0.001966     -0.040745      0.010535
      6.26842      2.29329     11.47902         0.000076     -0.000906     -0.003176
      6.24170      2.34063      8.83993         0.001102     -0.000104     -0.001177
      8.08222      0.83173      9.81135        -0.000635     -0.001630      0.000029
      1.00672      8.18222      1.96102         0.002418      0.015271      0.007833
      0.72597      0.88263      7.19113         0.000854      0.000754      0.000841
      5.13034      2.84767      2.33732        -0.233193      0.360143     -0.085778
      2.54353      5.25713     11.54271        -0.001224     -0.000973     -0.003187
      2.56214      5.31463      8.90665         0.001867      0.001148     -0.001718
      4.40412      3.80690      9.87819        -0.000672      0.000431     -0.001502
      6.65671      9.64865     16.88786         0.001156      0.040851     -0.008476
      4.37705      3.85275      7.23946         0.000208     -0.001700      0.000425
      1.36866      0.36566      2.17056        -0.006170     -0.024645     -0.010051
      6.22590      8.22853     11.59465        -0.000505     -0.000856     -0.002106
      6.24538      8.28068      8.96140         0.001014      0.000284     -0.000178
      4.40834      6.76487      9.92792        -0.000712     -0.001180     -0.000322
      2.91949      4.69477     16.80351         0.042773     -0.074609     -0.032848
      4.42130      6.82554      7.29187         0.002393      0.000995     -0.002121
      3.18815      1.92719      0.46558        -0.002362     -0.066604     -0.014725
      2.54173      2.29272     11.48597         0.000373     -0.000371     -0.000831
      2.55923      2.33662      8.85935         0.001829      0.000313     -0.002574
      4.40096      0.84489      9.81845        -0.000304     -0.001423     -0.000800
      6.55315      1.34773      0.38038         0.022472     -0.007918     -0.013132
      4.38281      0.88396      7.18476        -0.001136      0.000633      0.000860
      3.55569      3.74101     16.41809        -0.040670      0.071691      0.029338
      6.27899      5.25770     11.53619         0.000848     -0.001774     -0.004524
      6.24526      5.30363      8.89997         0.000724      0.000431     -0.000540
      8.08597      3.80691      9.85104        -0.001012      0.000662     -0.000845
      3.16020      0.78240      0.07828         0.003343      0.062008      0.015461
      0.74054      3.85118      7.23974         0.000466     -0.000838      0.001136
      1.62754      2.36373     18.07067        -0.025840      0.004258      0.018136
      2.59480      8.22793     11.60239         0.000677     -0.001161     -0.002541
      2.56685      8.27063      8.96641         0.001535     -0.000501     -0.000877
      8.08762      6.78121      9.92031        -0.002174     -0.000668     -0.000616
      4.44717      3.82945      2.13003         0.230661     -0.342634      0.081140
      0.70071      6.82477      7.29815         0.000075     -0.000702      0.000816
      0.72025      2.35043      8.24680         0.006649      0.000955     -0.013608
      6.24232      0.82574     10.42397         0.001428      0.001205      0.003082
      4.40280      5.32051      8.29478        -0.002413      0.002344      0.002347
      2.56077      3.79411     10.48177        -0.000816      0.000279      0.005917
      0.72263      8.28584      8.36044         0.001143      0.001483      0.004695
      2.56776      6.76296     10.54320        -0.003094      0.001017     -0.009016
      4.39654      2.34939      8.24249        -0.006646      0.001808     -0.003193
      2.56098      0.82578     10.43147         0.002223      0.000905      0.004007
      0.72108      5.31715      8.29782         0.000473      0.003707      0.004085
      6.25072      3.79579     10.47489         0.002372      0.001790      0.005108
      4.40552      8.28698      8.35320        -0.002946      0.001728      0.004331
      6.24973      6.76350     10.53527         0.001589     -0.000240      0.001375
      0.94340      4.23431      1.58758         0.001066      0.000305     -0.001928
      8.08267      8.05312     14.32752        -0.001711     -0.004044      0.003131
      2.56642      6.72276      4.53465         0.008521     -0.006501      0.003858
      8.15702      3.64966     14.09430         0.000927      0.002952     -0.000925
      2.55470      2.34172      4.64619        -0.001211     -0.001151      0.010731
      3.22018      8.20748     17.40201        -0.000571     -0.002939     -0.000891
      5.07638      7.16000      1.46830         0.001758     -0.003379      0.001259
      4.36045      1.38899     14.07060        -0.001667      0.000628     -0.003357
      6.20767      0.35392      4.45293        -0.002905      0.002535      0.003958
      4.42333      6.19926     14.11822         0.005077      0.000463      0.000034
      6.24575      5.08631      4.76094        -0.006538     -0.001392     -0.003435
      6.74417      5.51563     17.27978        -0.004923      0.007612      0.006534
 -----------------------------------------------------------------------------------
    total drift:                                0.003093      0.014906      0.000912
```

The relaxation at 4 GPa is left out, since its atoms were still moving when it stopped, with a force of 337 meV/Å. Its last point was:

```
DAV:  11    -0.784118390321E+03    0.20477E-05   -0.10852E-05  5080   0.190E-02
   1 F= -.78411839E+03 E0= -.78411839E+03  d E =-.238043E-23  mag=    12.0000
  in kB      35.82875    35.67038    35.46467    -0.15259    -0.40247     0.54259
```

The last point's cell, positions and forces are:

```
  volume of cell :     1115.38
      direct lattice vectors                 reciprocal lattice vectors
     7.363281289 -0.002091939  0.053441187     0.135908731  0.000437665 -0.013721627
     0.004410603  8.879158923  0.326895648     0.000107429  0.113005313 -0.010378253
     1.724453203  1.571587212 17.130335216    -0.000426042 -0.002157829  0.058616828

 POSITION                                       TOTAL-FORCE (eV/Angst)
 -----------------------------------------------------------------------------------
      6.24516      2.38595     15.46412        -0.061014      0.279705      0.052581
      6.34740      2.44231     10.85416        -0.005201      0.003667      0.008011
      6.31893      2.54167      8.22824        -0.001505      0.000436     -0.002150
      8.14968      1.01197      9.17370        -0.000794      0.001542     -0.001766
      1.01280      8.37267      2.06442         0.004088     -0.055960      0.001532
      0.72946      1.10156      6.49934         0.006010     -0.005271      0.003273
      5.01072      3.60072      2.39513         0.229415     -0.151128      0.087704
      2.57348      5.39086     10.92792         0.002263      0.004294      0.004126
      2.64392      5.50221      8.30241         0.000079     -0.002342      0.002505
      4.47400      3.97932      9.26621        -0.002704      0.001265     -0.000441
      6.47410     10.08183     15.79254         0.105795     -0.255202     -0.012504
      4.47143      4.07412      6.62894        -0.003664     -0.001975     -0.004687
      1.26273      0.66354      1.89315         0.050608      0.038293     -0.022479
      6.31577      8.35541     11.09217        -0.002693      0.000418      0.005122
      6.32095      8.44123      8.46813        -0.002652     -0.002626      0.003797
      4.47577      6.92606      9.38549        -0.002507      0.000243     -0.005691
      3.11444      4.59541     15.58862         0.059515     -0.146153     -0.024259
      4.49917      7.04742      6.74723         0.008780     -0.003045     -0.002160
      3.68787      1.64421      1.09139        -0.006330     -0.125354     -0.054794
      2.55768      2.44772     10.79788         0.007263      0.002298      0.001906
      2.63729      2.51951      8.18536         0.000646      0.001776      0.014364
      4.47461      1.02484      9.17477        -0.000284      0.001595     -0.002834
      6.53673      1.25570      0.22102         0.179778     -0.143617     -0.246692
      4.51577      1.10717      6.54962        -0.001389     -0.002923     -0.003669
      3.88448      3.66063     15.61212        -0.100768      0.148465      0.027588
      6.35878      5.38848     10.96324        -0.003364     -0.000689      0.004702
      6.32457      5.49601      8.32611        -0.000534     -0.001988      0.000905
      8.15423      3.97999      9.25648         0.002647      0.004041     -0.001462
      3.72783      0.44143      0.97103        -0.015423      0.124605      0.049142
      0.85228      4.06875      6.60051         0.002040     -0.005132     -0.000323
      8.94687      2.33543     16.47960        -0.169265      0.130145      0.218633
      2.61347      8.35731     11.05008         0.002717      0.003022     -0.002670
      2.64196      8.46099      8.42302         0.000526     -0.003276     -0.002518
      8.15633      6.93630      9.39102         0.004408      0.000744     -0.000322
      4.06948      4.29779      2.11227        -0.245985      0.148029     -0.067188
      0.84300      7.04561      6.70897        -0.013195      0.000540     -0.004249
      0.79752      2.55307      7.57607        -0.009153     -0.002231     -0.000086
      6.31321      0.99156      9.78099        -0.002424      0.002646      0.017803
      4.49010      5.52003      7.71191         0.000032     -0.002452      0.003615
      2.61909      3.96202      9.82899         0.000186     -0.001406      0.006558
      0.79910      8.47343      7.80630        -0.007172      0.004188     -0.000011
      2.62450      6.91558      9.96446         0.002320     -0.003772      0.005994
      4.48382      2.56065      7.61544         0.003422     -0.005317     -0.004062
      2.62072      0.99288      9.73763        -0.002375     -0.004245     -0.001715
      0.80910      5.51761      7.67774        -0.001830      0.001005     -0.000262
      6.31976      3.95422      9.87128         0.000787     -0.010357     -0.006016
      4.48956      8.47369      7.84935         0.001231      0.006110      0.003347
      6.31749      6.91589      9.99923         0.001232      0.001388      0.006006
      0.78875      3.83509      1.43047         0.016400      0.025503      0.014834
      8.21189      8.21571     13.86021         0.002281     -0.001955      0.000051
      2.82239      6.68980      3.98388         0.008070      0.014625     -0.006647
      8.25612      3.67590     13.31810         0.011923      0.007573      0.000728
      2.57792      2.35574      4.30736         0.018381      0.013726     -0.046403
      3.84665      8.35363     16.66703        -0.011246     -0.017385      0.008653
      5.79899      6.90560      1.10151        -0.026591     -0.009807     -0.005705
      4.29616      1.45528     13.14070        -0.024845      0.000480     -0.030184
      6.05123      0.67774      3.82225        -0.005168     -0.000797      0.004867
      4.43174      6.42343     13.31878         0.007020      0.002027      0.008827
      6.48182      5.51812      4.46433        -0.006940     -0.002296     -0.013521
      6.70517      5.51080     16.16012        -0.002844     -0.005694      0.010296
 -----------------------------------------------------------------------------------
    total drift:                                0.012721      0.033144      0.002021
```

### How far to trust it

These runs follow this polymorph alone, in its own cell and symmetry, so they would miss most transitions. These gaps are those of r²SCAN+rVV10, which are usually too small, so their changes mean more than their sizes.

## Ideal strength of TiXeO3, polymorph S7

The ideal strength is the highest stress that a perfect crystal bears before it gives way. A real one fails at its flaws far sooner, but the ideal strength sets the limit, and shows which bonds go first and whether shear or tension is the easier way to fail.

The settings and the unstrained structure are those of the elastic constants: VASP with plane waves up to 600 eV and r²SCAN+rVV10, in a cell of 60 atoms with a 3×2×1 k-mesh. There is no spin–orbit coupling. The spins are parallel, since no other order had been established for this structure in a cell of this size. A load is applied in steps, each to the last one's relaxed cell. One strain is imposed, and the other five and the atoms relax until those stresses match the unstrained cell's, to forces under 10 meV/Å, or 20 after eight points. A relaxation starts from a guess in the open learned potential PET-OMat, where that stays near the start. That guess could break a bond too soon, so where the stress falls by over 3% straight after its highest, the step is done again without it. A load ends once its stress has fallen by about 2% from its highest, or after twelve steps, or at a step that doesn't settle. So only the first peak is found, which may be a slip or a change of structure rather than a fracture. The first pull is across the most widely spaced planes. The shear slides the most widely spaced planes along their shortest repeat, in one sense only. The cell keeps whatever symmetry the load leaves it, so a weaker way of failing that breaks that symmetry, or needs a larger cell, would be missed. The numbers of k-points and of points in the Fourier grids stay as they were, so along a stretch the k-mesh gets finer and the grids coarser.

For each point the listings have VASP's last cycle, its energy in eV and its stress, and then the largest force. The stress is in kbar, in the order xx, yy, zz, xy, yz, zx, and is positive in compression. In the tables it is multiplied by −0.1 and resolved on the load. It is the true stress, and the strain is the engineering one. Normal stresses first have the finite basis's offset taken off, which is 0.343 GPa, with tension positive, times the unstrained volume over the cell's own. The unstrained cell keeps a stress of 0.002 0.002 0.004 0.000 0.003 0.009 GPa, with tension positive and in the order xx, yy, zz, yz, xz, xy. Indices are the conventional cell's, and Cartesian directions refer to the frame that has x along a. The unstrained cell's last point was:

```
DAV:  14    -0.786644452731E+03   -0.15789E-08   -0.15485E-08  2760   0.109E-03
   1 F= -.78664445E+03 E0= -.78664445E+03  d E =-.245323E-13  mag=    12.0000
  in kB      -3.44837    -3.45157    -3.47264    -0.09041     0.00122    -0.03448
```

Gaps are followed on the k-mesh alone, whose points are in the calculated cell's reciprocal vectors, so the true one may be smaller.

The levels, in eV, are:

```
on the mesh  k = 0.0000 0.5000 0.0000  spin 1  highest filled -1.1194  lowest empty 1.1527
on the mesh  k = 0.0000 0.0000 0.0000  spin 1  highest filled -1.1200  lowest empty 1.1475
```

The gap is 1.1475 − (-1.1194) = 2.2669 eV.

### The pull across (0 0 1)

In Cartesian axes the pull is along (0.00, -0.01, 1.00). Each step adds a strain of 4% to the last cell.

Step 1:

```
point 1
DAV:  31    -0.786075801621E+03    0.13107E-05   -0.70073E-06  4120   0.106E-02
   1 F= -.78607580E+03 E0= -.78607580E+03  d E =-.402447E-29  mag=    11.9994
  in kB     -17.69769   -23.17095   -35.51467    -0.15861     0.16450     0.78918
  largest force 1270.7 meV/Å
point 2
DAV:  17    -0.786551933034E+03    0.72519E-06   -0.74196E-06  4144   0.166E-02
   1 F= -.78655193E+03 E0= -.78655193E+03  d E =-.849306E-52  mag=    12.0000
  in kB      -2.80833    -1.99130    -2.04507     0.01532     0.17016    -0.01776
  largest force 256.7 meV/Å
point 3
DAV:  12    -0.786578362424E+03   -0.87841E-06   -0.35002E-06  3888   0.162E-02
   1 F= -.78657836E+03 E0= -.78657836E+03  d E =-.375496E-12  mag=    12.0000
  in kB      -3.06035    -3.29646    -6.80359    -0.09974    -0.03095    -0.05927
  largest force 83.0 meV/Å
point 4
DAV:  10    -0.786581112914E+03    0.29554E-05   -0.11850E-05  4840   0.180E-02
   1 F= -.78658111E+03 E0= -.78658111E+03  d E =-.531911E-46  mag=    12.0000
  in kB      -3.52314    -3.40331    -6.95025    -0.17301     0.07692    -0.05850
  largest force 42.0 meV/Å
point 5
DAV:  11    -0.786582134581E+03    0.73194E-06   -0.42659E-06  3560   0.155E-02
   1 F= -.78658213E+03 E0= -.78658213E+03  d E =-.214767E-43  mag=    12.0000
  in kB      -3.53177    -3.34432    -6.40134    -0.04245     0.05962    -0.04604
  largest force 26.7 meV/Å
point 6
DAV:   8    -0.786582945747E+03   -0.16648E-05   -0.49051E-06  4112   0.167E-02
   1 F= -.78658295E+03 E0= -.78658295E+03  d E =-.652467E-44  mag=    12.0000
  in kB      -3.27975    -3.28292    -6.37787    -0.05785     0.02861    -0.06522
  largest force 15.9 meV/Å
point 7
DAV:  11    -0.786583532169E+03    0.21474E-05   -0.66348E-06  4160   0.142E-02
   1 F= -.78658353E+03 E0= -.78658353E+03  d E =-.508341E-44  mag=    12.0000
  in kB      -3.29519    -3.32553    -6.29080    -0.12593     0.05219    -0.02784
  largest force 41.1 meV/Å
point 8
DAV:   8    -0.786584011779E+03   -0.71080E-06   -0.44030E-06  3992   0.168E-02
   1 F= -.78658401E+03 E0= -.78658401E+03  d E =-.935195E-44  mag=    12.0000
  in kB      -3.30792    -3.34040    -6.32060    -0.12471     0.03773    -0.05956
  largest force 34.2 meV/Å
point 9
DAV:  10    -0.786585096666E+03   -0.23080E-05   -0.45806E-06  3800   0.154E-02
   1 F= -.78658510E+03 E0= -.78658510E+03  d E =-.892439E-42  mag=    12.0000
  in kB      -3.29124    -3.49043    -6.43889    -0.05914     0.05624    -0.05552
  largest force 38.3 meV/Å
point 10
DAV:  28    -0.786585101467E+03    0.22379E-05   -0.79207E-06  4312   0.147E-02
   1 F= -.78658510E+03 E0= -.78658510E+03  d E =-.606465E-11  mag=    12.0002
  in kB      -3.27270    -3.46985    -6.36881    -0.06051     0.06297    -0.07653
  largest force 37.6 meV/Å
point 11
DAV:  10    -0.786584943616E+03    0.13575E-05   -0.22416E-06  3032   0.145E-02
   1 F= -.78658494E+03 E0= -.78658494E+03  d E =-.248710E-47  mag=    12.0000
  in kB      -3.34185    -3.39207    -6.20280    -0.17181     0.03859    -0.02908
  largest force 19.9 meV/Å
```

The last point's cell, positions and forces are:

```
  volume of cell :     1420.56
      direct lattice vectors                 reciprocal lattice vectors
     7.411520584 -0.000009725 -0.034486100     0.134879908  0.000052492 -0.009707932
     0.005368929  8.965786619  0.123073469    -0.000027253  0.111615957 -0.005888404
     1.538820688  1.128621625 21.386143727     0.000217657 -0.000642245  0.046777480

 POSITION                                       TOTAL-FORCE (eV/Angst)
 -----------------------------------------------------------------------------------
      6.78067      1.70283     18.94539        -0.003452     -0.001493      0.002362
      6.26403      2.26284     12.92739         0.001354     -0.001043      0.002661
      6.24692      2.29799     10.29497        -0.000289      0.000075      0.000458
      8.10362      0.78817     11.26798        -0.000093     -0.000836     -0.002443
      1.22023      8.40857      2.28254        -0.000984     -0.001023      0.000752
      0.68332      0.82637      8.66927         0.000646      0.000700     -0.000940
      4.72797      2.27092      2.79521        -0.001874      0.003225     -0.004617
      2.54889      5.25133     12.98590        -0.000545     -0.000268      0.001321
      2.54247      5.28925     10.35286         0.000341      0.000435      0.000381
      4.39930      3.77959     11.32721         0.000381      0.000741     -0.001514
      6.81003      9.53341     19.48337         0.002752      0.001523     -0.000543
      4.38381      3.81475      8.69459        -0.000670      0.001002     -0.002923
      1.56516      0.51350      2.59764         0.000540      0.001723      0.000377
      6.25248      8.23965     13.01273         0.005057     -0.000756     -0.002274
      6.24987      8.27771     10.37965         0.000010     -0.000685      0.000869
      4.40152      6.76574     11.36461         0.000482     -0.000587     -0.000214
      3.04075      4.53594     19.22721        -0.001007     -0.001566     -0.004401
      4.39856      6.80345      8.73162        -0.002022      0.002227      0.002200
      3.24042      2.06927      0.13639        -0.000835     -0.003664     -0.001133
      2.54872      2.26277     12.94621        -0.001391     -0.000999      0.001296
      2.54068      2.29843     10.31546         0.000288      0.000204     -0.002368
      4.39722      0.79253     11.28315         0.000850     -0.000954     -0.000473
      6.51185      1.37061      0.47559         0.002302      0.001463     -0.002495
      4.38138      0.82626      8.65115        -0.001551     -0.001248     -0.003923
      3.37639      3.44997     18.81640        -0.000143      0.002041      0.005101
      6.26688      5.25129     12.96956         0.001022      0.000018      0.004000
      6.24886      5.28563     10.33829         0.000069      0.000042     -0.001439
      8.10542      3.77916     11.30487        -0.000204      0.001099      0.000083
      3.29889      0.86813      0.01445        -0.000994      0.001679      0.001523
      0.68306      3.81530      8.70937        -0.001104     -0.001110     -0.001837
      1.60713      2.45907     21.17370        -0.001912     -0.000839      0.001255
      2.56459      8.23934     13.02907         0.001261      0.000704      0.003390
      2.54511      8.27359     10.39478         0.000663     -0.000705      0.001251
      8.10649      6.77043     11.34867        -0.000062     -0.000633     -0.001547
      4.88627      3.40600      2.41079        -0.000608     -0.002634      0.003724
      0.67424      6.80414      8.74940        -0.001748     -0.000387     -0.003401
      8.09730      2.30714      9.68092        -0.000088     -0.001003     -0.001857
      6.25277      0.78171     11.88228         0.000677     -0.000318      0.003420
      4.39345      5.29591      9.73939        -0.000353     -0.000369     -0.003485
      2.54827      3.77070     11.93984         0.001610     -0.000397      0.001224
      8.09991      8.28357      9.76280         0.000354      0.000631      0.000612
      2.55118      6.76007     11.98086         0.001537     -0.002249      0.003255
      4.39017      2.30575      9.69904         0.000417      0.000087     -0.001631
      2.54771      0.78227     11.90022         0.001814      0.001222      0.000759
      8.09790      5.29556      9.72087        -0.000241     -0.001252     -0.000989
      6.25622      3.77154     11.92235         0.000579     -0.001773      0.001527
      4.39509      8.28336      9.77904         0.000530      0.000031     -0.001446
      6.25651      6.76008     11.96469         0.000191     -0.000986      0.004879
      1.15580      4.46610      1.98259         0.000786     -0.000051      0.000071
      8.10473      8.12911     16.14759         0.014865     -0.000915      0.000508
      2.53442      6.95109      5.60776        -0.019472     -0.000148     -0.004328
      8.13915      3.66630     15.90573         0.000200      0.000488      0.001290
      2.50579      2.45053      5.77040        -0.002317      0.003774     -0.000908
      3.11832      8.24962     19.84993         0.001582      0.004000     -0.002914
      4.97024      7.13854      1.90865        -0.000030     -0.001094      0.002065
      4.43861      1.34637     15.93252        -0.012435      0.000265     -0.000400
      6.23980      9.15532      5.66922         0.003238      0.001370      0.000212
      4.42505      5.96706     16.01826        -0.004859      0.001290      0.004652
      6.19236      4.77916      5.68629         0.016072     -0.000248     -0.000671
      6.87802      5.61950     19.75666        -0.001185      0.000178     -0.000360
 -----------------------------------------------------------------------------------
    total drift:                                0.027883     -0.018591     -0.011910
```

The levels, in eV, are:

```
on the mesh  k = 0.0000 0.5000 0.0000  spin 1  highest filled -1.3457  lowest empty 0.9063
```

The gap is 0.9063 − (-1.3457) = 2.2520 eV.

Step 2:

```
point 1
DAV:  30    -0.785928909445E+03   -0.43028E-06   -0.11620E-05  4864   0.145E-02
   1 F= -.78592891E+03 E0= -.78592891E+03  d E =-.127635E-31  mag=    11.9991
  in kB     -16.78318   -21.91424   -35.92989    -0.18927     0.17079     0.73299
  largest force 1252.4 meV/Å
point 2
DAV:  16    -0.786423409741E+03    0.88268E-06   -0.10130E-05  4352   0.189E-02
   1 F= -.78642341E+03 E0= -.78642341E+03  d E =-.866974E-13  mag=    12.0000
  in kB      -2.63436    -2.16913    -3.52904     0.15470     0.10646    -0.03089
  largest force 143.7 meV/Å
point 3
DAV:  12    -0.786442544755E+03    0.29709E-05   -0.33853E-06  3848   0.149E-02
   1 F= -.78644254E+03 E0= -.78644254E+03  d E =-.282824E-46  mag=    12.0000
  in kB      -2.44686    -2.71130    -8.00399    -0.18078     0.00096    -0.02204
  largest force 61.4 meV/Å
point 4
DAV:  10    -0.786445137647E+03    0.20824E-05   -0.15976E-05  4952   0.195E-02
   1 F= -.78644514E+03 E0= -.78644514E+03  d E =-.112071E-41  mag=    12.0000
  in kB      -3.10140    -3.41706    -8.63608    -0.17772     0.06476     0.02442
  largest force 45.1 meV/Å
point 5
DAV:  10    -0.786448385020E+03    0.29654E-05   -0.29467E-06  3752   0.170E-02
   1 F= -.78644839E+03 E0= -.78644839E+03  d E =-.573865E-40  mag=    12.0000
  in kB      -3.46097    -3.29614    -7.53999    -0.00119     0.04785     0.00347
  largest force 24.0 meV/Å
point 6
DAV:  10    -0.786448592661E+03   -0.29573E-05   -0.41131E-06  3144   0.166E-02
   1 F= -.78644859E+03 E0= -.78644859E+03  d E =-.141904E-39  mag=    12.0000
  in kB      -2.98869    -3.07714    -7.42143    -0.07392     0.06595    -0.03132
  largest force 9.9 meV/Å
point 7
DAV:   9    -0.786448831396E+03    0.67792E-06   -0.48761E-06  4032   0.137E-02
   1 F= -.78644883E+03 E0= -.78644883E+03  d E =-.168232E-38  mag=    12.0000
  in kB      -3.14467    -3.20585    -7.53286    -0.10796     0.06118    -0.02663
  largest force 15.8 meV/Å
point 8
DAV:  26    -0.786448828429E+03   -0.23442E-05   -0.21689E-06  3904   0.148E-02
   1 F= -.78644883E+03 E0= -.78644883E+03  d E =-.628419E-47  mag=    12.0006
  in kB      -3.14277    -3.20199    -7.49410    -0.10816     0.05962    -0.02722
  largest force 13.5 meV/Å
point 9
DAV:   8    -0.786448937384E+03   -0.14312E-05   -0.39958E-06  3808   0.151E-02
   1 F= -.78644894E+03 E0= -.78644894E+03  d E =-.468677E-55  mag=    12.0000
  in kB      -3.14281    -3.14519    -7.50256    -0.07986     0.06088    -0.06454
  largest force 16.5 meV/Å
point 10
DAV:   8    -0.786449532862E+03   -0.77181E-06   -0.72372E-06  4128   0.188E-02
   1 F= -.78644953E+03 E0= -.78644953E+03  d E =-.603396E-48  mag=    12.0000
  in kB      -3.23319    -3.20288    -7.54495    -0.04705     0.06350    -0.06759
  largest force 19.9 meV/Å
point 11
DAV:  12    -0.786446498133E+03   -0.93578E-06   -0.10542E-05  4712   0.167E-02
   1 F= -.78644650E+03 E0= -.78644650E+03  d E =-.339013E-40  mag=    12.0000
  in kB      -3.57576    -3.73262    -7.62309    -0.06375     0.19789    -0.11472
  largest force 203.0 meV/Å
point 12
DAV:  12    -0.786449881538E+03   -0.11817E-05   -0.52242E-06  4032   0.152E-02
   1 F= -.78644988E+03 E0= -.78644988E+03  d E =-.231518E-41  mag=    12.0000
  in kB      -3.24393    -3.23277    -7.49715    -0.08465     0.04936    -0.03919
  largest force 16.7 meV/Å
```

The last point's cell, positions and forces are:

```
  volume of cell :     1475.78
      direct lattice vectors                 reciprocal lattice vectors
     7.406501072 -0.000895013 -0.039732101     0.134966838  0.000080732 -0.009263017
     0.004296442  8.961977734  0.140709548    -0.000017738  0.111673934 -0.005822161
     1.525910981  1.159910157 22.243402917     0.000241196 -0.000706294  0.044977434

 POSITION                                       TOTAL-FORCE (eV/Angst)
 -----------------------------------------------------------------------------------
      6.76633      1.76388     19.64841        -0.006559      0.005113     -0.002436
      6.25137      2.28205     13.35850        -0.000792     -0.001503     -0.003247
      6.23341      2.32248     10.72411         0.001612      0.001105     -0.000487
      8.08981      0.81140     11.69185        -0.002425      0.000654      0.002010
      1.21158      8.44299      2.41468         0.000388     -0.001903     -0.001182
      0.67175      0.85522      9.09555         0.001466      0.002209      0.007300
      4.69542      2.16709      2.98871        -0.003102     -0.010467     -0.012628
      2.54146      5.26900     13.42631        -0.002343      0.001257     -0.004879
      2.53120      5.31228     10.79116         0.002115      0.000981     -0.000423
      4.38771      3.80140     11.75879        -0.002324      0.000521      0.000927
      6.83316      9.60847     20.24578         0.005535     -0.006619      0.005043
      4.37038      3.84203      9.12370         0.001322      0.002160      0.006700
      1.58016      0.53417      2.73541         0.001401      0.000265      0.000877
      6.24372      8.25597     13.45471        -0.003597      0.001733     -0.001873
      6.23577      8.29877     10.81976         0.001597      0.000959     -0.000420
      4.38946      6.78666     11.80309        -0.002022      0.000934      0.000626
      3.06298      4.50750     19.96535         0.000434     -0.003224     -0.001048
      4.37981      6.82968      9.16667         0.002388      0.002014      0.005683
      3.26066      2.05297      0.16694         0.001295     -0.000592      0.002720
      2.54106      2.28181     13.37999        -0.003838      0.001593     -0.005500
      2.52974      2.32314     10.74687         0.002319      0.001316     -0.000876
      4.38616      0.81502     11.70992        -0.001913      0.000979      0.001475
      6.50773      1.40207      0.50671         0.005714      0.001166     -0.004097
      4.36837      0.85472      9.07548         0.002007      0.001657      0.006407
      3.39839      3.42418     19.54718         0.000941     -0.000555      0.002049
      6.25383      5.26890     13.40666        -0.003481      0.000370     -0.003660
      6.23485      5.30943     10.77223         0.001655      0.000600      0.000107
      8.09127      3.80071     11.73495        -0.002876      0.000637      0.002705
      3.31040      0.85398      0.02193        -0.001099      0.002382      0.000288
      0.67220      3.84281      9.14159         0.001997      0.001175      0.006950
      1.59457      2.49405     22.06869        -0.004330     -0.001539      0.003588
      2.55314      8.25581     13.47496        -0.001764      0.002348     -0.003100
      2.53322      8.29652     10.83942         0.001957      0.001114     -0.001712
      8.09220      6.78961     11.78433        -0.002373      0.000742      0.001721
      4.87071      3.31056      2.63861         0.001896      0.005989      0.005423
      0.66613      6.83047      9.18721         0.001556      0.001724      0.006752
      8.08216      2.33236     10.10633         0.000172     -0.001118     -0.005443
      6.24103      0.80346     12.30933         0.000142      0.000225      0.002664
      4.37989      5.32053     10.17270        -0.000923     -0.000320     -0.005996
      2.53872      3.79114     12.37580         0.000438      0.000413      0.002546
      8.08418      8.30630     10.19996         0.000568     -0.001449     -0.005371
      2.54105      6.77894     12.42314        -0.000312     -0.001704      0.000240
      4.37754      2.33184     10.12703        -0.001029     -0.000357     -0.004902
      2.53838      0.80365     12.33021        -0.000466      0.001159      0.000965
      8.08271      5.31965     10.15211        -0.000016     -0.000171     -0.006553
      6.24363      3.79172     12.35527        -0.000164      0.000382      0.002706
      4.38133      8.30651     10.21906        -0.001309     -0.001529     -0.004841
      6.24398      6.77873     12.40353         0.000134     -0.000128      0.000860
      1.14718      4.47324      2.13380         0.003951     -0.001528      0.001467
      8.10572      8.14577     16.67702         0.005702     -0.001148      0.000319
      2.49281      6.91449      5.92556        -0.000607     -0.001486      0.000952
      8.13073      3.68237     16.39819        -0.000060      0.000078      0.001510
      2.49154      2.43293      6.13485         0.001228     -0.000636     -0.002943
      3.13110      8.30656     20.50638         0.002189      0.000400     -0.001132
      4.93834      7.13403      2.11881         0.000733     -0.003952      0.001655
      4.42415      1.37888     16.43063        -0.002975     -0.000415     -0.000772
      6.20557      9.11373      6.06975         0.002034     -0.001173      0.001307
      4.42013      5.95424     16.55040        -0.002690     -0.001197      0.001796
      6.19696      4.72014      6.02618        -0.000241     -0.000439     -0.000905
      6.87064      5.66889     20.46917        -0.001256     -0.001205     -0.001911
 -----------------------------------------------------------------------------------
    total drift:                               -0.008541      0.043041     -0.007241
```

The levels, in eV, are:

```
on the mesh  k = 0.0000 0.5000 0.0000  spin 1  highest filled -1.5699  lowest empty 0.6725
```

The gap is 0.6725 − (-1.5699) = 2.2424 eV.

Step 3:

```
point 1
DAV:  30    -0.785753720814E+03    0.17776E-05   -0.71072E-06  4184   0.146E-02
   1 F= -.78575372E+03 E0= -.78575372E+03  d E =-.334180E-34  mag=    11.9993
  in kB     -16.03955   -21.00312   -35.34808    -0.06621     0.11353     0.63914
  largest force 1249.1 meV/Å
point 2
DAV:  20    -0.786227045834E+03   -0.15048E-05   -0.20754E-06  3224   0.108E-02
   1 F= -.78622705E+03 E0= -.78622705E+03  d E =-.321520E-46  mag=    12.0000
  in kB      -2.80756    -2.31697    -4.68971    -0.23171     0.09449    -0.01875
  largest force 127.9 meV/Å
point 3
DAV:  12    -0.786250626577E+03    0.31832E-06   -0.39234E-06  3840   0.162E-02
   1 F= -.78625063E+03 E0= -.78625063E+03  d E =-.108469E-39  mag=    12.0000
  in kB      -2.62869    -2.97209    -8.15553    -0.12499     0.07826    -0.00862
  largest force 37.9 meV/Å
point 4
DAV:  15    -0.786265620740E+03    0.20632E-05   -0.29329E-05  5040   0.180E-02
   1 F= -.78626562E+03 E0= -.78626562E+03  d E =-.118098E-32  mag=    12.0000
  in kB      -2.96416    -2.98448    -8.81842    -0.21194     0.13270    -0.06082
  largest force 70.0 meV/Å
point 5
DAV:  12    -0.786274581096E+03   -0.52190E-06   -0.16091E-05  5560   0.203E-02
   1 F= -.78627458E+03 E0= -.78627458E+03  d E =-.574777E-29  mag=    12.0000
  in kB      -3.13165    -3.14785    -7.38079    -0.07081     0.00331    -0.03076
  largest force 74.6 meV/Å
point 6
DAV:  15    -0.786278709818E+03    0.17251E-05   -0.56590E-06  3200   0.119E-02
   1 F= -.78627871E+03 E0= -.78627871E+03  d E =-.208655E-30  mag=    12.0000
  in kB      -3.29825    -3.19389    -6.38566     0.01852     0.03169     0.00019
  largest force 73.9 meV/Å
point 7
DAV:  12    -0.786278647696E+03   -0.23725E-05   -0.28582E-06  3376   0.128E-02
   1 F= -.78627865E+03 E0= -.78627865E+03  d E =-.303436E-31  mag=    12.0000
  in kB      -3.09704    -3.11965    -6.51106     0.01418     0.02574    -0.07087
  largest force 101.2 meV/Å
point 8
DAV:  13    -0.786283084244E+03    0.50382E-06   -0.19028E-06  2976   0.114E-02
   1 F= -.78628308E+03 E0= -.78628308E+03  d E =-.199267E-29  mag=    12.0000
  in kB      -2.97206    -3.17290    -6.88854    -0.03264     0.01010    -0.08642
  largest force 95.2 meV/Å
point 9
DAV:  12    -0.786284668415E+03    0.21024E-05   -0.24379E-06  2984   0.139E-02
   1 F= -.78628467E+03 E0= -.78628467E+03  d E =-.289219E-28  mag=    12.0000
  in kB      -2.96792    -3.14372    -7.02396    -0.15052     0.08253    -0.03663
  largest force 41.2 meV/Å
point 10
DAV:  11    -0.786286764221E+03   -0.49834E-06   -0.25562E-06  3208   0.131E-02
   1 F= -.78628676E+03 E0= -.78628676E+03  d E =-.403812E-28  mag=    12.0000
  in kB      -3.13714    -3.24664    -7.00757    -0.11192     0.01903    -0.00727
  largest force 72.4 meV/Å
point 11
DAV:  11    -0.786290628873E+03   -0.19298E-05   -0.95565E-06  4720   0.168E-02
   1 F= -.78629063E+03 E0= -.78629063E+03  d E =-.887361E-27  mag=    12.0000
  in kB      -3.16424    -3.56493    -6.44461     0.09173    -0.06270     0.00068
  largest force 340.1 meV/Å
point 12
DAV:  11    -0.786292880283E+03    0.12099E-05   -0.75385E-06  4232   0.175E-02
   1 F= -.78629288E+03 E0= -.78629288E+03  d E =-.126894E-26  mag=    12.0000
  in kB      -3.09275    -3.40988    -6.28644    -0.02702    -0.01908    -0.03834
  largest force 205.5 meV/Å
point 13
DAV:  26    -0.786292919207E+03    0.10352E-05   -0.23347E-06  3856   0.143E-02
   1 F= -.78629292E+03 E0= -.78629292E+03  d E =-.160467E-20  mag=    12.0001
  in kB      -3.15105    -3.45521    -6.33879    -0.02730     0.01290    -0.04045
  largest force 205.4 meV/Å
point 14
DAV:  10    -0.786291833707E+03    0.66492E-06   -0.27226E-05  5312   0.201E-02
   1 F= -.78629183E+03 E0= -.78629183E+03  d E =-.186222E-44  mag=    12.0000
  in kB      -2.98050    -3.02088    -6.49794    -0.10131     0.06774    -0.07013
  largest force 45.8 meV/Å
point 15
DAV:  10    -0.786295480446E+03    0.12516E-05   -0.78398E-06  4400   0.157E-02
   1 F= -.78629548E+03 E0= -.78629548E+03  d E =-.190892E-37  mag=    12.0000
  in kB      -3.06102    -2.96826    -6.52975    -0.15041     0.05859    -0.05791
  largest force 56.4 meV/Å
point 16
DAV:  11    -0.786295184458E+03    0.98451E-07   -0.46415E-06  3552   0.140E-02
   1 F= -.78629518E+03 E0= -.78629518E+03  d E =-.317681E-35  mag=    12.0000
  in kB      -3.10935    -3.03211    -6.51473    -0.11227     0.05907    -0.03329
  largest force 34.7 meV/Å
point 17
DAV:   9    -0.786296010072E+03   -0.26597E-06   -0.24716E-05  4728   0.191E-02
   1 F= -.78629601E+03 E0= -.78629601E+03  d E =-.122770E-33  mag=    12.0000
  in kB      -3.07101    -3.06903    -6.44856    -0.09567     0.08305    -0.05890
  largest force 10.4 meV/Å
```

The last point's cell, positions and forces are:

```
  volume of cell :     1534.69
      direct lattice vectors                 reciprocal lattice vectors
     7.407052494 -0.000804632 -0.032737640     0.134966434  0.000159580 -0.009062034
     0.004998272  8.960610076  0.232236729    -0.000017336  0.111772413 -0.006669580
     1.552835347  1.381725377 23.151660879     0.000191023 -0.001120975  0.043247534

 POSITION                                       TOTAL-FORCE (eV/Angst)
 -----------------------------------------------------------------------------------
      6.74706      1.92501     20.41629        -0.005597      0.001062      0.000536
      6.26481      2.38453     13.89635         0.000107      0.000079      0.001076
      6.24716      2.45207     11.26346        -0.001486      0.000292      0.001228
      8.10237      0.93054     12.21676         0.001187      0.000252     -0.000854
      1.20274      8.52272      2.54772        -0.000079     -0.001166      0.002651
      0.68668      1.00160      9.61636        -0.001113      0.000347      0.000352
      4.64590      1.98911      3.04228        -0.004163     -0.000041     -0.009548
      2.55283      5.37159     13.99195         0.000534     -0.000411      0.002000
      2.54498      5.44111     11.35867        -0.001370     -0.000002      0.001410
      4.40034      3.92004     12.31251         0.000969      0.000124      0.001385
      6.90611      9.81151     21.18112         0.004988      0.002966     -0.004823
      4.38394      3.98815      9.67843        -0.000616      0.001119      0.000596
      1.58839      0.55032      2.89153        -0.001824     -0.002077     -0.001544
      6.25438      8.35788     14.05452         0.000282     -0.000279      0.002262
      6.24994      8.42673     11.42047        -0.001399     -0.000080      0.000932
      4.40228      6.90554     12.38534         0.000934      0.000640      0.001003
      3.07540      4.56884     20.34345         0.001544     -0.007261     -0.002557
      4.39492      6.97526      9.75146        -0.000546      0.000514      0.000693
      4.83529      3.48123     23.18720         0.001296      0.005687      0.002750
      2.54860      2.38464     13.91477         0.000694      0.000124      0.000812
      2.54320      2.45281     11.28309        -0.001365      0.000555      0.001391
      4.39850      0.93483     12.23213         0.000944     -0.000162      0.000754
      6.55624      1.45015      0.37945         0.004469     -0.001372     -0.000012
      4.38388      1.00169      9.59960        -0.000436     -0.000088      0.000245
      3.44732      3.43991     20.12347         0.000042     -0.000584      0.001669
      6.26360      5.37134     13.97486         0.000307     -0.000288      0.001126
      6.24880      5.43792     11.34194        -0.001378     -0.000139      0.000853
      8.10416      3.92039     12.28982         0.001064      0.000253      0.000717
      4.86120      2.27384     23.13750        -0.002787     -0.000285      0.000583
      0.68835      3.98846      9.69129        -0.000793      0.000795      0.001386
      1.63357      2.73043     22.80071        -0.001916     -0.001267     -0.002206
      2.56419      8.35798     14.07079         0.000733     -0.000457      0.001988
      2.54727      8.42521     11.43641        -0.001612     -0.000209      0.000764
      8.10531      6.90839     12.37115         0.001206      0.000151     -0.000332
      4.88471      3.14164      2.76725         0.001378     -0.003581      0.006164
      0.68345      6.97567      9.76908        -0.001311      0.000379      0.000104
      8.09660      2.46836     10.64785         0.000117      0.000838     -0.002200
      6.25310      0.91680     12.83262        -0.000043     -0.000366     -0.003114
      4.39405      5.45621     10.74145         0.000175      0.001182     -0.001941
      2.55052      3.90458     12.92645        -0.000257     -0.000565     -0.002531
      8.09933      8.44106     10.80283         0.000341      0.001947     -0.001372
      2.55322      6.89170     13.00420        -0.000771     -0.000273     -0.003234
      4.39151      2.46788     10.66570         0.000158      0.001357     -0.001856
      2.54959      0.91747     12.85001        -0.000515     -0.000140     -0.002764
      8.09761      5.45432     10.72394         0.000027      0.001950     -0.001965
      6.25596      3.90483     12.90910        -0.000381     -0.000878     -0.002033
      4.39584      8.44154     10.81814        -0.000066      0.002269     -0.001328
      6.25625      6.89177     12.98786        -0.000039     -0.000132     -0.003203
      1.18793      4.44687      2.29300        -0.002356     -0.003199      0.008094
      8.12924      8.37839     17.26870         0.001192     -0.001716     -0.000551
      2.49519      6.99424      6.41545        -0.000653     -0.001541      0.003199
      8.13415      3.89421     16.93541         0.000968     -0.001123      0.002258
      2.51345      2.50925      6.58583        -0.001902      0.000538      0.001368
      3.20133      8.50314     21.11621         0.004195      0.001632     -0.003271
      4.89796      7.08494      2.18678         0.004593     -0.000152      0.007731
      4.43122      1.58569     16.95755         0.000260      0.003138      0.001761
      6.20536      9.18496      6.67529         0.000408      0.001413     -0.000476
      4.42747      6.17206     17.07070        -0.000839      0.000963      0.000816
      6.20790      4.78240      6.52660         0.002073      0.000297     -0.004818
      6.88697      5.82306     20.91045         0.000430     -0.003029     -0.004122
 -----------------------------------------------------------------------------------
    total drift:                               -0.007199      0.004127      0.230400
```

The levels, in eV, are:

```
on the mesh  k = 0.0000 0.5000 0.0000  spin 1  highest filled -1.7858  lowest empty 0.4485
on the mesh  k = 0.0000 0.5000 0.0000  spin 2  highest filled -2.4988  lowest empty 0.4484
```

The gap is 0.4484 − (-1.7858) = 2.2342 eV.

The table follows the longest of each kind of bond that the unstrained crystal has, which are the contacts within 1.2 times an atom's nearest distance and under 1 Å longer than the sum of the covalent radii, or else under 1.1 times that sum, counting only a cation's distances to anions. Together, the steps are:

| strain (%) | stress (GPa) | energy (meV/atom) | volume (Å³/atom) | space group | gap on the mesh (eV) | cell's moment (μB) | largest atom's moment (μB) | longest Ti–O (Å) |
| --- | --- | --- | --- | --- | --- | --- | --- | --- |
| 0.00 | 0.004 | 0.00 | 22.806 | P1 | 2.267 | 12.00 | 0.58 | 2.197 |
| 4.00 | 0.290 | 0.99 | 23.676 | P1 | 2.252 | 12.00 | 0.58 | 2.197 |
| 8.16 | 0.432 | 3.24 | 24.596 | P1 | 2.242 | 12.00 | 0.58 | 2.197 |
| 12.49 | 0.339 | 5.81 | 25.578 | P1 | 2.234 | 12.00 | 0.58 | 2.197 |

In the relaxed steps the other five stresses stay within 0.008 GPa of the unstrained cell's. The first step's rise in stress over its strain is 7.1 GPa, where the elastic tensor, calculated separately, gives 9.1 for a very small one. The work of a step is the mean of stress times volume at its two ends, times its logarithmic strain, summed over the components. Up to step 2 that comes to 3.0 meV per atom, against a rise in energy of 3.2.

The highest stress is 0.43 GPa, at step 2, so the peak lies at a strain between 4.0 and 12.5%. If the curve bends downwards, no step rises by more than the one before it, so the peak is at most 2 × 0.290 − 0.004 = 0.58 GPa. The strength is then 0.43 to 0.58 GPa. At step 3 the bond that has stretched most in proportion, which need not be the longest, is Ti–O, from 2.19 Å at rest to 2.19.

### The shear on (0 0 −1) along [1 0 0]

In Cartesian axes the plane's normal is (0.00, 0.01, -1.00), and the side that it faces slides along (1.00, 0.00, 0.00). Each step adds a strain of 5.3% to the last cell.

Step 1:

```
point 1
DAV:  30    -0.786303174581E+03    0.10846E-05   -0.88907E-06  4336   0.148E-02
   1 F= -.78630317E+03 E0= -.78630317E+03  d E =-.713549E-12  mag=    12.0001
  in kB      -4.82740    -3.70899    -4.15125     0.05164     0.09785    15.01323
  largest force 2142.1 meV/Å
point 2
DAV:  13    -0.786589014612E+03   -0.29411E-05   -0.11466E-05  4824   0.174E-02
   1 F= -.78658901E+03 E0= -.78658901E+03  d E =-.130694E-37  mag=    12.0000
  in kB      -2.74366    -3.96169    -3.11032    -0.00639     0.03801     0.35021
  largest force 116.2 meV/Å
point 3
DAV:  11    -0.786599842320E+03    0.16557E-05   -0.13757E-05  5112   0.207E-02
   1 F= -.78659984E+03 E0= -.78659984E+03  d E =-.729701E-36  mag=    12.0000
  in kB      -2.81421    -2.94659    -3.17123    -0.08574    -0.03154     1.76331
  largest force 103.7 meV/Å
point 4
DAV:  11    -0.786603973146E+03    0.24796E-05   -0.95181E-06  4768   0.168E-02
   1 F= -.78660397E+03 E0= -.78660397E+03  d E =-.229127E-34  mag=    12.0000
  in kB      -3.52197    -3.24642    -3.46819    -0.23811     0.00845     2.11337
  largest force 34.3 meV/Å
point 5
DAV:   8    -0.786606696918E+03   -0.18089E-05   -0.15828E-05  5520   0.219E-02
   1 F= -.78660670E+03 E0= -.78660670E+03  d E =-.226305E-33  mag=    12.0000
  in kB      -3.56286    -3.49204    -3.52065    -0.06212    -0.01563     1.64673
  largest force 25.6 meV/Å
point 6
DAV:  10    -0.786606810494E+03   -0.18154E-05   -0.51963E-06  3576   0.169E-02
   1 F= -.78660681E+03 E0= -.78660681E+03  d E =-.233724E-32  mag=    12.0000
  in kB      -3.40256    -3.40594    -3.51358    -0.09239    -0.01809     1.49441
  largest force 35.0 meV/Å
point 7
DAV:   8    -0.786607549581E+03   -0.24692E-05   -0.52756E-06  4112   0.157E-02
   1 F= -.78660755E+03 E0= -.78660755E+03  d E =-.246390E-32  mag=    12.0000
  in kB      -3.42110    -3.49505    -3.42764    -0.08409     0.00650     1.59888
  largest force 13.7 meV/Å
point 8
DAV:   8    -0.786607706429E+03   -0.25964E-05   -0.23228E-05  5120   0.284E-02
   1 F= -.78660771E+03 E0= -.78660771E+03  d E =-.906983E-31  mag=    12.0000
  in kB      -3.71268    -3.71264    -3.59083    -0.10221     0.01678     1.66255
  largest force 31.2 meV/Å
point 9
DAV:  12    -0.786601977955E+03   -0.74062E-06   -0.21842E-05  6000   0.206E-02
   1 F= -.78660198E+03 E0= -.78660198E+03  d E =-.187130E-31  mag=    12.0000
  in kB      -3.43856    -3.80047    -3.03952    -0.12894     0.01708     1.80468
  largest force 176.6 meV/Å
point 10
DAV:  12    -0.786608393127E+03   -0.15702E-05   -0.53692E-06  4208   0.153E-02
   1 F= -.78660839E+03 E0= -.78660839E+03  d E =-.263708E-30  mag=    12.0000
  in kB      -3.45024    -3.38689    -3.33473    -0.12507     0.00761     1.61139
  largest force 21.1 meV/Å
point 11
DAV:  11    -0.786608558830E+03    0.10870E-05   -0.50134E-06  4048   0.156E-02
   1 F= -.78660856E+03 E0= -.78660856E+03  d E =-.137586E-28  mag=    12.0000
  in kB      -3.51483    -3.60517    -3.43852    -0.11707    -0.01378     1.41854
  largest force 55.3 meV/Å
point 12
DAV:  10    -0.786608933975E+03   -0.20638E-05   -0.73237E-06  4160   0.165E-02
   1 F= -.78660893E+03 E0= -.78660893E+03  d E =-.112412E-29  mag=    12.0000
  in kB      -3.41308    -3.44448    -3.41458    -0.11873     0.00482     1.47648
  largest force 20.8 meV/Å
point 13
DAV:   8    -0.786609125275E+03    0.76777E-06   -0.94771E-06  4712   0.170E-02
   1 F= -.78660913E+03 E0= -.78660913E+03  d E =-.287554E-28  mag=    12.0000
  in kB      -3.48891    -3.58402    -3.57525    -0.10918    -0.00534     1.34627
  largest force 24.2 meV/Å
point 14
DAV:  10    -0.786609000769E+03   -0.13444E-05   -0.23542E-06  3032   0.152E-02
   1 F= -.78660900E+03 E0= -.78660900E+03  d E =-.113430E-28  mag=    12.0000
  in kB      -3.34095    -3.36494    -3.41447    -0.11432     0.00225     1.37400
  largest force 19.0 meV/Å
```

The last point's cell, positions and forces are:

```
  volume of cell :     1374.46
      direct lattice vectors                 reciprocal lattice vectors
     7.419584367 -0.000548387 -0.030493361     0.134766304 -0.000031962 -0.002952077
     0.004774726  8.969902399  0.120857258    -0.000016879  0.111566313 -0.006113472
     0.452951301  1.132475144 20.665578503     0.000198955 -0.000652514  0.048421042

 POSITION                                       TOTAL-FORCE (eV/Angst)
 -----------------------------------------------------------------------------------
      5.93311      1.64417     18.34986        -0.002139     -0.001469     -0.004172
      5.68984      2.26113     12.57004         0.000479      0.000461      0.001799
      5.67712      2.29570      9.93964         0.002714      0.000541      0.001643
      7.53554      0.78500     10.91691         0.000848      0.000412     -0.000837
      1.18852      8.37564      2.07722        -0.000478      0.008460      0.003252
      7.53417      0.82337      8.28716         0.004123     -0.000589     -0.000264
      4.63752      2.37188      2.69025        -0.002308      0.004881     -0.001861
      1.96796      5.25159     12.62494         0.000449      0.000786      0.001829
      1.96860      5.28984      9.99478         0.001592      0.000313      0.001768
      3.82675      3.77915     10.97223         0.000906      0.000707     -0.000169
      5.92958      9.47608     18.87854         0.000403      0.003812      0.002046
      3.81419      3.81384      8.34182         0.002158     -0.000644      0.000372
      1.54810      0.46367      2.41398        -0.001856     -0.007428     -0.002336
      5.67490      8.24123     12.65217         0.001978      0.000967      0.001681
      5.67990      8.27937     10.02316         0.001128      0.000394      0.000834
      3.82879      6.76522     11.00895         0.000289      0.000498      0.001898
      2.11415      4.61166     18.58465        -0.001757      0.007514      0.004349
      3.83281      6.80341      8.37912        -0.002184      0.002566      0.002561
      3.27931      2.10298      0.11289        -0.001538     -0.018843     -0.001850
      1.96882      2.26253     12.58619         0.000776     -0.000488      0.002624
      1.96757      2.29721      9.95926         0.001511     -0.000517      0.001129
      3.82451      0.79110     10.92776         0.000296     -0.000038      0.001923
      6.58618      1.36797      0.46956        -0.001557      0.001173     -0.000105
      3.80966      0.82284      8.29882         0.002020     -0.000027      0.000180
      2.46583      3.52853     18.18049         0.001361     -0.007878     -0.004964
      5.69455      5.25154     12.61250         0.001285      0.000152      0.001500
      5.67950      5.28450      9.98394         0.001792     -0.000323     -0.001699
      7.53644      3.77796     10.95179         0.000744      0.000053     -0.000766
      3.86301      2.04149     20.64256        -0.001915      0.016768      0.001765
      7.53233      3.81285      8.32530         0.003726      0.000302      0.000451
      0.59106      2.52061     20.44729        -0.001265     -0.001453      0.000214
      1.99187      8.24175     12.67038        -0.004382     -0.002643     -0.007541
      1.97136      8.27339     10.03790         0.002712      0.000363      0.002000
      7.53779      6.77181     10.99529         0.000986     -0.000514     -0.000931
      4.85931      3.46542      2.22539        -0.000084     -0.005550      0.002262
      7.51702      6.80382      8.36324         0.005060     -0.000074      0.000501
      7.53126      2.30498      9.33128         0.000858      0.000180     -0.001445
      5.68158      0.77973     11.52551        -0.001779     -0.000377      0.001306
      3.82289      5.29544      9.38590        -0.001819     -0.000602     -0.000227
      1.97297      3.77037     11.58037        -0.001933     -0.000809     -0.002204
      7.53298      8.28362      9.41123        -0.001502      0.000120     -0.003654
      1.97635      6.76180     11.62231        -0.000431     -0.001266     -0.003676
      3.81908      2.30370      9.34499         0.001117      0.000734      0.009113
      1.97335      0.78037     11.54289        -0.000948      0.000067     -0.003413
      7.53124      5.29476      9.36905        -0.001558      0.000058     -0.001738
      5.68514      3.77079     11.56613        -0.001058      0.001496     -0.000808
      3.82425      8.28429      9.42482        -0.001273      0.001110      0.000167
      5.68517      6.76001     11.60731        -0.002663     -0.000204     -0.001529
      1.07824      4.47896      1.85310         0.002600     -0.000626     -0.000975
      7.43804      8.10818     15.68133         0.002843     -0.000888     -0.000080
      2.05068      6.92970      5.33430        -0.001220     -0.000616     -0.000233
      7.44851      3.64812     15.46035        -0.001652     -0.000599      0.002094
      2.04070      2.43088      5.48315        -0.002078      0.000784     -0.004782
      2.26021      8.27439     19.22961         0.000333     -0.002217      0.000676
      4.90032      7.12874      1.81401        -0.001789     -0.000396      0.000453
      3.73826      1.33554     15.49104         0.003180     -0.000398      0.003465
      5.77558      9.14329      5.43481         0.000435      0.000684     -0.001236
      3.75330      6.00515     15.56469        -0.004437     -0.000771      0.001899
      5.75090      4.81132      5.44357         0.002168      0.000230     -0.005477
      6.00384      5.60244     19.15094        -0.005268      0.001662      0.001218
 -----------------------------------------------------------------------------------
    total drift:                                0.034561      0.000954     -0.014848
```

The levels, in eV, are:

```
on the mesh  k = 0.0000 0.5000 0.0000  spin 1  highest filled -1.1322  lowest empty 1.1245
on the mesh  k = 0.0000 0.0000 0.0000  spin 1  highest filled -1.1396  lowest empty 1.1206
```

The gap is 1.1206 − (-1.1322) = 2.2528 eV.

Step 2:

```
point 1
DAV:  30    -0.786204521694E+03    0.19435E-05   -0.33002E-06  3672   0.139E-02
   1 F= -.78620452E+03 E0= -.78620452E+03  d E =-.210133E-33  mag=    12.0000
  in kB      -4.73922    -3.71889    -3.46036    -0.04309     0.27260    16.28905
  largest force 2130.5 meV/Å
point 2
DAV:  17    -0.786493251545E+03    0.18749E-05   -0.33336E-06  3728   0.153E-02
   1 F= -.78649325E+03 E0= -.78649325E+03  d E =-.224686E-35  mag=    12.0000
  in kB      -2.73106    -4.37377    -2.58040     0.13685     0.05773     1.47507
  largest force 120.7 meV/Å
point 3
DAV:  14    -0.786508261843E+03    0.19948E-05   -0.72728E-06  4024   0.152E-02
   1 F= -.78650826E+03 E0= -.78650826E+03  d E =-.810902E-37  mag=    12.0000
  in kB      -2.72755    -3.57250    -2.67422    -0.13266    -0.08627     2.53721
  largest force 133.9 meV/Å
point 4
DAV:  15    -0.786518354729E+03    0.27703E-05   -0.66984E-06  3384   0.137E-02
   1 F= -.78651835E+03 E0= -.78651835E+03  d E =-.913570E-36  mag=    12.0000
  in kB      -3.56619    -2.92009    -3.10473    -0.41354    -0.04459     3.22013
  largest force 67.4 meV/Å
point 5
DAV:  12    -0.786528180976E+03    0.12150E-05   -0.30663E-06  3776   0.147E-02
   1 F= -.78652818E+03 E0= -.78652818E+03  d E =-.546947E-32  mag=    12.0000
  in kB      -3.78288    -3.28943    -3.32305    -0.17744    -0.01028     2.53208
  largest force 79.3 meV/Å
point 6
DAV:  13    -0.786534474710E+03    0.14920E-05   -0.54833E-06  3848   0.138E-02
   1 F= -.78653447E+03 E0= -.78653447E+03  d E =-.343815E-29  mag=    12.0000
  in kB      -3.24844    -3.77525    -3.52782    -0.02442     0.00033     1.57272
  largest force 49.8 meV/Å
point 7
DAV:  17    -0.786542600278E+03    0.17872E-05   -0.15714E-05  4040   0.142E-02
   1 F= -.78654260E+03 E0= -.78654260E+03  d E =-.399733E-30  mag=    12.0000
  in kB      -3.05796    -3.81674    -3.65388    -0.10995     0.04289     0.77691
  largest force 76.8 meV/Å
point 8
DAV:  12    -0.786553201422E+03   -0.61269E-06   -0.12695E-05  5000   0.204E-02
   1 F= -.78655320E+03 E0= -.78655320E+03  d E =-.188154E-31  mag=    12.0000
  in kB      -3.15335    -3.48953    -3.65658    -0.22742     0.03842     0.45982
  largest force 74.7 meV/Å
point 9
DAV:  12    -0.786563828245E+03   -0.50280E-06   -0.62020E-06  4392   0.161E-02
   1 F= -.78656383E+03 E0= -.78656383E+03  d E =-.944749E-34  mag=    12.0000
  in kB      -3.40506    -3.32124    -3.89482    -0.10951     0.00254     0.67553
  largest force 69.7 meV/Å
point 10
DAV:  16    -0.786577348958E+03    0.18892E-05   -0.23058E-05  5112   0.179E-02
   1 F= -.78657735E+03 E0= -.78657735E+03  d E =-.656382E-31  mag=    12.0000
  in kB      -3.64015    -3.05301    -3.94317    -0.03487     0.00822     0.98111
  largest force 147.0 meV/Å
point 11
DAV:  26    -0.786577354353E+03    0.21247E-05   -0.15908E-05  5152   0.155E-02
   1 F= -.78657735E+03 E0= -.78657735E+03  d E =-.208488E-42  mag=    12.0007
  in kB      -3.64966    -3.03745    -3.85693    -0.03587     0.00903     0.98023
  largest force 147.3 meV/Å
point 12
DAV:  11    -0.786584863628E+03   -0.22734E-05   -0.84103E-06  4464   0.150E-02
   1 F= -.78658486E+03 E0= -.78658486E+03  d E =-.881829E-13  mag=    12.0000
  in kB      -3.20285    -3.43626    -3.74952    -0.04631    -0.03544     0.43556
  largest force 21.3 meV/Å
point 13
DAV:  17    -0.786593824846E+03    0.21474E-05   -0.91926E-06  3704   0.154E-02
   1 F= -.78659382E+03 E0= -.78659382E+03  d E =-.812083E-41  mag=    12.0000
  in kB      -2.89095    -3.75279    -3.37092    -0.17740    -0.05977    -0.19936
  largest force 166.3 meV/Å
point 14
DAV:  17    -0.786606505594E+03   -0.24721E-06   -0.15109E-05  4600   0.171E-02
   1 F= -.78660651E+03 E0= -.78660651E+03  d E =-.222542E-38  mag=    12.0000
  in kB      -2.87233    -3.87996    -2.92351    -0.21657    -0.08618    -0.49993
  largest force 231.6 meV/Å
point 15
DAV:  17    -0.786618484882E+03    0.16348E-05   -0.63631E-06  3616   0.155E-02
   1 F= -.78661848E+03 E0= -.78661848E+03  d E =-.218535E-35  mag=    12.0000
  in kB      -3.34351    -3.63578    -3.07613    -0.13533    -0.10120    -0.28770
  largest force 119.0 meV/Å
point 16
DAV:  13    -0.786624098030E+03   -0.18123E-05   -0.63041E-06  4160   0.182E-02
   1 F= -.78662410E+03 E0= -.78662410E+03  d E =-.116426E-34  mag=    12.0000
  in kB      -3.69314    -3.34356    -3.60345    -0.07501    -0.15786    -0.12332
  largest force 88.7 meV/Å
point 17
DAV:  12    -0.786631391413E+03    0.49156E-06   -0.30072E-06  3312   0.159E-02
   1 F= -.78663139E+03 E0= -.78663139E+03  d E =-.260778E-30  mag=    12.0000
  in kB      -3.86136    -3.41310    -3.56755    -0.10217    -0.06146    -0.35884
  largest force 111.1 meV/Å
point 18
DAV:  14    -0.786634378163E+03    0.21539E-05   -0.12981E-05  3936   0.150E-02
   1 F= -.78663438E+03 E0= -.78663438E+03  d E =-.190331E-30  mag=    12.0000
  in kB      -3.46395    -3.57345    -3.42820    -0.13433    -0.07910    -0.55244
  largest force 60.7 meV/Å
point 19
DAV:  12    -0.786635574869E+03   -0.68249E-06   -0.73414E-06  4424   0.172E-02
   1 F= -.78663557E+03 E0= -.78663557E+03  d E =-.174209E-31  mag=    12.0000
  in kB      -3.24029    -3.72820    -3.27990    -0.09009    -0.08987    -0.66639
  largest force 102.3 meV/Å
```

The last point's cell, positions and forces are:

```
  volume of cell :     1371.05
      direct lattice vectors                 reciprocal lattice vectors
     7.419813251 -0.001023020 -0.030498868     0.134791727 -0.000133563  0.004248718
     0.003997563  8.971630362  0.155210089    -0.000011614  0.111576094 -0.006568066
    -0.648752835  1.213755290 20.620015015     0.000199457 -0.000840048  0.048552293

 POSITION                                       TOTAL-FORCE (eV/Angst)
 -----------------------------------------------------------------------------------
      5.53596      1.73007     18.32040        -0.003796     -0.001118     -0.000503
      4.83221      2.30993     12.53816         0.001357     -0.000742      0.013701
      4.81116      2.35455      9.90922         0.007206     -0.000222      0.001326
      6.67033      0.83803     10.88278        -0.006773     -0.003194     -0.002401
      2.22491      8.39239      2.17691         0.025302      0.057403      0.035781
      6.66782      0.88693      8.25370        -0.000683     -0.001046     -0.001289
      5.62331      2.29657      2.68253         0.016043      0.060628     -0.020717
      1.10821      5.30035     12.60886        -0.002561      0.006238      0.003169
      1.10184      5.34852      9.98032         0.006025      0.006404      0.004010
      2.96134      3.83287     10.95123        -0.006366      0.001751     -0.005277
      5.52052      9.56747     18.89335        -0.002488      0.003353      0.001436
      2.93457      3.87674      8.32211         0.004974      0.008444     -0.004693
      2.58252      0.47092      2.50187        -0.040940     -0.060961     -0.038113
      4.81307      8.28967     12.64698         0.001015     -0.001262      0.001432
      4.81206      8.33862     10.01726         0.008827      0.001029      0.000539
      2.96331      6.82029     10.99711        -0.007890      0.000505     -0.002308
      1.66040      4.73983     18.65885         0.024428     -0.093605     -0.033404
      2.95776      6.86982      8.36777         0.004137     -0.001547      0.002028
      4.12737      2.04100      0.11659         0.005360     -0.030847     -0.003197
      1.10633      2.31064     12.55857        -0.004623     -0.004115      0.004771
      1.09959      2.35478      9.93454         0.006488     -0.000844      0.002204
      2.96007      0.84579     10.89649        -0.006938     -0.003214     -0.000187
      0.02356      1.30818      0.56982        -0.003373     -0.003336     -0.002849
      2.93364      0.88931      8.27032         0.005969     -0.010296     -0.011283
      1.96534      3.66545     18.19374        -0.025297      0.082430      0.031735
      4.83294      5.29939     12.59200         0.001421      0.000943      0.004364
      4.81156      5.34234      9.96300         0.007946      0.002161      0.003897
      6.67170      3.83343     10.92631        -0.006543     -0.000719      0.017138
      4.25144      0.84245      0.01718        -0.012021      0.035227     -0.001813
      6.66959      3.87739      8.30186        -0.000653     -0.005175     -0.010252
      0.34334      2.55399     20.46796         0.001082      0.001572     -0.008152
      1.13154      8.29125     12.66427        -0.009967     -0.008278     -0.011368
      1.10376      8.33340     10.03426         0.007277     -0.001798      0.002594
      6.67204      6.82594     10.98593        -0.004965      0.002607     -0.001377
      5.96162      3.37552      2.25361        -0.021828     -0.052535      0.021683
      6.65305      6.86802      8.35701        -0.008209      0.011982     -0.025874
      6.66431      2.36548      9.30236         0.012169      0.002877     -0.005764
      4.81764      0.83017     11.49135         0.000449      0.003927      0.008424
      2.95294      5.35725      9.36817         0.005200     -0.004947     -0.003657
      1.10809      3.82259     11.55855        -0.002723      0.000276      0.010769
      6.66495      8.34555      9.40709         0.012321      0.001142      0.001897
      1.11105      6.81436     11.61164         0.002477     -0.002107      0.008502
      2.95019      2.36490      9.32251         0.001739      0.006971     -0.029816
      1.10853      0.83230     11.50903        -0.002723      0.004224      0.016273
      6.66402      5.35399      9.35334         0.012488     -0.004990     -0.003422
      4.82083      3.82299     11.54055         0.000207     -0.004332      0.006825
      2.95425      8.34621      9.42053         0.006994     -0.001861     -0.004494
      4.81996      6.81288     11.59481        -0.002488      0.003671      0.009608
      2.11961      4.45965      1.84415         0.006683      0.005790     -0.011944
      6.70544      8.21074     15.68359         0.008891      0.001447     -0.004324
      1.06249      6.83865      5.33015        -0.001271      0.001230      0.002075
      6.73860      3.74068     15.44267        -0.006025      0.004900      0.002382
      1.03249      2.34671      5.37153        -0.001423     -0.002401      0.014596
      1.78050      8.38899     19.20125        -0.001809      0.002290      0.004118
      5.91468      7.12881      1.84742        -0.004469     -0.010656      0.003387
      3.00584      1.44997     15.46590         0.009944      0.004234      0.007321
      4.77070      9.00473      5.52745         0.000031      0.000704      0.006090
      3.03626      6.12867     15.53817        -0.016590     -0.007096      0.003840
      4.74977      4.72371      5.40813         0.000214      0.000098     -0.004928
      5.52450      5.70417     19.13997         0.000773     -0.003215     -0.004508
 -----------------------------------------------------------------------------------
    total drift:                                0.061900      0.003709     -0.014703
```

The levels, in eV, are:

```
on the mesh  k = 0.0000 0.5000 0.0000  spin 1  highest filled -1.1251  lowest empty 1.1376
on the mesh  k = 0.0000 0.0000 0.0000  spin 1  highest filled -1.1282  lowest empty 1.1305
```

The gap is 1.1305 − (-1.1251) = 2.2556 eV.

The table follows the longest of each kind of bond that the unstrained crystal has, which are the contacts within 1.2 times an atom's nearest distance and under 1 Å longer than the sum of the covalent radii, or else under 1.1 times that sum, counting only a cation's distances to anions. Together, the steps are:

| strain (%) | stress (GPa) | energy (meV/atom) | volume (Å³/atom) | space group | gap on the mesh (eV) | cell's moment (μB) | largest atom's moment (μB) | longest Ti–O (Å) |
| --- | --- | --- | --- | --- | --- | --- | --- | --- |
| 0.00 | -0.003 | 0.00 | 22.806 | P1 | 2.267 | 12.00 | 0.58 | 2.197 |
| 5.33 | 0.138 | 0.59 | 22.908 | P1 | 2.253 | 12.00 | 0.58 | 2.197 |
| 10.69 | -0.066 | 0.15 | 22.851 | P1 | 2.256 | 12.00 | 0.58 | 2.198 |

At step 2 the atoms were still moving when the relaxation stopped, with a force of 102 meV/Å, so that row is no relaxed state. In the relaxed steps the other five stresses stay within 0.008 GPa of the unstrained cell's. The first step's rise in stress over its strain is 2.6 GPa, where the elastic tensor, calculated separately, gives 3.4 for a very small one. The work of a step is the mean of stress times volume at its two ends, times its logarithmic strain, summed over the components. Up to step 1 that comes to 0.5 meV per atom, against a rise in energy of 0.6.

The stress was at its highest in the last relaxed step, and the next step did not settle, so that stress, 0.14 GPa at a strain of 5.3%, is only a lower bound on this path's strength.

### All the loads

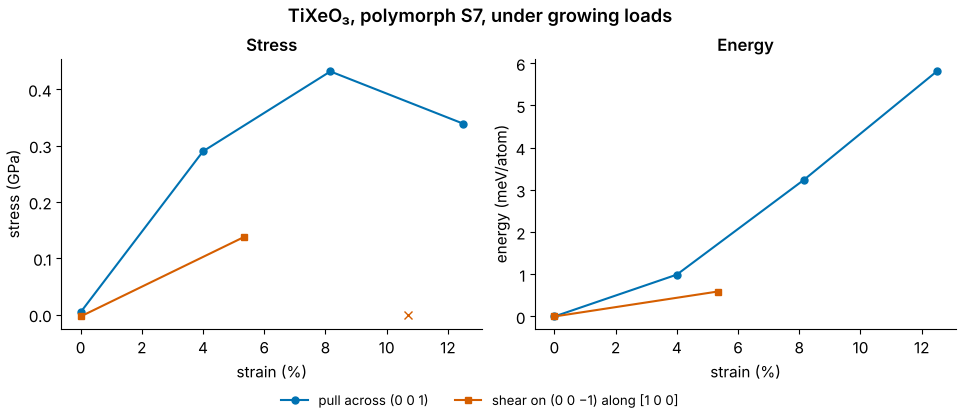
The stress (left) and the energy (right) of polymorph S7 along each load, with the other strains and the atoms relaxed at every step. A curve's peak, which lies near its highest point, is its ideal strength. A curve that ends without a peak gives only a lower bound on its strength. A cross at zero stress marks the strain of a further step, which isn't drawn since its atoms didn't settle.

In the shear on (0 0 −1) along [1 0 0], the atoms were still moving when the last step stopped, with a force of 102 meV/Å. These strengths are for a perfect crystal at 0 K, with its symmetry kept, and along these loads alone. The weakest direction may be another, and vibrations and flaws would lower them all. Their ranges come from the steps' size alone, and leave out the k-mesh and the functional's error.

## Vibrations at the zone centre, in DFT: polymorph S7 of TiXeO3

### The relaxed cell

A calculation with spin can converge on a state that isn't the lowest. No Hubbard U was used, and no other start of the spins was tried here. The relaxed cell has a net moment of 12.00 μB, with parallel moments on 12 O. An atom's moment is a sum in a sphere about it, so the atoms' needn't add up to the cell's.

Frequencies are curvatures of the energy at its minimum, and a low one moves a lot with a small error in the structure. So the cell and the atoms were relaxed again with the settings that give the forces: r²SCAN+rVV10 in our DFT code, with projector-augmented waves up to 500 eV and a mesh of 4×4×2 k-points through Γ. All the runs here are without spin–orbit coupling. Our DFT code's steps follow, between which the energy can also shift slightly as the basis follows the cell. The aim was forces under 0.004 eV/Å and stresses under 0.01 GPa.

| Step | Energy above the lowest (meV/atom) | Largest force component (eV/Å) | Pressure (GPa) |
| --- | --- | --- | --- |
| 1 | 0.718 | 0.1985 | 0.030 |
| 2 | 0.673 | 0.0776 | 0.006 |
| 3 | 0.642 | 0.1497 | -0.021 |
| 4 | 0.539 | 0.0239 | 0.012 |
| 5 | 0.494 | 0.0367 | 0.000 |
| 6 | 0.482 | 0.1864 | -0.011 |
| 7 | 0.462 | 0.0318 | 0.001 |
| 8 | 0.432 | 0.0134 | 0.000 |
| 9 | 0.404 | 0.0179 | -0.001 |
| 10 | 0.387 | 0.1117 | 0.001 |
| 11 | 0.364 | 0.0345 | -0.004 |
| 12 | 0.341 | 0.3807 | -0.042 |
| 13 | 0.327 | 0.1584 | 0.000 |
| 14 | 0.165 | 0.0130 | -0.002 |
| 15 | 0.105 | 0.1229 | 0.014 |
| 16 | 0.060 | 0.0193 | -0.006 |
| 17 | 0.048 | 0.0123 | -0.004 |
| 18 | 0.038 | 0.0370 | -0.005 |
| 19 | 0.027 | 0.1141 | -0.015 |
| 20 | 0.020 | 0.1165 | -0.014 |
| 21 | 0.013 | 0.0576 | -0.002 |
| 22 | 0.009 | 0.0747 | -0.001 |
| 23 | 0.007 | 0.0081 | -0.001 |
| 24 | 0.007 | 0.0034 | -0.001 |
| 25 | 0.005 | 0.0062 | 0.000 |
| 26 | 0.004 | 0.0196 | -0.003 |
| 27 | 0.004 | 0.0125 | -0.002 |
| 28 | 0.003 | 0.0071 | 0.001 |
| 29 | 0.003 | 0.0053 | 0.000 |
| 30 | 0.002 | 0.0027 | -0.001 |
| 31 | 0.002 | 0.0082 | 0.000 |
| 32 | 0.002 | 0.0050 | 0.000 |
| 33 | 0.001 | 0.0055 | 0.000 |
| 34 | 0.001 | 0.0049 | 0.000 |
| 35 | 0.001 | 0.0065 | 0.000 |
| 36 | 0.001 | 0.0061 | 0.000 |
| 37 | 0.001 | 0.0059 | -0.001 |
| 38 | 0.000 | 0.0046 | 0.000 |
| 39 | 0.000 | 0.0056 | 0.001 |
| 40 | 0.000 | 0.0023 | 0.000 |
| 41 | 0.035 | 0.0025 | 0.001 |

The volume went from 22.857 to 22.750 Å³ per atom. The total energy at rest is -1924.4111 eV per atom, which compares only with runs of the same build and settings. The space group is P1 and the point group 1. The gap on this mesh is 2.24 eV. The primitive cell that it returned, averaged over that symmetry, has these vectors, as rows in Å. They fix the Cartesian axes x, y and z of every tensor below:

```
 7.4211  -0.0021  -0.0326
 0.0027   8.9772   0.1159
 1.5430   1.1225  20.4967
```

| Atom | Fractional coordinates in the primitive cell | Moment (μB) |
| --- | --- | --- |
| O1 | 0.72744 0.07488 0.88833 | 0.57 |
| O2 | 0.71904 0.17424 0.60886 | 0.00 |
| O3 | 0.74314 0.19397 0.48041 | 0.00 |
| O4 | 0.98356 0.01945 0.52945 | 0.00 |
| O5 | 0.13766 0.92140 0.09885 | 0.57 |
| O6 | 0.00967 0.03964 0.40100 | 0.00 |
| O7 | 0.62566 0.25355 0.12901 | 0.57 |
| O8 | 0.21675 0.50755 0.60888 | 0.00 |
| O9 | 0.24305 0.52772 0.48042 | 0.00 |
| O10 | 0.48347 0.35318 0.52955 | 0.00 |
| O11 | 0.73108 0.94649 0.90970 | 0.57 |
| O12 | 0.50817 0.37299 0.40110 | 0.00 |
| O13 | 0.17614 0.03931 0.11928 | 0.57 |
| O14 | 0.71620 0.84087 0.60902 | 0.00 |
| O15 | 0.74298 0.86103 0.48058 | 0.00 |
| O16 | 0.48360 0.68615 0.52935 | 0.00 |
| O17 | 0.21777 0.40079 0.90220 | 0.57 |
| O18 | 0.51030 0.70637 0.40089 | 0.00 |
| O19 | 0.43490 0.22865 1.00741 | 0.57 |
| O20 | 0.21693 0.17423 0.60894 | 0.00 |
| O21 | 0.24304 0.19408 0.48062 | 0.00 |
| O22 | 0.48347 0.02017 0.52935 | 0.00 |
| O23 | 0.87588 0.15313 0.02220 | 0.57 |
| O24 | 0.50779 0.03965 0.40093 | 0.00 |
| O25 | 0.27328 0.28660 0.88054 | 0.57 |
| O26 | 0.71921 0.50752 0.60896 | 0.00 |
| O27 | 0.74311 0.52717 0.48060 | 0.00 |
| O28 | 0.98358 0.35318 0.52922 | 0.00 |
| O29 | 0.44235 0.09613 0.00110 | 0.57 |
| O30 | 0.00903 0.37303 0.40095 | 0.00 |
| O31 | 0.01102 0.14750 -0.01370 | 0.57 |
| O32 | 0.21957 0.84085 0.60900 | 0.00 |
| O33 | 0.24320 0.86038 0.48050 | 0.00 |
| O34 | 0.98343 0.68689 0.52942 | 0.00 |
| O35 | 0.63467 0.38167 0.10717 | 0.57 |
| O36 | 0.00702 0.70641 0.40092 | 0.00 |
| Ti1 | 0.99899 0.19866 0.45102 | 0.00 |
| Ti2 | 0.72767 0.01519 0.55889 | 0.00 |
| Ti3 | 0.49896 0.53206 0.45105 | 0.00 |
| Ti4 | 0.22755 0.34856 0.55886 | 0.00 |
| Ti5 | 0.99880 0.86525 0.45104 | 0.00 |
| Ti6 | 0.22779 0.68200 0.55888 | 0.00 |
| Ti7 | 0.49872 0.19850 0.45106 | 0.00 |
| Ti8 | 0.22780 0.01526 0.55893 | 0.00 |
| Ti9 | 0.99875 0.53197 0.45097 | 0.00 |
| Ti10 | 0.72797 0.34868 0.55885 | 0.00 |
| Ti11 | 0.49895 0.86526 0.45097 | 0.00 |
| Ti12 | 0.72769 0.68194 0.55894 | 0.00 |
| Xe1 | 0.13523 0.48607 0.08620 | 0.01 |
| Xe2 | 0.93714 0.81002 0.75666 | 0.00 |
| Xe3 | 0.28734 0.74482 0.25296 | 0.00 |
| Xe4 | 0.94192 0.31378 0.74942 | 0.00 |
| Xe5 | 0.28451 0.24205 0.26285 | 0.00 |
| Xe6 | 0.23055 0.80499 0.92632 | 0.01 |
| Xe7 | 0.65614 0.78992 0.08288 | 0.01 |
| Xe8 | 0.44029 0.05557 0.75086 | 0.00 |
| Xe9 | 0.79082 0.99359 0.25479 | 0.00 |
| Xe10 | 0.44037 0.57751 0.75130 | 0.00 |
| Xe11 | 0.78498 0.50894 0.26010 | 0.00 |
| Xe12 | 0.73361 0.50970 0.92536 | 0.01 |

The spins are collinear and parallel, with 12.0 μB in the cell: parallel moments on 12 O; the lowest order of the magnetic calculations needs a larger cell.

### Displaced cells and force constants

Each atom that symmetry doesn't relate to an earlier one was moved by 0.015 Å, in as many directions as its site's symmetry needs, and in both senses unless symmetry turns one into the other. That takes 360 cells, where there would be 360 without symmetry. Runs that left the spin state of the relaxed cell were repeated with whole bands and the net moment held, and only runs in that state are used. Our DFT code returned these energies in eV (at zero smearing) and forces along x, y and z in eV/Å, with the shifts in Å:

```
at rest; energy -115464.664639
O1 -0.00027 0.00169 -0.00069
O2 -0.00002 -0.00013 0.00019
O3 -0.00006 -0.00011 0.00022
O4 0.00025 -0.00030 0.00069
O5 -0.00041 -0.00137 -0.00055
O6 -0.00004 0.00050 0.00019
O7 -0.00024 -0.00237 0.00082
O8 0.00000 -0.00043 0.00009
O9 -0.00035 0.00014 -0.00014
O10 0.00025 0.00004 -0.00005
O11 0.00032 -0.00161 0.00075
O12 -0.00002 0.00056 -0.00010
O13 0.00043 0.00136 0.00056
O14 -0.00004 -0.00099 0.00026
O15 -0.00035 -0.00005 0.00022
O16 0.00016 -0.00034 0.00001
O17 -0.00021 0.00035 0.00017
O18 0.00000 0.00067 -0.00023
O19 0.00008 0.00243 0.00051
O20 0.00001 -0.00024 0.00005
O21 -0.00042 -0.00031 0.00004
O22 0.00032 0.00006 -0.00031
O23 -0.00040 0.00007 0.00023
O24 0.00001 0.00049 -0.00018
O25 0.00002 -0.00036 -0.00033
O26 0.00002 -0.00026 0.00009
O27 -0.00007 0.00000 -0.00033
O28 0.00026 0.00018 -0.00018
O29 0.00002 -0.00220 -0.00028
O30 0.00005 0.00004 -0.00010
O31 0.00028 -0.00001 -0.00026
O32 0.00006 -0.00084 0.00020
O33 -0.00014 0.00010 -0.00016
O34 0.00033 -0.00006 -0.00011
O35 0.00006 0.00230 -0.00100
O36 0.00001 0.00105 -0.00027
Ti1 0.00022 0.00022 -0.00067
Ti2 0.00046 0.00051 -0.00071
Ti3 0.00014 -0.00040 0.00025
Ti4 0.00006 0.00033 0.00046
Ti5 0.00027 -0.00102 -0.00043
Ti6 0.00014 0.00036 0.00016
Ti7 -0.00002 -0.00073 0.00023
Ti8 -0.00055 0.00071 -0.00039
Ti9 -0.00006 -0.00050 0.00095
Ti10 -0.00012 -0.00002 0.00029
Ti11 -0.00009 -0.00023 -0.00018
Ti12 -0.00014 0.00085 0.00020
Xe1 0.00006 -0.00005 -0.00002
Xe2 0.00006 0.00005 -0.00009
Xe3 0.00003 -0.00001 0.00003
Xe4 0.00004 -0.00003 -0.00001
Xe5 -0.00003 0.00003 0.00006
Xe6 -0.00005 -0.00017 -0.00008
Xe7 -0.00002 0.00000 0.00003
Xe8 -0.00004 0.00006 -0.00005
Xe9 -0.00002 -0.00006 0.00008
Xe10 0.00001 -0.00002 -0.00013
Xe11 -0.00008 -0.00004 0.00000
Xe12 -0.00004 0.00003 0.00003

O1 moved by 0.01500 0.00000 -0.00007; energy -115464.664593
O1 -0.00557 0.04529 -0.01742
O2 -0.00004 -0.00016 0.00019
O3 -0.00006 -0.00012 0.00022
O4 0.00025 -0.00030 0.00069
O5 -0.00042 -0.00137 -0.00055
O6 -0.00004 0.00050 0.00018
O7 -0.00024 -0.00237 0.00083
O8 0.00001 -0.00041 0.00004
O9 -0.00035 0.00014 -0.00014
O10 0.00024 0.00004 -0.00005
O11 0.00249 -0.04629 0.01701
O12 -0.00002 0.00056 -0.00010
O13 0.00043 0.00136 0.00056
O14 -0.00005 -0.00097 0.00027
O15 -0.00035 -0.00005 0.00021
O16 0.00015 -0.00033 0.00000
O17 -0.00022 0.00029 0.00015
O18 0.00000 0.00067 -0.00023
O19 -0.00012 0.00264 0.00087
O20 0.00004 -0.00029 0.00007
O21 -0.00042 -0.00031 0.00003
O22 0.00032 0.00006 -0.00030
O23 -0.00014 0.00025 0.00031
O24 0.00001 0.00049 -0.00018
O25 -0.00014 -0.00029 -0.00031
O26 0.00000 -0.00025 0.00005
O27 -0.00007 0.00000 -0.00034
O28 0.00027 0.00018 -0.00019
O29 0.00119 -0.00216 -0.00202
O30 0.00005 0.00004 -0.00010
O31 0.00128 0.00026 0.00110
O32 0.00007 -0.00081 0.00022
O33 -0.00014 0.00010 -0.00017
O34 0.00033 -0.00005 -0.00012
O35 0.00006 0.00230 -0.00100
O36 0.00001 0.00104 -0.00028
Ti1 0.00022 0.00023 -0.00066
Ti2 0.00048 0.00053 -0.00072
Ti3 0.00014 -0.00040 0.00026
Ti4 0.00004 0.00038 0.00049
Ti5 0.00027 -0.00102 -0.00043
Ti6 0.00014 0.00031 0.00017
Ti7 -0.00002 -0.00072 0.00024
Ti8 -0.00057 0.00071 -0.00042
Ti9 -0.00007 -0.00050 0.00096
Ti10 -0.00010 0.00001 0.00032
Ti11 -0.00009 -0.00024 -0.00017
Ti12 -0.00014 0.00081 0.00021
Xe1 0.00005 -0.00005 -0.00002
Xe2 0.00015 -0.00008 -0.00026
Xe3 0.00003 -0.00001 0.00003
Xe4 0.00025 0.00037 -0.00060
Xe5 -0.00003 0.00003 0.00006
Xe6 -0.00014 -0.00019 -0.00007
Xe7 0.00000 -0.00001 0.00006
Xe8 0.00076 0.00019 0.00106
Xe9 -0.00002 -0.00006 0.00008
Xe10 0.00001 -0.00002 -0.00013
Xe11 -0.00008 -0.00004 0.00000
Xe12 -0.00001 0.00001 0.00002

O1 moved by -0.01500 0.00000 0.00007; energy -115464.664591
O1 0.00710 -0.05474 0.02071
O2 0.00000 -0.00010 0.00019
O3 -0.00006 -0.00011 0.00023
O4 0.00024 -0.00029 0.00069
O5 -0.00040 -0.00137 -0.00055
O6 -0.00004 0.00050 0.00019
O7 -0.00024 -0.00236 0.00082
O8 -0.00002 -0.00044 0.00013
O9 -0.00035 0.00014 -0.00014
O10 0.00025 0.00005 -0.00004
O11 -0.00387 0.05587 -0.02031
O12 -0.00002 0.00057 -0.00009
O13 0.00043 0.00136 0.00056
O14 -0.00004 -0.00101 0.00024
O15 -0.00035 -0.00006 0.00022
O16 0.00016 -0.00034 0.00002
O17 -0.00020 0.00041 0.00019
O18 0.00000 0.00067 -0.00023
O19 0.00028 0.00224 0.00016
O20 -0.00002 -0.00019 0.00002
O21 -0.00042 -0.00030 0.00004
O22 0.00033 0.00007 -0.00032
O23 -0.00066 -0.00011 0.00014
O24 0.00001 0.00049 -0.00018
O25 0.00019 -0.00043 -0.00035
O26 0.00004 -0.00028 0.00012
O27 -0.00007 0.00000 -0.00033
O28 0.00026 0.00018 -0.00016
O29 -0.00121 -0.00224 0.00154
O30 0.00005 0.00004 -0.00009
O31 -0.00068 -0.00026 -0.00155
O32 0.00005 -0.00088 0.00018
O33 -0.00014 0.00010 -0.00016
O34 0.00033 -0.00006 -0.00011
O35 0.00006 0.00229 -0.00099
O36 0.00001 0.00104 -0.00027
Ti1 0.00022 0.00022 -0.00068
Ti2 0.00044 0.00050 -0.00070
Ti3 0.00014 -0.00040 0.00024
Ti4 0.00008 0.00028 0.00043
Ti5 0.00027 -0.00101 -0.00044
Ti6 0.00015 0.00042 0.00015
Ti7 -0.00003 -0.00073 0.00023
Ti8 -0.00053 0.00071 -0.00035
Ti9 -0.00006 -0.00050 0.00093
Ti10 -0.00014 -0.00005 0.00025
Ti11 -0.00009 -0.00023 -0.00018
Ti12 -0.00014 0.00090 0.00018
Xe1 0.00006 -0.00005 -0.00002
Xe2 -0.00004 0.00017 0.00007
Xe3 0.00003 -0.00001 0.00003
Xe4 -0.00018 -0.00043 0.00057
Xe5 -0.00003 0.00003 0.00005
Xe6 0.00004 -0.00015 -0.00010
Xe7 -0.00003 0.00001 -0.00001
Xe8 -0.00085 -0.00008 -0.00119
Xe9 -0.00002 -0.00007 0.00008
Xe10 0.00001 -0.00002 -0.00012
Xe11 -0.00008 -0.00004 0.00000
Xe12 -0.00008 0.00005 0.00003

O1 moved by 0.00000 0.01500 0.00019; energy -115464.657502
O1 0.04795 -0.94381 0.34739
O2 0.00003 -0.00004 0.00022
O3 -0.00006 -0.00010 0.00022
O4 0.00025 -0.00029 0.00069
O5 -0.00040 -0.00132 -0.00053
O6 -0.00004 0.00051 0.00020
O7 -0.00024 -0.00225 0.00080
O8 -0.00003 -0.00052 0.00018
O9 -0.00035 0.00013 -0.00013
O10 0.00024 0.00005 -0.00003
O11 -0.04847 0.94245 -0.34888
O12 -0.00002 0.00056 -0.00008
O13 0.00043 0.00134 0.00056
O14 -0.00007 -0.00100 0.00015
O15 -0.00035 -0.00006 0.00021
O16 0.00015 -0.00035 0.00002
O17 -0.00026 0.00037 0.00019
O18 0.00000 0.00067 -0.00022
O19 0.00020 0.00265 0.00047
O20 -0.00005 -0.00014 0.00008
O21 -0.00042 -0.00030 0.00004
O22 0.00032 0.00007 -0.00031
O23 0.00024 0.00025 0.00050
O24 0.00001 0.00050 -0.00017
O25 0.00012 -0.00045 -0.00037
O26 0.00005 -0.00035 0.00016
O27 -0.00007 0.00000 -0.00033
O28 0.00027 0.00018 -0.00013
O29 -0.00077 -0.00227 0.00046
O30 0.00004 0.00004 -0.00008
O31 0.00042 0.00025 0.00042
O32 0.00009 -0.00084 0.00011
O33 -0.00014 0.00010 -0.00016
O34 0.00034 -0.00007 -0.00012
O35 0.00006 0.00218 -0.00096
O36 0.00001 0.00104 -0.00027
Ti1 0.00022 0.00020 -0.00070
Ti2 0.00045 0.00041 -0.00066
Ti3 0.00014 -0.00039 0.00023
Ti4 0.00012 0.00029 0.00036
Ti5 0.00027 -0.00101 -0.00044
Ti6 0.00012 0.00050 0.00017
Ti7 -0.00003 -0.00074 0.00021
Ti8 -0.00054 0.00061 -0.00035
Ti9 -0.00007 -0.00048 0.00093
Ti10 -0.00018 -0.00005 0.00020
Ti11 -0.00008 -0.00022 -0.00018
Ti12 -0.00012 0.00099 0.00022
Xe1 0.00006 -0.00006 -0.00003
Xe2 -0.00007 0.00013 0.00021
Xe3 0.00003 -0.00001 0.00002
Xe4 0.00018 0.00005 -0.00022
Xe5 -0.00003 0.00002 0.00005
Xe6 -0.00002 0.00000 -0.00010
Xe7 0.00003 0.00024 -0.00055
Xe8 0.00030 0.00014 0.00036
Xe9 -0.00002 -0.00007 0.00007
Xe10 0.00001 -0.00004 -0.00011
Xe11 -0.00008 -0.00004 -0.00001
Xe12 -0.00005 0.00031 0.00004

O1 moved by 0.00000 -0.01500 -0.00019; energy -115464.657011
O1 -0.05456 1.03584 -0.39222
O2 -0.00007 -0.00024 0.00016
O3 -0.00006 -0.00012 0.00021
O4 0.00024 -0.00030 0.00070
O5 -0.00043 -0.00144 -0.00057
O6 -0.00004 0.00051 0.00018
O7 -0.00024 -0.00249 0.00086
O8 0.00002 -0.00036 -0.00001
O9 -0.00034 0.00014 -0.00015
O10 0.00025 0.00004 -0.00006
O11 0.05519 -1.03432 0.39378
O12 -0.00003 0.00054 -0.00010
O13 0.00046 0.00145 0.00060
O14 -0.00002 -0.00096 0.00036
O15 -0.00035 -0.00005 0.00022
O16 0.00016 -0.00032 0.00000
O17 -0.00016 0.00034 0.00014
O18 0.00000 0.00068 -0.00023
O19 -0.00005 0.00225 0.00057
O20 0.00007 -0.00035 0.00001
O21 -0.00041 -0.00032 0.00002
O22 0.00033 0.00006 -0.00030
O23 -0.00108 -0.00011 -0.00001
O24 0.00001 0.00051 -0.00019
O25 -0.00008 -0.00026 -0.00030
O26 -0.00001 -0.00020 0.00001
O27 -0.00007 0.00001 -0.00034
O28 0.00026 0.00018 -0.00021
O29 0.00083 -0.00218 -0.00105
O30 0.00005 0.00002 -0.00011
O31 0.00019 -0.00029 -0.00098
O32 0.00003 -0.00082 0.00029
O33 -0.00014 0.00011 -0.00017
O34 0.00033 -0.00004 -0.00011
O35 0.00006 0.00243 -0.00102
O36 0.00001 0.00106 -0.00027
Ti1 0.00022 0.00025 -0.00065
Ti2 0.00046 0.00061 -0.00076
Ti3 0.00014 -0.00040 0.00027
Ti4 0.00000 0.00038 0.00056
Ti5 0.00027 -0.00103 -0.00043
Ti6 0.00016 0.00022 0.00013
Ti7 -0.00002 -0.00071 0.00025
Ti8 -0.00056 0.00080 -0.00042
Ti9 -0.00006 -0.00051 0.00097
Ti10 -0.00007 0.00002 0.00037
Ti11 -0.00009 -0.00025 -0.00017
Ti12 -0.00016 0.00071 0.00016
Xe1 0.00006 -0.00004 -0.00002
Xe2 0.00017 -0.00002 -0.00037
Xe3 0.00002 -0.00001 0.00005
Xe4 -0.00012 -0.00013 0.00022
Xe5 -0.00003 0.00003 0.00006
Xe6 -0.00007 -0.00033 -0.00006
Xe7 -0.00006 -0.00024 0.00058
Xe8 -0.00036 -0.00002 -0.00045
Xe9 -0.00002 -0.00006 0.00009
Xe10 0.00001 0.00000 -0.00014
Xe11 -0.00008 -0.00004 0.00000
Xe12 -0.00004 -0.00023 0.00002

O1 moved by 0.00112 0.00082 0.01494; energy -115464.663830
O1 -0.01715 0.32094 -0.12250
O2 -0.00004 -0.00016 0.00020
O3 -0.00006 -0.00012 0.00023
O4 0.00025 -0.00029 0.00071
O5 -0.00042 -0.00140 -0.00056
O6 -0.00004 0.00051 0.00020
O7 -0.00024 -0.00239 0.00082
O8 -0.00001 -0.00045 0.00007
O9 -0.00035 0.00014 -0.00013
O10 0.00024 0.00004 -0.00004
O11 0.01627 -0.32086 0.11695
O12 -0.00002 0.00054 -0.00008
O13 0.00045 0.00141 0.00059
O14 -0.00005 -0.00095 0.00027
O15 -0.00035 -0.00005 0.00022
O16 0.00015 -0.00033 0.00001
O17 -0.00020 0.00034 0.00017
O18 0.00000 0.00068 -0.00022
O19 0.00034 0.00205 0.00019
O20 0.00005 -0.00029 0.00010
O21 -0.00042 -0.00031 0.00005
O22 0.00032 0.00007 -0.00028
O23 0.00038 0.00022 0.00104
O24 0.00001 0.00051 -0.00017
O25 -0.00002 -0.00032 -0.00030
O26 0.00002 -0.00027 0.00006
O27 -0.00007 0.00000 -0.00033
O28 0.00027 0.00018 -0.00017
O29 -0.00120 -0.00216 0.00128
O30 0.00005 0.00002 -0.00009
O31 0.00087 0.00032 0.00072
O32 0.00007 -0.00080 0.00022
O33 -0.00014 0.00011 -0.00015
O34 0.00033 -0.00005 -0.00011
O35 0.00006 0.00233 -0.00101
O36 0.00001 0.00105 -0.00026
Ti1 0.00022 0.00023 -0.00069
Ti2 0.00047 0.00051 -0.00075
Ti3 0.00014 -0.00039 0.00024
Ti4 0.00005 0.00039 0.00044
Ti5 0.00027 -0.00103 -0.00045
Ti6 0.00015 0.00033 0.00013
Ti7 -0.00002 -0.00072 0.00021
Ti8 -0.00057 0.00069 -0.00046
Ti9 -0.00007 -0.00050 0.00094
Ti10 -0.00011 0.00002 0.00028
Ti11 -0.00008 -0.00025 -0.00019
Ti12 -0.00015 0.00083 0.00018
Xe1 0.00006 -0.00005 -0.00003
Xe2 -0.00005 0.00031 0.00019
Xe3 0.00003 -0.00001 0.00004
Xe4 -0.00032 -0.00053 0.00075
Xe5 -0.00003 0.00003 0.00005
Xe6 -0.00007 -0.00023 -0.00002
Xe7 -0.00003 -0.00006 0.00019
Xe8 0.00098 0.00016 0.00119
Xe9 -0.00002 -0.00006 0.00008
Xe10 0.00001 -0.00002 -0.00013
Xe11 -0.00008 -0.00004 0.00000
Xe12 -0.00004 0.00012 0.00011

O1 moved by -0.00112 -0.00082 -0.01494; energy -115464.663809
O1 0.01724 -0.31680 0.12923
O2 0.00000 -0.00011 0.00018
O3 -0.00006 -0.00011 0.00021
O4 0.00024 -0.00030 0.00068
O5 -0.00041 -0.00137 -0.00054
O6 -0.00004 0.00049 0.00018
O7 -0.00024 -0.00232 0.00082
O8 0.00000 -0.00042 0.00010
O9 -0.00035 0.00014 -0.00015
O10 0.00025 0.00005 -0.00006
O11 -0.01626 0.31685 -0.12372
O12 -0.00002 0.00057 -0.00011
O13 0.00043 0.00137 0.00056
O14 -0.00004 -0.00101 0.00024
O15 -0.00035 -0.00006 0.00021
O16 0.00016 -0.00034 0.00001
O17 -0.00022 0.00037 0.00017
O18 0.00000 0.00067 -0.00024
O19 -0.00017 0.00278 0.00083
O20 -0.00002 -0.00020 0.00000
O21 -0.00042 -0.00030 0.00002
O22 0.00033 0.00006 -0.00033
O23 -0.00113 -0.00006 -0.00049
O24 0.00001 0.00049 -0.00019
O25 0.00006 -0.00038 -0.00036
O26 0.00002 -0.00026 0.00011
O27 -0.00007 0.00000 -0.00034
O28 0.00026 0.00018 -0.00018
O29 0.00115 -0.00222 -0.00175
O30 0.00005 0.00005 -0.00011
O31 -0.00029 -0.00033 -0.00120
O32 0.00006 -0.00087 0.00018
O33 -0.00014 0.00010 -0.00018
O34 0.00033 -0.00006 -0.00012
O35 0.00006 0.00224 -0.00097
O36 0.00001 0.00104 -0.00029
Ti1 0.00022 0.00022 -0.00065
Ti2 0.00044 0.00052 -0.00067
Ti3 0.00013 -0.00040 0.00026
Ti4 0.00007 0.00029 0.00048
Ti5 0.00027 -0.00101 -0.00041
Ti6 0.00013 0.00040 0.00019
Ti7 -0.00003 -0.00073 0.00026
Ti8 -0.00053 0.00072 -0.00032
Ti9 -0.00006 -0.00050 0.00096
Ti10 -0.00013 -0.00005 0.00029
Ti11 -0.00009 -0.00022 -0.00016
Ti12 -0.00013 0.00088 0.00021
Xe1 0.00006 -0.00005 -0.00002
Xe2 0.00018 -0.00024 -0.00041
Xe3 0.00003 -0.00001 0.00003
Xe4 0.00041 0.00049 -0.00079
Xe5 -0.00003 0.00003 0.00006
Xe6 -0.00002 -0.00011 -0.00014
Xe7 0.00000 0.00006 -0.00015
Xe8 -0.00110 -0.00005 -0.00133
Xe9 -0.00002 -0.00007 0.00008
Xe10 0.00002 -0.00003 -0.00012
Xe11 -0.00008 -0.00004 0.00000
Xe12 -0.00005 -0.00006 -0.00005

O2 moved by 0.01500 0.00000 -0.00007; energy -115464.664276
O1 -0.00029 0.00174 -0.00071
O2 -0.04846 -0.00035 -0.00181
O3 -0.00728 -0.00012 0.00051
O4 0.00662 -0.00903 -0.00934
O5 -0.00041 -0.00137 -0.00055
O6 -0.00004 -0.00003 -0.00058
O7 -0.00024 -0.00237 0.00082
O8 0.00084 -0.00038 0.00005
O9 0.00216 0.00017 -0.00020
O10 0.00658 -0.00857 0.00924
O11 0.00033 -0.00166 0.00077
O12 0.00000 0.00004 0.00063
O13 0.00043 0.00136 0.00056
O14 -0.00139 -0.00120 0.00005
O15 -0.00078 0.00011 0.00047
O16 0.00017 -0.00035 -0.00034
O17 -0.00017 0.00024 0.00012
O18 0.00014 0.00068 0.00005
O19 0.00008 0.00243 0.00052
O20 0.00354 -0.00014 -0.00010
O21 0.00158 -0.00031 -0.00001
O22 0.00672 0.00841 0.00912
O23 -0.00040 0.00007 0.00022
O24 0.00004 0.00099 0.00056
O25 0.00000 -0.00026 -0.00029
O26 -0.00133 -0.00075 0.00022
O27 -0.00051 -0.00013 -0.00012
O28 0.00671 0.00915 -0.00992
O29 0.00002 -0.00220 -0.00028
O30 0.00004 0.00058 -0.00085
O31 0.00027 -0.00001 -0.00026
O32 0.00090 -0.00090 0.00022
O33 0.00236 0.00008 -0.00022
O34 0.00021 -0.00008 0.00022
O35 0.00006 0.00230 -0.00100
O36 0.00010 0.00106 -0.00057
Ti1 0.00007 0.00019 0.00357
Ti2 0.02176 0.00241 0.00118
Ti3 0.00023 0.00233 -0.00068
Ti4 -0.01151 0.00019 0.00057
Ti5 0.00064 0.00182 0.00062
Ti6 -0.00092 0.00034 0.00024
Ti7 -0.00038 -0.00066 -0.00386
Ti8 -0.01212 0.00084 -0.00021
Ti9 0.00029 -0.00337 0.00194
Ti10 0.02118 -0.00225 0.00144
Ti11 -0.00001 -0.00294 -0.00118
Ti12 0.00099 0.00107 0.00020
Xe1 0.00006 -0.00005 -0.00002
Xe2 0.00003 0.00009 -0.00015
Xe3 0.00002 -0.00001 0.00003
Xe4 0.00055 0.00038 0.00099
Xe5 -0.00004 0.00003 0.00006
Xe6 -0.00003 -0.00016 -0.00010
Xe7 -0.00002 0.00000 0.00003
Xe8 0.00085 0.00054 -0.00186
Xe9 -0.00002 -0.00006 0.00008
Xe10 0.00001 0.00002 -0.00010
Xe11 -0.00008 -0.00004 0.00000
Xe12 -0.00005 0.00004 0.00004

O2 moved by -0.01500 0.00000 0.00007; energy -115464.664277
O1 -0.00025 0.00164 -0.00068
O2 0.04832 0.00012 -0.00062
O3 0.00716 -0.00011 0.00018
O4 -0.00601 0.00824 0.01046
O5 -0.00041 -0.00137 -0.00055
O6 -0.00005 0.00101 0.00095
O7 -0.00024 -0.00237 0.00082
O8 -0.00084 -0.00043 0.00012
O9 -0.00285 0.00013 -0.00012
O10 -0.00620 0.00885 -0.00958
O11 0.00031 -0.00155 0.00073
O12 -0.00004 0.00110 -0.00084
O13 0.00043 0.00136 0.00056
O14 0.00131 -0.00068 0.00040
O15 0.00008 -0.00006 0.00020
O16 0.00020 -0.00033 0.00036
O17 -0.00025 0.00047 0.00021
O18 -0.00012 0.00067 -0.00051
O19 0.00008 0.00243 0.00051
O20 -0.00351 -0.00035 0.00015
O21 -0.00241 -0.00030 0.00006
O22 -0.00619 -0.00848 -0.01000
O23 -0.00041 0.00007 0.00024
O24 -0.00001 -0.00002 -0.00093
O25 0.00005 -0.00046 -0.00036
O26 0.00137 0.00012 -0.00011
O27 0.00036 -0.00003 -0.00032
O28 -0.00607 -0.00858 0.00931
O29 0.00002 -0.00220 -0.00028
O30 0.00004 -0.00048 0.00065
O31 0.00028 -0.00001 -0.00027
O32 -0.00077 -0.00083 0.00017
O33 -0.00264 0.00010 -0.00014
O34 0.00039 -0.00004 -0.00045
O35 0.00006 0.00229 -0.00100
O36 -0.00011 0.00104 0.00002
Ti1 0.00044 0.00026 -0.00485
Ti2 -0.02081 0.00058 -0.00103
Ti3 -0.00009 -0.00320 0.00119
Ti4 0.01163 0.00041 0.00040
Ti5 0.00003 -0.00378 -0.00147
Ti6 0.00121 0.00039 0.00014
Ti7 0.00026 -0.00080 0.00439
Ti8 0.01102 0.00065 -0.00052
Ti9 -0.00028 0.00230 -0.00003
Ti10 -0.02137 0.00021 0.00066
Ti11 -0.00029 0.00254 0.00085
Ti12 -0.00127 0.00064 0.00020
Xe1 0.00006 -0.00005 -0.00002
Xe2 0.00008 0.00000 -0.00004
Xe3 0.00003 -0.00001 0.00003
Xe4 -0.00047 -0.00043 -0.00100
Xe5 -0.00003 0.00003 0.00006
Xe6 -0.00006 -0.00018 -0.00006
Xe7 -0.00002 0.00000 0.00003
Xe8 -0.00093 -0.00044 0.00179
Xe9 -0.00002 -0.00006 0.00008
Xe10 0.00001 -0.00006 -0.00015
Xe11 -0.00008 -0.00004 0.00000
Xe12 -0.00004 0.00003 0.00002

O2 moved by 0.00000 0.01500 0.00019; energy -115464.662132
O1 -0.00030 0.00179 -0.00073
O2 -0.00028 -0.33428 0.00515
O3 -0.00004 -0.02094 0.00034
O4 -0.03360 0.00082 0.01853
O5 -0.00041 -0.00138 -0.00056
O6 -0.00056 -0.00524 0.00170
O7 -0.00024 -0.00236 0.00082
O8 0.00002 0.00850 -0.00043
O9 -0.00035 0.00443 -0.00068
O10 -0.03403 0.00117 -0.01733
O11 0.00034 -0.00172 0.00079
O12 -0.00055 -0.00523 -0.00178
O13 0.00043 0.00136 0.00056
O14 0.00022 0.07464 -0.00230
O15 -0.00021 0.02537 0.02544
O16 0.00009 0.00718 0.00012
O17 -0.00015 0.00019 0.00010
O18 0.00000 0.01545 -0.00007
O19 0.00008 0.00242 0.00052
O20 -0.00010 -0.01772 -0.00011
O21 -0.00037 -0.00872 -0.00008
O22 0.03411 0.00079 0.01686
O23 -0.00041 0.00007 0.00023
O24 0.00054 -0.00522 0.00132
O25 0.00000 -0.00022 -0.00027
O26 0.00049 0.07601 0.00474
O27 -0.00017 0.02644 -0.02534
O28 0.03429 0.00130 -0.01777
O29 0.00002 -0.00220 -0.00029
O30 0.00056 -0.00574 -0.00178
O31 0.00028 -0.00002 -0.00026
O32 0.00009 0.00814 0.00096
O33 -0.00017 0.00441 0.00049
O34 0.00042 0.00747 -0.00008
O35 0.00006 0.00229 -0.00099
O36 0.00002 0.01588 -0.00009
Ti1 0.00031 0.02288 -0.00040
Ti2 0.00050 0.10003 0.06777
Ti3 0.01047 -0.01309 0.01276
Ti4 0.00017 0.00772 -0.01004
Ti5 0.01034 -0.01355 -0.01330
Ti6 0.00004 -0.01598 -0.00007
Ti7 -0.00010 0.02191 0.00047
Ti8 -0.00030 0.00761 0.01020
Ti9 -0.01029 -0.01318 0.01355
Ti10 -0.00192 0.11268 -0.07481
Ti11 -0.01032 -0.01264 -0.01287
Ti12 0.00040 -0.07963 -0.00072
Xe1 0.00006 -0.00005 -0.00002
Xe2 0.00016 -0.00008 0.00001
Xe3 0.00003 -0.00002 0.00003
Xe4 0.00031 0.00033 0.00066
Xe5 -0.00003 0.00002 0.00005
Xe6 -0.00006 -0.00016 -0.00009
Xe7 -0.00002 0.00000 0.00003
Xe8 0.00039 0.00014 -0.00094
Xe9 -0.00002 -0.00006 0.00008
Xe10 -0.00001 -0.00012 -0.00013
Xe11 -0.00008 -0.00003 0.00001
Xe12 -0.00004 0.00004 0.00003

O2 moved by 0.00000 -0.01500 -0.00019; energy -115464.662136
O1 -0.00024 0.00159 -0.00066
O2 0.00046 0.33380 0.01349
O3 -0.00008 0.02070 0.00079
O4 0.03442 -0.00117 -0.01710
O5 -0.00041 -0.00137 -0.00055
O6 0.00047 0.00633 -0.00134
O7 -0.00024 -0.00238 0.00083
O8 -0.00003 -0.00942 0.00065
O9 -0.00035 -0.00418 0.00042
O10 0.03420 -0.00133 0.01728
O11 0.00030 -0.00150 0.00072
O12 0.00051 0.00627 0.00157
O13 0.00043 0.00136 0.00056
O14 -0.00031 -0.07742 0.00294
O15 -0.00049 -0.02580 -0.02548
O16 0.00006 -0.00785 -0.00014
O17 -0.00026 0.00051 0.00023
O18 -0.00002 -0.01410 -0.00042
O19 0.00008 0.00243 0.00051
O20 0.00012 0.01723 0.00033
O21 -0.00046 0.00810 0.00015
O22 -0.03378 -0.00042 -0.01742
O23 -0.00040 0.00007 0.00023
O24 -0.00052 0.00629 -0.00169
O25 0.00005 -0.00049 -0.00038
O26 -0.00045 -0.07574 -0.00443
O27 0.00002 -0.02610 0.02420
O28 -0.03344 -0.00119 0.01745
O29 0.00002 -0.00221 -0.00028
O30 -0.00047 0.00573 0.00157
O31 0.00027 -0.00001 -0.00026
O32 0.00003 -0.00976 -0.00051
O33 -0.00011 -0.00418 -0.00079
O34 0.00040 -0.00758 -0.00019
O35 0.00006 0.00231 -0.00100
O36 0.00001 -0.01379 -0.00048
Ti1 0.00030 -0.02244 -0.00102
Ti2 0.00029 -0.11028 -0.07861
Ti3 -0.01007 0.01240 -0.01218
Ti4 -0.00005 -0.00687 0.01082
Ti5 -0.00993 0.01140 0.01251
Ti6 0.00025 0.01672 0.00028
Ti7 -0.00011 -0.02336 -0.00008
Ti8 -0.00080 -0.00636 -0.01113
Ti9 0.01003 0.01229 -0.01157
Ti10 0.00159 -0.10121 0.06625
Ti11 0.01028 0.01206 0.01259
Ti12 -0.00068 0.08133 0.00143
Xe1 0.00006 -0.00005 -0.00002
Xe2 -0.00005 0.00017 -0.00021
Xe3 0.00003 0.00000 0.00004
Xe4 -0.00024 -0.00039 -0.00070
Xe5 -0.00003 0.00003 0.00006
Xe6 -0.00003 -0.00018 -0.00007
Xe7 -0.00002 -0.00001 0.00003
Xe8 -0.00046 -0.00002 0.00083
Xe9 -0.00002 -0.00007 0.00008
Xe10 0.00003 0.00007 -0.00013
Xe11 -0.00008 -0.00004 -0.00001
Xe12 -0.00004 0.00003 0.00003

O2 moved by 0.00112 0.00082 0.01494; energy -115464.662453
O1 -0.00028 0.00173 -0.00069
O2 -0.00568 -0.01757 -0.29052
O3 -0.00032 -0.00192 0.03519
O4 -0.00811 0.00143 0.00036
O5 -0.00041 -0.00138 -0.00054
O6 -0.00081 0.00164 0.00068
O7 -0.00023 -0.00234 0.00083
O8 0.00008 0.00086 -0.00260
O9 -0.00019 0.00019 -0.00156
O10 0.00495 -0.00263 -0.00155
O11 0.00032 -0.00164 0.00074
O12 0.00068 -0.00144 0.00025
O13 0.00044 0.00137 0.00058
O14 -0.00023 0.00770 -0.01179
O15 -0.00037 0.00453 0.00404
O16 0.00168 0.00018 -0.00125
O17 -0.00023 0.00044 0.00019
O18 0.00031 0.00167 0.00031
O19 0.00007 0.00241 0.00051
O20 0.00034 -0.00133 -0.00525
O21 -0.00028 -0.00084 -0.00194
O22 0.00950 0.00288 0.00066
O23 -0.00041 0.00007 0.00023
O24 0.00078 0.00170 0.00042
O25 0.00006 -0.00041 -0.00032
O26 0.00006 0.00138 -0.01160
O27 -0.00009 -0.00120 0.00010
O28 -0.00357 -0.00139 -0.00278
O29 0.00003 -0.00219 -0.00028
O30 -0.00065 -0.00187 0.00016
O31 0.00029 -0.00002 -0.00027
O32 0.00009 -0.00085 -0.00238
O33 0.00003 0.00066 -0.00150
O34 -0.00120 0.00046 -0.00129
O35 0.00006 0.00227 -0.00098
O36 -0.00028 0.00202 0.00023
Ti1 0.00799 0.00172 -0.00167
Ti2 0.00387 0.13294 0.13972
Ti3 -0.00122 0.00028 0.00116
Ti4 -0.00074 -0.00130 0.00824
Ti5 0.00303 -0.00299 -0.00111
Ti6 0.00011 -0.00081 0.00489
Ti7 -0.00785 0.00083 -0.00128
Ti8 -0.00138 0.00310 0.00883
Ti9 0.00133 -0.00018 0.00196
Ti10 0.00226 -0.12277 0.12865
Ti11 -0.00282 -0.00262 -0.00098
Ti12 -0.00006 -0.00451 0.00229
Xe1 0.00006 -0.00006 -0.00003
Xe2 -0.00010 0.00016 -0.00026
Xe3 0.00002 0.00000 0.00002
Xe4 0.00069 0.00052 0.00126
Xe5 -0.00003 0.00002 0.00005
Xe6 -0.00007 -0.00020 -0.00008
Xe7 -0.00002 0.00001 0.00002
Xe8 -0.00134 -0.00059 0.00212
Xe9 -0.00002 -0.00008 0.00006
Xe10 0.00010 -0.00011 -0.00027
Xe11 -0.00009 -0.00003 -0.00001
Xe12 -0.00005 0.00004 0.00001

O2 moved by -0.00112 -0.00082 -0.01494; energy -115464.662420
O1 -0.00026 0.00165 -0.00070
O2 0.00536 0.01968 0.29643
O3 0.00021 0.00176 -0.03601
O4 0.00868 -0.00198 0.00106
O5 -0.00041 -0.00136 -0.00056
O6 0.00074 -0.00066 -0.00030
O7 -0.00025 -0.00239 0.00081
O8 -0.00008 -0.00174 0.00277
O9 -0.00051 0.00008 0.00128
O10 -0.00441 0.00270 0.00153
O11 0.00032 -0.00158 0.00076
O12 -0.00074 0.00260 -0.00043
O13 0.00042 0.00135 0.00054
O14 0.00014 -0.00981 0.01252
O15 -0.00033 -0.00465 -0.00361
O16 -0.00137 -0.00086 0.00126
O17 -0.00019 0.00027 0.00014
O18 -0.00031 -0.00035 -0.00076
O19 0.00010 0.00245 0.00052
O20 -0.00031 0.00087 0.00536
O21 -0.00055 0.00024 0.00203
O22 -0.00895 -0.00275 -0.00126
O23 -0.00040 0.00007 0.00023
O24 -0.00077 -0.00073 -0.00077
O25 -0.00001 -0.00030 -0.00033
O26 -0.00002 -0.00203 0.01189
O27 -0.00005 0.00114 -0.00068
O28 0.00404 0.00170 0.00253
O29 0.00000 -0.00222 -0.00029
O30 0.00076 0.00199 -0.00034
O31 0.00027 -0.00001 -0.00025
O32 0.00003 -0.00084 0.00277
O33 -0.00032 -0.00046 0.00117
O34 0.00187 -0.00059 0.00106
O35 0.00006 0.00233 -0.00102
O36 0.00029 0.00005 -0.00077
Ti1 -0.00766 -0.00131 0.00027
Ti2 -0.00279 -0.14023 -0.14450
Ti3 0.00146 -0.00107 -0.00071
Ti4 0.00086 0.00199 -0.00729
Ti5 -0.00249 0.00098 0.00025
Ti6 0.00018 0.00157 -0.00456
Ti7 0.00790 -0.00233 0.00169
Ti8 0.00028 -0.00172 -0.00962
Ti9 -0.00142 -0.00080 -0.00011
Ti10 -0.00234 0.12886 -0.12962
Ti11 0.00265 0.00218 0.00063
Ti12 -0.00023 0.00636 -0.00185
Xe1 0.00005 -0.00004 -0.00001
Xe2 0.00021 -0.00007 0.00007
Xe3 0.00003 -0.00002 0.00005
Xe4 -0.00060 -0.00056 -0.00126
Xe5 -0.00004 0.00003 0.00006
Xe6 -0.00002 -0.00014 -0.00009
Xe7 -0.00001 -0.00001 0.00004
Xe8 0.00122 0.00068 -0.00217
Xe9 -0.00001 -0.00005 0.00010
Xe10 -0.00008 0.00007 0.00002
Xe11 -0.00008 -0.00005 0.00001
Xe12 -0.00003 0.00002 0.00005

O3 moved by 0.01500 0.00000 -0.00007; energy -115464.662074
O1 -0.00027 0.00169 -0.00070
O2 -0.00724 -0.00010 0.00002
O3 -0.34196 -0.00042 0.00473
O4 0.03239 -0.02528 0.02078
O5 -0.00041 -0.00137 -0.00055
O6 0.00624 -0.03392 -0.00693
O7 -0.00023 -0.00237 0.00082
O8 0.00251 -0.00041 0.00011
O9 0.01253 0.00016 -0.00013
O10 0.03222 -0.02384 -0.02050
O11 0.00032 -0.00161 0.00075
O12 0.00641 -0.03310 0.00594
O13 0.00043 0.00136 0.00056
O14 -0.00052 -0.00059 0.00021
O15 -0.01058 0.00009 0.00040
O16 0.00034 -0.00030 -0.00358
O17 -0.00021 0.00035 0.00017
O18 -0.00010 0.00070 0.00131
O19 0.00008 0.00243 0.00052
O20 0.00199 -0.00029 0.00008
O21 0.07214 -0.00037 -0.00005
O22 0.03283 0.02471 -0.02027
O23 -0.00040 0.00007 0.00023
O24 0.00640 0.03385 0.00670
O25 0.00002 -0.00036 -0.00033
O26 -0.00046 -0.00066 0.00005
O27 -0.01029 -0.00014 -0.00014
O28 0.03277 0.02482 0.02057
O29 0.00002 -0.00220 -0.00028
O30 0.00626 0.03469 -0.00636
O31 0.00028 -0.00001 -0.00026
O32 0.00257 -0.00083 0.00022
O33 0.01271 0.00009 -0.00016
O34 0.00034 -0.00012 0.00365
O35 0.00006 0.00230 -0.00100
O36 -0.00014 0.00107 -0.00178
Ti1 0.05437 0.00065 -0.02982
Ti2 0.03072 -0.00054 -0.00036
Ti3 -0.00008 0.01880 0.01118
Ti4 -0.02354 0.00037 0.00041
Ti5 0.00025 0.01877 -0.01138
Ti6 -0.00554 0.00034 0.00013
Ti7 0.04375 -0.00104 0.02539
Ti8 -0.02418 0.00080 -0.00036
Ti9 -0.00011 -0.02004 -0.01043
Ti10 0.03016 0.00088 0.00047
Ti11 -0.00031 -0.01973 0.01022
Ti12 0.00578 0.00082 -0.00008
Xe1 0.00006 -0.00005 -0.00001
Xe2 0.00006 0.00005 -0.00011
Xe3 -0.00004 -0.00001 0.00004
Xe4 0.00003 -0.00004 -0.00003
Xe5 -0.00013 0.00002 0.00006
Xe6 -0.00004 -0.00017 -0.00008
Xe7 -0.00002 -0.00001 0.00002
Xe8 -0.00005 0.00004 -0.00001
Xe9 0.00003 -0.00006 0.00008
Xe10 0.00002 -0.00001 -0.00012
Xe11 -0.00005 -0.00004 0.00000
Xe12 -0.00004 0.00003 0.00003

O3 moved by -0.01500 0.00000 0.00007; energy -115464.662076
O1 -0.00027 0.00169 -0.00069
O2 0.00719 -0.00016 -0.00022
O3 0.34188 0.00010 0.00178
O4 -0.03188 0.02415 -0.01889
O5 -0.00041 -0.00137 -0.00056
O6 -0.00641 0.03391 0.00711
O7 -0.00024 -0.00236 0.00083
O8 -0.00251 -0.00041 0.00012
O9 -0.01322 0.00014 -0.00002
O10 -0.03174 0.02446 0.02093
O11 0.00032 -0.00161 0.00075
O12 -0.00637 0.03524 -0.00630
O13 0.00043 0.00136 0.00055
O14 0.00044 -0.00059 0.00022
O15 0.00988 0.00008 0.00033
O16 0.00017 -0.00037 0.00377
O17 -0.00021 0.00036 0.00017
O18 0.00013 0.00065 -0.00174
O19 0.00008 0.00243 0.00051
O20 -0.00197 -0.00020 0.00010
O21 -0.07297 -0.00025 0.00053
O22 -0.03221 -0.02513 0.02017
O23 -0.00040 0.00007 0.00023
O24 -0.00629 -0.03387 -0.00725
O25 0.00002 -0.00036 -0.00033
O26 0.00050 -0.00066 0.00003
O27 0.01015 -0.00013 -0.00025
O28 -0.03221 -0.02392 -0.02040
O29 0.00002 -0.00220 -0.00028
O30 -0.00626 -0.03359 0.00600
O31 0.00027 -0.00001 -0.00026
O32 -0.00245 -0.00090 0.00024
O33 -0.01300 0.00008 -0.00004
O34 0.00012 0.00000 -0.00371
O35 0.00006 0.00229 -0.00099
O36 0.00012 0.00102 0.00126
Ti1 -0.04347 -0.00015 0.02493
Ti2 -0.02982 -0.00036 -0.00037
Ti3 0.00007 -0.01990 -0.01117
Ti4 0.02366 0.00025 0.00034
Ti5 0.00057 -0.02049 0.01003
Ti6 0.00583 0.00039 0.00010
Ti7 -0.05429 -0.00037 -0.02838
Ti8 0.02308 0.00067 -0.00059
Ti9 0.00026 0.01873 0.01183
Ti10 -0.03039 0.00100 0.00085
Ti11 -0.00015 0.01958 -0.01105
Ti12 -0.00606 0.00089 -0.00003
Xe1 0.00006 -0.00005 -0.00003
Xe2 0.00005 0.00004 -0.00008
Xe3 0.00010 -0.00001 0.00003
Xe4 0.00004 -0.00002 0.00000
Xe5 0.00006 0.00003 0.00006
Xe6 -0.00005 -0.00017 -0.00008
Xe7 -0.00002 0.00000 0.00004
Xe8 -0.00002 0.00007 -0.00009
Xe9 -0.00006 -0.00007 0.00008
Xe10 0.00000 -0.00003 -0.00014
Xe11 -0.00011 -0.00004 0.00000
Xe12 -0.00004 0.00003 0.00003

O3 moved by 0.00000 0.01500 0.00019; energy -115464.663724
O1 -0.00027 0.00170 -0.00070
O2 -0.00003 -0.02095 -0.00013
O3 -0.00045 -0.12192 -0.00284
O4 -0.02401 0.00891 -0.00724
O5 -0.00041 -0.00138 -0.00056
O6 -0.00856 0.00156 0.00237
O7 -0.00024 -0.00235 0.00082
O8 0.00002 0.00385 0.00039
O9 -0.00033 0.00231 0.00064
O10 -0.02429 0.00897 0.00837
O11 0.00032 -0.00162 0.00075
O12 -0.00871 0.00158 -0.00227
O13 0.00043 0.00137 0.00056
O14 0.00006 0.02454 -0.00229
O15 -0.00033 0.01420 0.00010
O16 0.00012 0.00310 0.00005
O17 -0.00020 0.00034 0.00016
O18 0.00000 0.00818 -0.00014
O19 0.00008 0.00243 0.00051
O20 0.00001 -0.00862 -0.00008
O21 -0.00039 -0.00191 -0.00013
O22 0.02478 0.00924 -0.00851
O23 -0.00040 0.00007 0.00023
O24 0.00855 0.00158 0.00192
O25 0.00002 -0.00035 -0.00032
O26 0.00010 0.02555 0.00336
O27 -0.00006 0.01452 0.00004
O28 0.02512 0.00918 0.00806
O29 0.00002 -0.00220 -0.00028
O30 0.00870 0.00106 -0.00235
O31 0.00028 -0.00001 -0.00026
O32 0.00008 0.00347 0.00000
O33 -0.00014 0.00231 -0.00090
O34 0.00037 0.00338 -0.00010
O35 0.00006 0.00228 -0.00099
O36 0.00001 0.00856 -0.00018
Ti1 0.00001 0.03146 -0.00009
Ti2 0.00032 -0.00216 0.01487
Ti3 0.00417 -0.01030 0.00334
Ti4 0.00004 0.00565 -0.00345
Ti5 0.00422 -0.01099 -0.00373
Ti6 0.00009 -0.00771 0.00006
Ti7 0.00017 0.03050 0.00079
Ti8 -0.00055 0.00581 0.00377
Ti9 -0.00408 -0.01042 0.00409
Ti10 -0.00037 -0.00153 -0.01406
Ti11 -0.00408 -0.01020 -0.00342
Ti12 0.00000 -0.02280 -0.00005
Xe1 0.00006 -0.00005 -0.00002
Xe2 0.00006 0.00004 -0.00009
Xe3 0.00003 -0.00002 0.00003
Xe4 0.00002 -0.00003 -0.00005
Xe5 -0.00003 0.00001 0.00004
Xe6 -0.00005 -0.00017 -0.00008
Xe7 -0.00002 0.00000 0.00003
Xe8 -0.00005 0.00007 -0.00001
Xe9 -0.00002 -0.00008 0.00000
Xe10 0.00001 -0.00003 -0.00012
Xe11 -0.00008 -0.00007 0.00007
Xe12 -0.00004 0.00003 0.00003

O3 moved by 0.00000 -0.01500 -0.00019; energy -115464.663727
O1 -0.00027 0.00168 -0.00069
O2 -0.00001 0.02069 0.00035
O3 0.00032 0.12173 -0.00007
O4 0.02487 -0.00947 0.00867
O5 -0.00041 -0.00136 -0.00055
O6 0.00857 -0.00039 -0.00207
O7 -0.00024 -0.00238 0.00083
O8 -0.00003 -0.00474 -0.00023
O9 -0.00037 -0.00205 -0.00094
O10 0.02443 -0.00892 -0.00842
O11 0.00032 -0.00160 0.00075
O12 0.00858 -0.00064 0.00200
O13 0.00043 0.00135 0.00055
O14 -0.00015 -0.02686 0.00286
O15 -0.00037 -0.01469 0.00022
O16 0.00011 -0.00377 -0.00007
O17 -0.00021 0.00037 0.00017
O18 -0.00001 -0.00683 -0.00033
O19 0.00008 0.00243 0.00051
O20 0.00001 0.00813 0.00014
O21 -0.00044 0.00130 -0.00008
O22 -0.02449 -0.00907 0.00794
O23 -0.00040 0.00007 0.00023
O24 -0.00861 -0.00041 -0.00236
O25 0.00003 -0.00037 -0.00033
O26 -0.00006 -0.02574 -0.00311
O27 -0.00008 -0.01413 -0.00081
O28 -0.02423 -0.00886 -0.00837
O29 0.00002 -0.00220 -0.00028
O30 -0.00851 -0.00116 0.00207
O31 0.00028 -0.00001 -0.00026
O32 0.00004 -0.00512 0.00039
O33 -0.00014 -0.00209 0.00056
O34 0.00037 -0.00349 -0.00017
O35 0.00006 0.00231 -0.00100
O36 0.00001 -0.00647 -0.00038
Ti1 -0.00003 -0.03102 -0.00092
Ti2 0.00061 0.00226 -0.01494
Ti3 -0.00382 0.00967 -0.00271
Ti4 0.00008 -0.00488 0.00449
Ti5 -0.00376 0.00879 0.00299
Ti6 0.00020 0.00844 0.00027
Ti7 0.00024 -0.03197 0.00001
Ti8 -0.00055 -0.00450 -0.00444
Ti9 0.00387 0.00958 -0.00207
Ti10 0.00013 0.00238 0.01600
Ti11 0.00399 0.00957 0.00319
Ti12 -0.00028 0.02450 0.00054
Xe1 0.00006 -0.00005 -0.00002
Xe2 0.00005 0.00005 -0.00009
Xe3 0.00003 0.00000 0.00003
Xe4 0.00005 -0.00003 0.00002
Xe5 -0.00003 0.00004 0.00007
Xe6 -0.00004 -0.00017 -0.00008
Xe7 -0.00002 0.00000 0.00003
Xe8 -0.00002 0.00005 -0.00009
Xe9 -0.00001 -0.00005 0.00016
Xe10 0.00001 -0.00001 -0.00014
Xe11 -0.00008 -0.00001 -0.00007
Xe12 -0.00004 0.00003 0.00003

O3 moved by 0.00112 0.00082 0.01494; energy -115464.663362
O1 -0.00027 0.00168 -0.00069
O2 -0.00026 -0.00199 0.03654
O3 -0.02455 -0.00619 -0.16998
O4 0.02091 -0.00948 -0.00374
O5 -0.00041 -0.00138 -0.00055
O6 -0.00960 0.01556 -0.00084
O7 -0.00024 -0.00234 0.00083
O8 0.00020 0.00047 -0.00127
O9 0.00053 -0.00041 -0.00541
O10 -0.01932 0.00713 -0.00582
O11 0.00032 -0.00161 0.00076
O12 0.00933 -0.01913 -0.00104
O13 0.00045 0.00140 0.00059
O14 -0.00027 -0.02409 0.00185
O15 -0.00111 0.00130 -0.00982
O16 -0.00353 -0.00005 -0.00559
O17 -0.00021 0.00036 0.00018
O18 -0.00035 0.00119 -0.00131
O19 0.00006 0.00244 0.00052
O20 0.00017 -0.00078 -0.00196
O21 0.00450 -0.00021 -0.01667
O22 -0.01605 -0.00563 -0.00745
O23 -0.00039 0.00007 0.00022
O24 0.01043 0.02021 -0.00033
O25 0.00002 -0.00035 -0.00031
O26 0.00013 0.02630 0.00272
O27 -0.00082 0.00087 -0.01035
O28 0.02447 0.01075 -0.00332
O29 0.00003 -0.00221 -0.00028
O30 -0.00845 -0.01492 -0.00180
O31 0.00028 -0.00001 -0.00026
O32 0.00019 -0.00112 -0.00119
O33 0.00074 0.00108 -0.00550
O34 0.00399 0.00025 -0.00524
O35 0.00006 0.00227 -0.00098
O36 0.00032 0.00155 -0.00157
Ti1 -0.00681 0.00190 0.03578
Ti2 0.00316 0.03759 0.02674
Ti3 0.00231 0.00930 0.01546
Ti4 -0.00156 0.00499 0.00608
Ti5 -0.00124 -0.00968 0.01264
Ti6 -0.00024 -0.00025 0.00488
Ti7 0.01387 0.00085 0.04025
Ti8 -0.00216 -0.00337 0.00564
Ti9 -0.00212 0.00649 0.01464
Ti10 0.00186 -0.03798 0.02486
Ti11 0.00153 -0.01160 0.01430
Ti12 0.00038 -0.00099 0.01830
Xe1 0.00006 -0.00006 -0.00003
Xe2 0.00002 0.00005 -0.00013
Xe3 0.00002 0.00000 0.00001
Xe4 0.00001 -0.00002 -0.00003
Xe5 -0.00004 0.00002 0.00000
Xe6 -0.00005 -0.00018 -0.00009
Xe7 -0.00001 0.00001 0.00002
Xe8 -0.00004 0.00005 -0.00004
Xe9 -0.00002 -0.00013 -0.00005
Xe10 0.00004 -0.00003 -0.00013
Xe11 -0.00008 0.00003 -0.00008
Xe12 -0.00004 0.00004 0.00002

O3 moved by -0.00112 -0.00082 -0.01494; energy -115464.663385
O1 -0.00026 0.00169 -0.00070
O2 0.00019 0.00164 -0.03466
O3 0.02524 0.00559 0.16450
O4 -0.02041 0.00889 0.00495
O5 -0.00041 -0.00137 -0.00056
O6 0.00966 -0.01460 0.00123
O7 -0.00025 -0.00239 0.00082
O8 -0.00021 -0.00137 0.00143
O9 -0.00124 0.00068 0.00514
O10 0.01983 -0.00709 0.00556
O11 0.00032 -0.00161 0.00074
O12 -0.00952 0.02044 0.00083
O13 0.00043 0.00136 0.00054
O14 0.00019 0.02184 -0.00124
O15 0.00044 -0.00133 0.01020
O16 0.00381 -0.00062 0.00559
O17 -0.00020 0.00035 0.00015
O18 0.00034 0.00015 0.00085
O19 0.00010 0.00243 0.00052
O20 -0.00014 0.00028 0.00203
O21 -0.00553 -0.00041 0.01665
O22 0.01681 0.00585 0.00666
O23 -0.00040 0.00007 0.00022
O24 -0.01061 -0.01945 -0.00006
O25 0.00003 -0.00037 -0.00035
O26 -0.00007 -0.02638 -0.00241
O27 0.00069 -0.00092 0.00961
O28 -0.02383 -0.01033 0.00281
O29 0.00000 -0.00220 -0.00029
O30 0.00863 0.01501 0.00163
O31 0.00027 -0.00002 -0.00026
O32 -0.00006 -0.00051 0.00158
O33 -0.00104 -0.00086 0.00520
O34 -0.00329 -0.00036 0.00498
O35 0.00006 0.00233 -0.00101
O36 -0.00031 0.00053 0.00103
Ti1 0.00737 -0.00143 -0.03654
Ti2 -0.00227 -0.03757 -0.02628
Ti3 -0.00206 -0.01009 -0.01504
Ti4 0.00167 -0.00427 -0.00514
Ti5 0.00181 0.00757 -0.01351
Ti6 0.00054 0.00097 -0.00459
Ti7 -0.01468 -0.00226 -0.03940
Ti8 0.00105 0.00475 -0.00639
Ti9 0.00202 -0.00740 -0.01273
Ti10 -0.00214 0.03915 -0.02203
Ti11 -0.00173 0.01114 -0.01475
Ti12 -0.00067 0.00264 -0.01774
Xe1 0.00005 -0.00005 -0.00001
Xe2 0.00009 0.00004 -0.00006
Xe3 0.00004 -0.00001 0.00006
Xe4 0.00006 -0.00003 0.00000
Xe5 -0.00003 0.00003 0.00011
Xe6 -0.00004 -0.00016 -0.00008
Xe7 -0.00002 -0.00001 0.00003
Xe8 -0.00004 0.00006 -0.00006
Xe9 -0.00002 0.00000 0.00021
Xe10 -0.00001 -0.00001 -0.00012
Xe11 -0.00008 -0.00011 0.00008
Xe12 -0.00005 0.00002 0.00004

O4 moved by 0.01500 0.00000 -0.00007; energy -115464.662078
O1 -0.00027 0.00170 -0.00069
O2 0.00634 -0.03364 -0.00676
O3 0.03206 -0.02452 0.01967
O4 -0.34175 -0.00039 -0.00095
O5 -0.00041 -0.00137 -0.00055
O6 -0.00726 0.00052 0.00043
O7 -0.00024 -0.00237 0.00082
O8 -0.00011 -0.00043 0.00161
O9 -0.00037 0.00018 -0.00390
O10 0.01311 0.00007 -0.00017
O11 0.00032 -0.00161 0.00076
O12 0.00248 0.00057 -0.00014
O13 0.00043 0.00137 0.00056
O14 0.00630 0.03244 -0.00578
O15 0.03255 0.02417 0.02063
O16 0.01299 -0.00034 -0.00011
O17 -0.00021 0.00036 0.00016
O18 0.00252 0.00070 -0.00027
O19 0.00008 0.00243 0.00051
O20 0.00629 0.03431 0.00713
O21 0.03166 0.02476 -0.02023
O22 0.07273 0.00004 -0.00089
O23 -0.00040 0.00007 0.00023
O24 0.00199 0.00046 -0.00023
O25 0.00002 -0.00036 -0.00033
O26 -0.00007 -0.00023 -0.00147
O27 0.00015 -0.00005 0.00325
O28 -0.00992 0.00004 -0.00029
O29 0.00002 -0.00220 -0.00028
O30 -0.00044 -0.00037 -0.00007
O31 0.00027 -0.00001 -0.00026
O32 0.00638 -0.03537 0.00634
O33 0.03207 -0.02449 -0.02130
O34 -0.00992 0.00009 -0.00021
O35 0.00006 0.00229 -0.00099
O36 -0.00044 0.00146 -0.00022
Ti1 0.03045 0.00118 -0.00114
Ti2 0.04397 0.00063 -0.02627
Ti3 -0.00555 -0.00042 0.00034
Ti4 0.00002 -0.01948 0.01136
Ti5 0.03052 -0.00208 -0.00106
Ti6 0.00021 0.01989 0.01156
Ti7 -0.02353 -0.00072 0.00050
Ti8 0.05406 0.00053 0.02844
Ti9 0.00585 -0.00053 0.00118
Ti10 -0.00053 0.01944 -0.01013
Ti11 -0.02383 -0.00015 0.00002
Ti12 -0.00046 -0.01837 -0.01063
Xe1 0.00006 -0.00005 -0.00002
Xe2 0.00013 0.00005 -0.00009
Xe3 0.00003 -0.00001 0.00005
Xe4 0.00006 -0.00003 -0.00001
Xe5 -0.00004 0.00002 0.00007
Xe6 -0.00005 -0.00017 -0.00009
Xe7 -0.00002 0.00000 0.00003
Xe8 -0.00011 0.00006 -0.00005
Xe9 -0.00003 -0.00008 0.00004
Xe10 -0.00004 -0.00002 -0.00013
Xe11 -0.00007 -0.00003 -0.00001
Xe12 -0.00004 0.00003 0.00004

O4 moved by -0.01500 0.00000 0.00007; energy -115464.662071
O1 -0.00027 0.00169 -0.00070
O2 -0.00630 0.03438 0.00733
O3 -0.03220 0.02483 -0.01974
O4 0.34221 -0.00016 -0.00374
O5 -0.00041 -0.00137 -0.00055
O6 0.00718 0.00046 0.00051
O7 -0.00024 -0.00237 0.00082
O8 0.00007 -0.00042 -0.00146
O9 -0.00053 0.00010 0.00345
O10 -0.01262 0.00005 -0.00005
O11 0.00032 -0.00160 0.00074
O12 -0.00253 0.00059 -0.00011
O13 0.00043 0.00136 0.00056
O14 -0.00629 -0.03544 0.00646
O15 -0.03328 -0.02482 -0.02073
O16 -0.01269 -0.00036 0.00000
O17 -0.00021 0.00035 0.00017
O18 -0.00252 0.00062 -0.00025
O19 0.00008 0.00243 0.00052
O20 -0.00636 -0.03379 -0.00684
O21 -0.03248 -0.02483 0.01979
O22 -0.07208 0.00010 -0.00013
O23 -0.00040 0.00007 0.00023
O24 -0.00197 0.00053 -0.00021
O25 0.00003 -0.00036 -0.00032
O26 0.00014 -0.00030 0.00162
O27 -0.00009 0.00006 -0.00409
O28 0.01044 0.00005 -0.00036
O29 0.00002 -0.00220 -0.00028
O30 0.00053 -0.00034 -0.00005
O31 0.00028 -0.00002 -0.00027
O32 -0.00634 0.03266 -0.00577
O33 -0.03233 0.02416 0.02045
O34 0.01058 0.00007 -0.00030
O35 0.00006 0.00230 -0.00100
O36 0.00046 0.00143 -0.00023
Ti1 -0.03001 0.00119 -0.00088
Ti2 -0.05350 0.00038 0.02840
Ti3 0.00582 -0.00038 0.00026
Ti4 0.00038 0.01983 -0.00995
Ti5 -0.02999 -0.00187 -0.00054
Ti6 0.00036 -0.01885 -0.01075
Ti7 0.02348 -0.00079 0.00015
Ti8 -0.04467 0.00086 -0.02573
Ti9 -0.00598 -0.00048 0.00122
Ti10 0.00002 -0.01979 0.01118
Ti11 0.02366 -0.00027 -0.00020
Ti12 -0.00010 0.02038 0.01151
Xe1 0.00006 -0.00005 -0.00002
Xe2 -0.00002 0.00005 -0.00010
Xe3 0.00003 -0.00001 0.00002
Xe4 0.00001 -0.00003 -0.00001
Xe5 -0.00003 0.00003 0.00004
Xe6 -0.00004 -0.00017 -0.00007
Xe7 -0.00002 0.00000 0.00003
Xe8 0.00004 0.00006 -0.00005
Xe9 0.00000 -0.00005 0.00012
Xe10 0.00006 -0.00002 -0.00013
Xe11 -0.00009 -0.00005 0.00001
Xe12 -0.00005 0.00003 0.00002

O4 moved by 0.00000 0.01500 0.00019; energy -115464.663719
O1 -0.00027 0.00170 -0.00069
O2 -0.00882 0.00096 0.00253
O3 -0.02472 0.00906 -0.00774
O4 0.00001 -0.12238 -0.00050
O5 -0.00041 -0.00139 -0.00056
O6 -0.00005 -0.02035 -0.00008
O7 -0.00024 -0.00236 0.00082
O8 -0.00001 0.00710 0.00019
O9 -0.00032 0.00357 -0.00008
O10 0.00026 0.00223 -0.00077
O11 0.00032 -0.00162 0.00075
O12 -0.00001 0.00485 -0.00029
O13 0.00043 0.00137 0.00056
O14 0.00840 -0.00001 -0.00187
O15 0.02426 0.00890 0.00845
O16 0.00016 0.00186 0.00078
O17 -0.00021 0.00036 0.00017
O18 0.00002 0.00499 0.00008
O19 0.00008 0.00243 0.00051
O20 0.00881 0.00084 0.00231
O21 0.02428 0.00893 -0.00816
O22 0.00034 -0.00155 -0.00018
O23 -0.00040 0.00007 0.00023
O24 0.00001 -0.00788 -0.00027
O25 0.00003 -0.00036 -0.00033
O26 0.00003 0.00725 0.00019
O27 -0.00010 0.00344 -0.00029
O28 0.00027 0.01454 -0.00018
O29 0.00002 -0.00220 -0.00028
O30 0.00005 0.02592 -0.00269
O31 0.00028 -0.00001 -0.00026
O32 -0.00842 0.00014 -0.00186
O33 -0.02443 0.00909 0.00823
O34 0.00035 0.01431 0.00036
O35 0.00006 0.00229 -0.00099
O36 0.00013 0.02660 0.00294
Ti1 0.00023 -0.00191 0.01386
Ti2 0.00060 0.03180 -0.00047
Ti3 0.00010 -0.00848 0.00015
Ti4 -0.00396 -0.00955 -0.00285
Ti5 0.00000 -0.00290 -0.01566
Ti6 0.00417 -0.00965 0.00322
Ti7 0.00000 0.00449 0.00430
Ti8 -0.00072 0.03198 -0.00017
Ti9 0.00003 -0.02418 0.00058
Ti10 0.00386 -0.00989 -0.00304
Ti11 -0.00013 0.00496 -0.00419
Ti12 -0.00416 -0.00915 0.00328
Xe1 0.00006 -0.00005 -0.00002
Xe2 0.00006 0.00004 0.00000
Xe3 0.00003 -0.00001 0.00003
Xe4 0.00004 -0.00005 -0.00006
Xe5 -0.00005 0.00002 0.00010
Xe6 -0.00005 -0.00017 -0.00008
Xe7 -0.00002 0.00000 0.00003
Xe8 -0.00004 0.00005 -0.00001
Xe9 -0.00003 -0.00005 0.00006
Xe10 0.00001 -0.00003 -0.00012
Xe11 -0.00008 -0.00005 -0.00001
Xe12 -0.00005 0.00003 0.00003

O4 moved by 0.00000 -0.01500 -0.00019; energy -115464.663727
O1 -0.00027 0.00168 -0.00070
O2 0.00868 -0.00140 -0.00207
O3 0.02424 -0.00932 0.00813
O4 0.00051 0.12178 0.00525
O5 -0.00041 -0.00135 -0.00055
O6 -0.00003 0.02135 0.00062
O7 -0.00024 -0.00237 0.00083
O8 0.00001 -0.00795 0.00000
O9 -0.00030 -0.00330 -0.00016
O10 0.00024 -0.00217 0.00070
O11 0.00032 -0.00160 0.00075
O12 -0.00004 -0.00376 0.00011
O13 0.00043 0.00135 0.00055
O14 -0.00857 -0.00179 0.00246
O15 -0.02532 -0.00897 -0.00806
O16 0.00015 -0.00251 -0.00074
O17 -0.00021 0.00035 0.00017
O18 -0.00002 -0.00361 -0.00053
O19 0.00008 0.00243 0.00052
O20 -0.00870 -0.00150 -0.00214
O21 -0.02475 -0.00957 0.00818
O22 0.00031 0.00167 -0.00016
O23 -0.00040 0.00007 0.00023
O24 0.00001 0.00887 -0.00006
O25 0.00002 -0.00036 -0.00032
O26 0.00000 -0.00777 0.00000
O27 -0.00013 -0.00343 -0.00034
O28 0.00026 -0.01381 -0.00006
O29 0.00002 -0.00221 -0.00028
O30 0.00004 -0.02550 0.00242
O31 0.00027 -0.00001 -0.00026
O32 0.00863 -0.00165 0.00234
O33 0.02450 -0.00886 -0.00861
O34 0.00031 -0.01481 -0.00049
O35 0.00006 0.00230 -0.00100
O36 -0.00012 -0.02485 -0.00356
Ti1 0.00020 0.00328 -0.01653
Ti2 0.00076 -0.03077 -0.00129
Ti3 0.00018 0.00768 0.00034
Ti4 0.00400 0.01038 0.00366
Ti5 0.00054 -0.00003 0.01340
Ti6 -0.00397 0.01022 -0.00303
Ti7 -0.00004 -0.00585 -0.00394
Ti8 -0.00084 -0.03057 -0.00093
Ti9 -0.00016 0.02318 0.00122
Ti10 -0.00403 0.01001 0.00349
Ti11 -0.00005 -0.00553 0.00373
Ti12 0.00395 0.01069 -0.00302
Xe1 0.00006 -0.00005 -0.00002
Xe2 0.00005 0.00005 -0.00019
Xe3 0.00003 0.00000 0.00004
Xe4 0.00004 0.00000 0.00003
Xe5 -0.00002 0.00003 0.00001
Xe6 -0.00004 -0.00017 -0.00008
Xe7 -0.00001 0.00000 0.00003
Xe8 -0.00004 0.00007 -0.00009
Xe9 -0.00001 -0.00008 0.00011
Xe10 0.00001 -0.00001 -0.00013
Xe11 -0.00008 -0.00003 0.00001
Xe12 -0.00004 0.00003 0.00003

O4 moved by 0.00112 0.00082 0.01494; energy -115464.663394
O1 -0.00027 0.00165 -0.00067
O2 -0.00994 0.01516 -0.00080
O3 0.02073 -0.00932 -0.00404
O4 -0.02515 -0.00746 -0.16419
O5 -0.00042 -0.00139 -0.00055
O6 -0.00051 -0.00144 0.03501
O7 -0.00023 -0.00234 0.00083
O8 -0.00035 0.00013 -0.00100
O9 -0.00401 0.00044 -0.00572
O10 0.00115 0.00101 -0.00541
O11 0.00032 -0.00159 0.00076
O12 0.00013 0.00024 -0.00149
O13 0.00045 0.00141 0.00059
O14 -0.00847 -0.01575 -0.00145
O15 0.02395 0.01051 -0.00275
O16 0.00105 -0.00086 -0.00525
O17 -0.00022 0.00037 0.00018
O18 0.00022 0.00161 -0.00156
O19 0.00006 0.00242 0.00051
O20 0.01085 0.01997 -0.00001
O21 -0.01674 -0.00605 -0.00693
O22 0.00553 0.00019 -0.01696
O23 -0.00039 0.00007 0.00022
O24 0.00012 -0.00006 -0.00216
O25 0.00002 -0.00037 -0.00031
O26 0.00034 0.00029 -0.00123
O27 0.00355 0.00032 -0.00542
O28 -0.00052 0.00142 -0.01018
O29 0.00003 -0.00220 -0.00028
O30 -0.00003 -0.02265 0.00137
O31 0.00029 -0.00001 -0.00027
O32 0.00943 -0.02055 -0.00070
O33 -0.01965 0.00723 -0.00584
O34 -0.00044 0.00086 -0.01006
O35 0.00006 0.00227 -0.00097
O36 0.00018 0.02741 0.00228
Ti1 0.00255 0.03850 0.02467
Ti2 -0.00671 0.00223 0.03513
Ti3 -0.00024 -0.00101 0.00498
Ti4 0.00167 -0.01111 0.01510
Ti5 0.00208 -0.03984 0.02242
Ti6 0.00231 0.00998 0.01545
Ti7 -0.00169 -0.00480 0.00631
Ti8 0.01428 0.00233 0.03938
Ti9 0.00043 -0.00243 0.01889
Ti10 -0.00165 -0.00866 0.01339
Ti11 -0.00178 0.00437 0.00536
Ti12 -0.00220 0.00768 0.01384
Xe1 0.00006 -0.00006 -0.00004
Xe2 0.00006 0.00007 -0.00026
Xe3 0.00006 -0.00001 0.00000
Xe4 0.00004 -0.00007 -0.00005
Xe5 -0.00001 0.00001 0.00004
Xe6 -0.00005 -0.00018 -0.00009
Xe7 -0.00002 0.00001 0.00002
Xe8 -0.00004 0.00004 -0.00009
Xe9 -0.00002 -0.00006 0.00009
Xe10 0.00001 -0.00003 -0.00014
Xe11 -0.00010 -0.00003 0.00000
Xe12 -0.00004 0.00004 0.00002

O4 moved by -0.00112 -0.00082 -0.01494; energy -115464.663344
O1 -0.00027 0.00170 -0.00071
O2 0.00977 -0.01536 0.00117
O3 -0.02085 0.00909 0.00466
O4 0.02481 0.00728 0.17150
O5 -0.00041 -0.00136 -0.00055
O6 0.00047 0.00254 -0.03614
O7 -0.00025 -0.00240 0.00081
O8 0.00034 -0.00099 0.00118
O9 0.00335 -0.00017 0.00546
O10 -0.00063 -0.00094 0.00530
O11 0.00032 -0.00162 0.00074
O12 -0.00018 0.00082 0.00131
O13 0.00042 0.00135 0.00054
O14 0.00830 0.01376 0.00194
O15 -0.02477 -0.01068 0.00335
O16 -0.00072 0.00019 0.00526
O17 -0.00020 0.00034 0.00015
O18 -0.00022 -0.00023 0.00111
O19 0.00010 0.00243 0.00052
O20 -0.01062 -0.02021 0.00014
O21 0.01580 0.00535 0.00716
O22 -0.00468 -0.00005 0.01643
O23 -0.00040 0.00007 0.00023
O24 -0.00010 0.00107 0.00182
O25 0.00002 -0.00035 -0.00034
O26 -0.00030 -0.00082 0.00139
O27 -0.00373 -0.00032 0.00478
O28 0.00103 -0.00114 0.00987
O29 0.00000 -0.00220 -0.00029
O30 0.00011 0.02300 -0.00166
O31 0.00028 -0.00002 -0.00026
O32 -0.00916 0.01867 0.00112
O33 0.01935 -0.00698 0.00568
O34 0.00108 -0.00091 0.00990
O35 0.00006 0.00233 -0.00102
O36 -0.00018 -0.02579 -0.00297
Ti1 -0.00208 -0.03707 -0.02788
Ti2 0.00749 -0.00124 -0.03713
Ti3 0.00051 0.00022 -0.00446
Ti4 -0.00153 0.01177 -0.01408
Ti5 -0.00150 0.03657 -0.02558
Ti6 -0.00200 -0.00926 -0.01506
Ti7 0.00165 0.00338 -0.00586
Ti8 -0.01460 -0.00096 -0.04054
Ti9 -0.00055 0.00149 -0.01718
Ti10 0.00138 0.00869 -0.01279
Ti11 0.00162 -0.00488 -0.00573
Ti12 0.00189 -0.00605 -0.01346
Xe1 0.00005 -0.00005 -0.00001
Xe2 0.00005 0.00002 0.00007
Xe3 -0.00001 -0.00001 0.00007
Xe4 0.00004 0.00002 0.00002
Xe5 -0.00006 0.00004 0.00007
Xe6 -0.00004 -0.00016 -0.00007
Xe7 -0.00001 -0.00001 0.00003
Xe8 -0.00003 0.00007 -0.00001
Xe9 -0.00001 -0.00007 0.00007
Xe10 0.00001 -0.00001 -0.00012
Xe11 -0.00006 -0.00005 -0.00001
Xe12 -0.00004 0.00003 0.00004

O5 moved by 0.01500 0.00000 -0.00007; energy -115464.664050
O1 -0.00028 0.00171 -0.00071
O2 -0.00002 -0.00014 0.00019
O3 -0.00006 -0.00012 0.00022
O4 0.00025 -0.00030 0.00069
O5 -0.07725 -0.26543 -0.10631
O6 -0.00006 0.00048 0.00018
O7 -0.00024 -0.00233 0.00082
O8 -0.00001 -0.00044 0.00009
O9 -0.00035 0.00014 -0.00014
O10 0.00025 0.00004 -0.00005
O11 0.00031 -0.00163 0.00075
O12 -0.00001 0.00056 -0.00006
O13 0.07484 0.26560 0.10549
O14 -0.00004 -0.00097 0.00025
O15 -0.00035 -0.00005 0.00021
O16 0.00016 -0.00033 0.00001
O17 -0.00022 0.00039 0.00018
O18 0.00000 0.00070 -0.00026
O19 0.00035 0.00281 0.00014
O20 0.00001 -0.00025 0.00005
O21 -0.00042 -0.00031 0.00004
O22 0.00032 0.00006 -0.00031
O23 -0.00039 -0.00025 0.00057
O24 0.00003 0.00047 -0.00020
O25 0.00004 -0.00038 -0.00034
O26 0.00002 -0.00028 0.00008
O27 -0.00007 0.00001 -0.00033
O28 0.00026 0.00018 -0.00018
O29 0.00000 -0.00204 0.00001
O30 0.00003 0.00004 -0.00007
O31 0.00075 -0.00028 0.00000
O32 0.00006 -0.00083 0.00020
O33 -0.00014 0.00010 -0.00017
O34 0.00033 -0.00006 -0.00012
O35 0.00004 0.00227 -0.00098
O36 0.00001 0.00106 -0.00031
Ti1 0.00024 0.00025 -0.00069
Ti2 0.00046 0.00051 -0.00071
Ti3 0.00014 -0.00045 0.00027
Ti4 0.00006 0.00033 0.00046
Ti5 0.00028 -0.00100 -0.00039
Ti6 0.00014 0.00036 0.00016
Ti7 -0.00005 -0.00069 0.00021
Ti8 -0.00055 0.00071 -0.00038
Ti9 -0.00007 -0.00055 0.00097
Ti10 -0.00012 -0.00001 0.00028
Ti11 -0.00009 -0.00023 -0.00014
Ti12 -0.00014 0.00085 0.00019
Xe1 0.00010 -0.00005 -0.00003
Xe2 0.00005 0.00005 -0.00010
Xe3 0.00021 -0.00022 0.00058
Xe4 0.00004 -0.00003 -0.00001
Xe5 0.00002 0.00011 0.00017
Xe6 -0.00001 -0.00027 -0.00034
Xe7 0.00127 0.00015 0.00008
Xe8 -0.00004 0.00006 -0.00005
Xe9 0.00012 -0.00010 -0.00006
Xe10 0.00001 -0.00002 -0.00013
Xe11 -0.00009 -0.00006 0.00002
Xe12 -0.00005 0.00003 0.00003

O5 moved by -0.01500 0.00000 0.00007; energy -115464.664022
O1 -0.00026 0.00166 -0.00069
O2 -0.00002 -0.00013 0.00019
O3 -0.00006 -0.00011 0.00022
O4 0.00025 -0.00029 0.00070
O5 0.08464 0.26558 0.10638
O6 -0.00002 0.00054 0.00019
O7 -0.00024 -0.00241 0.00084
O8 0.00000 -0.00043 0.00009
O9 -0.00035 0.00013 -0.00014
O10 0.00025 0.00004 -0.00005
O11 0.00032 -0.00160 0.00075
O12 -0.00004 0.00054 -0.00014
O13 -0.08218 -0.26575 -0.10548
O14 -0.00004 -0.00099 0.00026
O15 -0.00035 -0.00005 0.00023
O16 0.00015 -0.00034 0.00001
O17 -0.00020 0.00032 0.00016
O18 0.00000 0.00065 -0.00020
O19 -0.00018 0.00208 0.00089
O20 0.00001 -0.00024 0.00005
O21 -0.00042 -0.00030 0.00002
O22 0.00032 0.00007 -0.00030
O23 -0.00043 0.00042 -0.00015
O24 -0.00002 0.00054 -0.00016
O25 0.00001 -0.00032 -0.00032
O26 0.00002 -0.00027 0.00009
O27 -0.00007 0.00000 -0.00033
O28 0.00026 0.00018 -0.00017
O29 0.00006 -0.00237 -0.00060
O30 0.00007 0.00002 -0.00013
O31 -0.00019 0.00025 -0.00054
O32 0.00006 -0.00084 0.00021
O33 -0.00014 0.00010 -0.00016
O34 0.00033 -0.00006 -0.00011
O35 0.00008 0.00233 -0.00101
O36 0.00000 0.00103 -0.00024
Ti1 0.00019 0.00019 -0.00065
Ti2 0.00046 0.00051 -0.00072
Ti3 0.00014 -0.00034 0.00024
Ti4 0.00006 0.00034 0.00047
Ti5 0.00026 -0.00104 -0.00046
Ti6 0.00014 0.00037 0.00015
Ti7 0.00000 -0.00077 0.00026
Ti8 -0.00055 0.00070 -0.00039
Ti9 -0.00006 -0.00044 0.00094
Ti10 -0.00012 -0.00002 0.00029
Ti11 -0.00008 -0.00025 -0.00021
Ti12 -0.00014 0.00086 0.00018
Xe1 0.00001 -0.00005 -0.00001
Xe2 0.00006 0.00005 -0.00009
Xe3 -0.00015 0.00020 -0.00050
Xe4 0.00004 -0.00003 -0.00001
Xe5 -0.00009 -0.00007 -0.00007
Xe6 -0.00008 -0.00007 0.00019
Xe7 -0.00132 -0.00018 -0.00003
Xe8 -0.00004 0.00006 -0.00005
Xe9 -0.00016 -0.00003 0.00023
Xe10 0.00001 -0.00002 -0.00012
Xe11 -0.00007 -0.00002 -0.00002
Xe12 -0.00004 0.00003 0.00003

O5 moved by 0.00000 0.01500 0.00019; energy -115464.657498
O1 -0.00027 0.00176 -0.00072
O2 -0.00002 -0.00014 0.00018
O3 -0.00006 -0.00012 0.00022
O4 0.00024 -0.00031 0.00068
O5 -0.28483 -0.95920 -0.38558
O6 -0.00011 0.00036 0.00018
O7 -0.00018 -0.00232 0.00081
O8 -0.00001 -0.00042 0.00007
O9 -0.00035 0.00016 -0.00016
O10 0.00025 0.00005 -0.00005
O11 0.00032 -0.00168 0.00076
O12 0.00004 0.00065 0.00006
O13 0.28544 0.95716 0.38634
O14 -0.00005 -0.00098 0.00023
O15 -0.00035 -0.00006 0.00017
O16 0.00016 -0.00033 -0.00001
O17 -0.00024 0.00044 0.00019
O18 -0.00004 0.00074 -0.00040
O19 0.00041 0.00277 0.00016
O20 0.00001 -0.00025 0.00004
O21 -0.00042 -0.00032 0.00007
O22 0.00033 0.00005 -0.00032
O23 -0.00061 0.00013 0.00034
O24 0.00010 0.00034 -0.00021
O25 0.00005 -0.00044 -0.00036
O26 0.00002 -0.00026 0.00007
O27 -0.00007 0.00003 -0.00034
O28 0.00026 0.00019 -0.00018
O29 -0.00034 -0.00220 0.00019
O30 -0.00001 0.00012 0.00003
O31 0.00037 0.00035 -0.00063
O32 0.00006 -0.00084 0.00018
O33 -0.00014 0.00009 -0.00020
O34 0.00033 -0.00005 -0.00013
O35 0.00002 0.00226 -0.00097
O36 0.00004 0.00111 -0.00042
Ti1 0.00031 0.00034 -0.00076
Ti2 0.00046 0.00053 -0.00067
Ti3 0.00016 -0.00064 0.00030
Ti4 0.00006 0.00031 0.00046
Ti5 0.00029 -0.00091 -0.00031
Ti6 0.00014 0.00036 0.00020
Ti7 -0.00012 -0.00059 0.00014
Ti8 -0.00055 0.00074 -0.00036
Ti9 -0.00008 -0.00072 0.00099
Ti10 -0.00013 -0.00002 0.00030
Ti11 -0.00011 -0.00013 -0.00004
Ti12 -0.00014 0.00084 0.00024
Xe1 0.00004 0.00044 -0.00002
Xe2 0.00005 0.00004 -0.00010
Xe3 -0.00034 0.00055 -0.00086
Xe4 0.00004 -0.00003 -0.00002
Xe5 0.00010 0.00035 0.00049
Xe6 -0.00005 -0.00022 -0.00018
Xe7 -0.00019 0.00002 0.00002
Xe8 -0.00004 0.00006 -0.00006
Xe9 -0.00002 -0.00007 0.00006
Xe10 0.00001 -0.00002 -0.00013
Xe11 -0.00010 -0.00007 0.00003
Xe12 -0.00005 0.00003 0.00003

O5 moved by 0.00000 -0.01500 -0.00019; energy -115464.657927
O1 -0.00027 0.00164 -0.00068
O2 -0.00003 -0.00013 0.00020
O3 -0.00006 -0.00010 0.00022
O4 0.00025 -0.00028 0.00071
O5 0.25396 0.87948 0.34401
O6 0.00004 0.00066 0.00020
O7 -0.00030 -0.00242 0.00084
O8 0.00000 -0.00045 0.00010
O9 -0.00035 0.00012 -0.00012
O10 0.00025 0.00003 -0.00004
O11 0.00032 -0.00154 0.00074
O12 -0.00009 0.00046 -0.00025
O13 -0.25451 -0.87738 -0.34472
O14 -0.00004 -0.00098 0.00028
O15 -0.00034 -0.00004 0.00026
O16 0.00015 -0.00035 0.00003
O17 -0.00017 0.00025 0.00013
O18 0.00004 0.00061 -0.00006
O19 -0.00024 0.00214 0.00087
O20 0.00001 -0.00024 0.00006
O21 -0.00042 -0.00030 -0.00001
O22 0.00032 0.00008 -0.00029
O23 -0.00023 0.00001 0.00015
O24 -0.00008 0.00067 -0.00015
O25 -0.00001 -0.00026 -0.00029
O26 0.00002 -0.00028 0.00010
O27 -0.00007 -0.00002 -0.00033
O28 0.00027 0.00017 -0.00017
O29 0.00036 -0.00224 -0.00073
O30 0.00010 -0.00005 -0.00023
O31 0.00018 -0.00036 0.00009
O32 0.00006 -0.00083 0.00022
O33 -0.00015 0.00011 -0.00013
O34 0.00033 -0.00007 -0.00010
O35 0.00010 0.00233 -0.00102
O36 -0.00003 0.00098 -0.00013
Ti1 0.00013 0.00011 -0.00059
Ti2 0.00046 0.00049 -0.00075
Ti3 0.00012 -0.00015 0.00020
Ti4 0.00006 0.00036 0.00046
Ti5 0.00025 -0.00112 -0.00055
Ti6 0.00014 0.00037 0.00011
Ti7 0.00007 -0.00086 0.00032
Ti8 -0.00055 0.00068 -0.00041
Ti9 -0.00005 -0.00028 0.00091
Ti10 -0.00012 -0.00001 0.00028
Ti11 -0.00007 -0.00034 -0.00030
Ti12 -0.00014 0.00087 0.00015
Xe1 0.00007 -0.00056 -0.00003
Xe2 0.00006 0.00005 -0.00009
Xe3 0.00040 -0.00056 0.00092
Xe4 0.00004 -0.00003 -0.00001
Xe5 -0.00018 -0.00031 -0.00041
Xe6 -0.00004 -0.00011 0.00004
Xe7 0.00017 -0.00002 0.00003
Xe8 -0.00004 0.00005 -0.00004
Xe9 0.00000 -0.00006 0.00009
Xe10 0.00001 -0.00002 -0.00012
Xe11 -0.00007 -0.00001 -0.00003
Xe12 -0.00004 0.00003 0.00003

O5 moved by 0.00112 0.00082 0.01494; energy -115464.663078
O1 -0.00027 0.00171 -0.00071
O2 -0.00002 -0.00014 0.00020
O3 -0.00006 -0.00012 0.00023
O4 0.00025 -0.00030 0.00070
O5 -0.12925 -0.43793 -0.17362
O6 -0.00007 0.00045 0.00016
O7 -0.00022 -0.00232 0.00082
O8 0.00000 -0.00044 0.00010
O9 -0.00035 0.00014 -0.00013
O10 0.00025 0.00004 -0.00004
O11 0.00031 -0.00162 0.00074
O12 0.00000 0.00056 -0.00002
O13 0.12857 0.43942 0.16973
O14 -0.00004 -0.00097 0.00026
O15 -0.00034 -0.00005 0.00021
O16 0.00016 -0.00033 0.00002
O17 -0.00022 0.00039 0.00017
O18 0.00001 0.00072 -0.00024
O19 -0.00003 0.00210 0.00067
O20 0.00001 -0.00025 0.00006
O21 -0.00042 -0.00031 0.00006
O22 0.00033 0.00006 -0.00030
O23 -0.00039 -0.00002 0.00071
O24 0.00005 0.00045 -0.00020
O25 0.00003 -0.00038 -0.00034
O26 0.00002 -0.00027 0.00009
O27 -0.00007 0.00001 -0.00032
O28 0.00026 0.00018 -0.00017
O29 -0.00026 -0.00232 -0.00012
O30 0.00003 0.00004 -0.00004
O31 0.00093 -0.00085 0.00025
O32 0.00006 -0.00083 0.00021
O33 -0.00015 0.00010 -0.00017
O34 0.00033 -0.00005 -0.00011
O35 0.00004 0.00226 -0.00097
O36 0.00001 0.00109 -0.00032
Ti1 0.00026 0.00029 -0.00071
Ti2 0.00046 0.00052 -0.00072
Ti3 0.00014 -0.00046 0.00023
Ti4 0.00006 0.00033 0.00044
Ti5 0.00029 -0.00101 -0.00039
Ti6 0.00015 0.00036 0.00014
Ti7 -0.00007 -0.00065 0.00018
Ti8 -0.00055 0.00072 -0.00040
Ti9 -0.00006 -0.00057 0.00095
Ti10 -0.00013 -0.00001 0.00026
Ti11 -0.00011 -0.00024 -0.00014
Ti12 -0.00014 0.00084 0.00017
Xe1 0.00005 0.00001 0.00002
Xe2 0.00005 0.00004 -0.00010
Xe3 0.00066 -0.00060 0.00142
Xe4 0.00004 -0.00003 -0.00002
Xe5 0.00002 0.00016 0.00025
Xe6 -0.00016 0.00007 0.00075
Xe7 -0.00004 -0.00001 0.00006
Xe8 -0.00004 0.00006 -0.00005
Xe9 -0.00013 -0.00005 0.00025
Xe10 0.00001 -0.00002 -0.00013
Xe11 -0.00006 -0.00002 -0.00002
Xe12 -0.00005 0.00003 0.00003

O5 moved by -0.00112 -0.00082 -0.01494; energy -115464.663068
O1 -0.00027 0.00166 -0.00068
O2 -0.00002 -0.00013 0.00018
O3 -0.00006 -0.00011 0.00022
O4 0.00025 -0.00029 0.00069
O5 0.12549 0.42288 0.17932
O6 0.00000 0.00057 0.00021
O7 -0.00026 -0.00241 0.00083
O8 0.00000 -0.00044 0.00008
O9 -0.00034 0.00013 -0.00015
O10 0.00025 0.00004 -0.00006
O11 0.00032 -0.00159 0.00076
O12 -0.00005 0.00053 -0.00017
O13 -0.12479 -0.42439 -0.17529
O14 -0.00004 -0.00098 0.00025
O15 -0.00035 -0.00005 0.00023
O16 0.00015 -0.00034 0.00000
O17 -0.00020 0.00033 0.00016
O18 -0.00001 0.00063 -0.00021
O19 0.00019 0.00274 0.00036
O20 0.00001 -0.00024 0.00004
O21 -0.00041 -0.00030 0.00001
O22 0.00032 0.00007 -0.00031
O23 -0.00042 0.00017 -0.00026
O24 -0.00003 0.00057 -0.00016
O25 0.00001 -0.00032 -0.00031
O26 0.00002 -0.00028 0.00008
O27 -0.00008 0.00000 -0.00034
O28 0.00026 0.00018 -0.00018
O29 0.00033 -0.00207 -0.00047
O30 0.00007 0.00002 -0.00016
O31 -0.00040 0.00087 -0.00082
O32 0.00006 -0.00084 0.00020
O33 -0.00014 0.00010 -0.00016
O34 0.00033 -0.00006 -0.00012
O35 0.00007 0.00233 -0.00102
O36 0.00001 0.00100 -0.00023
Ti1 0.00018 0.00015 -0.00063
Ti2 0.00046 0.00050 -0.00071
Ti3 0.00014 -0.00032 0.00027
Ti4 0.00006 0.00034 0.00049
Ti5 0.00025 -0.00103 -0.00047
Ti6 0.00014 0.00037 0.00017
Ti7 0.00002 -0.00080 0.00028
Ti8 -0.00055 0.00070 -0.00037
Ti9 -0.00006 -0.00041 0.00095
Ti10 -0.00012 -0.00001 0.00031
Ti11 -0.00007 -0.00024 -0.00021
Ti12 -0.00014 0.00086 0.00020
Xe1 0.00006 -0.00011 -0.00006
Xe2 0.00006 0.00005 -0.00009
Xe3 -0.00056 0.00056 -0.00127
Xe4 0.00004 -0.00003 -0.00001
Xe5 -0.00009 -0.00011 -0.00015
Xe6 0.00008 -0.00043 -0.00096
Xe7 0.00002 0.00001 -0.00001
Xe8 -0.00004 0.00005 -0.00004
Xe9 0.00010 -0.00008 -0.00009
Xe10 0.00001 -0.00002 -0.00012
Xe11 -0.00010 -0.00006 0.00002
Xe12 -0.00004 0.00003 0.00003

O6 moved by 0.01500 0.00000 -0.00007; energy -115464.664276
O1 -0.00027 0.00169 -0.00069
O2 -0.00001 -0.00063 -0.00056
O3 0.00620 -0.00847 -0.00934
O4 -0.00698 -0.00029 0.00047
O5 -0.00043 -0.00145 -0.00058
O6 -0.04842 0.00031 0.00249
O7 -0.00020 -0.00230 0.00079
O8 0.00010 -0.00043 0.00038
O9 -0.00048 0.00013 -0.00047
O10 0.00275 0.00007 -0.00001
O11 0.00032 -0.00160 0.00075
O12 0.00081 0.00059 -0.00006
O13 0.00045 0.00143 0.00058
O14 -0.00002 -0.00047 -0.00047
O15 0.00595 0.00853 -0.00908
O16 0.00266 -0.00035 0.00005
O17 -0.00021 0.00036 0.00017
O18 0.00083 0.00063 -0.00024
O19 0.00008 0.00243 0.00051
O20 0.00000 0.00028 0.00081
O21 0.00608 0.00841 0.00992
O22 0.00232 0.00006 -0.00028
O23 -0.00039 0.00007 0.00022
O24 0.00357 0.00058 -0.00005
O25 0.00002 -0.00036 -0.00033
O26 0.00017 -0.00025 -0.00020
O27 -0.00005 -0.00001 0.00002
O28 -0.00018 0.00004 -0.00041
O29 0.00002 -0.00220 -0.00028
O30 -0.00127 -0.00049 -0.00025
O31 0.00027 -0.00001 -0.00026
O32 0.00007 -0.00139 0.00095
O33 0.00628 -0.00886 0.00956
O34 -0.00011 0.00010 -0.00036
O35 0.00005 0.00222 -0.00096
O36 -0.00138 0.00095 -0.00011
Ti1 0.02153 -0.00193 -0.00197
Ti2 0.00014 0.00048 0.00340
Ti3 -0.00093 -0.00042 0.00016
Ti4 0.00040 -0.00251 -0.00060
Ti5 0.02170 0.00090 -0.00230
Ti6 0.00050 0.00323 -0.00082
Ti7 -0.01158 -0.00085 0.00021
Ti8 -0.00073 0.00077 -0.00460
Ti9 0.00107 -0.00030 0.00094
Ti10 -0.00004 0.00269 0.00129
Ti11 -0.01166 -0.00012 -0.00025
Ti12 -0.00006 -0.00188 0.00114
Xe1 0.00005 -0.00005 -0.00003
Xe2 0.00006 0.00005 -0.00009
Xe3 0.00000 0.00002 0.00008
Xe4 0.00004 -0.00003 -0.00001
Xe5 0.00041 0.00049 -0.00085
Xe6 -0.00004 -0.00017 -0.00008
Xe7 -0.00001 0.00001 0.00005
Xe8 -0.00004 0.00006 -0.00005
Xe9 0.00081 0.00021 0.00181
Xe10 0.00001 -0.00002 -0.00013
Xe11 -0.00008 -0.00001 -0.00001
Xe12 -0.00004 0.00003 0.00003

O6 moved by -0.01500 0.00000 0.00007; energy -115464.664277
O1 -0.00027 0.00169 -0.00070
O2 -0.00002 0.00039 0.00094
O3 -0.00644 0.00844 0.01004
O4 0.00747 -0.00030 0.00068
O5 -0.00039 -0.00130 -0.00052
O6 0.04829 0.00065 0.00069
O7 -0.00028 -0.00243 0.00085
O8 -0.00013 -0.00042 -0.00021
O9 -0.00027 0.00015 0.00020
O10 -0.00226 0.00004 -0.00005
O11 0.00032 -0.00161 0.00075
O12 -0.00086 0.00058 -0.00013
O13 0.00042 0.00129 0.00054
O14 -0.00006 -0.00152 0.00099
O15 -0.00675 -0.00884 0.00976
O16 -0.00235 -0.00034 0.00001
O17 -0.00021 0.00035 0.00017
O18 -0.00084 0.00067 -0.00021
O19 0.00008 0.00243 0.00052
O20 0.00001 -0.00075 -0.00070
O21 -0.00681 -0.00882 -0.00959
O22 -0.00167 0.00007 -0.00032
O23 -0.00041 0.00007 0.00024
O24 -0.00354 0.00040 -0.00027
O25 0.00002 -0.00036 -0.00032
O26 -0.00010 -0.00027 0.00037
O27 -0.00004 0.00002 -0.00068
O28 0.00070 0.00015 -0.00018
O29 0.00002 -0.00220 -0.00029
O30 0.00137 0.00046 0.00012
O31 0.00028 -0.00002 -0.00027
O32 0.00004 -0.00032 -0.00054
O33 -0.00645 0.00886 -0.00964
O34 0.00077 -0.00004 -0.00010
O35 0.00007 0.00238 -0.00103
O36 0.00139 0.00125 -0.00037
Ti1 -0.02106 0.00042 -0.00095
Ti2 0.00070 0.00055 -0.00488
Ti3 0.00120 -0.00038 0.00029
Ti4 -0.00015 0.00310 0.00151
Ti5 -0.02114 -0.00094 -0.00010
Ti6 -0.00009 -0.00243 0.00113
Ti7 0.01154 -0.00067 0.00022
Ti8 -0.00030 0.00065 0.00377
Ti9 -0.00119 -0.00070 0.00094
Ti10 -0.00033 -0.00280 -0.00073
Ti11 0.01149 -0.00028 -0.00014
Ti12 -0.00035 0.00366 -0.00076
Xe1 0.00006 -0.00006 -0.00001
Xe2 0.00005 0.00005 -0.00009
Xe3 0.00005 -0.00004 -0.00002
Xe4 0.00003 -0.00003 -0.00001
Xe5 -0.00048 -0.00043 0.00095
Xe6 -0.00005 -0.00017 -0.00008
Xe7 -0.00003 -0.00002 0.00001
Xe8 -0.00003 0.00006 -0.00005
Xe9 -0.00085 -0.00035 -0.00167
Xe10 0.00001 -0.00002 -0.00013
Xe11 -0.00008 -0.00007 0.00001
Xe12 -0.00004 0.00003 0.00003

O6 moved by 0.00000 0.01500 0.00019; energy -115464.662144
O1 -0.00027 0.00169 -0.00069
O2 -0.00054 -0.00596 0.00171
O3 -0.03414 0.00055 0.01783
O4 0.00027 -0.02113 -0.00006
O5 -0.00045 -0.00152 -0.00060
O6 -0.00029 -0.33305 -0.01296
O7 -0.00018 -0.00230 0.00078
O8 0.00001 0.01441 0.00029
O9 -0.00027 0.00766 0.00000
O10 0.00026 0.00432 0.00062
O11 0.00032 -0.00161 0.00075
O12 -0.00002 0.00948 0.00067
O13 0.00046 0.00150 0.00060
O14 0.00047 -0.00666 -0.00140
O15 0.03327 0.00114 -0.01724
O16 0.00012 0.00399 -0.00052
O17 -0.00021 0.00035 0.00017
O18 0.00003 0.00968 -0.00073
O19 0.00008 0.00243 0.00051
O20 0.00054 -0.00607 0.00156
O21 0.03375 0.00040 0.01734
O22 0.00035 -0.00833 -0.00039
O23 -0.00041 0.00007 0.00023
O24 -0.00009 -0.01695 -0.00045
O25 0.00003 -0.00036 -0.00032
O26 0.00001 0.01451 0.00030
O27 -0.00013 0.00752 -0.00025
O28 0.00039 0.02598 0.02539
O29 0.00002 -0.00220 -0.00028
O30 0.00054 0.07627 -0.00286
O31 0.00028 -0.00001 -0.00027
O32 -0.00046 -0.00653 -0.00145
O33 -0.03408 0.00164 -0.01762
O34 0.00025 0.02593 -0.02466
O35 0.00004 0.00221 -0.00095
O36 0.00015 0.07671 0.00413
Ti1 -0.00080 0.11058 0.07732
Ti2 0.00040 0.02314 -0.00036
Ti3 0.00006 -0.01674 0.00002
Ti4 -0.01028 -0.01202 -0.01237
Ti5 -0.00008 0.10036 -0.06618
Ti6 0.01034 -0.01249 0.01259
Ti7 0.00016 0.00638 0.01088
Ti8 -0.00047 0.02331 -0.00004
Ti9 0.00029 -0.08096 -0.00013
Ti10 0.01010 -0.01238 -0.01263
Ti11 0.00002 0.00692 -0.01061
Ti12 -0.01026 -0.01189 0.01264
Xe1 0.00006 -0.00005 -0.00003
Xe2 0.00006 0.00005 -0.00010
Xe3 0.00016 -0.00009 -0.00011
Xe4 0.00004 -0.00003 -0.00003
Xe5 0.00017 0.00050 -0.00056
Xe6 -0.00005 -0.00017 -0.00008
Xe7 -0.00003 0.00000 0.00003
Xe8 -0.00004 0.00005 -0.00003
Xe9 0.00027 -0.00016 0.00071
Xe10 0.00001 -0.00003 -0.00010
Xe11 -0.00011 -0.00010 -0.00002
Xe12 -0.00005 0.00003 0.00003

O6 moved by 0.00000 -0.01500 -0.00019; energy -115464.662129
O1 -0.00027 0.00169 -0.00070
O2 0.00050 0.00561 -0.00132
O3 0.03369 -0.00102 -0.01743
O4 0.00023 0.02055 0.00075
O5 -0.00037 -0.00122 -0.00050
O6 0.00028 0.33429 -0.00493
O7 -0.00029 -0.00243 0.00087
O8 -0.00001 -0.01527 -0.00009
O9 -0.00026 -0.00738 -0.00024
O10 0.00024 -0.00426 -0.00074
O11 0.00032 -0.00161 0.00075
O12 -0.00003 -0.00842 -0.00091
O13 0.00040 0.00123 0.00052
O14 -0.00055 0.00476 0.00193
O15 -0.03429 -0.00100 0.01763
O16 0.00019 -0.00463 0.00051
O17 -0.00021 0.00035 0.00017
O18 -0.00003 -0.00827 0.00023
O19 0.00008 0.00243 0.00052
O20 -0.00052 0.00550 -0.00145
O21 -0.03427 -0.00126 -0.01732
O22 0.00030 0.00846 -0.00023
O23 -0.00040 0.00007 0.00023
O24 0.00010 0.01794 -0.00003
O25 0.00002 -0.00036 -0.00033
O26 0.00001 -0.01504 -0.00010
O27 -0.00018 -0.00751 -0.00039
O28 0.00014 -0.02530 -0.02527
O29 0.00002 -0.00220 -0.00029
O30 -0.00045 -0.07539 0.00254
O31 0.00027 -0.00002 -0.00026
O32 0.00058 0.00493 0.00187
O33 0.03411 -0.00119 0.01725
O34 0.00042 -0.02638 0.02490
O35 0.00007 0.00238 -0.00104
O36 -0.00014 -0.07542 -0.00482
Ti1 0.00122 -0.09889 -0.06925
Ti2 0.00035 -0.02211 -0.00099
Ti3 0.00022 0.01594 0.00059
Ti4 0.01027 0.01280 0.01323
Ti5 0.00058 -0.11390 0.07446
Ti6 -0.01018 0.01312 -0.01234
Ti7 -0.00021 -0.00766 -0.01026
Ti8 -0.00047 -0.02189 -0.00065
Ti9 -0.00042 0.07997 0.00172
Ti10 -0.01021 0.01245 0.01313
Ti11 -0.00019 -0.00756 0.01041
Ti12 0.01011 0.01350 -0.01233
Xe1 0.00006 -0.00006 -0.00002
Xe2 0.00006 0.00004 -0.00009
Xe3 -0.00011 0.00008 0.00018
Xe4 0.00004 -0.00003 0.00000
Xe5 -0.00024 -0.00044 0.00068
Xe6 -0.00004 -0.00017 -0.00008
Xe7 0.00000 0.00000 0.00002
Xe8 -0.00004 0.00006 -0.00007
Xe9 -0.00030 0.00003 -0.00053
Xe10 0.00001 -0.00001 -0.00015
Xe11 -0.00005 0.00002 0.00002
Xe12 -0.00004 0.00003 0.00003

O6 moved by 0.00112 0.00082 0.01494; energy -115464.662427
O1 -0.00027 0.00169 -0.00068
O2 -0.00081 0.00103 0.00068
O3 -0.00846 0.00150 -0.00019
O4 -0.00019 -0.00228 0.03688
O5 -0.00042 -0.00140 -0.00058
O6 -0.00382 -0.01912 -0.29604
O7 -0.00022 -0.00222 0.00082
O8 0.00030 0.00058 0.00063
O9 0.00117 0.00066 -0.00137
O10 0.00043 0.00060 -0.00137
O11 0.00032 -0.00161 0.00077
O12 -0.00002 0.00054 -0.00272
O13 0.00044 0.00138 0.00057
O14 -0.00074 -0.00293 0.00050
O15 -0.00409 -0.00150 -0.00255
O16 0.00032 -0.00028 -0.00139
O17 -0.00021 0.00035 0.00018
O18 0.00005 0.00193 -0.00284
O19 0.00006 0.00244 0.00051
O20 0.00080 0.00099 0.00064
O21 0.00890 0.00263 0.00108
O22 0.00046 -0.00048 -0.00230
O23 -0.00039 0.00007 0.00022
O24 0.00011 -0.00061 -0.00546
O25 0.00002 -0.00036 -0.00031
O26 -0.00026 0.00072 0.00059
O27 -0.00161 0.00053 -0.00153
O28 0.00024 0.00480 0.00363
O29 0.00004 -0.00222 -0.00028
O30 -0.00028 0.00895 -0.01230
O31 0.00027 -0.00001 -0.00026
O32 0.00077 -0.00287 0.00054
O33 0.00452 -0.00263 -0.00166
O34 0.00030 -0.00118 0.00021
O35 0.00005 0.00212 -0.00096
O36 -0.00015 0.00295 -0.01214
Ti1 0.00182 0.14058 0.14297
Ti2 0.00830 0.00205 -0.00166
Ti3 0.00005 -0.00152 0.00495
Ti4 -0.00264 -0.00208 -0.00037
Ti5 0.00117 -0.12975 0.12967
Ti6 -0.00122 0.00104 0.00111
Ti7 -0.00074 0.00164 0.00947
Ti8 -0.00844 0.00229 -0.00185
Ti9 0.00010 -0.00602 0.00302
Ti10 0.00261 -0.00202 -0.00041
Ti11 -0.00078 -0.00191 0.00750
Ti12 0.00126 0.00116 0.00125
Xe1 0.00007 -0.00006 -0.00004
Xe2 0.00006 0.00005 -0.00013
Xe3 0.00022 -0.00013 -0.00014
Xe4 0.00004 -0.00003 -0.00001
Xe5 -0.00044 -0.00043 0.00091
Xe6 -0.00005 -0.00018 -0.00009
Xe7 0.00000 0.00003 0.00004
Xe8 -0.00004 0.00006 -0.00006
Xe9 0.00135 0.00034 0.00256
Xe10 0.00002 -0.00003 -0.00013
Xe11 -0.00016 0.00002 -0.00014
Xe12 -0.00004 0.00004 0.00002

O6 moved by -0.00112 -0.00082 -0.01494; energy -115464.662448
O1 -0.00026 0.00168 -0.00070
O2 0.00076 -0.00128 -0.00031
O3 0.00827 -0.00176 0.00059
O4 0.00066 0.00161 -0.03424
O5 -0.00040 -0.00135 -0.00052
O6 0.00422 0.01776 0.29089
O7 -0.00025 -0.00252 0.00082
O8 -0.00032 -0.00141 -0.00046
O9 -0.00185 -0.00037 0.00109
O10 0.00007 -0.00052 0.00128
O11 0.00032 -0.00160 0.00074
O12 -0.00003 0.00058 0.00254
O13 0.00042 0.00134 0.00054
O14 0.00065 0.00092 -0.00001
O15 0.00346 0.00144 0.00288
O16 -0.00001 -0.00038 0.00141
O17 -0.00020 0.00035 0.00016
O18 -0.00005 -0.00055 0.00239
O19 0.00010 0.00241 0.00052
O20 -0.00077 -0.00146 -0.00055
O21 -0.00963 -0.00324 -0.00103
O22 0.00019 0.00059 0.00166
O23 -0.00041 0.00007 0.00024
O24 -0.00010 0.00157 0.00509
O25 0.00003 -0.00036 -0.00034
O26 0.00031 -0.00123 -0.00042
O27 0.00146 -0.00051 0.00087
O28 0.00029 -0.00443 -0.00398
O29 0.00000 -0.00219 -0.00028
O30 0.00039 -0.00874 0.01188
O31 0.00028 -0.00002 -0.00026
O32 -0.00064 0.00115 -0.00015
O33 -0.00485 0.00285 0.00126
O34 0.00036 0.00113 -0.00053
O35 0.00007 0.00247 -0.00104
O36 0.00017 -0.00072 0.01147
Ti1 -0.00164 -0.13183 -0.14095
Ti2 -0.00728 -0.00098 0.00030
Ti3 0.00022 0.00070 -0.00446
Ti4 0.00276 0.00272 0.00130
Ti5 -0.00086 0.12160 -0.12899
Ti6 0.00154 -0.00032 -0.00074
Ti7 0.00069 -0.00305 -0.00898
Ti8 0.00724 -0.00083 0.00114
Ti9 -0.00023 0.00488 -0.00116
Ti10 -0.00285 0.00196 0.00098
Ti11 0.00061 0.00142 -0.00788
Ti12 -0.00157 0.00053 -0.00081
Xe1 0.00004 -0.00004 0.00000
Xe2 0.00005 0.00005 -0.00006
Xe3 -0.00016 0.00011 0.00021
Xe4 0.00004 -0.00003 -0.00001
Xe5 0.00038 0.00050 -0.00082
Xe6 -0.00004 -0.00016 -0.00007
Xe7 -0.00003 -0.00004 0.00002
Xe8 -0.00004 0.00005 -0.00004
Xe9 -0.00144 -0.00048 -0.00248
Xe10 0.00000 -0.00001 -0.00012
Xe11 0.00000 -0.00010 0.00014
Xe12 -0.00005 0.00002 0.00004

O7 moved by 0.01500 0.00000 -0.00007; energy -115464.664603
O1 -0.00027 0.00167 -0.00069
O2 -0.00002 -0.00013 0.00020
O3 -0.00006 -0.00011 0.00023
O4 0.00025 -0.00029 0.00070
O5 -0.00041 -0.00132 -0.00053
O6 0.00000 0.00055 0.00020
O7 -0.00430 -0.02529 0.01038
O8 0.00000 -0.00042 0.00009
O9 -0.00035 0.00013 -0.00013
O10 0.00025 0.00004 -0.00004
O11 0.00032 -0.00161 0.00075
O12 -0.00004 0.00055 -0.00011
O13 0.00028 0.00130 0.00054
O14 -0.00004 -0.00099 0.00026
O15 -0.00034 -0.00005 0.00024
O16 0.00015 -0.00034 0.00002
O17 -0.00021 0.00035 0.00016
O18 -0.00001 0.00065 -0.00020
O19 0.00104 0.00244 0.00248
O20 0.00001 -0.00024 0.00005
O21 -0.00042 -0.00030 0.00003
O22 0.00032 0.00007 -0.00030
O23 0.00049 -0.00033 -0.00092
O24 -0.00001 0.00052 -0.00016
O25 0.00002 -0.00035 -0.00032
O26 0.00002 -0.00026 0.00009
O27 -0.00007 0.00000 -0.00033
O28 0.00026 0.00018 -0.00017
O29 -0.00010 -0.00244 -0.00065
O30 0.00008 0.00001 -0.00014
O31 0.00057 -0.00019 -0.00078
O32 0.00006 -0.00084 0.00021
O33 -0.00015 0.00010 -0.00015
O34 0.00033 -0.00006 -0.00011
O35 0.00066 0.02647 -0.00994
O36 0.00002 0.00102 -0.00023
Ti1 0.00018 0.00018 -0.00063
Ti2 0.00046 0.00051 -0.00073
Ti3 0.00014 -0.00036 0.00023
Ti4 0.00006 0.00034 0.00045
Ti5 0.00025 -0.00104 -0.00048
Ti6 0.00014 0.00037 0.00015
Ti7 0.00001 -0.00076 0.00023
Ti8 -0.00055 0.00070 -0.00040
Ti9 -0.00007 -0.00044 0.00094
Ti10 -0.00012 -0.00002 0.00027
Ti11 -0.00007 -0.00024 -0.00023
Ti12 -0.00014 0.00086 0.00018
Xe1 0.00004 -0.00003 -0.00005
Xe2 0.00006 0.00005 -0.00009
Xe3 0.00003 -0.00001 0.00004
Xe4 0.00004 -0.00003 -0.00001
Xe5 0.00104 0.00001 -0.00143
Xe6 -0.00005 -0.00017 -0.00008
Xe7 0.00002 0.00003 0.00003
Xe8 -0.00004 0.00006 -0.00005
Xe9 0.00028 -0.00070 0.00084
Xe10 0.00001 -0.00002 -0.00013
Xe11 0.00004 0.00014 0.00023
Xe12 -0.00002 0.00003 0.00002

O7 moved by -0.01500 0.00000 0.00007; energy -115464.664605
O1 -0.00027 0.00169 -0.00070
O2 -0.00002 -0.00013 0.00018
O3 -0.00007 -0.00012 0.00021
O4 0.00025 -0.00030 0.00069
O5 -0.00041 -0.00143 -0.00057
O6 -0.00008 0.00044 0.00018
O7 0.00495 0.03359 -0.01364
O8 0.00000 -0.00042 0.00008
O9 -0.00034 0.00014 -0.00015
O10 0.00025 0.00004 -0.00005
O11 0.00032 -0.00161 0.00075
O12 -0.00001 0.00057 -0.00008
O13 0.00059 0.00144 0.00058
O14 -0.00004 -0.00099 0.00025
O15 -0.00035 -0.00006 0.00020
O16 0.00016 -0.00033 0.00000
O17 -0.00020 0.00035 0.00017
O18 0.00001 0.00070 -0.00026
O19 -0.00091 0.00242 -0.00154
O20 0.00001 -0.00024 0.00004
O21 -0.00041 -0.00031 0.00004
O22 0.00033 0.00006 -0.00032
O23 -0.00126 0.00044 0.00132
O24 0.00004 0.00046 -0.00021
O25 0.00002 -0.00036 -0.00033
O26 0.00002 -0.00026 0.00008
O27 -0.00008 0.00001 -0.00034
O28 0.00026 0.00018 -0.00018
O29 0.00014 -0.00197 0.00009
O30 0.00002 0.00007 -0.00005
O31 0.00000 0.00015 0.00024
O32 0.00006 -0.00085 0.00019
O33 -0.00014 0.00010 -0.00018
O34 0.00033 -0.00005 -0.00012
O35 -0.00174 -0.03487 0.01297
O36 0.00000 0.00107 -0.00031
Ti1 0.00025 0.00027 -0.00070
Ti2 0.00046 0.00052 -0.00069
Ti3 0.00013 -0.00044 0.00026
Ti4 0.00006 0.00033 0.00047
Ti5 0.00029 -0.00100 -0.00039
Ti6 0.00014 0.00036 0.00018
Ti7 -0.00005 -0.00070 0.00024
Ti8 -0.00055 0.00072 -0.00037
Ti9 -0.00006 -0.00056 0.00095
Ti10 -0.00012 -0.00002 0.00030
Ti11 -0.00011 -0.00023 -0.00013
Ti12 -0.00014 0.00085 0.00021
Xe1 0.00007 -0.00007 0.00000
Xe2 0.00006 0.00005 -0.00009
Xe3 0.00003 0.00000 0.00003
Xe4 0.00004 -0.00003 -0.00001
Xe5 -0.00113 0.00004 0.00159
Xe6 -0.00004 -0.00017 -0.00008
Xe7 -0.00006 -0.00004 0.00002
Xe8 -0.00004 0.00006 -0.00005
Xe9 -0.00032 0.00057 -0.00067
Xe10 0.00001 -0.00002 -0.00013
Xe11 -0.00020 -0.00021 -0.00022
Xe12 -0.00007 0.00003 0.00004

O7 moved by 0.00000 0.01500 0.00019; energy -115464.657034
O1 -0.00027 0.00179 -0.00072
O2 -0.00003 -0.00013 0.00021
O3 -0.00007 -0.00010 0.00025
O4 0.00025 -0.00029 0.00072
O5 -0.00037 -0.00133 -0.00051
O6 0.00003 0.00056 0.00033
O7 -0.02994 -1.03195 0.40056
O8 0.00000 -0.00044 0.00010
O9 -0.00034 0.00013 -0.00013
O10 0.00025 0.00005 -0.00004
O11 0.00033 -0.00172 0.00076
O12 0.00000 0.00061 -0.00018
O13 0.00034 0.00126 0.00051
O14 -0.00005 -0.00098 0.00028
O15 -0.00035 -0.00006 0.00027
O16 0.00016 -0.00035 0.00002
O17 -0.00023 0.00040 0.00019
O18 0.00001 0.00056 -0.00022
O19 0.00104 0.00247 0.00172
O20 0.00002 -0.00024 0.00007
O21 -0.00041 -0.00029 0.00005
O22 0.00032 0.00007 -0.00028
O23 -0.00069 0.00064 0.00090
O24 -0.00005 0.00056 -0.00005
O25 0.00003 -0.00039 -0.00034
O26 0.00002 -0.00027 0.00010
O27 -0.00008 0.00000 -0.00035
O28 0.00026 0.00019 -0.00016
O29 -0.00012 -0.00202 -0.00033
O30 0.00002 0.00011 -0.00015
O31 -0.00034 0.00003 0.00021
O32 0.00006 -0.00083 0.00022
O33 -0.00014 0.00009 -0.00013
O34 0.00033 -0.00007 -0.00010
O35 0.03041 1.03022 -0.40270
O36 -0.00001 0.00093 -0.00027
Ti1 0.00020 0.00007 -0.00073
Ti2 0.00046 0.00050 -0.00076
Ti3 0.00009 -0.00032 0.00031
Ti4 0.00006 0.00033 0.00044
Ti5 0.00023 -0.00092 -0.00056
Ti6 0.00014 0.00038 0.00013
Ti7 -0.00001 -0.00089 0.00020
Ti8 -0.00056 0.00070 -0.00043
Ti9 -0.00002 -0.00045 0.00099
Ti10 -0.00012 -0.00003 0.00026
Ti11 -0.00005 -0.00014 -0.00029
Ti12 -0.00014 0.00088 0.00016
Xe1 0.00007 0.00004 -0.00004
Xe2 0.00006 0.00005 -0.00010
Xe3 0.00003 -0.00003 0.00004
Xe4 0.00004 -0.00003 -0.00002
Xe5 -0.00039 0.00002 0.00047
Xe6 -0.00005 -0.00018 -0.00008
Xe7 0.00003 0.00029 -0.00009
Xe8 -0.00004 0.00006 -0.00005
Xe9 -0.00036 0.00026 -0.00045
Xe10 0.00001 -0.00002 -0.00013
Xe11 0.00004 0.00007 0.00025
Xe12 0.00000 0.00017 -0.00035

O7 moved by 0.00000 -0.01500 -0.00019; energy -115464.657541
O1 -0.00026 0.00158 -0.00068
O2 -0.00002 -0.00014 0.00015
O3 -0.00005 -0.00013 0.00019
O4 0.00025 -0.00030 0.00067
O5 -0.00046 -0.00144 -0.00059
O6 -0.00011 0.00044 0.00005
O7 0.02605 0.93938 -0.35465
O8 0.00000 -0.00043 0.00006
O9 -0.00035 0.00014 -0.00015
O10 0.00025 0.00004 -0.00006
O11 0.00031 -0.00149 0.00073
O12 -0.00005 0.00049 -0.00001
O13 0.00054 0.00151 0.00063
O14 -0.00004 -0.00098 0.00022
O15 -0.00034 -0.00004 0.00016
O16 0.00016 -0.00032 -0.00001
O17 -0.00020 0.00033 0.00015
O18 -0.00001 0.00079 -0.00023
O19 -0.00085 0.00244 -0.00065
O20 0.00001 -0.00025 0.00001
O21 -0.00042 -0.00032 0.00002
O22 0.00032 0.00006 -0.00033
O23 -0.00013 -0.00051 -0.00045
O24 0.00007 0.00044 -0.00030
O25 0.00001 -0.00031 -0.00032
O26 0.00002 -0.00026 0.00006
O27 -0.00007 0.00001 -0.00032
O28 0.00026 0.00017 -0.00020
O29 0.00015 -0.00242 -0.00026
O30 0.00008 -0.00004 -0.00004
O31 0.00096 -0.00006 -0.00079
O32 0.00006 -0.00083 0.00017
O33 -0.00015 0.00011 -0.00020
O34 0.00033 -0.00005 -0.00014
O35 -0.02688 -0.93771 0.35650
O36 0.00002 0.00117 -0.00028
Ti1 0.00024 0.00038 -0.00062
Ti2 0.00045 0.00053 -0.00064
Ti3 0.00018 -0.00047 0.00020
Ti4 0.00006 0.00034 0.00050
Ti5 0.00031 -0.00112 -0.00030
Ti6 0.00015 0.00035 0.00020
Ti7 -0.00005 -0.00056 0.00026
Ti8 -0.00054 0.00072 -0.00033
Ti9 -0.00011 -0.00055 0.00091
Ti10 -0.00012 0.00000 0.00032
Ti11 -0.00013 -0.00033 -0.00006
Ti12 -0.00014 0.00083 0.00024
Xe1 0.00005 -0.00016 0.00000
Xe2 0.00006 0.00004 -0.00009
Xe3 0.00003 0.00002 0.00003
Xe4 0.00004 -0.00003 0.00000
Xe5 0.00033 0.00002 -0.00038
Xe6 -0.00004 -0.00016 -0.00008
Xe7 -0.00006 -0.00033 0.00014
Xe8 -0.00004 0.00006 -0.00004
Xe9 0.00031 -0.00036 0.00059
Xe10 0.00001 -0.00002 -0.00012
Xe11 -0.00022 -0.00016 -0.00029
Xe12 -0.00009 -0.00011 0.00043

O7 moved by 0.00112 0.00082 0.01494; energy -115464.663785
O1 -0.00027 0.00165 -0.00070
O2 -0.00002 -0.00014 0.00020
O3 -0.00007 -0.00012 0.00023
O4 0.00025 -0.00030 0.00070
O5 -0.00042 -0.00140 -0.00056
O6 -0.00006 0.00047 0.00020
O7 0.00899 0.31813 -0.13445
O8 0.00000 -0.00044 0.00010
O9 -0.00034 0.00014 -0.00013
O10 0.00025 0.00004 -0.00004
O11 0.00032 -0.00158 0.00074
O12 -0.00002 0.00055 -0.00007
O13 0.00045 0.00141 0.00061
O14 -0.00004 -0.00097 0.00027
O15 -0.00036 -0.00005 0.00022
O16 0.00016 -0.00033 0.00002
O17 -0.00021 0.00035 0.00016
O18 -0.00001 0.00070 -0.00024
O19 0.00148 0.00257 0.00299
O20 0.00001 -0.00025 0.00006
O21 -0.00041 -0.00031 0.00005
O22 0.00032 0.00006 -0.00030
O23 -0.00151 0.00039 0.00137
O24 0.00002 0.00048 -0.00020
O25 0.00002 -0.00034 -0.00032
O26 0.00002 -0.00027 0.00010
O27 -0.00008 0.00001 -0.00032
O28 0.00026 0.00018 -0.00016
O29 -0.00017 -0.00275 -0.00072
O30 0.00004 0.00004 -0.00005
O31 0.00005 0.00016 0.00015
O32 0.00006 -0.00083 0.00021
O33 -0.00014 0.00010 -0.00016
O34 0.00033 -0.00006 -0.00010
O35 -0.00857 -0.31761 0.12762
O36 0.00002 0.00107 -0.00028
Ti1 0.00024 0.00025 -0.00073
Ti2 0.00046 0.00051 -0.00073
Ti3 0.00015 -0.00042 0.00024
Ti4 0.00006 0.00034 0.00043
Ti5 0.00027 -0.00102 -0.00043
Ti6 0.00014 0.00036 0.00013
Ti7 -0.00004 -0.00069 0.00021
Ti8 -0.00055 0.00071 -0.00041
Ti9 -0.00008 -0.00053 0.00092
Ti10 -0.00012 -0.00001 0.00026
Ti11 -0.00009 -0.00024 -0.00016
Ti12 -0.00014 0.00085 0.00016
Xe1 0.00007 -0.00007 0.00004
Xe2 0.00006 0.00005 -0.00009
Xe3 0.00003 -0.00001 0.00003
Xe4 0.00004 -0.00003 -0.00001
Xe5 -0.00126 -0.00002 0.00145
Xe6 -0.00005 -0.00017 -0.00009
Xe7 -0.00003 -0.00015 0.00010
Xe8 -0.00004 0.00006 -0.00005
Xe9 0.00053 -0.00092 0.00106
Xe10 0.00001 -0.00002 -0.00013
Xe11 0.00015 0.00038 0.00051
Xe12 -0.00006 0.00000 0.00013

O7 moved by -0.00112 -0.00082 -0.01494; energy -115464.663805
O1 -0.00027 0.00170 -0.00069
O2 -0.00002 -0.00013 0.00018
O3 -0.00005 -0.00011 0.00021
O4 0.00025 -0.00029 0.00068
O5 -0.00040 -0.00137 -0.00055
O6 -0.00001 0.00053 0.00018
O7 -0.01007 -0.32385 0.12804
O8 0.00000 -0.00043 0.00008
O9 -0.00035 0.00014 -0.00015
O10 0.00025 0.00004 -0.00006
O11 0.00032 -0.00162 0.00075
O12 -0.00003 0.00056 -0.00012
O13 0.00043 0.00138 0.00054
O14 -0.00004 -0.00099 0.00024
O15 -0.00034 -0.00005 0.00021
O16 0.00015 -0.00034 0.00000
O17 -0.00021 0.00037 0.00018
O18 0.00001 0.00066 -0.00022
O19 -0.00146 0.00229 -0.00215
O20 0.00001 -0.00024 0.00004
O21 -0.00042 -0.00030 0.00002
O22 0.00032 0.00007 -0.00032
O23 0.00075 -0.00026 -0.00096
O24 0.00000 0.00052 -0.00016
O25 0.00003 -0.00036 -0.00034
O26 0.00002 -0.00026 0.00007
O27 -0.00007 0.00000 -0.00035
O28 0.00026 0.00018 -0.00019
O29 0.00023 -0.00164 0.00018
O30 0.00006 0.00002 -0.00014
O31 0.00056 -0.00021 -0.00072
O32 0.00006 -0.00085 0.00019
O33 -0.00015 0.00010 -0.00017
O34 0.00033 -0.00006 -0.00013
O35 0.00933 0.32324 -0.12140
O36 -0.00001 0.00103 -0.00027
Ti1 0.00020 0.00020 -0.00061
Ti2 0.00046 0.00051 -0.00069
Ti3 0.00013 -0.00037 0.00026
Ti4 0.00006 0.00034 0.00049
Ti5 0.00027 -0.00103 -0.00043
Ti6 0.00015 0.00037 0.00018
Ti7 -0.00001 -0.00076 0.00026
Ti8 -0.00055 0.00070 -0.00036
Ti9 -0.00005 -0.00047 0.00098
Ti10 -0.00012 -0.00002 0.00031
Ti11 -0.00009 -0.00023 -0.00019
Ti12 -0.00014 0.00086 0.00022
Xe1 0.00005 -0.00003 -0.00009
Xe2 0.00006 0.00005 -0.00009
Xe3 0.00002 -0.00001 0.00004
Xe4 0.00004 -0.00003 -0.00002
Xe5 0.00115 0.00006 -0.00131
Xe6 -0.00004 -0.00017 -0.00008
Xe7 0.00000 0.00013 -0.00004
Xe8 -0.00004 0.00006 -0.00005
Xe9 -0.00055 0.00076 -0.00088
Xe10 0.00001 -0.00002 -0.00013
Xe11 -0.00029 -0.00043 -0.00047
Xe12 -0.00003 0.00006 -0.00007

O8 moved by 0.01500 0.00000 -0.00007; energy -115464.664276
O1 -0.00025 0.00166 -0.00070
O2 0.00082 -0.00013 0.00021
O3 0.00245 -0.00011 0.00022
O4 0.00018 -0.00031 0.00035
O5 -0.00041 -0.00137 -0.00055
O6 0.00009 0.00050 0.00049
O7 -0.00024 -0.00237 0.00082
O8 -0.04838 -0.00062 -0.00020
O9 -0.00756 0.00014 -0.00013
O10 0.00661 -0.00851 -0.00986
O11 0.00031 -0.00157 0.00074
O12 -0.00002 0.00004 -0.00085
O13 0.00043 0.00137 0.00056
O14 0.00079 -0.00100 0.00022
O15 0.00215 -0.00005 0.00022
O16 0.00657 0.00844 -0.00950
O17 -0.00021 0.00034 0.00018
O18 0.00001 0.00120 -0.00096
O19 0.00008 0.00243 0.00052
O20 -0.00133 -0.00064 -0.00015
O21 -0.00086 -0.00029 0.00004
O22 0.00028 0.00005 0.00004
O23 -0.00041 0.00007 0.00024
O24 0.00014 0.00051 -0.00046
O25 0.00001 -0.00035 -0.00032
O26 0.00356 -0.00016 0.00018
O27 0.00192 0.00000 -0.00032
O28 0.00667 0.00871 0.00949
O29 0.00002 -0.00221 -0.00028
O30 0.00005 0.00055 0.00066
O31 0.00028 -0.00001 -0.00027
O32 -0.00129 -0.00113 0.00034
O33 -0.00058 0.00010 -0.00018
O34 0.00666 -0.00884 0.00938
O35 0.00006 0.00230 -0.00100
O36 0.00003 0.00052 0.00047
Ti1 0.00043 -0.00256 -0.00173
Ti2 -0.00061 0.00049 -0.00073
Ti3 -0.00011 -0.00044 0.00440
Ti4 0.02138 -0.00004 0.00053
Ti5 0.00050 0.00178 -0.00141
Ti6 0.02147 0.00045 -0.00042
Ti7 0.00018 0.00205 0.00125
Ti8 0.00058 0.00092 -0.00039
Ti9 -0.00032 -0.00043 -0.00323
Ti10 -0.01169 -0.00011 0.00031
Ti11 0.00012 -0.00303 0.00077
Ti12 -0.01170 0.00093 0.00016
Xe1 0.00006 -0.00005 -0.00002
Xe2 0.00003 0.00008 -0.00004
Xe3 0.00003 -0.00001 0.00003
Xe4 0.00046 0.00038 -0.00090
Xe5 -0.00003 0.00003 0.00006
Xe6 -0.00005 -0.00017 -0.00008
Xe7 -0.00002 0.00000 0.00003
Xe8 -0.00004 0.00009 -0.00007
Xe9 -0.00002 -0.00006 0.00008
Xe10 0.00093 0.00040 0.00171
Xe11 -0.00008 -0.00004 0.00000
Xe12 -0.00003 0.00003 0.00004

O8 moved by -0.01500 0.00000 0.00007; energy -115464.664276
O1 -0.00029 0.00172 -0.00069
O2 -0.00086 -0.00018 0.00016
O3 -0.00257 -0.00014 0.00018
O4 0.00037 -0.00028 0.00102
O5 -0.00041 -0.00137 -0.00055
O6 -0.00014 0.00050 -0.00011
O7 -0.00024 -0.00237 0.00082
O8 0.04844 -0.00019 -0.00243
O9 0.00687 0.00014 0.00009
O10 -0.00600 0.00840 0.00950
O11 0.00032 -0.00164 0.00077
O12 -0.00004 0.00106 0.00065
O13 0.00043 0.00136 0.00056
O14 -0.00088 -0.00093 0.00028
O15 -0.00285 -0.00003 0.00018
O16 -0.00614 -0.00891 0.00927
O17 -0.00021 0.00036 0.00016
O18 -0.00003 0.00016 0.00049
O19 0.00008 0.00242 0.00051
O20 0.00136 0.00026 0.00018
O21 0.00003 -0.00016 0.00027
O22 0.00030 0.00008 -0.00066
O23 -0.00040 0.00007 0.00022
O24 -0.00014 0.00048 0.00010
O25 0.00003 -0.00036 -0.00033
O26 -0.00353 -0.00036 -0.00005
O27 -0.00207 0.00001 -0.00037
O28 -0.00625 -0.00855 -0.01010
O29 0.00002 -0.00220 -0.00028
O30 0.00005 -0.00048 -0.00087
O31 0.00027 -0.00002 -0.00026
O32 0.00141 -0.00066 0.00000
O33 0.00030 -0.00007 0.00008
O34 -0.00611 0.00893 -0.00986
O35 0.00006 0.00230 -0.00100
O36 0.00000 0.00159 -0.00103
Ti1 -0.00012 0.00308 0.00040
Ti2 0.00152 0.00054 -0.00063
Ti3 0.00046 -0.00036 -0.00385
Ti4 -0.02130 0.00266 0.00197
Ti5 -0.00009 -0.00389 0.00056
Ti6 -0.02121 -0.00172 0.00227
Ti7 -0.00010 -0.00343 -0.00076
Ti8 -0.00168 0.00049 -0.00038
Ti9 0.00012 -0.00057 0.00518
Ti10 0.01144 0.00014 0.00031
Ti11 -0.00016 0.00249 -0.00111
Ti12 0.01142 0.00071 0.00027
Xe1 0.00006 -0.00005 -0.00002
Xe2 0.00008 0.00001 -0.00015
Xe3 0.00003 -0.00001 0.00003
Xe4 -0.00039 -0.00044 0.00088
Xe5 -0.00004 0.00003 0.00006
Xe6 -0.00004 -0.00017 -0.00009
Xe7 -0.00002 0.00000 0.00003
Xe8 -0.00004 0.00002 -0.00003
Xe9 -0.00001 -0.00006 0.00008
Xe10 -0.00090 -0.00044 -0.00194
Xe11 -0.00008 -0.00004 0.00000
Xe12 -0.00006 0.00004 0.00002

O8 moved by 0.00000 0.01500 0.00019; energy -115464.662129
O1 -0.00026 0.00161 -0.00070
O2 0.00001 0.00884 0.00099
O3 -0.00005 0.00419 0.00091
O4 0.00018 0.00723 0.00081
O5 -0.00041 -0.00136 -0.00055
O6 -0.00004 0.01534 0.00037
O7 -0.00024 -0.00237 0.00083
O8 -0.00037 -0.33433 0.00488
O9 -0.00033 -0.02069 -0.00018
O10 -0.03356 0.00095 0.01761
O11 0.00031 -0.00151 0.00075
O12 -0.00054 -0.00519 0.00142
O13 0.00043 0.00135 0.00055
O14 -0.00002 0.00795 -0.00022
O15 -0.00039 0.00425 -0.00029
O16 0.03408 0.00058 -0.01736
O17 -0.00020 0.00033 0.00018
O18 0.00050 -0.00507 -0.00189
O19 0.00008 0.00244 0.00052
O20 0.00047 0.07530 -0.00255
O21 -0.00030 0.02514 0.02515
O22 0.00042 0.00758 -0.00026
O23 -0.00040 0.00007 0.00023
O24 0.00002 0.01526 0.00002
O25 0.00001 -0.00034 -0.00032
O26 -0.00008 -0.01772 -0.00008
O27 -0.00003 -0.00840 -0.00042
O28 0.03413 0.00113 0.01721
O29 0.00002 -0.00222 -0.00028
O30 0.00058 -0.00570 0.00142
O31 0.00027 -0.00001 -0.00026
O32 0.00031 0.07548 0.00484
O33 -0.00022 0.02643 -0.02514
O34 -0.03396 0.00127 -0.01756
O35 0.00006 0.00230 -0.00100
O36 -0.00051 -0.00472 -0.00194
Ti1 -0.00999 -0.01225 -0.01345
Ti2 0.00036 -0.01583 -0.00103
Ti3 0.00024 0.02222 0.00052
Ti4 -0.00108 0.09961 0.06902
Ti5 0.01059 -0.01378 0.01206
Ti6 -0.00022 0.11317 -0.07487
Ti7 0.01009 -0.01319 -0.01262
Ti8 -0.00008 -0.07974 -0.00120
Ti9 -0.00015 0.02213 0.00119
Ti10 0.00007 0.00691 0.01080
Ti11 -0.01034 -0.01286 0.01233
Ti12 0.00001 0.00819 -0.01038
Xe1 0.00006 -0.00005 -0.00002
Xe2 0.00017 -0.00006 -0.00023
Xe3 0.00003 0.00000 0.00003
Xe4 0.00024 0.00038 -0.00062
Xe5 -0.00003 0.00003 0.00004
Xe6 -0.00004 -0.00017 -0.00009
Xe7 -0.00001 0.00000 0.00003
Xe8 -0.00006 -0.00003 -0.00006
Xe9 -0.00002 -0.00007 0.00010
Xe10 0.00042 0.00000 0.00070
Xe11 -0.00008 -0.00004 0.00002
Xe12 -0.00002 0.00002 0.00003

O8 moved by 0.00000 -0.01500 -0.00019; energy -115464.662142
O1 -0.00028 0.00176 -0.00069
O2 -0.00005 -0.00905 -0.00057
O3 -0.00007 -0.00439 -0.00044
O4 0.00015 -0.00782 0.00054
O5 -0.00041 -0.00138 -0.00055
O6 -0.00005 -0.01434 -0.00002
O7 -0.00024 -0.00236 0.00082
O8 0.00028 0.33323 0.01356
O9 -0.00037 0.02095 0.00059
O10 0.03437 -0.00063 -0.01766
O11 0.00033 -0.00170 0.00075
O12 0.00049 0.00640 -0.00163
O13 0.00043 0.00137 0.00056
O14 -0.00007 -0.00999 0.00077
O15 -0.00031 -0.00438 0.00074
O16 -0.03346 -0.00150 0.01743
O17 -0.00021 0.00038 0.00016
O18 -0.00051 0.00633 0.00141
O19 0.00008 0.00241 0.00051
O20 -0.00044 -0.07659 0.00277
O21 -0.00054 -0.02608 -0.02555
O22 0.00040 -0.00745 -0.00040
O23 -0.00041 0.00007 0.00023
O24 0.00001 -0.01427 -0.00041
O25 0.00004 -0.00038 -0.00033
O26 0.00013 0.01719 0.00037
O27 -0.00011 0.00841 -0.00025
O28 -0.03392 -0.00053 -0.01752
O29 0.00002 -0.00219 -0.00028
O30 -0.00048 0.00587 -0.00163
O31 0.00028 -0.00002 -0.00026
O32 -0.00019 -0.07636 -0.00429
O33 -0.00007 -0.02589 0.02435
O34 0.03431 -0.00163 0.01738
O35 0.00006 0.00229 -0.00099
O36 0.00053 0.00673 0.00137
Ti1 0.01056 0.01259 0.01218
Ti2 0.00056 0.01686 -0.00050
Ti3 0.00021 -0.02302 -0.00010
Ti4 0.00122 -0.11020 -0.07751
Ti5 -0.00991 0.01186 -0.01285
Ti6 0.00057 -0.10093 0.06606
Ti7 -0.01026 0.01163 0.01317
Ti8 -0.00102 0.08116 0.00074
Ti9 -0.00015 -0.02313 0.00063
Ti10 -0.00032 -0.00712 -0.01038
Ti11 0.01004 0.01250 -0.01260
Ti12 -0.00029 -0.00631 0.01063
Xe1 0.00006 -0.00005 -0.00002
Xe2 -0.00006 0.00015 0.00003
Xe3 0.00003 -0.00001 0.00004
Xe4 -0.00017 -0.00044 0.00059
Xe5 -0.00003 0.00002 0.00007
Xe6 -0.00005 -0.00017 -0.00008
Xe7 -0.00002 0.00000 0.00003
Xe8 -0.00002 0.00014 -0.00004
Xe9 -0.00002 -0.00006 0.00006
Xe10 -0.00040 -0.00005 -0.00097
Xe11 -0.00008 -0.00003 -0.00002
Xe12 -0.00006 0.00004 0.00002

O8 moved by 0.00112 0.00082 0.01494; energy -115464.662453
O1 -0.00031 0.00178 -0.00071
O2 0.00000 -0.00015 -0.00242
O3 0.00012 0.00045 -0.00111
O4 0.00176 0.00022 -0.00054
O5 -0.00041 -0.00138 -0.00054
O6 0.00027 0.00148 0.00073
O7 -0.00023 -0.00235 0.00083
O8 -0.00406 -0.01802 -0.29050
O9 -0.00078 -0.00176 0.03477
O10 -0.00809 0.00168 -0.00044
O11 0.00034 -0.00171 0.00080
O12 -0.00080 0.00171 0.00041
O13 0.00044 0.00137 0.00058
O14 0.00002 0.00027 -0.00240
O15 -0.00019 -0.00001 -0.00119
O16 -0.00365 -0.00183 -0.00264
O17 -0.00015 0.00020 0.00011
O18 -0.00069 -0.00122 0.00003
O19 0.00006 0.00243 0.00052
O20 -0.00028 0.00849 -0.01198
O21 -0.00044 0.00429 0.00385
O22 -0.00121 0.00058 -0.00151
O23 -0.00041 0.00007 0.00023
O24 -0.00027 0.00144 0.00032
O25 -0.00003 -0.00021 -0.00027
O26 0.00011 -0.00135 -0.00520
O27 0.00006 -0.00052 -0.00230
O28 0.00949 0.00313 0.00091
O29 0.00004 -0.00220 -0.00028
O30 0.00082 0.00126 0.00051
O31 0.00028 -0.00001 -0.00027
O32 -0.00003 0.00084 -0.01148
O33 -0.00017 -0.00107 0.00023
O34 0.00505 -0.00282 -0.00153
O35 0.00006 0.00228 -0.00098
O36 0.00070 -0.00094 0.00007
Ti1 -0.00248 -0.00216 -0.00152
Ti2 0.00037 -0.00061 0.00401
Ti3 0.00789 0.00109 -0.00076
Ti4 0.00177 0.13249 0.14092
Ti5 -0.00111 -0.00033 0.00048
Ti6 0.00104 -0.12217 0.12843
Ti7 0.00271 -0.00270 -0.00047
Ti8 -0.00038 -0.00464 0.00170
Ti9 -0.00786 0.00104 -0.00058
Ti10 -0.00085 0.00233 0.00950
Ti11 0.00133 0.00010 0.00084
Ti12 -0.00083 -0.00079 0.00794
Xe1 0.00006 -0.00006 -0.00003
Xe2 0.00026 -0.00008 -0.00027
Xe3 0.00002 0.00001 0.00000
Xe4 -0.00041 -0.00046 0.00089
Xe5 -0.00003 0.00001 0.00006
Xe6 -0.00006 -0.00018 -0.00011
Xe7 -0.00002 0.00001 0.00002
Xe8 -0.00013 0.00014 -0.00020
Xe9 -0.00002 -0.00007 0.00007
Xe10 0.00153 0.00061 0.00245
Xe11 -0.00009 -0.00003 -0.00001
Xe12 -0.00001 0.00004 0.00003

O8 moved by -0.00112 -0.00082 -0.01494; energy -115464.662423
O1 -0.00022 0.00160 -0.00067
O2 -0.00004 -0.00012 0.00279
O3 -0.00024 -0.00068 0.00155
O4 -0.00127 -0.00082 0.00192
O5 -0.00041 -0.00136 -0.00056
O6 -0.00034 -0.00051 -0.00035
O7 -0.00025 -0.00238 0.00081
O8 0.00357 0.01954 0.29620
O9 0.00012 0.00211 -0.03631
O10 0.00866 -0.00155 0.00039
O11 0.00030 -0.00150 0.00070
O12 0.00076 -0.00061 -0.00059
O13 0.00042 0.00135 0.00054
O14 -0.00011 -0.00227 0.00290
O15 -0.00051 -0.00011 0.00162
O16 0.00390 0.00111 0.00276
O17 -0.00026 0.00051 0.00023
O18 0.00070 0.00261 -0.00047
O19 0.00010 0.00243 0.00051
O20 0.00030 -0.00911 0.01230
O21 -0.00040 -0.00492 -0.00379
O22 0.00187 -0.00046 0.00088
O23 -0.00040 0.00007 0.00023
O24 0.00029 -0.00048 -0.00068
O25 0.00008 -0.00050 -0.00038
O26 -0.00007 0.00086 0.00538
O27 -0.00021 0.00055 0.00166
O28 -0.00907 -0.00277 -0.00125
O29 0.00000 -0.00221 -0.00028
O30 -0.00074 -0.00120 -0.00070
O31 0.00027 -0.00002 -0.00026
O32 0.00015 -0.00265 0.01201
O33 -0.00012 0.00120 -0.00047
O34 -0.00435 0.00269 0.00138
O35 0.00006 0.00232 -0.00101
O36 -0.00070 0.00307 -0.00061
Ti1 0.00292 0.00264 0.00018
Ti2 0.00055 0.00167 -0.00542
Ti3 -0.00772 -0.00192 0.00120
Ti4 -0.00139 -0.14013 -0.14335
Ti5 0.00162 -0.00169 -0.00139
Ti6 -0.00052 0.12900 -0.12964
Ti7 -0.00276 0.00127 0.00093
Ti8 -0.00072 0.00620 -0.00243
Ti9 0.00783 -0.00208 0.00242
Ti10 0.00061 -0.00240 -0.00895
Ti11 -0.00147 -0.00055 -0.00125
Ti12 0.00055 0.00251 -0.00752
Xe1 0.00005 -0.00005 -0.00001
Xe2 -0.00015 0.00017 0.00008
Xe3 0.00003 -0.00002 0.00007
Xe4 0.00046 0.00039 -0.00090
Xe5 -0.00004 0.00004 0.00006
Xe6 -0.00003 -0.00016 -0.00005
Xe7 -0.00001 -0.00001 0.00004
Xe8 0.00006 -0.00003 0.00010
Xe9 -0.00001 -0.00006 0.00009
Xe10 -0.00145 -0.00063 -0.00263
Xe11 -0.00008 -0.00005 0.00001
Xe12 -0.00008 0.00003 0.00003

O9 moved by 0.01500 0.00000 -0.00007; energy -115464.662070
O1 -0.00027 0.00169 -0.00069
O2 0.00248 -0.00015 0.00020
O3 0.01281 -0.00012 0.00022
O4 0.00043 -0.00026 -0.00290
O5 -0.00041 -0.00137 -0.00056
O6 -0.00012 0.00047 0.00173
O7 -0.00024 -0.00236 0.00083
O8 -0.00722 -0.00039 -0.00026
O9 -0.34223 -0.00009 0.00440
O10 0.03231 -0.02485 0.01993
O11 0.00032 -0.00161 0.00075
O12 0.00626 -0.03399 -0.00725
O13 0.00043 0.00136 0.00055
O14 0.00247 -0.00093 0.00028
O15 0.01250 -0.00003 0.00023
O16 0.03302 0.02439 0.02094
O17 -0.00021 0.00035 0.00017
O18 0.00625 0.03514 -0.00644
O19 0.00008 0.00243 0.00051
O20 -0.00048 0.00014 0.00000
O21 -0.01061 -0.00018 0.00022
O22 0.00034 0.00000 0.00345
O23 -0.00040 0.00007 0.00023
O24 -0.00011 0.00056 -0.00170
O25 0.00002 -0.00036 -0.00033
O26 0.00200 -0.00031 0.00012
O27 0.07239 -0.00004 -0.00049
O28 0.03241 0.02474 -0.01997
O29 0.00002 -0.00220 -0.00028
O30 0.00641 0.03356 0.00680
O31 0.00027 -0.00001 -0.00026
O32 -0.00040 -0.00124 0.00016
O33 -0.01038 -0.00003 0.00003
O34 0.03243 -0.02406 -0.02069
O35 0.00006 0.00229 -0.00099
O36 0.00642 -0.03245 0.00570
Ti1 -0.00005 -0.01928 0.00971
Ti2 -0.00523 0.00048 -0.00072
Ti3 0.05418 -0.00017 -0.02885
Ti4 0.03031 -0.00068 0.00071
Ti5 0.00005 0.01819 0.01051
Ti6 0.03043 0.00124 0.00027
Ti7 -0.00012 0.01906 -0.01067
Ti8 0.00537 0.00068 -0.00066
Ti9 0.04388 -0.00071 0.02620
Ti10 -0.02364 0.00007 0.00038
Ti11 -0.00013 -0.01976 -0.01153
Ti12 -0.02384 0.00090 0.00021
Xe1 0.00006 -0.00005 -0.00003
Xe2 0.00006 0.00005 -0.00008
Xe3 0.00010 -0.00001 0.00003
Xe4 0.00003 -0.00004 0.00000
Xe5 -0.00002 0.00003 0.00006
Xe6 -0.00005 -0.00017 -0.00008
Xe7 -0.00002 0.00000 0.00004
Xe8 -0.00003 0.00006 -0.00006
Xe9 -0.00007 -0.00007 0.00008
Xe10 -0.00001 -0.00004 -0.00017
Xe11 -0.00017 -0.00004 0.00000
Xe12 -0.00004 0.00003 0.00003

O9 moved by -0.01500 0.00000 0.00007; energy -115464.662081
O1 -0.00027 0.00169 -0.00070
O2 -0.00252 -0.00015 0.00024
O3 -0.01293 -0.00014 0.00034
O4 0.00027 -0.00033 0.00445
O5 -0.00041 -0.00138 -0.00055
O6 0.00007 0.00053 -0.00132
O7 -0.00023 -0.00238 0.00082
O8 0.00721 -0.00046 -0.00013
O9 0.34155 0.00032 0.00138
O10 -0.03180 0.02440 -0.01952
O11 0.00032 -0.00161 0.00075
O12 -0.00640 0.03409 0.00687
O13 0.00043 0.00136 0.00056
O14 -0.00256 -0.00101 0.00029
O15 -0.01320 -0.00005 0.00033
O16 -0.03268 -0.02452 -0.02039
O17 -0.00021 0.00035 0.00017
O18 -0.00634 -0.03277 0.00582
O19 0.00008 0.00243 0.00052
O20 0.00050 0.00016 0.00001
O21 0.00978 -0.00017 0.00014
O22 0.00011 0.00013 -0.00390
O23 -0.00041 0.00007 0.00023
O24 0.00010 0.00043 0.00137
O25 0.00002 -0.00036 -0.00033
O26 -0.00196 -0.00022 0.00013
O27 -0.07254 0.00004 0.00023
O28 -0.03190 -0.02493 0.02013
O29 0.00002 -0.00220 -0.00028
O30 -0.00622 -0.03450 -0.00719
O31 0.00028 -0.00001 -0.00026
O32 0.00052 -0.00124 0.00014
O33 0.01010 -0.00005 -0.00007
O34 -0.03179 0.02448 0.02099
O35 0.00006 0.00230 -0.00100
O36 -0.00632 0.03556 -0.00641
Ti1 0.00021 0.02005 -0.01153
Ti2 0.00614 0.00054 -0.00079
Ti3 -0.04345 -0.00060 0.02580
Ti4 -0.03020 -0.00058 0.00090
Ti5 0.00020 -0.02053 -0.01187
Ti6 -0.03012 0.00140 0.00079
Ti7 0.00035 -0.02020 0.01066
Ti8 -0.00647 0.00074 -0.00061
Ti9 -0.05449 -0.00026 -0.02777
Ti10 0.02340 -0.00005 0.00002
Ti11 0.00023 0.01899 0.01069
Ti12 0.02356 0.00076 0.00001
Xe1 0.00005 -0.00005 -0.00001
Xe2 0.00005 0.00005 -0.00011
Xe3 -0.00004 -0.00001 0.00003
Xe4 0.00004 -0.00002 -0.00003
Xe5 -0.00005 0.00002 0.00005
Xe6 -0.00004 -0.00017 -0.00008
Xe7 -0.00001 0.00000 0.00002
Xe8 -0.00004 0.00005 -0.00004
Xe9 0.00004 -0.00006 0.00008
Xe10 0.00003 0.00000 -0.00009
Xe11 0.00001 -0.00004 0.00000
Xe12 -0.00004 0.00003 0.00003

O9 moved by 0.00000 0.01500 0.00019; energy -115464.663727
O1 -0.00027 0.00168 -0.00070
O2 0.00000 0.00418 -0.00002
O3 -0.00005 0.00210 -0.00052
O4 0.00020 0.00314 0.00072
O5 -0.00041 -0.00135 -0.00055
O6 -0.00005 0.00802 0.00027
O7 -0.00024 -0.00237 0.00083
O8 -0.00001 -0.02125 -0.00033
O9 -0.00069 -0.12173 -0.00433
O10 -0.02398 0.00922 -0.00796
O11 0.00032 -0.00160 0.00075
O12 -0.00869 0.00180 0.00214
O13 0.00043 0.00134 0.00055
O14 -0.00002 0.00329 0.00056
O15 -0.00034 0.00212 0.00098
O16 0.02509 0.00857 0.00829
O17 -0.00021 0.00035 0.00017
O18 0.00854 0.00152 -0.00243
O19 0.00008 0.00243 0.00052
O20 0.00006 0.02529 -0.00248
O21 -0.00041 0.01372 -0.00008
O22 0.00038 0.00350 -0.00031
O23 -0.00040 0.00007 0.00023
O24 0.00003 0.00800 -0.00009
O25 0.00002 -0.00036 -0.00032
O26 0.00002 -0.00863 -0.00004
O27 -0.00006 -0.00160 -0.00049
O28 0.02465 0.00946 -0.00833
O29 0.00002 -0.00220 -0.00028
O30 0.00870 0.00125 0.00206
O31 0.00027 -0.00001 -0.00026
O32 0.00019 0.02499 0.00348
O33 -0.00012 0.01483 0.00022
O34 -0.02428 0.00890 0.00834
O35 0.00006 0.00230 -0.00100
O36 -0.00856 0.00187 -0.00241
Ti1 -0.00373 -0.00981 -0.00389
Ti2 0.00041 -0.00756 -0.00081
Ti3 -0.00016 0.03086 0.00083
Ti4 -0.00003 -0.00268 0.01629
Ti5 0.00437 -0.01088 0.00274
Ti6 -0.00012 -0.00076 -0.01384
Ti7 0.00389 -0.01075 -0.00298
Ti8 -0.00043 -0.02295 -0.00067
Ti9 0.00021 0.03078 0.00149
Ti10 -0.00011 0.00510 0.00446
Ti11 -0.00418 -0.01008 0.00301
Ti12 -0.00018 0.00615 -0.00371
Xe1 0.00006 -0.00005 -0.00002
Xe2 0.00006 0.00004 -0.00010
Xe3 0.00003 -0.00001 0.00013
Xe4 0.00002 -0.00003 0.00002
Xe5 -0.00003 0.00000 0.00000
Xe6 -0.00004 -0.00017 -0.00008
Xe7 -0.00001 0.00000 0.00003
Xe8 -0.00004 0.00005 -0.00006
Xe9 -0.00002 -0.00007 0.00008
Xe10 0.00000 -0.00001 -0.00016
Xe11 -0.00008 -0.00005 0.00003
Xe12 -0.00004 0.00003 0.00003

O9 moved by 0.00000 -0.01500 -0.00019; energy -115464.663723
O1 -0.00027 0.00169 -0.00069
O2 -0.00004 -0.00442 0.00038
O3 -0.00007 -0.00231 0.00095
O4 0.00022 -0.00373 0.00062
O5 -0.00041 -0.00139 -0.00056
O6 -0.00003 -0.00702 0.00009
O7 -0.00023 -0.00236 0.00082
O8 0.00001 0.02040 0.00035
O9 -0.00002 0.12203 0.00070
O10 0.02484 -0.00910 0.00791
O11 0.00032 -0.00161 0.00075
O12 0.00873 -0.00050 -0.00241
O13 0.00044 0.00138 0.00056
O14 -0.00007 -0.00530 -0.00006
O15 -0.00035 -0.00224 -0.00057
O16 -0.02442 -0.00928 -0.00823
O17 -0.00021 0.00036 0.00017
O18 -0.00846 -0.00035 0.00189
O19 0.00008 0.00243 0.00051
O20 -0.00003 -0.02612 0.00264
O21 -0.00042 -0.01470 0.00004
O22 0.00035 -0.00337 -0.00035
O23 -0.00041 0.00007 0.00023
O24 0.00000 -0.00701 -0.00028
O25 0.00003 -0.00036 -0.00033
O26 0.00002 0.00811 0.00018
O27 -0.00009 0.00161 -0.00046
O28 -0.02449 -0.00906 0.00803
O29 0.00002 -0.00220 -0.00028
O30 -0.00869 -0.00099 -0.00233
O31 0.00028 -0.00001 -0.00026
O32 -0.00006 -0.02634 -0.00300
O33 -0.00016 -0.01424 -0.00065
O34 0.02458 -0.00905 -0.00852
O35 0.00006 0.00229 -0.00099
O36 0.00849 0.00004 0.00178
Ti1 0.00424 0.01009 0.00267
Ti2 0.00051 0.00859 -0.00061
Ti3 -0.00002 -0.03166 0.00000
Ti4 0.00015 0.00242 -0.01403
Ti5 -0.00375 0.00901 -0.00348
Ti6 0.00041 0.00239 0.01555
Ti7 -0.00402 0.00913 0.00357
Ti8 -0.00067 0.02437 -0.00001
Ti9 0.00012 -0.03177 0.00073
Ti10 -0.00013 -0.00523 -0.00377
Ti11 0.00393 0.00978 -0.00324
Ti12 -0.00010 -0.00435 0.00422
Xe1 0.00006 -0.00005 -0.00002
Xe2 0.00005 0.00005 -0.00009
Xe3 0.00003 0.00000 -0.00006
Xe4 0.00005 -0.00003 -0.00005
Xe5 -0.00004 0.00006 0.00011
Xe6 -0.00005 -0.00017 -0.00008
Xe7 -0.00002 0.00000 0.00003
Xe8 -0.00003 0.00006 -0.00004
Xe9 -0.00002 -0.00006 0.00008
Xe10 0.00002 -0.00003 -0.00009
Xe11 -0.00008 -0.00003 -0.00003
Xe12 -0.00005 0.00003 0.00003

O9 moved by 0.00112 0.00082 0.01494; energy -115464.663355
O1 -0.00027 0.00171 -0.00069
O2 0.00012 -0.00041 -0.00122
O3 0.00082 0.00087 -0.00513
O4 -0.00345 0.00001 -0.00490
O5 -0.00041 -0.00140 -0.00054
O6 -0.00039 0.00105 -0.00090
O7 -0.00024 -0.00237 0.00084
O8 -0.00052 -0.00246 0.03639
O9 -0.02478 -0.00707 -0.17054
O10 0.02101 -0.00916 -0.00446
O11 0.00032 -0.00162 0.00077
O12 -0.00976 0.01574 -0.00110
O13 0.00045 0.00141 0.00059
O14 0.00018 -0.00007 -0.00108
O15 0.00052 -0.00058 -0.00504
O16 0.02459 0.01029 -0.00311
O17 -0.00021 0.00035 0.00018
O18 -0.00837 -0.01407 -0.00192
O19 0.00006 0.00244 0.00052
O20 -0.00011 -0.02324 0.00162
O21 -0.00118 0.00102 -0.01000
O22 0.00398 0.00039 -0.00542
O23 -0.00042 0.00007 0.00024
O24 0.00033 0.00105 -0.00149
O25 0.00002 -0.00035 -0.00031
O26 0.00012 -0.00084 -0.00192
O27 0.00491 0.00011 -0.01706
O28 -0.01596 -0.00548 -0.00732
O29 0.00004 -0.00221 -0.00028
O30 0.01061 0.01993 -0.00022
O31 0.00030 -0.00001 -0.00028
O32 0.00026 0.02591 0.00288
O33 -0.00089 0.00096 -0.01018
O34 -0.01916 0.00702 -0.00594
O35 0.00006 0.00229 -0.00098
O36 0.00922 -0.01846 -0.00120
Ti1 0.00183 -0.01119 0.01384
Ti2 0.00008 -0.00011 0.00400
Ti3 -0.00687 0.00134 0.03665
Ti4 0.00246 0.03760 0.02768
Ti5 0.00242 0.00860 0.01480
Ti6 0.00188 -0.03735 0.02506
Ti7 -0.00154 -0.00943 0.01330
Ti8 -0.00007 -0.00124 0.01774
Ti9 0.01391 0.00113 0.04106
Ti10 -0.00179 -0.00411 0.00636
Ti11 -0.00213 0.00667 0.01349
Ti12 -0.00184 0.00550 0.00575
Xe1 0.00006 -0.00006 -0.00004
Xe2 0.00010 0.00004 -0.00013
Xe3 0.00003 0.00004 -0.00013
Xe4 0.00006 -0.00004 -0.00003
Xe5 -0.00003 -0.00003 0.00001
Xe6 -0.00005 -0.00018 -0.00009
Xe7 -0.00002 0.00000 0.00002
Xe8 -0.00005 0.00007 -0.00005
Xe9 -0.00002 -0.00007 0.00006
Xe10 0.00001 -0.00002 -0.00012
Xe11 -0.00009 -0.00005 -0.00005
Xe12 -0.00004 0.00004 0.00002

O9 moved by -0.00112 -0.00082 -0.01494; energy -115464.663389
O1 -0.00027 0.00168 -0.00071
O2 -0.00017 0.00018 0.00158
O3 -0.00096 -0.00108 0.00559
O4 0.00391 -0.00060 0.00628
O5 -0.00041 -0.00136 -0.00056
O6 0.00031 -0.00005 0.00128
O7 -0.00024 -0.00238 0.00082
O8 0.00047 0.00150 -0.03471
O9 0.02493 0.00695 0.16434
O10 -0.02052 0.00924 0.00419
O11 0.00032 -0.00160 0.00073
O12 0.00985 -0.01469 0.00092
O13 0.00042 0.00135 0.00054
O14 -0.00027 -0.00193 0.00158
O15 -0.00123 0.00047 0.00548
O16 -0.02415 -0.01090 0.00296
O17 -0.00021 0.00036 0.00016
O18 0.00845 0.01544 0.00149
O19 0.00010 0.00244 0.00052
O20 0.00014 0.02246 -0.00142
O21 0.00036 -0.00156 0.01002
O22 -0.00330 -0.00025 0.00478
O23 -0.00040 0.00007 0.00022
O24 -0.00031 -0.00005 0.00113
O25 0.00003 -0.00037 -0.00035
O26 -0.00008 0.00030 0.00207
O27 -0.00526 -0.00011 0.01630
O28 0.01660 0.00593 0.00680
O29 0.00000 -0.00220 -0.00029
O30 -0.01072 -0.02011 -0.00001
O31 0.00027 -0.00002 -0.00026
O32 -0.00012 -0.02711 -0.00233
O33 0.00062 -0.00082 0.00978
O34 0.01983 -0.00718 0.00554
O35 0.00006 0.00231 -0.00101
O36 -0.00935 0.02075 0.00065
Ti1 -0.00142 0.01165 -0.01528
Ti2 0.00084 0.00113 -0.00545
Ti3 0.00727 -0.00210 -0.03557
Ti4 -0.00238 -0.03791 -0.02489
Ti5 -0.00191 -0.01064 -0.01574
Ti6 -0.00164 0.03930 -0.02247
Ti7 0.00152 0.00790 -0.01285
Ti8 -0.00104 0.00260 -0.01833
Ti9 -0.01480 -0.00208 -0.03877
Ti10 0.00154 0.00404 -0.00578
Ti11 0.00198 -0.00706 -0.01383
Ti12 0.00155 -0.00375 -0.00536
Xe1 0.00006 -0.00005 -0.00001
Xe2 0.00001 0.00006 -0.00006
Xe3 0.00003 -0.00005 0.00020
Xe4 0.00001 -0.00002 0.00000
Xe5 -0.00004 0.00009 0.00010
Xe6 -0.00004 -0.00016 -0.00007
Xe7 -0.00001 -0.00001 0.00004
Xe8 -0.00002 0.00004 -0.00005
Xe9 -0.00001 -0.00006 0.00010
Xe10 0.00001 -0.00003 -0.00013
Xe11 -0.00007 -0.00003 0.00005
Xe12 -0.00005 0.00003 0.00004

O10 moved by 0.01500 0.00000 -0.00007; energy -115464.662081
O1 -0.00027 0.00169 -0.00070
O2 0.00630 -0.03477 0.00637
O3 0.03192 -0.02452 -0.02076
O4 0.01311 -0.00030 0.00058
O5 -0.00041 -0.00137 -0.00055
O6 0.00247 0.00049 0.00016
O7 -0.00024 -0.00237 0.00082
O8 0.00635 -0.03389 -0.00684
O9 0.03170 -0.02424 0.01942
O10 -0.34144 -0.00013 -0.00149
O11 0.00032 -0.00160 0.00074
O12 -0.00723 0.00060 0.00025
O13 0.00043 0.00136 0.00056
O14 -0.00018 -0.00099 0.00177
O15 -0.00037 -0.00002 -0.00354
O16 -0.01008 -0.00047 -0.00009
O17 -0.00021 0.00035 0.00017
O18 -0.00049 0.00028 -0.00019
O19 0.00008 0.00243 0.00052
O20 0.00632 0.03339 -0.00603
O21 0.03201 0.02374 0.02027
O22 -0.00990 0.00020 -0.00039
O23 -0.00039 0.00007 0.00022
O24 -0.00047 0.00088 -0.00012
O25 0.00003 -0.00036 -0.00032
O26 0.00630 0.03414 0.00716
O27 0.03234 0.02515 -0.02077
O28 0.07281 0.00014 -0.00067
O29 0.00002 -0.00220 -0.00028
O30 0.00202 0.00000 -0.00015
O31 0.00028 -0.00002 -0.00027
O32 -0.00006 -0.00080 -0.00134
O33 0.00006 0.00004 0.00343
O34 0.01319 -0.00003 -0.00023
O35 0.00006 0.00230 -0.00100
O36 0.00251 0.00109 -0.00032
Ti1 -0.02337 0.00030 -0.00054
Ti2 0.00055 0.02004 0.01071
Ti3 0.03043 0.00046 -0.00012
Ti4 0.04375 0.00067 -0.02506
Ti5 -0.00541 -0.00104 -0.00037
Ti6 -0.00014 0.01986 -0.01029
Ti7 0.03027 -0.00172 -0.00031
Ti8 -0.00084 -0.01854 -0.01128
Ti9 -0.02365 -0.00046 0.00116
Ti10 0.05402 -0.00040 0.02877
Ti11 0.00584 -0.00027 0.00004
Ti12 -0.00005 -0.01898 0.01105
Xe1 0.00006 -0.00005 -0.00002
Xe2 -0.00002 0.00005 -0.00010
Xe3 0.00003 -0.00001 0.00002
Xe4 -0.00005 -0.00003 -0.00001
Xe5 -0.00004 0.00001 0.00003
Xe6 -0.00004 -0.00017 -0.00007
Xe7 -0.00002 0.00000 0.00003
Xe8 -0.00001 0.00006 -0.00005
Xe9 -0.00001 -0.00006 0.00009
Xe10 0.00005 -0.00002 -0.00013
Xe11 -0.00009 -0.00006 0.00003
Xe12 -0.00005 0.00003 0.00002

O10 moved by -0.01500 0.00000 0.00007; energy -115464.662073
O1 -0.00027 0.00170 -0.00069
O2 -0.00644 0.03349 -0.00583
O3 -0.03203 0.02377 0.02068
O4 -0.01262 -0.00032 0.00068
O5 -0.00041 -0.00137 -0.00055
O6 -0.00255 0.00048 0.00016
O7 -0.00024 -0.00237 0.00082
O8 -0.00627 0.03405 0.00721
O9 -0.03241 0.02506 -0.02021
O10 0.34191 0.00030 -0.00464
O11 0.00032 -0.00161 0.00076
O12 0.00719 0.00051 0.00013
O13 0.00043 0.00136 0.00056
O14 0.00006 -0.00099 -0.00129
O15 -0.00053 -0.00009 0.00381
O16 0.01038 -0.00048 -0.00017
O17 -0.00021 0.00035 0.00016
O18 0.00048 0.00027 -0.00019
O19 0.00008 0.00243 0.00051
O20 -0.00620 -0.03490 0.00629
O21 -0.03287 -0.02489 -0.02073
O22 0.01055 0.00021 -0.00050
O23 -0.00040 0.00007 0.00023
O24 0.00050 0.00090 -0.00014
O25 0.00002 -0.00036 -0.00033
O26 -0.00635 -0.03366 -0.00679
O27 -0.03246 -0.02459 0.01959
O28 -0.07228 0.00023 -0.00009
O29 0.00002 -0.00220 -0.00028
O30 -0.00193 0.00008 -0.00013
O31 0.00027 -0.00001 -0.00026
O32 0.00021 -0.00088 0.00171
O33 -0.00015 0.00016 -0.00393
O34 -0.01253 -0.00005 -0.00012
O35 0.00006 0.00230 -0.00099
O36 -0.00250 0.00104 -0.00029
Ti1 0.02381 0.00020 -0.00063
Ti2 0.00065 -0.01870 -0.01164
Ti3 -0.03015 0.00067 -0.00007
Ti4 -0.05411 -0.00005 0.02954
Ti5 0.00595 -0.00099 -0.00040
Ti6 0.00014 -0.01945 0.01110
Ti7 -0.03032 -0.00164 0.00004
Ti8 -0.00054 0.02027 0.01100
Ti9 0.02352 -0.00060 0.00091
Ti10 -0.04377 0.00031 -0.02475
Ti11 -0.00601 -0.00021 0.00010
Ti12 0.00005 0.02037 -0.01018
Xe1 0.00006 -0.00005 -0.00002
Xe2 0.00013 0.00005 -0.00010
Xe3 0.00002 -0.00001 0.00005
Xe4 0.00012 -0.00003 -0.00002
Xe5 -0.00003 0.00004 0.00008
Xe6 -0.00005 -0.00017 -0.00009
Xe7 -0.00002 0.00000 0.00003
Xe8 -0.00007 0.00006 -0.00005
Xe9 -0.00002 -0.00007 0.00007
Xe10 -0.00003 -0.00002 -0.00013
Xe11 -0.00007 -0.00002 -0.00003
Xe12 -0.00004 0.00003 0.00004

O10 moved by 0.00000 0.01500 0.00019; energy -115464.663728
O1 -0.00027 0.00169 -0.00070
O2 -0.00857 0.00101 -0.00188
O3 -0.02425 0.00885 0.00860
O4 0.00026 0.00190 0.00149
O5 -0.00041 -0.00136 -0.00055
O6 -0.00002 0.00480 0.00051
O7 -0.00024 -0.00236 0.00082
O8 -0.00861 0.00046 0.00233
O9 -0.02492 0.00928 -0.00811
O10 -0.00008 -0.12154 0.00012
O11 0.00032 -0.00161 0.00075
O12 -0.00003 -0.02024 -0.00028
O13 0.00043 0.00136 0.00056
O14 -0.00004 0.00651 0.00036
O15 -0.00030 0.00338 0.00029
O16 0.00017 0.01430 0.00000
O17 -0.00020 0.00033 0.00016
O18 0.00009 0.02650 -0.00283
O19 0.00008 0.00243 0.00052
O20 0.00854 0.00090 -0.00209
O21 0.02402 0.00869 0.00824
O22 0.00034 0.01427 0.00017
O23 -0.00040 0.00007 0.00023
O24 0.00007 0.02592 0.00300
O25 0.00002 -0.00034 -0.00032
O26 0.00862 0.00062 0.00224
O27 0.02470 0.00915 -0.00858
O28 0.00028 -0.00142 -0.00006
O29 0.00002 -0.00221 -0.00028
O30 0.00005 -0.00833 -0.00019
O31 0.00028 -0.00001 -0.00026
O32 0.00006 0.00666 0.00031
O33 -0.00018 0.00353 -0.00011
O34 0.00033 0.00213 -0.00083
O35 0.00006 0.00229 -0.00100
O36 0.00003 0.00532 -0.00047
Ti1 0.00020 0.00543 -0.00469
Ti2 0.00443 -0.00954 0.00227
Ti3 -0.00001 -0.00226 0.01461
Ti4 0.00029 0.03158 0.00071
Ti5 0.00022 -0.00909 -0.00054
Ti6 0.00417 -0.00944 -0.00325
Ti7 -0.00020 -0.00315 -0.01556
Ti8 -0.00451 -0.00935 0.00264
Ti9 -0.00006 0.00471 0.00500
Ti10 -0.00037 0.03124 0.00051
Ti11 0.00003 -0.02386 -0.00052
Ti12 -0.00421 -0.00894 -0.00318
Xe1 0.00006 -0.00005 -0.00002
Xe2 0.00006 0.00004 -0.00010
Xe3 0.00003 -0.00002 0.00003
Xe4 0.00004 -0.00004 -0.00002
Xe5 -0.00005 0.00003 0.00001
Xe6 -0.00004 -0.00017 -0.00008
Xe7 -0.00001 0.00000 0.00003
Xe8 -0.00004 0.00003 0.00003
Xe9 -0.00002 -0.00007 0.00009
Xe10 0.00001 -0.00005 -0.00021
Xe11 -0.00010 -0.00003 0.00004
Xe12 -0.00004 0.00003 0.00003

O10 moved by 0.00000 -0.01500 -0.00019; energy -115464.663727
O1 -0.00027 0.00168 -0.00069
O2 0.00861 -0.00109 0.00234
O3 0.02449 -0.00904 -0.00821
O4 0.00023 -0.00247 -0.00009
O5 -0.00041 -0.00138 -0.00055
O6 -0.00006 -0.00378 -0.00011
O7 -0.00024 -0.00237 0.00082
O8 0.00852 -0.00150 -0.00208
O9 0.02386 -0.00904 0.00779
O10 0.00059 0.12158 0.00312
O11 0.00032 -0.00160 0.00075
O12 -0.00002 0.02136 0.00024
O13 0.00043 0.00137 0.00056
O14 -0.00004 -0.00849 0.00017
O15 -0.00031 -0.00349 0.00018
O16 0.00014 -0.01459 0.00013
O17 -0.00021 0.00037 0.00017
O18 -0.00009 -0.02481 0.00231
O19 0.00008 0.00242 0.00051
O20 -0.00860 -0.00121 0.00227
O21 -0.02522 -0.00927 -0.00821
O22 0.00031 -0.01452 -0.00069
O23 -0.00040 0.00007 0.00023
O24 -0.00005 -0.02527 -0.00344
O25 0.00003 -0.00038 -0.00033
O26 -0.00849 -0.00132 -0.00200
O27 -0.02449 -0.00918 0.00786
O28 0.00025 0.00178 -0.00002
O29 0.00002 -0.00220 -0.00028
O30 0.00005 0.00841 0.00002
O31 0.00028 -0.00001 -0.00026
O32 0.00005 -0.00835 0.00011
O33 -0.00018 -0.00333 -0.00018
O34 0.00033 -0.00227 0.00063
O35 0.00006 0.00230 -0.00100
O36 -0.00001 -0.00326 -0.00007
Ti1 0.00024 -0.00508 0.00324
Ti2 -0.00359 0.01040 -0.00382
Ti3 0.00027 0.00238 -0.01545
Ti4 0.00029 -0.03090 -0.00012
Ti5 0.00032 0.00706 -0.00033
Ti6 -0.00381 0.01034 0.00345
Ti7 0.00015 0.00081 0.01467
Ti8 0.00348 0.01061 -0.00354
Ti9 -0.00006 -0.00561 -0.00321
Ti10 -0.00033 -0.03127 -0.00026
Ti11 -0.00020 0.02339 0.00008
Ti12 0.00385 0.01082 0.00345
Xe1 0.00006 -0.00005 -0.00002
Xe2 0.00006 0.00006 -0.00009
Xe3 0.00003 0.00000 0.00003
Xe4 0.00004 -0.00002 -0.00001
Xe5 -0.00002 0.00003 0.00010
Xe6 -0.00005 -0.00017 -0.00008
Xe7 -0.00002 0.00000 0.00003
Xe8 -0.00004 0.00009 -0.00013
Xe9 -0.00001 -0.00006 0.00007
Xe10 0.00001 0.00001 -0.00005
Xe11 -0.00007 -0.00005 -0.00004
Xe12 -0.00005 0.00003 0.00003

O10 moved by 0.00112 0.00082 0.01494; energy -115464.663391
O1 -0.00027 0.00168 -0.00068
O2 0.00941 -0.01994 -0.00077
O3 -0.01963 0.00701 -0.00539
O4 0.00114 -0.00084 -0.00458
O5 -0.00041 -0.00138 -0.00054
O6 0.00016 0.00145 -0.00115
O7 -0.00023 -0.00235 0.00083
O8 -0.00969 0.01467 -0.00098
O9 0.02033 -0.00904 -0.00437
O10 -0.02493 -0.00576 -0.16388
O11 0.00032 -0.00162 0.00076
O12 -0.00030 -0.00124 0.03477
O13 0.00045 0.00140 0.00059
O14 -0.00038 -0.00047 -0.00083
O15 -0.00401 0.00023 -0.00537
O16 -0.00063 0.00093 -0.00997
O17 -0.00021 0.00035 0.00018
O18 -0.00022 -0.02207 0.00126
O19 0.00006 0.00242 0.00051
O20 -0.00851 -0.01515 -0.00170
O21 0.02369 0.01020 -0.00291
O22 -0.00044 0.00100 -0.01025
O23 -0.00039 0.00007 0.00022
O24 0.00008 0.02654 0.00230
O25 0.00002 -0.00035 -0.00030
O26 0.01061 0.01967 -0.00006
O27 -0.01652 -0.00577 -0.00729
O28 0.00538 0.00028 -0.01679
O29 0.00003 -0.00220 -0.00028
O30 0.00019 -0.00049 -0.00208
O31 0.00030 -0.00001 -0.00027
O32 0.00037 -0.00033 -0.00110
O33 0.00348 0.00041 -0.00525
O34 0.00123 0.00091 -0.00548
O35 0.00006 0.00228 -0.00098
O36 0.00013 0.00071 -0.00165
Ti1 -0.00140 0.00484 0.00492
Ti2 0.00267 0.01019 0.01456
Ti3 0.00281 0.03774 0.02566
Ti4 -0.00702 0.00199 0.03630
Ti5 -0.00011 -0.00162 0.00431
Ti6 -0.00142 -0.00822 0.01322
Ti7 0.00202 -0.03993 0.02242
Ti8 -0.00265 0.00760 0.01328
Ti9 -0.00168 -0.00455 0.00695
Ti10 0.01443 0.00151 0.03989
Ti11 0.00042 -0.00203 0.01776
Ti12 0.00153 -0.01052 0.01475
Xe1 0.00006 -0.00006 -0.00003
Xe2 0.00006 0.00004 -0.00012
Xe3 -0.00001 0.00001 0.00000
Xe4 0.00003 -0.00003 -0.00007
Xe5 -0.00005 0.00003 0.00004
Xe6 -0.00005 -0.00018 -0.00009
Xe7 -0.00002 0.00000 0.00001
Xe8 -0.00003 0.00013 -0.00015
Xe9 0.00001 -0.00008 0.00007
Xe10 0.00002 -0.00010 -0.00025
Xe11 -0.00008 -0.00005 0.00001
Xe12 -0.00004 0.00004 0.00002

O10 moved by -0.00112 -0.00082 -0.01494; energy -115464.663363
O1 -0.00026 0.00168 -0.00070
O2 -0.00931 0.01948 0.00115
O3 0.01950 -0.00720 0.00600
O4 -0.00062 0.00025 0.00595
O5 -0.00041 -0.00137 -0.00056
O6 -0.00024 -0.00041 0.00154
O7 -0.00025 -0.00238 0.00082
O8 0.00956 -0.01548 0.00115
O9 -0.02103 0.00932 0.00427
O10 0.02461 0.00622 0.16969
O11 0.00032 -0.00159 0.00074
O12 0.00028 0.00245 -0.03647
O13 0.00043 0.00136 0.00054
O14 0.00030 -0.00151 0.00134
O15 0.00334 -0.00034 0.00581
O16 0.00092 -0.00168 0.01004
O17 -0.00021 0.00036 0.00016
O18 0.00020 0.02370 -0.00182
O19 0.00010 0.00243 0.00052
O20 0.00845 0.01465 0.00177
O21 -0.02464 -0.01087 0.00315
O22 0.00107 -0.00080 0.00970
O23 -0.00040 0.00007 0.00022
O24 -0.00008 -0.02601 -0.00280
O25 0.00003 -0.00037 -0.00035
O26 -0.01036 -0.01996 0.00027
O27 0.01626 0.00569 0.00679
O28 -0.00465 0.00009 0.01653
O29 0.00000 -0.00221 -0.00029
O30 -0.00009 0.00059 0.00191
O31 0.00027 -0.00002 -0.00026
O32 -0.00025 -0.00136 0.00150
O33 -0.00380 -0.00021 0.00495
O34 -0.00054 -0.00104 0.00523
O35 0.00006 0.00231 -0.00101
O36 -0.00012 0.00133 0.00112
Ti1 0.00185 -0.00444 -0.00628
Ti2 -0.00173 -0.00917 -0.01591
Ti3 -0.00250 -0.03754 -0.02704
Ti4 0.00702 -0.00135 -0.03595
Ti5 0.00065 -0.00040 -0.00515
Ti6 0.00167 0.00902 -0.01289
Ti7 -0.00203 0.03727 -0.02421
Ti8 0.00152 -0.00626 -0.01406
Ti9 0.00156 0.00359 -0.00508
Ti10 -0.01392 -0.00159 -0.03970
Ti11 -0.00059 0.00162 -0.01829
Ti12 -0.00178 0.01222 -0.01427
Xe1 0.00006 -0.00005 -0.00002
Xe2 0.00006 0.00005 -0.00007
Xe3 0.00007 -0.00002 0.00007
Xe4 0.00004 -0.00003 0.00004
Xe5 -0.00002 0.00002 0.00007
Xe6 -0.00004 -0.00016 -0.00008
Xe7 -0.00001 -0.00001 0.00004
Xe8 -0.00004 -0.00002 0.00005
Xe9 -0.00004 -0.00005 0.00009
Xe10 0.00000 0.00005 -0.00001
Xe11 -0.00008 -0.00003 -0.00001
Xe12 -0.00005 0.00002 0.00004

O11 moved by 0.01500 0.00000 -0.00007; energy -115464.664599
O1 0.00391 -0.05529 0.02013
O2 -0.00001 -0.00012 0.00019
O3 -0.00006 -0.00011 0.00022
O4 0.00025 -0.00029 0.00069
O5 -0.00042 -0.00138 -0.00055
O6 -0.00004 0.00051 0.00019
O7 -0.00024 -0.00237 0.00083
O8 -0.00001 -0.00045 0.00010
O9 -0.00035 0.00014 -0.00014
O10 0.00025 0.00004 -0.00005
O11 -0.00606 0.05614 -0.01928
O12 -0.00002 0.00055 -0.00010
O13 0.00044 0.00138 0.00057
O14 -0.00005 -0.00098 0.00024
O15 -0.00035 -0.00005 0.00022
O16 0.00016 -0.00034 0.00001
O17 -0.00023 0.00040 0.00018
O18 0.00000 0.00068 -0.00023
O19 0.00034 0.00213 0.00018
O20 0.00000 -0.00023 0.00005
O21 -0.00042 -0.00030 0.00003
O22 0.00032 0.00007 -0.00031
O23 -0.00014 0.00014 0.00039
O24 0.00001 0.00050 -0.00018
O25 0.00001 -0.00039 -0.00034
O26 0.00002 -0.00028 0.00010
O27 -0.00007 0.00000 -0.00033
O28 0.00026 0.00018 -0.00017
O29 0.00026 -0.00271 -0.00033
O30 0.00005 0.00003 -0.00010
O31 0.00026 0.00020 -0.00018
O32 0.00007 -0.00083 0.00018
O33 -0.00014 0.00010 -0.00016
O34 0.00033 -0.00006 -0.00012
O35 0.00006 0.00230 -0.00099
O36 0.00001 0.00105 -0.00027
Ti1 0.00022 0.00022 -0.00067
Ti2 0.00045 0.00050 -0.00070
Ti3 0.00014 -0.00040 0.00026
Ti4 0.00007 0.00033 0.00044
Ti5 0.00027 -0.00102 -0.00043
Ti6 0.00014 0.00039 0.00016
Ti7 -0.00003 -0.00073 0.00024
Ti8 -0.00054 0.00069 -0.00038
Ti9 -0.00006 -0.00049 0.00095
Ti10 -0.00013 -0.00003 0.00027
Ti11 -0.00009 -0.00024 -0.00017
Ti12 -0.00014 0.00088 0.00019
Xe1 0.00005 -0.00005 -0.00002
Xe2 0.00025 -0.00025 -0.00069
Xe3 0.00003 -0.00001 0.00003
Xe4 0.00004 -0.00006 0.00003
Xe5 -0.00003 0.00003 0.00005
Xe6 0.00112 -0.00014 -0.00013
Xe7 -0.00002 0.00004 -0.00010
Xe8 0.00007 0.00005 0.00004
Xe9 -0.00002 -0.00007 0.00008
Xe10 0.00000 -0.00004 -0.00015
Xe11 -0.00008 -0.00004 0.00000
Xe12 0.00001 0.00005 0.00002

O11 moved by -0.01500 0.00000 0.00007; energy -115464.664599
O1 -0.00244 0.04587 -0.01672
O2 -0.00003 -0.00015 0.00019
O3 -0.00006 -0.00012 0.00022
O4 0.00025 -0.00030 0.00069
O5 -0.00041 -0.00137 -0.00055
O6 -0.00004 0.00050 0.00019
O7 -0.00024 -0.00237 0.00082
O8 0.00000 -0.00041 0.00007
O9 -0.00035 0.00014 -0.00014
O10 0.00025 0.00004 -0.00005
O11 0.00470 -0.04658 0.01592
O12 -0.00002 0.00056 -0.00010
O13 0.00044 0.00136 0.00056
O14 -0.00004 -0.00099 0.00027
O15 -0.00035 -0.00005 0.00022
O16 0.00015 -0.00033 0.00001
O17 -0.00019 0.00032 0.00016
O18 0.00000 0.00067 -0.00023
O19 -0.00018 0.00277 0.00086
O20 0.00002 -0.00026 0.00004
O21 -0.00042 -0.00031 0.00004
O22 0.00032 0.00006 -0.00030
O23 -0.00066 -0.00001 0.00007
O24 0.00001 0.00049 -0.00018
O25 0.00004 -0.00033 -0.00031
O26 0.00002 -0.00025 0.00007
O27 -0.00007 0.00001 -0.00034
O28 0.00026 0.00018 -0.00018
O29 -0.00025 -0.00170 -0.00020
O30 0.00005 0.00004 -0.00010
O31 0.00032 -0.00020 -0.00033
O32 0.00006 -0.00084 0.00022
O33 -0.00014 0.00010 -0.00016
O34 0.00033 -0.00006 -0.00011
O35 0.00006 0.00230 -0.00100
O36 0.00001 0.00104 -0.00027
Ti1 0.00022 0.00023 -0.00067
Ti2 0.00046 0.00053 -0.00072
Ti3 0.00014 -0.00040 0.00025
Ti4 0.00005 0.00034 0.00048
Ti5 0.00027 -0.00102 -0.00043
Ti6 0.00015 0.00034 0.00016
Ti7 -0.00002 -0.00073 0.00023
Ti8 -0.00056 0.00073 -0.00040
Ti9 -0.00006 -0.00050 0.00095
Ti10 -0.00011 -0.00001 0.00030
Ti11 -0.00009 -0.00024 -0.00018
Ti12 -0.00015 0.00083 0.00020
Xe1 0.00006 -0.00005 -0.00002
Xe2 -0.00014 0.00034 0.00049
Xe3 0.00003 -0.00001 0.00003
Xe4 0.00003 0.00000 -0.00005
Xe5 -0.00003 0.00003 0.00006
Xe6 -0.00122 -0.00023 -0.00003
Xe7 -0.00001 -0.00004 0.00014
Xe8 -0.00014 0.00007 -0.00014
Xe9 -0.00002 -0.00006 0.00008
Xe10 0.00002 0.00000 -0.00011
Xe11 -0.00008 -0.00004 0.00000
Xe12 -0.00010 0.00002 0.00004

O11 moved by 0.00000 0.01500 0.00019; energy -115464.657010
O1 -0.05564 1.03439 -0.39209
O2 -0.00008 -0.00025 0.00017
O3 -0.00006 -0.00013 0.00022
O4 0.00025 -0.00030 0.00071
O5 -0.00043 -0.00144 -0.00057
O6 -0.00004 0.00051 0.00018
O7 -0.00024 -0.00250 0.00086
O8 0.00003 -0.00034 -0.00003
O9 -0.00034 0.00014 -0.00015
O10 0.00025 0.00004 -0.00006
O11 0.05599 -1.03604 0.39220
O12 -0.00003 0.00053 -0.00010
O13 0.00046 0.00146 0.00060
O14 -0.00002 -0.00095 0.00036
O15 -0.00035 -0.00005 0.00022
O16 0.00016 -0.00032 0.00001
O17 -0.00018 0.00035 0.00015
O18 0.00000 0.00069 -0.00023
O19 -0.00025 0.00254 0.00081
O20 0.00008 -0.00037 0.00002
O21 -0.00041 -0.00032 0.00003
O22 0.00033 0.00006 -0.00029
O23 -0.00059 0.00020 0.00034
O24 0.00001 0.00051 -0.00018
O25 -0.00004 -0.00032 -0.00031
O26 -0.00001 -0.00019 0.00000
O27 -0.00007 0.00001 -0.00034
O28 0.00026 0.00017 -0.00022
O29 0.00041 -0.00181 -0.00072
O30 0.00005 0.00002 -0.00010
O31 0.00046 -0.00008 -0.00038
O32 0.00003 -0.00081 0.00031
O33 -0.00014 0.00011 -0.00016
O34 0.00033 -0.00004 -0.00010
O35 0.00006 0.00244 -0.00103
O36 0.00001 0.00106 -0.00027
Ti1 0.00022 0.00025 -0.00066
Ti2 0.00047 0.00062 -0.00078
Ti3 0.00014 -0.00040 0.00027
Ti4 -0.00001 0.00040 0.00058
Ti5 0.00027 -0.00103 -0.00044
Ti6 0.00017 0.00019 0.00012
Ti7 -0.00002 -0.00071 0.00024
Ti8 -0.00056 0.00081 -0.00044
Ti9 -0.00006 -0.00051 0.00097
Ti10 -0.00006 0.00004 0.00037
Ti11 -0.00009 -0.00026 -0.00018
Ti12 -0.00017 0.00070 0.00015
Xe1 0.00006 -0.00005 -0.00002
Xe2 -0.00024 0.00049 0.00058
Xe3 0.00002 -0.00001 0.00005
Xe4 0.00020 0.00033 -0.00047
Xe5 -0.00003 0.00003 0.00006
Xe6 0.00000 -0.00017 -0.00007
Xe7 -0.00002 -0.00007 0.00014
Xe8 -0.00024 -0.00003 -0.00031
Xe9 -0.00002 -0.00006 0.00009
Xe10 0.00000 -0.00006 -0.00016
Xe11 -0.00008 -0.00004 0.00000
Xe12 -0.00004 0.00061 0.00003

O11 moved by 0.00000 -0.01500 -0.00019; energy -115464.657499
O1 0.04900 -0.94237 0.34731
O2 0.00003 -0.00002 0.00021
O3 -0.00006 -0.00010 0.00022
O4 0.00025 -0.00029 0.00068
O5 -0.00040 -0.00132 -0.00053
O6 -0.00004 0.00051 0.00020
O7 -0.00024 -0.00225 0.00080
O8 -0.00004 -0.00053 0.00020
O9 -0.00035 0.00013 -0.00013
O10 0.00024 0.00005 -0.00003
O11 -0.04925 0.94416 -0.34732
O12 -0.00002 0.00056 -0.00009
O13 0.00042 0.00134 0.00056
O14 -0.00007 -0.00100 0.00015
O15 -0.00035 -0.00006 0.00021
O16 0.00015 -0.00035 0.00001
O17 -0.00023 0.00037 0.00018
O18 0.00000 0.00067 -0.00023
O19 0.00039 0.00239 0.00025
O20 -0.00006 -0.00012 0.00007
O21 -0.00042 -0.00029 0.00004
O22 0.00032 0.00007 -0.00032
O23 -0.00026 -0.00005 0.00015
O24 0.00001 0.00050 -0.00017
O25 0.00008 -0.00038 -0.00035
O26 0.00005 -0.00035 0.00017
O27 -0.00007 0.00000 -0.00033
O28 0.00027 0.00018 -0.00013
O29 -0.00035 -0.00264 0.00013
O30 0.00004 0.00004 -0.00009
O31 0.00015 0.00005 -0.00020
O32 0.00009 -0.00085 0.00009
O33 -0.00014 0.00010 -0.00017
O34 0.00033 -0.00007 -0.00012
O35 0.00006 0.00217 -0.00096
O36 0.00001 0.00104 -0.00027
Ti1 0.00022 0.00020 -0.00069
Ti2 0.00045 0.00041 -0.00064
Ti3 0.00014 -0.00039 0.00024
Ti4 0.00013 0.00027 0.00035
Ti5 0.00027 -0.00101 -0.00043
Ti6 0.00012 0.00053 0.00018
Ti7 -0.00003 -0.00074 0.00022
Ti8 -0.00054 0.00060 -0.00034
Ti9 -0.00007 -0.00048 0.00093
Ti10 -0.00019 -0.00007 0.00020
Ti11 -0.00008 -0.00022 -0.00017
Ti12 -0.00012 0.00101 0.00023
Xe1 0.00005 -0.00005 -0.00003
Xe2 0.00034 -0.00039 -0.00075
Xe3 0.00003 -0.00001 0.00002
Xe4 -0.00014 -0.00040 0.00047
Xe5 -0.00004 0.00003 0.00005
Xe6 -0.00008 -0.00017 -0.00009
Xe7 -0.00001 0.00008 -0.00013
Xe8 0.00019 0.00015 0.00024
Xe9 -0.00002 -0.00007 0.00007
Xe10 0.00003 0.00002 -0.00009
Xe11 -0.00008 -0.00004 -0.00001
Xe12 -0.00004 -0.00055 0.00003

O11 moved by 0.00112 0.00082 0.01494; energy -115464.663820
O1 0.01652 -0.31837 0.12386
O2 0.00000 -0.00010 0.00017
O3 -0.00006 -0.00011 0.00023
O4 0.00025 -0.00030 0.00070
O5 -0.00041 -0.00137 -0.00056
O6 -0.00004 0.00050 0.00020
O7 -0.00024 -0.00233 0.00081
O8 -0.00002 -0.00043 0.00014
O9 -0.00035 0.00014 -0.00012
O10 0.00024 0.00005 -0.00004
O11 -0.01558 0.31689 -0.12795
O12 -0.00002 0.00057 -0.00008
O13 0.00044 0.00139 0.00056
O14 -0.00003 -0.00102 0.00025
O15 -0.00035 -0.00006 0.00023
O16 0.00015 -0.00034 0.00003
O17 -0.00022 0.00037 0.00018
O18 0.00000 0.00067 -0.00021
O19 -0.00015 0.00288 0.00077
O20 -0.00001 -0.00021 0.00004
O21 -0.00042 -0.00031 0.00005
O22 0.00032 0.00006 -0.00031
O23 -0.00003 0.00043 0.00039
O24 0.00001 0.00049 -0.00017
O25 0.00005 -0.00039 -0.00033
O26 0.00003 -0.00026 0.00012
O27 -0.00007 0.00001 -0.00032
O28 0.00027 0.00018 -0.00016
O29 -0.00050 -0.00183 0.00012
O30 0.00005 0.00005 -0.00008
O31 0.00035 0.00015 0.00008
O32 0.00004 -0.00088 0.00023
O33 -0.00014 0.00010 -0.00015
O34 0.00034 -0.00006 -0.00010
O35 0.00006 0.00227 -0.00099
O36 0.00001 0.00104 -0.00026
Ti1 0.00022 0.00022 -0.00070
Ti2 0.00044 0.00052 -0.00070
Ti3 0.00014 -0.00040 0.00021
Ti4 0.00008 0.00029 0.00041
Ti5 0.00027 -0.00101 -0.00046
Ti6 0.00015 0.00039 0.00011
Ti7 -0.00002 -0.00073 0.00021
Ti8 -0.00054 0.00073 -0.00040
Ti9 -0.00007 -0.00050 0.00091
Ti10 -0.00014 -0.00006 0.00025
Ti11 -0.00008 -0.00023 -0.00021
Ti12 -0.00014 0.00089 0.00017
Xe1 0.00006 -0.00005 -0.00003
Xe2 -0.00056 0.00067 0.00134
Xe3 0.00003 -0.00001 0.00003
Xe4 -0.00001 -0.00012 0.00013
Xe5 -0.00003 0.00002 0.00005
Xe6 0.00008 -0.00012 -0.00003
Xe7 -0.00014 -0.00035 0.00116
Xe8 0.00012 0.00009 0.00017
Xe9 -0.00002 -0.00007 0.00007
Xe10 -0.00001 -0.00005 -0.00015
Xe11 -0.00008 -0.00004 0.00000
Xe12 -0.00006 0.00002 0.00007

O11 moved by -0.00112 -0.00082 -0.01494; energy -115464.663842
O1 -0.01644 0.32252 -0.11695
O2 -0.00004 -0.00017 0.00021
O3 -0.00006 -0.00012 0.00021
O4 0.00024 -0.00029 0.00068
O5 -0.00041 -0.00139 -0.00054
O6 -0.00004 0.00051 0.00017
O7 -0.00024 -0.00238 0.00083
O8 0.00001 -0.00044 0.00004
O9 -0.00035 0.00014 -0.00016
O10 0.00025 0.00004 -0.00006
O11 0.01558 -0.32091 0.12107
O12 -0.00002 0.00054 -0.00011
O13 0.00045 0.00140 0.00058
O14 -0.00006 -0.00094 0.00026
O15 -0.00035 -0.00005 0.00020
O16 0.00016 -0.00033 -0.00001
O17 -0.00019 0.00034 0.00015
O18 0.00000 0.00068 -0.00025
O19 0.00031 0.00198 0.00026
O20 0.00004 -0.00028 0.00006
O21 -0.00042 -0.00031 0.00002
O22 0.00033 0.00007 -0.00031
O23 -0.00075 -0.00026 0.00010
O24 0.00001 0.00051 -0.00020
O25 0.00000 -0.00033 -0.00033
O26 0.00001 -0.00028 0.00005
O27 -0.00007 0.00000 -0.00035
O28 0.00026 0.00018 -0.00020
O29 0.00048 -0.00254 -0.00065
O30 0.00005 0.00002 -0.00011
O31 0.00024 -0.00017 -0.00061
O32 0.00008 -0.00080 0.00017
O33 -0.00014 0.00011 -0.00018
O34 0.00032 -0.00006 -0.00013
O35 0.00006 0.00232 -0.00100
O36 0.00001 0.00105 -0.00029
Ti1 0.00022 0.00023 -0.00064
Ti2 0.00047 0.00050 -0.00072
Ti3 0.00013 -0.00039 0.00029
Ti4 0.00004 0.00038 0.00051
Ti5 0.00027 -0.00103 -0.00039
Ti6 0.00014 0.00035 0.00020
Ti7 -0.00003 -0.00072 0.00026
Ti8 -0.00057 0.00068 -0.00038
Ti9 -0.00006 -0.00050 0.00099
Ti10 -0.00010 0.00003 0.00032
Ti11 -0.00009 -0.00025 -0.00014
Ti12 -0.00014 0.00082 0.00021
Xe1 0.00006 -0.00006 -0.00002
Xe2 0.00071 -0.00062 -0.00161
Xe3 0.00003 -0.00001 0.00004
Xe4 0.00008 0.00006 -0.00015
Xe5 -0.00003 0.00003 0.00006
Xe6 -0.00017 -0.00022 -0.00013
Xe7 0.00010 0.00032 -0.00105
Xe8 -0.00019 0.00003 -0.00027
Xe9 -0.00002 -0.00006 0.00009
Xe10 0.00003 0.00001 -0.00010
Xe11 -0.00008 -0.00004 0.00000
Xe12 -0.00003 0.00005 -0.00001

O12 moved by 0.01500 0.00000 -0.00007; energy -115464.664276
O1 -0.00027 0.00169 -0.00070
O2 -0.00001 -0.00067 0.00093
O3 0.00641 -0.00898 0.00982
O4 0.00275 -0.00030 0.00068
O5 -0.00039 -0.00131 -0.00053
O6 0.00080 0.00047 0.00015
O7 -0.00025 -0.00234 0.00083
O8 0.00001 -0.00093 -0.00067
O9 0.00592 -0.00836 -0.00986
O10 -0.00697 0.00005 -0.00007
O11 0.00032 -0.00161 0.00075
O12 -0.04840 0.00030 0.00121
O13 0.00042 0.00131 0.00056
O14 0.00007 -0.00099 0.00054
O15 -0.00041 -0.00007 -0.00013
O16 -0.00027 -0.00038 -0.00004
O17 -0.00021 0.00035 0.00017
O18 -0.00134 0.00026 -0.00039
O19 0.00008 0.00244 0.00051
O20 0.00002 0.00028 -0.00069
O21 0.00592 0.00842 -0.00938
O22 -0.00011 0.00013 -0.00037
O23 -0.00041 0.00007 0.00023
O24 -0.00131 0.00005 0.00007
O25 0.00002 -0.00036 -0.00033
O26 0.00004 0.00025 0.00084
O27 0.00645 0.00861 0.00941
O28 0.00226 0.00018 -0.00019
O29 0.00002 -0.00222 -0.00029
O30 0.00355 0.00016 -0.00014
O31 0.00028 -0.00002 -0.00027
O32 0.00018 -0.00084 -0.00009
O33 -0.00018 0.00008 0.00018
O34 0.00283 -0.00005 -0.00012
O35 0.00006 0.00227 -0.00101
O36 0.00084 0.00106 -0.00025
Ti1 -0.01135 0.00021 -0.00064
Ti2 0.00071 0.00333 -0.00166
Ti3 0.02134 -0.00109 0.00014
Ti4 -0.00019 0.00029 0.00462
Ti5 -0.00079 -0.00104 -0.00043
Ti6 0.00035 0.00312 0.00119
Ti7 0.02112 -0.00040 -0.00072
Ti8 -0.00036 -0.00207 0.00058
Ti9 -0.01163 -0.00051 0.00105
Ti10 -0.00039 0.00005 -0.00389
Ti11 0.00105 0.00003 -0.00018
Ti12 0.00011 -0.00194 -0.00084
Xe1 0.00007 -0.00006 -0.00003
Xe2 0.00005 0.00005 -0.00009
Xe3 0.00000 0.00004 -0.00002
Xe4 0.00003 -0.00003 -0.00001
Xe5 0.00063 0.00053 0.00136
Xe6 -0.00005 -0.00017 -0.00008
Xe7 -0.00002 0.00000 0.00002
Xe8 -0.00004 0.00006 -0.00005
Xe9 -0.00003 -0.00002 0.00011
Xe10 0.00001 -0.00002 -0.00013
Xe11 0.00075 0.00050 -0.00171
Xe12 -0.00004 0.00003 0.00003

O12 moved by -0.01500 0.00000 0.00007; energy -115464.664276
O1 -0.00027 0.00168 -0.00069
O2 -0.00005 0.00039 -0.00055
O3 -0.00642 0.00855 -0.00913
O4 -0.00226 -0.00032 0.00074
O5 -0.00043 -0.00143 -0.00057
O6 -0.00088 0.00047 0.00024
O7 -0.00022 -0.00239 0.00082
O8 -0.00001 0.00009 0.00085
O9 -0.00673 0.00883 0.00985
O10 0.00746 0.00004 -0.00026
O11 0.00032 -0.00160 0.00075
O12 0.04840 0.00078 0.00141
O13 0.00044 0.00141 0.00055
O14 -0.00018 -0.00099 -0.00003
O15 -0.00034 -0.00004 0.00057
O16 0.00058 -0.00046 -0.00017
O17 -0.00021 0.00035 0.00017
O18 0.00133 0.00098 0.00000
O19 0.00008 0.00241 0.00051
O20 0.00001 -0.00078 0.00079
O21 -0.00686 -0.00924 0.00970
O22 0.00075 0.00017 -0.00048
O23 -0.00040 0.00007 0.00023
O24 0.00133 0.00104 -0.00036
O25 0.00002 -0.00036 -0.00033
O26 -0.00001 -0.00076 -0.00066
O27 -0.00648 -0.00840 -0.00982
O28 -0.00173 0.00018 -0.00014
O29 0.00002 -0.00219 -0.00028
O30 -0.00345 -0.00008 -0.00001
O31 0.00027 -0.00001 -0.00026
O32 -0.00003 -0.00085 0.00050
O33 -0.00004 0.00012 -0.00050
O34 -0.00217 -0.00005 -0.00007
O35 0.00006 0.00232 -0.00099
O36 -0.00083 0.00108 -0.00029
Ti1 0.01178 0.00030 -0.00074
Ti2 0.00033 -0.00223 0.00023
Ti3 -0.02107 -0.00167 -0.00122
Ti4 0.00024 0.00038 -0.00375
Ti5 0.00133 -0.00099 -0.00050
Ti6 -0.00019 -0.00246 -0.00089
Ti7 -0.02121 0.00095 -0.00034
Ti8 -0.00088 0.00356 -0.00136
Ti9 0.01150 -0.00056 0.00081
Ti10 0.00021 -0.00008 0.00441
Ti11 -0.00122 -0.00050 -0.00018
Ti12 -0.00026 0.00358 0.00121
Xe1 0.00004 -0.00004 -0.00001
Xe2 0.00006 0.00005 -0.00009
Xe3 0.00005 -0.00006 0.00009
Xe4 0.00004 -0.00003 -0.00001
Xe5 -0.00070 -0.00049 -0.00127
Xe6 -0.00004 -0.00017 -0.00008
Xe7 -0.00001 0.00000 0.00003
Xe8 -0.00004 0.00006 -0.00005
Xe9 -0.00001 -0.00011 0.00005
Xe10 0.00001 -0.00002 -0.00013
Xe11 -0.00091 -0.00057 0.00168
Xe12 -0.00004 0.00003 0.00003

O12 moved by 0.00000 0.01500 0.00019; energy -115464.662140
O1 -0.00027 0.00170 -0.00070
O2 -0.00055 -0.00584 -0.00147
O3 -0.03405 0.00132 -0.01718
O4 0.00024 0.00403 0.00013
O5 -0.00039 -0.00127 -0.00054
O6 -0.00003 0.00950 -0.00038
O7 -0.00025 -0.00231 0.00083
O8 -0.00051 -0.00627 0.00162
O9 -0.03455 0.00097 0.01761
O10 0.00028 -0.02076 -0.00065
O11 0.00032 -0.00162 0.00075
O12 -0.00047 -0.33369 -0.01354
O13 0.00040 0.00128 0.00054
O14 -0.00003 0.01382 0.00045
O15 -0.00025 0.00747 0.00036
O16 0.00029 0.02544 0.02576
O17 -0.00020 0.00034 0.00016
O18 0.00033 0.07704 -0.00299
O19 0.00008 0.00245 0.00052
O20 0.00053 -0.00594 -0.00161
O21 0.03331 0.00102 -0.01752
O22 0.00024 0.02618 -0.02491
O23 -0.00040 0.00007 0.00023
O24 0.00050 0.07587 0.00443
O25 0.00002 -0.00035 -0.00032
O26 0.00054 -0.00608 0.00160
O27 0.03408 0.00055 0.01683
O28 0.00030 -0.00824 -0.00029
O29 0.00002 -0.00222 -0.00029
O30 -0.00008 -0.01745 -0.00039
O31 0.00027 -0.00001 -0.00026
O32 0.00006 0.01399 0.00042
O33 -0.00022 0.00763 -0.00008
O34 0.00030 0.00423 0.00051
O35 0.00006 0.00224 -0.00101
O36 0.00004 0.00997 0.00045
Ti1 0.00036 0.00744 -0.01104
Ti2 0.01067 -0.01232 0.01173
Ti3 -0.00013 0.11053 0.07827
Ti4 -0.00001 0.02300 0.00080
Ti5 0.00017 -0.01739 -0.00056
Ti6 0.01037 -0.01205 -0.01279
Ti7 -0.00151 0.10057 -0.06585
Ti8 -0.01067 -0.01207 0.01212
Ti9 0.00019 0.00660 0.01170
Ti10 -0.00003 0.02265 0.00062
Ti11 0.00036 -0.08067 -0.00139
Ti12 -0.01051 -0.01147 -0.01261
Xe1 0.00008 -0.00007 -0.00003
Xe2 0.00006 0.00003 -0.00010
Xe3 0.00011 -0.00015 0.00014
Xe4 0.00004 -0.00004 -0.00002
Xe5 0.00036 0.00040 0.00095
Xe6 -0.00005 -0.00017 -0.00008
Xe7 -0.00001 0.00000 0.00004
Xe8 -0.00004 0.00006 -0.00004
Xe9 -0.00002 -0.00018 0.00006
Xe10 0.00001 -0.00002 -0.00013
Xe11 0.00036 0.00015 -0.00093
Xe12 -0.00004 0.00003 0.00003

O12 moved by 0.00000 -0.01500 -0.00019; energy -115464.662123
O1 -0.00027 0.00168 -0.00069
O2 0.00050 0.00566 0.00187
O3 0.03425 -0.00131 0.01757
O4 0.00026 -0.00459 0.00122
O5 -0.00043 -0.00147 -0.00056
O6 -0.00005 -0.00844 0.00071
O7 -0.00023 -0.00243 0.00082
O8 0.00051 0.00533 -0.00143
O9 0.03354 -0.00094 -0.01794
O10 0.00021 0.02085 -0.00014
O11 0.00032 -0.00160 0.00075
O12 0.00027 0.33503 -0.00494
O13 0.00046 0.00144 0.00057
O14 -0.00004 -0.01580 0.00009
O15 -0.00029 -0.00758 0.00011
O16 0.00002 -0.02579 -0.02527
O17 -0.00021 0.00036 0.00017
O18 -0.00034 -0.07488 0.00240
O19 0.00008 0.00241 0.00051
O20 -0.00050 0.00554 0.00172
O21 -0.03446 -0.00138 0.01755
O22 0.00041 -0.02638 0.02475
O23 -0.00041 0.00007 0.00024
O24 -0.00048 -0.07568 -0.00494
O25 0.00003 -0.00037 -0.00033
O26 -0.00051 0.00547 -0.00142
O27 -0.03391 -0.00078 -0.01755
O28 0.00023 0.00860 -0.00006
O29 0.00002 -0.00218 -0.00028
O30 0.00018 0.01754 0.00007
O31 0.00028 -0.00001 -0.00026
O32 0.00005 -0.01568 0.00002
O33 -0.00023 -0.00743 -0.00021
O34 0.00036 -0.00437 -0.00077
O35 0.00006 0.00236 -0.00098
O36 -0.00003 -0.00794 -0.00104
Ti1 0.00007 -0.00717 0.00985
Ti2 -0.00988 0.01324 -0.01323
Ti3 0.00050 -0.10004 -0.06834
Ti4 -0.00003 -0.02233 0.00020
Ti5 0.00037 0.01536 -0.00019
Ti6 -0.00996 0.01289 0.01304
Ti7 0.00152 -0.11355 0.07546
Ti8 0.00970 0.01338 -0.01298
Ti9 -0.00032 -0.00742 -0.00965
Ti10 -0.00004 -0.02269 0.00003
Ti11 -0.00053 0.08020 0.00072
Ti12 0.01010 0.01328 0.01293
Xe1 0.00003 -0.00004 -0.00002
Xe2 0.00006 0.00006 -0.00009
Xe3 -0.00005 0.00013 -0.00006
Xe4 0.00004 -0.00002 -0.00001
Xe5 -0.00043 -0.00035 -0.00083
Xe6 -0.00004 -0.00017 -0.00008
Xe7 -0.00003 -0.00001 0.00002
Xe8 -0.00004 0.00005 -0.00006
Xe9 -0.00002 0.00005 0.00011
Xe10 0.00001 -0.00003 -0.00012
Xe11 -0.00052 -0.00023 0.00095
Xe12 -0.00005 0.00003 0.00003

O12 moved by 0.00112 0.00082 0.01494; energy -115464.662423
O1 -0.00027 0.00170 -0.00068
O2 0.00069 -0.00218 0.00052
O3 0.00462 -0.00280 -0.00133
O4 0.00041 -0.00024 -0.00073
O5 -0.00037 -0.00121 -0.00049
O6 0.00005 0.00182 -0.00251
O7 -0.00025 -0.00245 0.00085
O8 -0.00078 0.00074 0.00058
O9 -0.00880 0.00180 -0.00053
O10 -0.00008 -0.00184 0.03620
O11 0.00032 -0.00162 0.00077
O12 -0.00489 -0.01940 -0.29622
O13 0.00041 0.00122 0.00054
O14 0.00026 0.00003 0.00080
O15 0.00119 0.00048 -0.00102
O16 0.00014 0.00426 0.00386
O17 -0.00021 0.00034 0.00018
O18 -0.00022 0.00951 -0.01248
O19 0.00006 0.00242 0.00052
O20 -0.00069 -0.00220 0.00029
O21 -0.00419 -0.00181 -0.00267
O22 0.00031 -0.00105 0.00003
O23 -0.00041 0.00007 0.00024
O24 0.00009 0.00220 -0.01193
O25 0.00002 -0.00035 -0.00030
O26 0.00080 0.00097 0.00069
O27 0.00924 0.00286 0.00066
O28 0.00040 -0.00037 -0.00218
O29 0.00004 -0.00220 -0.00028
O30 0.00031 -0.00109 -0.00541
O31 0.00028 -0.00001 -0.00026
O32 -0.00022 0.00015 0.00071
O33 -0.00169 0.00063 -0.00134
O34 0.00051 0.00051 -0.00145
O35 0.00007 0.00238 -0.00103
O36 0.00004 0.00104 -0.00286
Ti1 -0.00056 -0.00140 0.00712
Ti2 -0.00087 0.00119 0.00024
Ti3 0.00294 0.14039 0.14390
Ti4 0.00795 0.00187 -0.00048
Ti5 0.00022 -0.00222 0.00430
Ti6 0.00290 -0.00164 -0.00054
Ti7 0.00167 -0.12959 0.12983
Ti8 0.00081 0.00102 0.00067
Ti9 -0.00087 0.00191 0.01021
Ti10 -0.00805 0.00158 -0.00118
Ti11 0.00002 -0.00573 0.00182
Ti12 -0.00287 -0.00157 -0.00064
Xe1 0.00004 -0.00006 -0.00002
Xe2 0.00006 0.00004 -0.00011
Xe3 -0.00014 0.00011 -0.00013
Xe4 0.00004 -0.00003 -0.00002
Xe5 0.00090 0.00071 0.00171
Xe6 -0.00005 -0.00018 -0.00009
Xe7 -0.00001 0.00001 0.00000
Xe8 -0.00004 0.00007 -0.00006
Xe9 0.00010 -0.00015 -0.00006
Xe10 0.00002 -0.00003 -0.00015
Xe11 -0.00122 -0.00071 0.00194
Xe12 -0.00004 0.00004 0.00001

O12 moved by -0.00112 -0.00082 -0.01494; energy -115464.662453
O1 -0.00026 0.00167 -0.00070
O2 -0.00072 0.00187 -0.00016
O3 -0.00479 0.00259 0.00170
O4 0.00009 -0.00034 0.00211
O5 -0.00045 -0.00154 -0.00062
O6 -0.00013 -0.00080 0.00290
O7 -0.00022 -0.00229 0.00079
O8 0.00076 -0.00158 -0.00041
O9 0.00803 -0.00156 0.00021
O10 0.00056 0.00186 -0.03504
O11 0.00032 -0.00160 0.00074
O12 0.00517 0.01814 0.29052
O13 0.00045 0.00149 0.00057
O14 -0.00035 -0.00198 -0.00030
O15 -0.00188 -0.00057 0.00146
O16 0.00017 -0.00492 -0.00384
O17 -0.00021 0.00036 0.00016
O18 0.00022 -0.00803 0.01180
O19 0.00010 0.00244 0.00051
O20 0.00071 0.00167 -0.00021
O21 0.00342 0.00125 0.00264
O22 0.00034 0.00125 -0.00074
O23 -0.00040 0.00007 0.00023
O24 -0.00006 -0.00108 0.01145
O25 0.00003 -0.00037 -0.00035
O26 -0.00075 -0.00148 -0.00052
O27 -0.00928 -0.00286 -0.00135
O28 0.00013 0.00072 0.00180
O29 0.00000 -0.00221 -0.00028
O30 -0.00022 0.00113 0.00521
O31 0.00027 -0.00001 -0.00026
O32 0.00035 -0.00180 -0.00031
O33 0.00140 -0.00041 0.00101
O34 0.00016 -0.00062 0.00122
O35 0.00005 0.00222 -0.00096
O36 -0.00002 0.00106 0.00233
Ti1 0.00100 0.00183 -0.00848
Ti2 0.00182 -0.00018 -0.00161
Ti3 -0.00286 -0.13288 -0.14005
Ti4 -0.00772 -0.00116 0.00147
Ti5 0.00032 0.00016 -0.00517
Ti6 -0.00261 0.00234 0.00086
Ti7 -0.00190 0.12202 -0.12783
Ti8 -0.00194 0.00038 -0.00140
Ti9 0.00074 -0.00287 -0.00829
Ti10 0.00770 -0.00157 0.00181
Ti11 -0.00019 0.00511 -0.00221
Ti12 0.00259 0.00325 0.00103
Xe1 0.00007 -0.00004 -0.00003
Xe2 0.00005 0.00005 -0.00008
Xe3 0.00020 -0.00013 0.00020
Xe4 0.00004 -0.00003 -0.00001
Xe5 -0.00100 -0.00068 -0.00165
Xe6 -0.00004 -0.00016 -0.00008
Xe7 -0.00002 -0.00001 0.00006
Xe8 -0.00004 0.00004 -0.00004
Xe9 -0.00013 0.00002 0.00023
Xe10 0.00000 -0.00001 -0.00011
Xe11 0.00110 0.00066 -0.00198
Xe12 -0.00005 0.00002 0.00004

O13 moved by 0.01500 0.00000 -0.00007; energy -115464.664022
O1 -0.00026 0.00165 -0.00068
O2 -0.00002 -0.00013 0.00020
O3 -0.00006 -0.00011 0.00022
O4 0.00025 -0.00029 0.00070
O5 0.08221 0.26618 0.10585
O6 -0.00002 0.00054 0.00019
O7 -0.00039 -0.00246 0.00085
O8 0.00000 -0.00043 0.00009
O9 -0.00035 0.00013 -0.00013
O10 0.00025 0.00004 -0.00004
O11 0.00031 -0.00159 0.00074
O12 -0.00003 0.00053 -0.00012
O13 -0.08454 -0.26593 -0.10526
O14 -0.00004 -0.00099 0.00027
O15 -0.00035 -0.00005 0.00023
O16 0.00016 -0.00034 0.00002
O17 -0.00019 0.00032 0.00016
O18 0.00002 0.00067 -0.00019
O19 0.00007 0.00204 0.00060
O20 0.00001 -0.00024 0.00005
O21 -0.00041 -0.00031 0.00003
O22 0.00032 0.00007 -0.00030
O23 0.00004 0.00002 0.00085
O24 0.00000 0.00053 -0.00019
O25 0.00001 -0.00033 -0.00032
O26 0.00002 -0.00027 0.00009
O27 -0.00007 0.00000 -0.00033
O28 0.00026 0.00018 -0.00017
O29 0.00108 -0.00175 -0.00201
O30 0.00005 0.00002 -0.00012
O31 0.00050 -0.00019 -0.00008
O32 0.00006 -0.00084 0.00021
O33 -0.00014 0.00010 -0.00015
O34 0.00033 -0.00006 -0.00011
O35 0.00005 0.00236 -0.00102
O36 -0.00001 0.00103 -0.00023
Ti1 0.00020 0.00021 -0.00066
Ti2 0.00046 0.00051 -0.00073
Ti3 0.00013 -0.00035 0.00022
Ti4 0.00006 0.00034 0.00046
Ti5 0.00027 -0.00105 -0.00046
Ti6 0.00014 0.00037 0.00014
Ti7 -0.00001 -0.00074 0.00025
Ti8 -0.00055 0.00070 -0.00040
Ti9 -0.00005 -0.00045 0.00092
Ti10 -0.00012 -0.00002 0.00028
Ti11 -0.00009 -0.00027 -0.00020
Ti12 -0.00014 0.00086 0.00018
Xe1 0.00011 -0.00010 0.00000
Xe2 0.00006 0.00005 -0.00009
Xe3 0.00014 -0.00032 0.00036
Xe4 0.00004 -0.00003 -0.00001
Xe5 0.00003 0.00021 0.00036
Xe6 -0.00004 -0.00011 0.00008
Xe7 0.00011 0.00002 0.00002
Xe8 -0.00004 0.00006 -0.00005
Xe9 0.00040 0.00000 -0.00046
Xe10 0.00001 -0.00002 -0.00012
Xe11 -0.00009 -0.00004 0.00000
Xe12 -0.00005 0.00003 0.00003

O13 moved by -0.01500 0.00000 0.00007; energy -115464.664051
O1 -0.00027 0.00171 -0.00071
O2 -0.00002 -0.00014 0.00018
O3 -0.00006 -0.00011 0.00022
O4 0.00025 -0.00030 0.00069
O5 -0.07482 -0.26600 -0.10581
O6 -0.00005 0.00048 0.00018
O7 -0.00009 -0.00228 0.00080
O8 -0.00001 -0.00044 0.00008
O9 -0.00035 0.00014 -0.00015
O10 0.00025 0.00004 -0.00005
O11 0.00032 -0.00163 0.00075
O12 -0.00002 0.00057 -0.00008
O13 0.07714 0.26577 0.10536
O14 -0.00004 -0.00097 0.00025
O15 -0.00035 -0.00006 0.00021
O16 0.00016 -0.00033 0.00000
O17 -0.00022 0.00039 0.00018
O18 -0.00002 0.00068 -0.00027
O19 0.00009 0.00285 0.00043
O20 0.00001 -0.00025 0.00004
O21 -0.00042 -0.00031 0.00004
O22 0.00032 0.00006 -0.00031
O23 -0.00088 0.00014 -0.00044
O24 0.00002 0.00048 -0.00017
O25 0.00003 -0.00038 -0.00034
O26 0.00002 -0.00028 0.00008
O27 -0.00007 0.00001 -0.00034
O28 0.00026 0.00018 -0.00018
O29 -0.00101 -0.00265 0.00138
O30 0.00004 0.00004 -0.00008
O31 0.00006 0.00016 -0.00046
O32 0.00006 -0.00083 0.00019
O33 -0.00014 0.00010 -0.00017
O34 0.00033 -0.00006 -0.00012
O35 0.00007 0.00224 -0.00096
O36 0.00002 0.00106 -0.00032
Ti1 0.00023 0.00024 -0.00068
Ti2 0.00046 0.00051 -0.00070
Ti3 0.00015 -0.00044 0.00028
Ti4 0.00006 0.00033 0.00047
Ti5 0.00027 -0.00099 -0.00039
Ti6 0.00014 0.00036 0.00017
Ti7 -0.00004 -0.00072 0.00022
Ti8 -0.00055 0.00071 -0.00038
Ti9 -0.00007 -0.00054 0.00098
Ti10 -0.00012 -0.00001 0.00029
Ti11 -0.00008 -0.00020 -0.00014
Ti12 -0.00014 0.00085 0.00020
Xe1 0.00001 -0.00001 -0.00005
Xe2 0.00005 0.00005 -0.00010
Xe3 -0.00008 0.00030 -0.00029
Xe4 0.00004 -0.00003 -0.00001
Xe5 -0.00010 -0.00017 -0.00026
Xe6 -0.00005 -0.00023 -0.00023
Xe7 -0.00012 -0.00003 0.00003
Xe8 -0.00004 0.00006 -0.00005
Xe9 -0.00046 -0.00014 0.00065
Xe10 0.00001 -0.00002 -0.00013
Xe11 -0.00008 -0.00004 -0.00001
Xe12 -0.00004 0.00003 0.00003

O13 moved by 0.00000 0.01500 0.00019; energy -115464.657930
O1 -0.00027 0.00164 -0.00068
O2 -0.00003 -0.00013 0.00020
O3 -0.00006 -0.00010 0.00022
O4 0.00025 -0.00028 0.00070
O5 0.25414 0.87739 0.34558
O6 0.00004 0.00064 0.00020
O7 -0.00032 -0.00249 0.00086
O8 0.00000 -0.00044 0.00010
O9 -0.00035 0.00012 -0.00012
O10 0.00024 0.00004 -0.00004
O11 0.00032 -0.00155 0.00074
O12 -0.00008 0.00048 -0.00023
O13 -0.25427 -0.87914 -0.34460
O14 -0.00004 -0.00098 0.00028
O15 -0.00035 -0.00005 0.00026
O16 0.00015 -0.00034 0.00003
O17 -0.00017 0.00025 0.00014
O18 0.00003 0.00061 -0.00009
O19 0.00018 0.00243 0.00030
O20 0.00001 -0.00024 0.00005
O21 -0.00042 -0.00030 0.00000
O22 0.00032 0.00008 -0.00029
O23 -0.00041 0.00027 -0.00042
O24 -0.00008 0.00065 -0.00015
O25 -0.00001 -0.00027 -0.00029
O26 0.00002 -0.00027 0.00010
O27 -0.00007 -0.00001 -0.00033
O28 0.00027 0.00017 -0.00017
O29 0.00050 -0.00189 -0.00070
O30 0.00010 -0.00004 -0.00022
O31 -0.00046 0.00023 -0.00052
O32 0.00006 -0.00083 0.00022
O33 -0.00015 0.00011 -0.00013
O34 0.00033 -0.00007 -0.00010
O35 0.00009 0.00235 -0.00103
O36 -0.00002 0.00098 -0.00014
Ti1 0.00014 0.00012 -0.00060
Ti2 0.00046 0.00050 -0.00074
Ti3 0.00012 -0.00019 0.00022
Ti4 0.00006 0.00036 0.00046
Ti5 0.00025 -0.00111 -0.00054
Ti6 0.00014 0.00037 0.00012
Ti7 0.00006 -0.00085 0.00030
Ti8 -0.00055 0.00068 -0.00041
Ti9 -0.00005 -0.00030 0.00092
Ti10 -0.00012 -0.00001 0.00028
Ti11 -0.00006 -0.00032 -0.00029
Ti12 -0.00014 0.00087 0.00015
Xe1 0.00007 0.00020 -0.00002
Xe2 0.00006 0.00005 -0.00009
Xe3 -0.00012 0.00020 -0.00032
Xe4 0.00004 -0.00003 -0.00001
Xe5 0.00008 0.00018 0.00038
Xe6 -0.00010 0.00005 0.00043
Xe7 0.00041 0.00020 0.00007
Xe8 -0.00004 0.00005 -0.00004
Xe9 -0.00001 -0.00001 0.00012
Xe10 0.00001 -0.00002 -0.00012
Xe11 -0.00008 -0.00005 -0.00001
Xe12 -0.00004 0.00002 0.00003

O13 moved by 0.00000 -0.01500 -0.00019; energy -115464.657500
O1 -0.00027 0.00176 -0.00073
O2 -0.00002 -0.00014 0.00017
O3 -0.00006 -0.00012 0.00022
O4 0.00025 -0.00031 0.00068
O5 -0.28500 -0.95714 -0.38714
O6 -0.00011 0.00037 0.00018
O7 -0.00016 -0.00227 0.00081
O8 -0.00001 -0.00043 0.00007
O9 -0.00035 0.00016 -0.00015
O10 0.00025 0.00005 -0.00006
O11 0.00032 -0.00169 0.00076
O12 0.00003 0.00063 0.00003
O13 0.28521 0.95894 0.38628
O14 -0.00005 -0.00098 0.00023
O15 -0.00035 -0.00006 0.00018
O16 0.00016 -0.00033 -0.00001
O17 -0.00025 0.00047 0.00019
O18 -0.00003 0.00074 -0.00036
O19 0.00000 0.00247 0.00073
O20 0.00001 -0.00025 0.00004
O21 -0.00041 -0.00032 0.00007
O22 0.00033 0.00005 -0.00033
O23 -0.00044 -0.00013 0.00091
O24 0.00009 0.00036 -0.00021
O25 0.00006 -0.00046 -0.00038
O26 0.00002 -0.00027 0.00007
O27 -0.00007 0.00002 -0.00034
O28 0.00026 0.00019 -0.00018
O29 -0.00048 -0.00254 0.00015
O30 0.00000 0.00011 0.00002
O31 0.00105 -0.00026 -0.00003
O32 0.00006 -0.00084 0.00018
O33 -0.00014 0.00009 -0.00019
O34 0.00033 -0.00005 -0.00014
O35 0.00003 0.00227 -0.00096
O36 0.00003 0.00111 -0.00040
Ti1 0.00030 0.00032 -0.00075
Ti2 0.00046 0.00053 -0.00068
Ti3 0.00015 -0.00060 0.00029
Ti4 0.00006 0.00032 0.00047
Ti5 0.00029 -0.00093 -0.00032
Ti6 0.00014 0.00036 0.00019
Ti7 -0.00011 -0.00061 0.00016
Ti8 -0.00055 0.00073 -0.00037
Ti9 -0.00008 -0.00069 0.00099
Ti10 -0.00012 -0.00002 0.00030
Ti11 -0.00011 -0.00015 -0.00005
Ti12 -0.00014 0.00084 0.00023
Xe1 0.00004 -0.00029 -0.00003
Xe2 0.00005 0.00004 -0.00010
Xe3 0.00016 -0.00022 0.00037
Xe4 0.00004 -0.00003 -0.00001
Xe5 -0.00016 -0.00016 -0.00031
Xe6 0.00000 -0.00039 -0.00057
Xe7 -0.00044 -0.00020 -0.00002
Xe8 -0.00004 0.00006 -0.00005
Xe9 -0.00002 -0.00012 0.00002
Xe10 0.00001 -0.00002 -0.00013
Xe11 -0.00008 -0.00003 0.00000
Xe12 -0.00005 0.00004 0.00003

O13 moved by 0.00112 0.00082 0.01494; energy -115464.663060
O1 -0.00027 0.00166 -0.00068
O2 -0.00002 -0.00013 0.00021
O3 -0.00006 -0.00011 0.00024
O4 0.00025 -0.00029 0.00071
O5 0.12447 0.42361 0.17536
O6 -0.00001 0.00055 0.00021
O7 -0.00028 -0.00243 0.00086
O8 0.00000 -0.00043 0.00011
O9 -0.00035 0.00013 -0.00012
O10 0.00025 0.00004 -0.00003
O11 0.00032 -0.00159 0.00074
O12 -0.00002 0.00054 -0.00012
O13 -0.12450 -0.42351 -0.18053
O14 -0.00004 -0.00099 0.00028
O15 -0.00034 -0.00005 0.00025
O16 0.00016 -0.00034 0.00003
O17 -0.00019 0.00032 0.00015
O18 0.00002 0.00065 -0.00016
O19 0.00003 0.00295 0.00053
O20 0.00001 -0.00024 0.00007
O21 -0.00042 -0.00030 0.00004
O22 0.00032 0.00007 -0.00028
O23 -0.00021 -0.00011 0.00058
O24 -0.00003 0.00056 -0.00014
O25 0.00001 -0.00031 -0.00032
O26 0.00002 -0.00027 0.00011
O27 -0.00007 0.00000 -0.00032
O28 0.00026 0.00018 -0.00016
O29 -0.00094 -0.00272 0.00125
O30 0.00005 0.00001 -0.00013
O31 0.00079 -0.00002 0.00040
O32 0.00006 -0.00084 0.00023
O33 -0.00015 0.00010 -0.00014
O34 0.00033 -0.00006 -0.00009
O35 0.00007 0.00234 -0.00101
O36 -0.00001 0.00102 -0.00022
Ti1 0.00019 0.00018 -0.00067
Ti2 0.00046 0.00051 -0.00076
Ti3 0.00012 -0.00032 0.00020
Ti4 0.00006 0.00034 0.00043
Ti5 0.00026 -0.00105 -0.00050
Ti6 0.00014 0.00037 0.00011
Ti7 0.00000 -0.00078 0.00022
Ti8 -0.00055 0.00070 -0.00043
Ti9 -0.00005 -0.00043 0.00091
Ti10 -0.00012 -0.00002 0.00025
Ti11 -0.00008 -0.00026 -0.00027
Ti12 -0.00014 0.00086 0.00014
Xe1 0.00008 -0.00009 0.00006
Xe2 0.00006 0.00005 -0.00010
Xe3 0.00029 -0.00069 0.00078
Xe4 0.00004 -0.00003 -0.00001
Xe5 0.00031 0.00069 0.00109
Xe6 -0.00007 -0.00008 0.00014
Xe7 0.00020 0.00008 0.00010
Xe8 -0.00004 0.00005 -0.00005
Xe9 -0.00047 -0.00008 0.00060
Xe10 0.00001 -0.00002 -0.00013
Xe11 -0.00008 -0.00004 0.00000
Xe12 -0.00004 0.00003 0.00002

O13 moved by -0.00112 -0.00082 -0.01494; energy -115464.663067
O1 -0.00027 0.00172 -0.00072
O2 -0.00002 -0.00014 0.00017
O3 -0.00006 -0.00012 0.00020
O4 0.00025 -0.00030 0.00067
O5 -0.12818 -0.43862 -0.16979
O6 -0.00006 0.00046 0.00017
O7 -0.00020 -0.00230 0.00079
O8 -0.00001 -0.00044 0.00007
O9 -0.00034 0.00014 -0.00016
O10 0.00025 0.00004 -0.00006
O11 0.00032 -0.00163 0.00076
O12 -0.00002 0.00056 -0.00007
O13 0.12820 0.43851 0.17512
O14 -0.00004 -0.00097 0.00023
O15 -0.00035 -0.00005 0.00019
O16 0.00016 -0.00033 -0.00001
O17 -0.00022 0.00040 0.00018
O18 -0.00002 0.00070 -0.00029
O19 0.00012 0.00187 0.00051
O20 0.00001 -0.00025 0.00003
O21 -0.00041 -0.00031 0.00003
O22 0.00032 0.00006 -0.00033
O23 -0.00061 0.00026 -0.00013
O24 0.00005 0.00045 -0.00022
O25 0.00004 -0.00040 -0.00034
O26 0.00002 -0.00027 0.00006
O27 -0.00008 0.00001 -0.00035
O28 0.00026 0.00018 -0.00019
O29 0.00107 -0.00165 -0.00192
O30 0.00005 0.00004 -0.00007
O31 -0.00028 0.00000 -0.00100
O32 0.00006 -0.00083 0.00018
O33 -0.00014 0.00010 -0.00019
O34 0.00033 -0.00005 -0.00013
O35 0.00005 0.00226 -0.00098
O36 0.00002 0.00107 -0.00033
Ti1 0.00024 0.00027 -0.00066
Ti2 0.00046 0.00052 -0.00067
Ti3 0.00016 -0.00046 0.00031
Ti4 0.00006 0.00033 0.00049
Ti5 0.00028 -0.00100 -0.00035
Ti6 0.00014 0.00036 0.00020
Ti7 -0.00005 -0.00068 0.00025
Ti8 -0.00055 0.00071 -0.00035
Ti9 -0.00008 -0.00056 0.00099
Ti10 -0.00012 -0.00001 0.00032
Ti11 -0.00010 -0.00022 -0.00008
Ti12 -0.00014 0.00085 0.00023
Xe1 0.00004 -0.00001 -0.00010
Xe2 0.00005 0.00005 -0.00009
Xe3 -0.00022 0.00064 -0.00067
Xe4 0.00004 -0.00003 -0.00001
Xe5 -0.00036 -0.00061 -0.00095
Xe6 -0.00002 -0.00026 -0.00030
Xe7 -0.00023 -0.00008 -0.00004
Xe8 -0.00004 0.00006 -0.00005
Xe9 0.00042 -0.00005 -0.00043
Xe10 0.00001 -0.00002 -0.00013
Xe11 -0.00008 -0.00004 0.00000
Xe12 -0.00005 0.00003 0.00003

O14 moved by 0.01500 0.00000 -0.00007; energy -115464.664275
O1 -0.00027 0.00166 -0.00069
O2 -0.00137 0.00007 0.00011
O3 -0.00054 -0.00009 0.00013
O4 0.00658 0.00841 -0.00879
O5 -0.00041 -0.00137 -0.00055
O6 -0.00002 0.00103 -0.00055
O7 -0.00024 -0.00237 0.00082
O8 0.00083 -0.00042 0.00009
O9 0.00217 0.00015 -0.00012
O10 0.00015 0.00005 -0.00038
O11 0.00031 -0.00158 0.00076
O12 0.00011 0.00056 0.00020
O13 0.00043 0.00136 0.00056
O14 -0.04848 -0.00095 0.00032
O15 -0.00759 -0.00005 0.00014
O16 0.00646 0.00822 0.00974
O17 -0.00020 0.00035 0.00016
O18 -0.00001 0.00118 0.00052
O19 0.00008 0.00244 0.00052
O20 0.00084 -0.00025 0.00006
O21 0.00209 -0.00032 0.00006
O22 0.00663 -0.00874 0.00918
O23 -0.00040 0.00007 0.00022
O24 0.00002 -0.00004 0.00056
O25 0.00003 -0.00036 -0.00034
O26 -0.00132 -0.00043 0.00002
O27 -0.00054 -0.00002 -0.00043
O28 0.00026 0.00018 0.00018
O29 0.00002 -0.00221 -0.00028
O30 0.00020 0.00004 -0.00038
O31 0.00027 -0.00001 -0.00026
O32 0.00365 -0.00085 0.00036
O33 0.00184 0.00010 -0.00014
O34 0.00666 -0.00852 -0.00983
O35 0.00006 0.00230 -0.00100
O36 0.00001 0.00054 -0.00102
Ti1 0.00036 -0.00256 0.00027
Ti2 0.02206 0.00133 -0.00126
Ti3 0.00038 -0.00319 -0.00081
Ti4 -0.00100 0.00034 0.00039
Ti5 0.00000 -0.00108 0.00370
Ti6 -0.01139 0.00025 0.00011
Ti7 0.00022 0.00209 -0.00076
Ti8 -0.01209 0.00083 -0.00043
Ti9 0.00007 0.00226 0.00196
Ti10 0.00101 -0.00003 0.00029
Ti11 -0.00030 -0.00018 -0.00435
Ti12 0.02146 0.00005 -0.00042
Xe1 0.00006 -0.00005 -0.00002
Xe2 0.00097 -0.00002 0.00178
Xe3 0.00003 -0.00001 0.00003
Xe4 0.00005 -0.00003 -0.00001
Xe5 -0.00004 0.00003 0.00006
Xe6 -0.00002 -0.00017 -0.00006
Xe7 -0.00002 0.00000 0.00003
Xe8 0.00006 -0.00008 -0.00027
Xe9 -0.00002 -0.00006 0.00008
Xe10 0.00009 0.00010 -0.00030
Xe11 -0.00008 -0.00004 0.00000
Xe12 -0.00005 0.00003 0.00003

O14 moved by -0.01500 0.00000 0.00007; energy -115464.664276
O1 -0.00026 0.00171 -0.00070
O2 0.00132 -0.00044 0.00021
O3 0.00042 -0.00031 0.00054
O4 -0.00597 -0.00881 0.00992
O5 -0.00041 -0.00137 -0.00055
O6 -0.00007 -0.00002 0.00091
O7 -0.00024 -0.00237 0.00082
O8 -0.00084 -0.00048 0.00007
O9 -0.00286 0.00011 -0.00020
O10 0.00041 0.00004 0.00028
O11 0.00032 -0.00163 0.00074
O12 -0.00013 0.00056 -0.00040
O13 0.00043 0.00136 0.00056
O14 0.04850 -0.00100 -0.00261
O15 0.00689 -0.00006 0.00053
O16 -0.00626 -0.00909 -0.00998
O17 -0.00021 0.00036 0.00018
O18 0.00002 0.00015 -0.00099
O19 0.00008 0.00242 0.00051
O20 -0.00082 -0.00019 0.00003
O21 -0.00292 -0.00027 -0.00002
O22 -0.00609 0.00907 -0.01005
O23 -0.00041 0.00007 0.00024
O24 0.00001 0.00104 -0.00093
O25 0.00002 -0.00036 -0.00031
O26 0.00136 0.00001 0.00009
O27 0.00040 0.00019 -0.00001
O28 0.00021 0.00018 -0.00053
O29 0.00002 -0.00219 -0.00028
O30 -0.00013 0.00004 0.00018
O31 0.00028 -0.00002 -0.00027
O32 -0.00353 -0.00083 0.00000
O33 -0.00213 0.00010 -0.00021
O34 -0.00589 0.00822 0.00934
O35 0.00006 0.00229 -0.00100
O36 0.00000 0.00154 0.00046
Ti1 0.00021 0.00293 -0.00160
Ti2 -0.02120 -0.00229 0.00136
Ti3 -0.00024 0.00246 0.00132
Ti4 0.00112 0.00033 0.00059
Ti5 0.00061 -0.00096 -0.00451
Ti6 0.01167 0.00054 0.00026
Ti7 -0.00040 -0.00362 0.00124
Ti8 0.01099 0.00052 -0.00030
Ti9 -0.00007 -0.00318 -0.00005
Ti10 -0.00125 -0.00001 0.00030
Ti11 0.00006 -0.00029 0.00406
Ti12 -0.02179 0.00360 0.00239
Xe1 0.00006 -0.00005 -0.00002
Xe2 -0.00085 0.00011 -0.00194
Xe3 0.00003 -0.00001 0.00003
Xe4 0.00002 -0.00003 -0.00002
Xe5 -0.00003 0.00003 0.00006
Xe6 -0.00006 -0.00018 -0.00010
Xe7 -0.00002 0.00000 0.00003
Xe8 -0.00014 0.00019 0.00018
Xe9 -0.00002 -0.00006 0.00008
Xe10 -0.00007 -0.00014 0.00005
Xe11 -0.00008 -0.00004 0.00000
Xe12 -0.00004 0.00003 0.00003

O14 moved by 0.00000 0.01500 0.00019; energy -115464.662130
O1 -0.00025 0.00168 -0.00068
O2 -0.00024 0.07620 0.00475
O3 -0.00016 0.02603 -0.02447
O4 0.03418 0.00066 -0.01673
O5 -0.00041 -0.00138 -0.00055
O6 0.00046 -0.00525 -0.00148
O7 -0.00024 -0.00237 0.00082
O8 -0.00003 0.00856 0.00086
O9 -0.00030 0.00444 0.00055
O10 0.00018 0.00754 0.00003
O11 0.00031 -0.00158 0.00072
O12 -0.00002 0.01537 0.00009
O13 0.00043 0.00136 0.00056
O14 -0.00021 -0.33366 0.00514
O15 -0.00036 -0.02098 0.00017
O16 0.03409 0.00073 0.01753
O17 -0.00026 0.00052 0.00021
O18 0.00053 -0.00506 0.00127
O19 0.00008 0.00242 0.00051
O20 0.00004 0.00869 -0.00045
O21 -0.00046 0.00399 -0.00049
O22 -0.03386 0.00137 -0.01768
O23 -0.00041 0.00007 0.00023
O24 -0.00051 -0.00527 -0.00184
O25 0.00007 -0.00049 -0.00037
O26 0.00025 0.07532 -0.00241
O27 0.00004 0.02529 0.02454
O28 0.00033 0.00768 -0.00010
O29 0.00002 -0.00219 -0.00028
O30 0.00005 0.01474 0.00009
O31 0.00028 -0.00002 -0.00026
O32 0.00007 -0.01826 0.00004
O33 -0.00015 -0.00828 -0.00025
O34 -0.03333 0.00068 0.01742
O35 0.00006 0.00230 -0.00100
O36 -0.00052 -0.00467 0.00122
Ti1 -0.00999 -0.01242 0.01180
Ti2 0.00130 0.11279 -0.07558
Ti3 -0.01006 -0.01290 -0.01252
Ti4 0.00006 -0.01600 0.00019
Ti5 0.00038 0.02157 -0.00018
Ti6 0.00016 0.00725 0.01071
Ti7 0.01027 -0.01347 0.01269
Ti8 -0.00059 0.00804 -0.01090
Ti9 0.01004 -0.01290 -0.01183
Ti10 -0.00018 -0.08040 -0.00056
Ti11 -0.00017 0.02233 0.00007
Ti12 -0.00073 0.10000 0.06860
Xe1 0.00006 -0.00005 -0.00002
Xe2 0.00002 -0.00022 -0.00018
Xe3 0.00003 0.00000 0.00005
Xe4 0.00004 -0.00006 -0.00002
Xe5 -0.00003 0.00003 0.00009
Xe6 -0.00005 -0.00018 -0.00008
Xe7 -0.00002 0.00000 0.00003
Xe8 0.00008 0.00026 -0.00001
Xe9 -0.00002 -0.00006 0.00007
Xe10 -0.00012 0.00015 -0.00013
Xe11 -0.00008 -0.00004 -0.00002
Xe12 -0.00006 0.00003 0.00004

O14 moved by 0.00000 -0.01500 -0.00019; energy -115464.662160
O1 -0.00029 0.00171 -0.00071
O2 0.00020 -0.07567 -0.00423
O3 0.00003 -0.02593 0.02446
O4 -0.03337 -0.00149 0.01815
O5 -0.00041 -0.00137 -0.00055
O6 -0.00055 0.00617 0.00184
O7 -0.00024 -0.00237 0.00082
O8 0.00002 -0.00935 -0.00064
O9 -0.00039 -0.00414 -0.00080
O10 0.00014 -0.00746 -0.00016
O11 0.00032 -0.00163 0.00078
O12 -0.00004 -0.01425 -0.00031
O13 0.00043 0.00136 0.00056
O14 -0.00004 0.33149 0.01360
O15 -0.00034 0.02085 0.00096
O16 -0.03409 -0.00116 -0.01746
O17 -0.00016 0.00018 0.00012
O18 -0.00053 0.00649 -0.00174
O19 0.00008 0.00244 0.00052
O20 -0.00002 -0.00924 0.00059
O21 -0.00038 -0.00463 0.00058
O22 0.03419 -0.00149 0.01711
O23 -0.00040 0.00007 0.00023
O24 0.00053 0.00618 0.00147
O25 -0.00002 -0.00023 -0.00028
O26 -0.00020 -0.07665 0.00270
O27 -0.00019 -0.02560 -0.02567
O28 0.00036 -0.00732 -0.00030
O29 0.00002 -0.00221 -0.00029
O30 0.00006 -0.01466 -0.00031
O31 0.00027 -0.00001 -0.00026
O32 0.00006 0.01658 0.00049
O33 -0.00013 0.00848 -0.00008
O34 0.03431 -0.00055 -0.01760
O35 0.00006 0.00229 -0.00100
O36 0.00053 0.00685 -0.00178
Ti1 0.01029 0.01297 -0.01307
Ti2 -0.00030 -0.10031 0.06504
Ti3 0.01046 0.01200 0.01309
Ti4 0.00006 0.01667 0.00063
Ti5 0.00033 -0.02361 -0.00076
Ti6 0.00012 -0.00670 -0.01054
Ti7 -0.01018 0.01212 -0.01214
Ti8 -0.00051 -0.00644 0.00998
Ti9 -0.01029 0.01180 0.01381
Ti10 -0.00006 0.08036 0.00144
Ti11 -0.00017 -0.02279 -0.00051
Ti12 0.00052 -0.10953 -0.07762
Xe1 0.00006 -0.00005 -0.00002
Xe2 0.00009 0.00031 -0.00003
Xe3 0.00003 -0.00001 0.00002
Xe4 0.00003 0.00000 -0.00001
Xe5 -0.00003 0.00002 0.00002
Xe6 -0.00004 -0.00017 -0.00009
Xe7 -0.00001 0.00000 0.00003
Xe8 -0.00015 -0.00014 -0.00010
Xe9 -0.00002 -0.00007 0.00009
Xe10 0.00015 -0.00019 -0.00013
Xe11 -0.00008 -0.00004 0.00002
Xe12 -0.00003 0.00003 0.00002

O14 moved by 0.00112 0.00082 0.01494; energy -115464.662454
O1 -0.00025 0.00158 -0.00068
O2 -0.00037 0.00151 -0.01151
O3 -0.00010 -0.00131 0.00060
O4 -0.00357 -0.00175 -0.00203
O5 -0.00042 -0.00139 -0.00055
O6 -0.00073 -0.00141 0.00045
O7 -0.00023 -0.00234 0.00083
O8 0.00001 -0.00040 -0.00249
O9 -0.00017 0.00070 -0.00145
O10 0.00175 0.00056 -0.00127
O11 0.00030 -0.00150 0.00074
O12 0.00028 0.00153 0.00046
O13 0.00044 0.00138 0.00058
O14 -0.00378 -0.01839 -0.29054
O15 -0.00082 -0.00196 0.03516
O16 0.00936 0.00262 0.00107
O17 -0.00024 0.00042 0.00022
O18 0.00078 0.00190 0.00037
O19 0.00006 0.00244 0.00051
O20 0.00003 0.00099 -0.00260
O21 -0.00025 -0.00026 -0.00134
O22 0.00502 -0.00273 -0.00165
O23 -0.00040 0.00006 0.00023
O24 0.00071 -0.00150 0.00017
O25 0.00003 -0.00042 -0.00033
O26 -0.00028 0.00847 -0.01192
O27 -0.00009 0.00457 0.00342
O28 -0.00127 0.00069 -0.00137
O29 0.00004 -0.00222 -0.00028
O30 -0.00023 0.00101 0.00042
O31 0.00028 -0.00001 -0.00027
O32 0.00010 -0.00194 -0.00504
O33 -0.00001 -0.00043 -0.00213
O34 -0.00795 0.00156 -0.00045
O35 0.00006 0.00227 -0.00098
O36 -0.00077 0.00219 0.00023
Ti1 0.00167 0.00055 0.00033
Ti2 0.00156 -0.12164 0.12800
Ti3 -0.00256 -0.00277 -0.00060
Ti4 -0.00002 -0.00082 0.00515
Ti5 0.00795 0.00050 -0.00146
Ti6 -0.00054 0.00270 0.00930
Ti7 -0.00143 -0.00002 0.00111
Ti8 -0.00124 -0.00090 0.00729
Ti9 0.00266 -0.00249 0.00023
Ti10 0.00002 -0.00536 0.00237
Ti11 -0.00782 0.00128 -0.00172
Ti12 0.00089 0.13271 0.14084
Xe1 0.00006 -0.00006 -0.00003
Xe2 0.00158 -0.00008 0.00264
Xe3 0.00002 0.00000 0.00002
Xe4 -0.00003 -0.00004 -0.00014
Xe5 -0.00003 0.00002 0.00007
Xe6 -0.00001 -0.00018 -0.00006
Xe7 -0.00002 0.00000 0.00002
Xe8 0.00007 0.00011 0.00006
Xe9 -0.00002 -0.00008 0.00006
Xe10 0.00015 -0.00003 -0.00007
Xe11 -0.00009 -0.00003 -0.00001
Xe12 -0.00004 0.00004 -0.00001

O14 moved by -0.00112 -0.00082 -0.01494; energy -115464.662420
O1 -0.00028 0.00179 -0.00071
O2 0.00032 -0.00190 0.01200
O3 -0.00002 0.00101 -0.00007
O4 0.00400 0.00111 0.00351
O5 -0.00040 -0.00135 -0.00056
O6 0.00067 0.00245 -0.00006
O7 -0.00025 -0.00239 0.00081
O8 -0.00002 -0.00046 0.00266
O9 -0.00052 -0.00042 0.00117
O10 -0.00127 -0.00049 0.00117
O11 0.00033 -0.00172 0.00076
O12 -0.00032 -0.00044 -0.00065
O13 0.00042 0.00134 0.00053
O14 0.00315 0.01877 0.29662
O15 0.00014 0.00192 -0.03599
O16 -0.00916 -0.00329 -0.00104
O17 -0.00018 0.00028 0.00011
O18 -0.00079 -0.00057 -0.00083
O19 0.00010 0.00241 0.00052
O20 -0.00001 -0.00151 0.00269
O21 -0.00059 -0.00036 0.00142
O22 -0.00434 0.00285 0.00111
O23 -0.00041 0.00008 0.00023
O24 -0.00070 0.00253 -0.00052
O25 0.00002 -0.00030 -0.00032
O26 0.00031 -0.00912 0.01231
O27 -0.00005 -0.00458 -0.00409
O28 0.00181 -0.00035 0.00101
O29 0.00000 -0.00219 -0.00029
O30 0.00032 -0.00095 -0.00061
O31 0.00027 -0.00002 -0.00026
O32 0.00002 0.00028 0.00545
O33 -0.00028 0.00065 0.00182
O34 0.00869 -0.00163 0.00027
O35 0.00006 0.00233 -0.00102
O36 0.00080 -0.00012 -0.00077
Ti1 -0.00120 -0.00008 -0.00171
Ti2 -0.00039 0.12880 -0.13098
Ti3 0.00284 0.00201 0.00109
Ti4 0.00014 0.00151 -0.00421
Ti5 -0.00751 -0.00257 0.00053
Ti6 0.00083 -0.00201 -0.00900
Ti7 0.00135 -0.00142 -0.00069
Ti8 0.00014 0.00234 -0.00804
Ti9 -0.00279 0.00151 0.00166
Ti10 -0.00026 0.00547 -0.00175
Ti11 0.00775 -0.00179 0.00130
Ti12 -0.00089 -0.13930 -0.14382
Xe1 0.00005 -0.00004 -0.00001
Xe2 -0.00141 0.00017 -0.00274
Xe3 0.00003 -0.00002 0.00005
Xe4 0.00010 -0.00002 0.00011
Xe5 -0.00004 0.00003 0.00004
Xe6 -0.00008 -0.00016 -0.00010
Xe7 -0.00001 -0.00001 0.00004
Xe8 -0.00014 0.00000 -0.00016
Xe9 -0.00001 -0.00005 0.00010
Xe10 -0.00013 -0.00002 -0.00018
Xe11 -0.00008 -0.00005 0.00001
Xe12 -0.00005 0.00002 0.00006

O15 moved by 0.01500 0.00000 -0.00007; energy -115464.662064
O1 -0.00027 0.00169 -0.00069
O2 -0.00046 -0.00051 0.00014
O3 -0.01029 -0.00024 0.00040
O4 0.03318 0.02445 0.02161
O5 -0.00041 -0.00137 -0.00055
O6 0.00629 0.03495 -0.00601
O7 -0.00024 -0.00237 0.00082
O8 0.00250 -0.00049 0.00010
O9 0.01250 0.00012 -0.00014
O10 0.00043 0.00009 -0.00364
O11 0.00032 -0.00161 0.00075
O12 -0.00003 0.00056 0.00147
O13 0.00043 0.00136 0.00056
O14 -0.00728 -0.00098 -0.00012
O15 -0.34301 0.00005 0.00457
O16 0.03209 0.02419 -0.01974
O17 -0.00021 0.00035 0.00017
O18 0.00638 0.03415 0.00663
O19 0.00008 0.00243 0.00052
O20 0.00253 -0.00019 0.00006
O21 0.01241 -0.00030 0.00004
O22 0.03267 -0.02413 -0.02094
O23 -0.00040 0.00007 0.00023
O24 0.00642 -0.03304 0.00579
O25 0.00002 -0.00036 -0.00033
O26 -0.00046 0.00011 0.00005
O27 -0.01023 0.00013 -0.00015
O28 0.00029 0.00013 0.00357
O29 0.00002 -0.00220 -0.00028
O30 -0.00001 0.00003 -0.00165
O31 0.00028 -0.00001 -0.00026
O32 0.00205 -0.00084 0.00023
O33 0.07211 0.00008 -0.00040
O34 0.03286 -0.02521 0.01991
O35 0.00006 0.00230 -0.00100
O36 0.00626 -0.03332 -0.00740
Ti1 0.00005 -0.01928 -0.01193
Ti2 0.03069 0.00137 -0.00058
Ti3 -0.00027 -0.01986 0.01066
Ti4 -0.00563 0.00034 0.00047
Ti5 0.05436 -0.00093 -0.02962
Ti6 -0.02337 0.00036 0.00024
Ti7 -0.00036 0.01850 0.01108
Ti8 -0.02432 0.00072 -0.00030
Ti9 -0.00030 0.01924 -0.00986
Ti10 0.00579 -0.00001 0.00003
Ti11 0.04451 -0.00035 0.02539
Ti12 0.03007 -0.00002 0.00029
Xe1 0.00006 -0.00005 -0.00001
Xe2 0.00004 0.00005 -0.00014
Xe3 -0.00002 0.00000 0.00004
Xe4 0.00005 -0.00003 -0.00002
Xe5 -0.00003 0.00003 0.00005
Xe6 -0.00004 -0.00017 -0.00008
Xe7 -0.00001 -0.00001 0.00002
Xe8 -0.00004 0.00005 -0.00003
Xe9 0.00006 -0.00007 0.00008
Xe10 0.00001 -0.00002 -0.00011
Xe11 -0.00003 -0.00004 0.00000
Xe12 -0.00004 0.00003 0.00003

O15 moved by -0.01500 0.00000 0.00007; energy -115464.662075
O1 -0.00027 0.00169 -0.00069
O2 0.00041 -0.00056 0.00014
O3 0.01017 -0.00027 0.00033
O4 -0.03265 -0.02450 -0.01970
O5 -0.00041 -0.00137 -0.00056
O6 -0.00645 -0.03294 0.00622
O7 -0.00024 -0.00236 0.00083
O8 -0.00251 -0.00041 0.00013
O9 -0.01319 0.00012 -0.00001
O10 0.00027 -0.00001 0.00371
O11 0.00032 -0.00161 0.00075
O12 0.00002 0.00056 -0.00163
O13 0.00043 0.00136 0.00055
O14 0.00719 -0.00098 0.00007
O15 0.34235 -0.00020 0.00198
O16 -0.03179 -0.02541 0.02026
O17 -0.00021 0.00036 0.00017
O18 -0.00629 -0.03381 -0.00729
O19 0.00008 0.00243 0.00051
O20 -0.00251 -0.00026 0.00009
O21 -0.01324 -0.00029 0.00016
O22 -0.03205 0.02480 0.02085
O23 -0.00040 0.00007 0.00023
O24 -0.00631 0.03505 -0.00632
O25 0.00002 -0.00036 -0.00033
O26 0.00049 0.00016 0.00005
O27 0.01009 0.00015 -0.00023
O28 0.00004 0.00022 -0.00375
O29 0.00002 -0.00220 -0.00028
O30 0.00007 0.00005 0.00148
O31 0.00027 -0.00001 -0.00026
O32 -0.00193 -0.00084 0.00025
O33 -0.07240 0.00012 0.00047
O34 -0.03217 0.02455 -0.01963
O35 0.00006 0.00229 -0.00099
O36 -0.00633 0.03441 0.00665
Ti1 0.00066 0.01942 0.01010
Ti2 -0.02977 0.00156 -0.00011
Ti3 0.00027 0.01938 -0.01065
Ti4 0.00575 0.00033 0.00036
Ti5 -0.04340 -0.00108 0.02519
Ti6 0.02366 0.00042 -0.00010
Ti7 0.00003 -0.02026 -0.01110
Ti8 0.02322 0.00065 -0.00065
Ti9 0.00044 -0.01993 0.01128
Ti10 -0.00604 -0.00001 0.00005
Ti11 -0.05518 -0.00009 -0.02924
Ti12 -0.03034 -0.00020 0.00078
Xe1 0.00006 -0.00005 -0.00003
Xe2 0.00007 0.00004 -0.00005
Xe3 0.00008 -0.00001 0.00003
Xe4 0.00003 -0.00003 -0.00001
Xe5 -0.00004 0.00002 0.00006
Xe6 -0.00005 -0.00017 -0.00008
Xe7 -0.00002 0.00000 0.00004
Xe8 -0.00004 0.00006 -0.00006
Xe9 -0.00010 -0.00006 0.00008
Xe10 0.00001 -0.00003 -0.00014
Xe11 -0.00013 -0.00004 0.00000
Xe12 -0.00004 0.00003 0.00003

O15 moved by 0.00000 0.01500 0.00019; energy -115464.663719
O1 -0.00027 0.00168 -0.00069
O2 0.00009 0.02591 0.00346
O3 -0.00005 0.01452 0.00057
O4 0.02524 0.00863 0.00896
O5 -0.00041 -0.00138 -0.00055
O6 0.00856 0.00129 -0.00205
O7 -0.00024 -0.00238 0.00082
O8 -0.00001 0.00390 -0.00012
O9 -0.00034 0.00235 -0.00087
O10 0.00019 0.00347 -0.00004
O11 0.00032 -0.00160 0.00075
O12 -0.00004 0.00809 -0.00001
O13 0.00043 0.00137 0.00056
O14 -0.00005 -0.02191 -0.00016
O15 -0.00037 -0.12258 -0.00433
O16 0.02447 0.00898 -0.00812
O17 -0.00021 0.00037 0.00017
O18 0.00874 0.00191 0.00198
O19 0.00008 0.00242 0.00051
O20 0.00002 0.00405 0.00035
O21 -0.00043 0.00186 0.00077
O22 -0.02447 0.00909 0.00816
O23 -0.00041 0.00007 0.00023
O24 -0.00862 0.00129 -0.00236
O25 0.00003 -0.00037 -0.00033
O26 -0.00008 0.02536 -0.00243
O27 -0.00007 0.01395 -0.00044
O28 0.00032 0.00361 -0.00017
O29 0.00002 -0.00220 -0.00028
O30 0.00007 0.00754 -0.00001
O31 0.00028 -0.00001 -0.00026
O32 0.00006 -0.00923 0.00008
O33 -0.00014 -0.00151 -0.00033
O34 -0.02420 0.00918 -0.00806
O35 0.00006 0.00231 -0.00100
O36 -0.00871 0.00229 0.00201
Ti1 -0.00389 -0.00961 0.00254
Ti2 0.00026 -0.00036 -0.01428
Ti3 -0.00383 -0.01045 -0.00296
Ti4 0.00006 -0.00775 0.00037
Ti5 -0.00002 0.03031 0.00014
Ti6 0.00018 0.00548 0.00434
Ti7 0.00411 -0.01059 0.00343
Ti8 -0.00059 0.00601 -0.00430
Ti9 0.00387 -0.01052 -0.00226
Ti10 -0.00014 -0.02374 0.00003
Ti11 0.00022 0.03108 0.00039
Ti12 0.00008 -0.00202 0.01586
Xe1 0.00006 -0.00005 -0.00002
Xe2 0.00006 0.00007 -0.00009
Xe3 0.00003 0.00000 0.00008
Xe4 0.00004 -0.00003 -0.00001
Xe5 -0.00004 0.00003 0.00004
Xe6 -0.00005 -0.00017 -0.00008
Xe7 -0.00002 0.00000 0.00003
Xe8 -0.00003 0.00005 -0.00007
Xe9 -0.00002 -0.00003 0.00016
Xe10 0.00000 -0.00003 -0.00010
Xe11 -0.00008 -0.00006 -0.00002
Xe12 -0.00005 0.00003 0.00003

O15 moved by 0.00000 -0.01500 -0.00019; energy -115464.663721
O1 -0.00027 0.00169 -0.00070
O2 -0.00013 -0.02584 -0.00301
O3 -0.00007 -0.01436 -0.00022
O4 -0.02438 -0.00925 -0.00754
O5 -0.00041 -0.00136 -0.00055
O6 -0.00855 -0.00047 0.00235
O7 -0.00024 -0.00236 0.00082
O8 0.00000 -0.00472 0.00028
O9 -0.00036 -0.00205 0.00057
O10 0.00022 -0.00339 -0.00010
O11 0.00032 -0.00161 0.00075
O12 -0.00002 -0.00697 -0.00020
O13 0.00043 0.00135 0.00055
O14 -0.00004 0.01993 0.00052
O15 -0.00035 0.12249 0.00137
O16 -0.02453 -0.00961 0.00819
O17 -0.00020 0.00034 0.00016
O18 -0.00883 -0.00038 -0.00252
O19 0.00008 0.00243 0.00052
O20 0.00000 -0.00457 -0.00027
O21 -0.00040 -0.00250 -0.00072
O22 0.02475 -0.00900 -0.00873
O23 -0.00040 0.00007 0.00023
O24 0.00856 -0.00048 0.00192
O25 0.00002 -0.00035 -0.00032
O26 0.00012 -0.02622 0.00267
O27 -0.00007 -0.01431 -0.00034
O28 0.00029 -0.00325 -0.00023
O29 0.00002 -0.00221 -0.00028
O30 0.00004 -0.00746 -0.00020
O31 0.00027 -0.00001 -0.00026
O32 0.00006 0.00755 0.00030
O33 -0.00014 0.00172 -0.00028
O34 0.02523 -0.00926 0.00788
O35 0.00006 0.00229 -0.00100
O36 0.00881 -0.00003 -0.00263
Ti1 0.00425 0.01022 -0.00375
Ti2 0.00066 0.00229 0.01427
Ti3 0.00418 0.00948 0.00358
Ti4 0.00006 0.00842 0.00056
Ti5 0.00011 -0.03234 -0.00067
Ti6 0.00010 -0.00486 -0.00391
Ti7 -0.00408 0.00930 -0.00284
Ti8 -0.00051 -0.00449 0.00363
Ti9 -0.00408 0.00936 0.00428
Ti10 -0.00011 0.02371 0.00064
Ti11 0.00006 -0.03154 -0.00041
Ti12 -0.00036 0.00280 -0.01412
Xe1 0.00006 -0.00005 -0.00002
Xe2 0.00005 0.00003 -0.00010
Xe3 0.00003 -0.00001 -0.00001
Xe4 0.00004 -0.00003 -0.00001
Xe5 -0.00003 0.00002 0.00007
Xe6 -0.00004 -0.00017 -0.00008
Xe7 -0.00001 0.00000 0.00003
Xe8 -0.00004 0.00006 -0.00003
Xe9 -0.00002 -0.00010 0.00000
Xe10 0.00002 -0.00001 -0.00015
Xe11 -0.00008 -0.00002 0.00003
Xe12 -0.00004 0.00003 0.00003

O15 moved by 0.00112 0.00082 0.01494; energy -115464.663350
O1 -0.00027 0.00166 -0.00068
O2 0.00011 0.02683 0.00287
O3 -0.00083 0.00071 -0.00980
O4 0.02470 0.01034 -0.00244
O5 -0.00042 -0.00142 -0.00056
O6 -0.00844 -0.01425 -0.00144
O7 -0.00022 -0.00232 0.00082
O8 0.00020 -0.00067 -0.00131
O9 0.00053 0.00110 -0.00547
O10 -0.00345 0.00036 -0.00564
O11 0.00032 -0.00160 0.00076
O12 -0.00038 0.00111 -0.00120
O13 0.00045 0.00143 0.00060
O14 -0.00064 -0.00304 0.03660
O15 -0.02504 -0.00760 -0.17153
O16 -0.01597 -0.00597 -0.00714
O17 -0.00021 0.00035 0.00018
O18 0.01067 0.02062 -0.00026
O19 0.00006 0.00243 0.00051
O20 0.00021 0.00065 -0.00130
O21 0.00046 -0.00082 -0.00520
O22 -0.01921 0.00716 -0.00620
O23 -0.00039 0.00007 0.00022
O24 0.00929 -0.01905 -0.00103
O25 0.00002 -0.00035 -0.00030
O26 0.00014 -0.02332 0.00165
O27 -0.00083 0.00136 -0.01038
O28 0.00392 0.00049 -0.00530
O29 0.00003 -0.00220 -0.00028
O30 0.00039 0.00060 -0.00141
O31 0.00029 -0.00001 -0.00027
O32 0.00015 -0.00142 -0.00179
O33 0.00490 0.00020 -0.01694
O34 0.02128 -0.00931 -0.00463
O35 0.00006 0.00224 -0.00097
O36 -0.00980 0.01622 -0.00119
Ti1 -0.00177 0.00713 0.01300
Ti2 0.00234 -0.03692 0.02480
Ti3 0.00166 -0.01182 0.01481
Ti4 -0.00032 -0.00030 0.00515
Ti5 -0.00692 0.00072 0.03598
Ti6 -0.00156 -0.00375 0.00624
Ti7 0.00205 0.00889 0.01546
Ti8 -0.00228 0.00537 0.00517
Ti9 -0.00151 -0.00918 0.01401
Ti10 0.00037 -0.00201 0.01848
Ti11 0.01425 0.00148 0.04006
Ti12 0.00175 0.03803 0.02767
Xe1 0.00006 -0.00006 -0.00003
Xe2 0.00006 0.00004 -0.00008
Xe3 0.00002 -0.00002 0.00001
Xe4 0.00003 -0.00003 0.00000
Xe5 -0.00003 0.00002 0.00007
Xe6 -0.00005 -0.00018 -0.00009
Xe7 -0.00002 0.00001 0.00002
Xe8 0.00000 0.00006 -0.00009
Xe9 -0.00002 -0.00010 -0.00005
Xe10 0.00006 -0.00002 -0.00016
Xe11 -0.00008 -0.00005 -0.00001
Xe12 -0.00004 0.00004 0.00001

O15 moved by -0.00112 -0.00082 -0.01494; energy -115464.663373
O1 -0.00026 0.00169 -0.00071
O2 -0.00014 -0.02662 -0.00235
O3 0.00072 -0.00100 0.01018
O4 -0.02407 -0.01086 0.00366
O5 -0.00040 -0.00133 -0.00055
O6 0.00844 0.01526 0.00183
O7 -0.00026 -0.00242 0.00082
O8 -0.00021 -0.00014 0.00147
O9 -0.00125 -0.00081 0.00521
O10 0.00390 -0.00027 0.00554
O11 0.00032 -0.00161 0.00074
O12 0.00033 0.00001 0.00100
O13 0.00042 0.00133 0.00053
O14 0.00051 0.00096 -0.03458
O15 0.02520 0.00707 0.16602
O16 0.01639 0.00539 0.00699
O17 -0.00020 0.00035 0.00015
O18 -0.01088 -0.01953 -0.00023
O19 0.00010 0.00243 0.00052
O20 -0.00019 -0.00117 0.00138
O21 -0.00131 0.00020 0.00528
O22 0.01986 -0.00708 0.00542
O23 -0.00040 0.00007 0.00022
O24 -0.00941 0.02024 0.00066
O25 0.00003 -0.00036 -0.00035
O26 -0.00008 0.02251 -0.00138
O27 0.00071 -0.00127 0.00966
O28 -0.00336 -0.00012 0.00492
O29 0.00000 -0.00220 -0.00029
O30 -0.00029 -0.00052 0.00122
O31 0.00028 -0.00002 -0.00026
O32 -0.00003 -0.00028 0.00217
O33 -0.00539 -0.00001 0.01652
O34 -0.02062 0.00919 0.00422
O35 0.00006 0.00235 -0.00102
O36 0.00995 -0.01420 0.00065
Ti1 0.00223 -0.00661 -0.01434
Ti2 -0.00147 0.03920 -0.02392
Ti3 -0.00141 0.01103 -0.01441
Ti4 0.00044 0.00096 -0.00425
Ti5 0.00760 -0.00272 -0.03626
Ti6 0.00184 0.00444 -0.00590
Ti7 -0.00212 -0.01034 -0.01507
Ti8 0.00117 -0.00391 -0.00593
Ti9 0.00141 0.00811 -0.01213
Ti10 -0.00062 0.00192 -0.01773
Ti11 -0.01521 -0.00190 -0.04002
Ti12 -0.00207 -0.03731 -0.02539
Xe1 0.00005 -0.00005 -0.00001
Xe2 0.00005 0.00005 -0.00011
Xe3 0.00004 0.00000 0.00006
Xe4 0.00004 -0.00003 -0.00003
Xe5 -0.00003 0.00003 0.00004
Xe6 -0.00004 -0.00016 -0.00008
Xe7 -0.00001 -0.00001 0.00004
Xe8 -0.00008 0.00005 -0.00001
Xe9 -0.00001 -0.00003 0.00022
Xe10 -0.00004 -0.00002 -0.00009
Xe11 -0.00008 -0.00003 0.00000
Xe12 -0.00005 0.00002 0.00004

O16 moved by 0.01500 0.00000 -0.00007; energy -115464.662073
O1 -0.00027 0.00168 -0.00070
O2 -0.00005 -0.00014 0.00171
O3 -0.00008 -0.00006 -0.00354
O4 0.01309 -0.00029 0.00057
O5 -0.00041 -0.00138 -0.00055
O6 0.00246 0.00048 0.00014
O7 -0.00024 -0.00237 0.00082
O8 0.00641 0.03300 -0.00595
O9 0.03248 0.02431 0.02027
O10 -0.00998 0.00019 -0.00015
O11 0.00032 -0.00160 0.00074
O12 -0.00045 0.00098 -0.00005
O13 0.00043 0.00136 0.00056
O14 0.00627 0.03345 0.00731
O15 0.03160 0.02500 -0.02002
O16 -0.34246 -0.00017 -0.00163
O17 -0.00021 0.00035 0.00017
O18 -0.00723 0.00066 -0.00004
O19 0.00008 0.00243 0.00052
O20 0.00000 -0.00025 -0.00152
O21 -0.00020 -0.00035 0.00361
O22 -0.00983 -0.00007 -0.00041
O23 -0.00039 0.00007 0.00022
O24 -0.00047 0.00008 -0.00014
O25 0.00003 -0.00036 -0.00032
O26 0.00633 -0.03475 0.00622
O27 0.03242 -0.02477 -0.02153
O28 0.01309 0.00016 -0.00030
O29 0.00002 -0.00220 -0.00028
O30 0.00256 0.00005 -0.00014
O31 0.00028 -0.00002 -0.00027
O32 0.00639 -0.03419 -0.00673
O33 0.03230 -0.02449 0.01935
O34 0.07265 -0.00007 -0.00072
O35 0.00006 0.00230 -0.00100
O36 0.00200 0.00106 -0.00032
Ti1 -0.00547 0.00023 -0.00058
Ti2 0.00029 -0.01923 0.01018
Ti3 0.03038 -0.00140 -0.00031
Ti4 -0.00037 -0.01885 -0.01033
Ti5 -0.02322 -0.00107 -0.00019
Ti6 0.04385 0.00041 -0.02549
Ti7 0.00589 -0.00073 0.00046
Ti8 -0.00107 0.02013 -0.01073
Ti9 -0.02385 -0.00047 0.00121
Ti10 -0.00016 0.01949 0.01161
Ti11 0.03012 0.00079 -0.00074
Ti12 0.05471 0.00076 0.02916
Xe1 0.00006 -0.00005 -0.00002
Xe2 0.00001 0.00004 -0.00010
Xe3 0.00001 0.00000 -0.00001
Xe4 0.00004 -0.00003 -0.00001
Xe5 -0.00002 0.00002 0.00005
Xe6 -0.00004 -0.00017 -0.00007
Xe7 -0.00002 0.00000 0.00003
Xe8 0.00001 0.00006 -0.00005
Xe9 -0.00002 -0.00006 0.00009
Xe10 0.00010 -0.00002 -0.00013
Xe11 -0.00008 -0.00004 0.00001
Xe12 -0.00005 0.00003 0.00002

O16 moved by -0.01500 0.00000 0.00007; energy -115464.662068
O1 -0.00027 0.00170 -0.00069
O2 -0.00003 -0.00013 -0.00136
O3 -0.00024 -0.00016 0.00381
O4 -0.01259 -0.00027 0.00069
O5 -0.00041 -0.00137 -0.00055
O6 -0.00254 0.00056 0.00018
O7 -0.00024 -0.00237 0.00082
O8 -0.00634 -0.03487 0.00629
O9 -0.03321 -0.02458 -0.02108
O10 0.01048 0.00017 -0.00023
O11 0.00032 -0.00161 0.00076
O12 0.00041 0.00094 -0.00004
O13 0.00043 0.00136 0.00056
O14 -0.00644 -0.03441 -0.00661
O15 -0.03228 -0.02457 0.01995
O16 0.34274 -0.00046 -0.00446
O17 -0.00021 0.00036 0.00016
O18 0.00723 0.00068 0.00015
O19 0.00008 0.00243 0.00051
O20 0.00005 -0.00024 0.00158
O21 -0.00044 -0.00026 -0.00371
O22 0.01048 -0.00006 -0.00049
O23 -0.00040 0.00007 0.00023
O24 0.00049 0.00011 -0.00014
O25 0.00002 -0.00036 -0.00033
O26 -0.00638 0.03320 -0.00588
O27 -0.03254 0.02424 0.02034
O28 -0.01256 0.00017 -0.00018
O29 0.00002 -0.00220 -0.00028
O30 -0.00247 -0.00001 -0.00011
O31 0.00027 -0.00001 -0.00026
O32 -0.00618 0.03352 0.00732
O33 -0.03261 0.02524 -0.02018
O34 -0.07199 -0.00004 0.00008
O35 0.00006 0.00230 -0.00099
O36 -0.00199 0.00104 -0.00030
Ti1 0.00591 0.00022 -0.00067
Ti2 0.00090 0.01994 -0.01112
Ti3 -0.03012 -0.00131 0.00008
Ti4 0.00022 0.01982 0.01175
Ti5 0.02376 -0.00102 -0.00050
Ti6 -0.05399 0.00031 0.02938
Ti7 -0.00594 -0.00074 0.00051
Ti8 -0.00030 -0.01903 0.01044
Ti9 0.02372 -0.00049 0.00086
Ti10 0.00020 -0.01922 -0.01055
Ti11 -0.03030 0.00067 -0.00029
Ti12 -0.04451 0.00092 -0.02528
Xe1 0.00006 -0.00005 -0.00002
Xe2 0.00010 0.00005 -0.00010
Xe3 0.00005 -0.00001 0.00008
Xe4 0.00003 -0.00003 -0.00001
Xe5 -0.00004 0.00003 0.00006
Xe6 -0.00005 -0.00017 -0.00009
Xe7 -0.00002 0.00000 0.00003
Xe8 -0.00009 0.00006 -0.00005
Xe9 -0.00002 -0.00007 0.00007
Xe10 -0.00008 -0.00002 -0.00013
Xe11 -0.00008 -0.00004 -0.00001
Xe12 -0.00004 0.00003 0.00004

O16 moved by 0.00000 0.01500 0.00019; energy -115464.663715
O1 -0.00026 0.00168 -0.00069
O2 -0.00003 0.00739 0.00029
O3 -0.00003 0.00332 0.00027
O4 0.00025 0.00190 -0.00002
O5 -0.00041 -0.00136 -0.00055
O6 -0.00004 0.00479 -0.00001
O7 -0.00024 -0.00238 0.00083
O8 0.00850 0.00051 -0.00207
O9 0.02424 0.00908 0.00809
O10 0.00026 0.01429 0.00039
O11 0.00032 -0.00159 0.00075
O12 0.00004 0.02629 0.00310
O13 0.00043 0.00135 0.00055
O14 0.00880 0.00008 0.00255
O15 0.02435 0.00922 -0.00797
O16 0.00018 -0.12283 -0.00134
O17 -0.00021 0.00037 0.00017
O18 -0.00001 -0.02024 -0.00050
O19 0.00008 0.00243 0.00051
O20 0.00002 0.00725 0.00015
O21 -0.00044 0.00312 0.00009
O22 0.00032 0.01433 -0.00031
O23 -0.00040 0.00007 0.00023
O24 -0.00006 0.02644 -0.00277
O25 0.00003 -0.00037 -0.00033
O26 -0.00848 0.00067 -0.00200
O27 -0.02457 0.00906 0.00810
O28 0.00025 0.00237 0.00058
O29 0.00002 -0.00220 -0.00028
O30 0.00005 0.00436 0.00022
O31 0.00027 -0.00001 -0.00026
O32 -0.00874 0.00024 0.00257
O33 -0.02503 0.00932 -0.00816
O34 0.00031 -0.00167 -0.00001
O35 0.00006 0.00231 -0.00100
O36 0.00000 -0.00735 -0.00037
Ti1 0.00023 -0.00786 -0.00077
Ti2 -0.00359 -0.00937 -0.00403
Ti3 0.00002 -0.00213 -0.01466
Ti4 -0.00399 -0.00964 0.00355
Ti5 0.00031 0.00420 0.00365
Ti6 0.00032 0.03168 0.00040
Ti7 -0.00005 -0.02445 -0.00011
Ti8 0.00346 -0.00916 -0.00371
Ti9 -0.00009 0.00470 -0.00307
Ti10 0.00394 -0.01002 0.00337
Ti11 0.00007 -0.00223 0.01421
Ti12 -0.00028 0.03217 0.00044
Xe1 0.00006 -0.00005 -0.00002
Xe2 0.00005 0.00005 -0.00004
Xe3 0.00003 0.00001 0.00004
Xe4 0.00004 -0.00002 -0.00003
Xe5 -0.00003 0.00002 0.00006
Xe6 -0.00004 -0.00017 -0.00008
Xe7 -0.00002 0.00000 0.00003
Xe8 -0.00004 0.00004 -0.00007
Xe9 -0.00002 -0.00007 0.00009
Xe10 0.00001 0.00002 -0.00005
Xe11 -0.00007 -0.00005 -0.00003
Xe12 -0.00005 0.00003 0.00003

O16 moved by 0.00000 -0.01500 -0.00019; energy -115464.663725
O1 -0.00027 0.00170 -0.00070
O2 -0.00001 -0.00765 0.00010
O3 0.00000 -0.00355 0.00022
O4 0.00024 -0.00251 0.00142
O5 -0.00041 -0.00138 -0.00056
O6 -0.00003 -0.00383 0.00040
O7 -0.00024 -0.00236 0.00082
O8 -0.00859 -0.00119 0.00233
O9 -0.02530 -0.00877 -0.00841
O10 0.00024 -0.01459 -0.00039
O11 0.00032 -0.00162 0.00075
O12 -0.00008 -0.02551 -0.00337
O13 0.00043 0.00137 0.00056
O14 -0.00880 -0.00223 -0.00197
O15 -0.02468 -0.00936 0.00835
O16 0.00015 0.12216 0.00475
O17 -0.00020 0.00034 0.00016
O18 0.00001 0.02159 0.00020
O19 0.00008 0.00243 0.00051
O20 -0.00001 -0.00774 -0.00004
O21 -0.00047 -0.00373 0.00003
O22 0.00033 -0.01384 -0.00019
O23 -0.00041 0.00007 0.00023
O24 0.00008 -0.02511 0.00234
O25 0.00002 -0.00034 -0.00032
O26 0.00861 -0.00102 0.00225
O27 0.02479 -0.00902 -0.00882
O28 0.00027 -0.00199 -0.00091
O29 0.00002 -0.00220 -0.00028
O30 0.00005 -0.00425 -0.00040
O31 0.00028 -0.00001 -0.00026
O32 0.00878 -0.00210 -0.00208
O33 0.02438 -0.00915 0.00779
O34 0.00035 0.00155 0.00006
O35 0.00006 0.00228 -0.00099
O36 0.00001 0.00944 -0.00015
Ti1 0.00021 0.00831 -0.00058
Ti2 0.00443 0.01056 0.00249
Ti3 0.00024 0.00042 0.01374
Ti4 0.00418 0.01015 -0.00275
Ti5 0.00023 -0.00613 -0.00462
Ti6 0.00041 -0.03096 -0.00041
Ti7 0.00000 0.02300 0.00049
Ti8 -0.00449 0.01074 0.00282
Ti9 -0.00004 -0.00580 0.00485
Ti10 -0.00427 0.00982 -0.00292
Ti11 -0.00025 0.00268 -0.01591
Ti12 -0.00045 -0.03047 -0.00038
Xe1 0.00006 -0.00005 -0.00002
Xe2 0.00006 0.00005 -0.00014
Xe3 0.00003 -0.00003 0.00003
Xe4 0.00004 -0.00004 0.00000
Xe5 -0.00004 0.00003 0.00005
Xe6 -0.00005 -0.00017 -0.00008
Xe7 -0.00002 0.00000 0.00003
Xe8 -0.00004 0.00007 -0.00003
Xe9 -0.00002 -0.00006 0.00007
Xe10 0.00001 -0.00007 -0.00020
Xe11 -0.00009 -0.00004 0.00003
Xe12 -0.00004 0.00003 0.00003

O16 moved by 0.00112 0.00082 0.01494; energy -115464.663377
O1 -0.00027 0.00167 -0.00068
O2 -0.00038 0.00043 -0.00092
O3 -0.00372 0.00020 -0.00537
O4 0.00114 0.00065 -0.00465
O5 -0.00041 -0.00139 -0.00054
O6 0.00016 0.00022 -0.00119
O7 -0.00023 -0.00235 0.00083
O8 -0.00845 -0.01515 -0.00155
O9 0.02395 0.01071 -0.00309
O10 -0.00053 0.00093 -0.00999
O11 0.00032 -0.00161 0.00077
O12 0.00002 0.02710 0.00246
O13 0.00045 0.00141 0.00059
O14 0.01083 0.01917 0.00028
O15 -0.01660 -0.00578 -0.00676
O16 -0.02527 -0.00765 -0.16567
O17 -0.00020 0.00032 0.00018
O18 -0.00054 -0.00130 0.03455
O19 0.00006 0.00243 0.00052
O20 0.00035 0.00032 -0.00128
O21 0.00321 -0.00001 -0.00505
O22 -0.00045 0.00135 -0.01029
O23 -0.00040 0.00007 0.00023
O24 0.00008 -0.02229 0.00129
O25 0.00000 -0.00032 -0.00029
O26 0.00936 -0.01991 -0.00075
O27 -0.01966 0.00716 -0.00607
O28 0.00116 -0.00032 -0.00542
O29 0.00004 -0.00220 -0.00028
O30 0.00023 0.00097 -0.00142
O31 0.00029 -0.00001 -0.00027
O32 -0.00985 0.01436 -0.00071
O33 0.02079 -0.00915 -0.00449
O34 0.00554 0.00005 -0.01678
O35 0.00006 0.00228 -0.00098
O36 0.00010 0.00047 -0.00224
Ti1 -0.00016 -0.00040 0.00403
Ti2 0.00199 -0.01089 0.01394
Ti3 0.00221 -0.03904 0.02351
Ti4 -0.00196 0.00714 0.01414
Ti5 -0.00141 -0.00509 0.00562
Ti6 -0.00722 0.00207 0.03592
Ti7 0.00044 -0.00268 0.01823
Ti8 -0.00202 -0.00787 0.01269
Ti9 -0.00177 0.00411 0.00648
Ti10 0.00199 0.00956 0.01558
Ti11 0.00191 0.03798 0.02534
Ti12 0.01494 0.00256 0.03993
Xe1 0.00006 -0.00006 -0.00003
Xe2 0.00005 0.00002 -0.00011
Xe3 0.00002 0.00000 0.00004
Xe4 0.00004 -0.00003 0.00000
Xe5 -0.00003 0.00001 0.00008
Xe6 -0.00005 -0.00018 -0.00009
Xe7 -0.00002 0.00000 0.00001
Xe8 -0.00003 0.00005 -0.00005
Xe9 0.00002 -0.00007 0.00005
Xe10 0.00002 -0.00007 -0.00024
Xe11 -0.00005 -0.00003 -0.00004
Xe12 -0.00004 0.00004 0.00002

O16 moved by -0.00112 -0.00082 -0.01494; energy -115464.663348
O1 -0.00026 0.00169 -0.00070
O2 0.00034 -0.00069 0.00130
O3 0.00363 -0.00043 0.00582
O4 -0.00063 -0.00125 0.00602
O5 -0.00041 -0.00135 -0.00056
O6 -0.00024 0.00073 0.00158
O7 -0.00025 -0.00238 0.00082
O8 0.00836 0.01428 0.00171
O9 -0.02477 -0.01050 0.00297
O10 0.00101 -0.00078 0.00996
O11 0.00032 -0.00161 0.00073
O12 -0.00009 -0.02646 -0.00280
O13 0.00042 0.00134 0.00053
O14 -0.01071 -0.02089 0.00027
O15 0.01579 0.00558 0.00736
O16 0.02473 0.00741 0.17163
O17 -0.00021 0.00039 0.00016
O18 0.00058 0.00274 -0.03651
O19 0.00010 0.00243 0.00051
O20 -0.00033 -0.00080 0.00137
O21 -0.00408 -0.00061 0.00515
O22 0.00108 -0.00129 0.00973
O23 -0.00040 0.00007 0.00022
O24 -0.00008 0.02356 -0.00175
O25 0.00004 -0.00039 -0.00036
O26 -0.00918 0.01919 0.00094
O27 0.01951 -0.00710 0.00557
O28 -0.00061 0.00069 0.00506
O29 0.00000 -0.00220 -0.00029
O30 -0.00014 -0.00085 0.00124
O31 0.00027 -0.00002 -0.00026
O32 0.00984 -0.01598 0.00111
O33 -0.02107 0.00936 0.00434
O34 -0.00468 -0.00016 0.01665
O35 0.00006 0.00232 -0.00101
O36 -0.00008 0.00163 0.00171
Ti1 0.00059 0.00086 -0.00535
Ti2 -0.00104 0.01191 -0.01527
Ti3 -0.00189 0.03699 -0.02532
Ti4 0.00205 -0.00655 -0.01322
Ti5 0.00196 0.00309 -0.00650
Ti6 0.00737 -0.00138 -0.03619
Ti7 -0.00048 0.00128 -0.01794
Ti8 0.00089 0.00936 -0.01345
Ti9 0.00166 -0.00516 -0.00460
Ti10 -0.00221 -0.00960 -0.01493
Ti11 -0.00204 -0.03746 -0.02757
Ti12 -0.01444 -0.00090 -0.03993
Xe1 0.00006 -0.00005 -0.00002
Xe2 0.00006 0.00007 -0.00008
Xe3 0.00003 -0.00002 0.00002
Xe4 0.00004 -0.00003 -0.00003
Xe5 -0.00003 0.00004 0.00003
Xe6 -0.00004 -0.00016 -0.00007
Xe7 -0.00001 -0.00001 0.00004
Xe8 -0.00004 0.00006 -0.00004
Xe9 -0.00005 -0.00006 0.00011
Xe10 0.00000 0.00003 -0.00002
Xe11 -0.00012 -0.00005 0.00004
Xe12 -0.00005 0.00003 0.00004

O17 moved by 0.01500 0.00000 -0.00007; energy -115464.663783
O1 -0.00028 0.00164 -0.00069
O2 0.00002 -0.00008 0.00016
O3 -0.00006 -0.00011 0.00022
O4 0.00025 -0.00030 0.00069
O5 -0.00042 -0.00142 -0.00056
O6 -0.00004 0.00051 0.00018
O7 -0.00024 -0.00239 0.00084
O8 0.00000 -0.00044 0.00014
O9 -0.00035 0.00014 -0.00014
O10 0.00025 0.00005 -0.00005
O11 0.00030 -0.00159 0.00073
O12 -0.00002 0.00055 -0.00010
O13 0.00045 0.00143 0.00058
O14 -0.00004 -0.00102 0.00023
O15 -0.00035 -0.00006 0.00021
O16 0.00015 -0.00034 0.00001
O17 -0.11179 0.31224 0.13711
O18 0.00000 0.00068 -0.00023
O19 0.00022 0.00202 0.00031
O20 -0.00002 -0.00020 0.00001
O21 -0.00042 -0.00030 0.00003
O22 0.00032 0.00007 -0.00033
O23 -0.00015 -0.00009 0.00016
O24 0.00001 0.00051 -0.00019
O25 0.10871 -0.31251 -0.13641
O26 0.00002 -0.00028 0.00013
O27 -0.00007 0.00000 -0.00033
O28 0.00026 0.00018 -0.00017
O29 0.00031 -0.00261 0.00021
O30 0.00005 0.00002 -0.00010
O31 0.00039 0.00107 -0.00077
O32 0.00005 -0.00087 0.00018
O33 -0.00014 0.00010 -0.00017
O34 0.00033 -0.00006 -0.00011
O35 0.00006 0.00232 -0.00100
O36 0.00001 0.00105 -0.00028
Ti1 0.00022 0.00022 -0.00067
Ti2 0.00043 0.00051 -0.00066
Ti3 0.00014 -0.00040 0.00026
Ti4 0.00008 0.00027 0.00044
Ti5 0.00027 -0.00102 -0.00042
Ti6 0.00013 0.00042 0.00013
Ti7 -0.00002 -0.00073 0.00024
Ti8 -0.00052 0.00071 -0.00034
Ti9 -0.00006 -0.00049 0.00095
Ti10 -0.00014 -0.00007 0.00026
Ti11 -0.00009 -0.00023 -0.00016
Ti12 -0.00013 0.00091 0.00017
Xe1 0.00008 -0.00002 0.00004
Xe2 0.00004 0.00008 -0.00012
Xe3 0.00003 -0.00001 0.00004
Xe4 0.00023 0.00004 0.00022
Xe5 -0.00003 0.00002 0.00006
Xe6 -0.00006 0.00004 -0.00005
Xe7 -0.00002 0.00000 0.00002
Xe8 0.00003 -0.00009 -0.00021
Xe9 -0.00002 -0.00007 0.00008
Xe10 0.00021 0.00023 -0.00070
Xe11 -0.00008 -0.00004 0.00000
Xe12 0.00162 -0.00023 -0.00012

O17 moved by -0.01500 0.00000 0.00007; energy -115464.663748
O1 -0.00026 0.00174 -0.00072
O2 -0.00007 -0.00019 0.00022
O3 -0.00006 -0.00012 0.00022
O4 0.00025 -0.00029 0.00070
O5 -0.00040 -0.00135 -0.00055
O6 -0.00004 0.00050 0.00019
O7 -0.00024 -0.00235 0.00083
O8 0.00000 -0.00043 0.00003
O9 -0.00035 0.00014 -0.00014
O10 0.00025 0.00004 -0.00005
O11 0.00033 -0.00163 0.00076
O12 -0.00002 0.00055 -0.00010
O13 0.00043 0.00136 0.00057
O14 -0.00005 -0.00094 0.00028
O15 -0.00035 -0.00005 0.00022
O16 0.00016 -0.00033 0.00000
O17 0.11973 -0.31005 -0.13621
O18 0.00000 0.00068 -0.00023
O19 -0.00005 0.00282 0.00074
O20 0.00005 -0.00029 0.00008
O21 -0.00042 -0.00031 0.00004
O22 0.00032 0.00007 -0.00029
O23 -0.00069 0.00023 0.00033
O24 0.00001 0.00050 -0.00018
O25 -0.11701 0.31036 0.13516
O26 0.00002 -0.00026 0.00004
O27 -0.00007 0.00000 -0.00033
O28 0.00026 0.00017 -0.00018
O29 -0.00026 -0.00182 -0.00077
O30 0.00005 0.00003 -0.00010
O31 0.00022 -0.00113 0.00023
O32 0.00007 -0.00079 0.00023
O33 -0.00014 0.00011 -0.00016
O34 0.00033 -0.00005 -0.00012
O35 0.00006 0.00228 -0.00099
O36 0.00001 0.00105 -0.00027
Ti1 0.00022 0.00023 -0.00067
Ti2 0.00049 0.00051 -0.00077
Ti3 0.00014 -0.00039 0.00026
Ti4 0.00004 0.00040 0.00048
Ti5 0.00027 -0.00102 -0.00043
Ti6 0.00015 0.00030 0.00018
Ti7 -0.00002 -0.00072 0.00023
Ti8 -0.00058 0.00070 -0.00044
Ti9 -0.00006 -0.00050 0.00096
Ti10 -0.00010 0.00004 0.00031
Ti11 -0.00009 -0.00025 -0.00018
Ti12 -0.00015 0.00079 0.00021
Xe1 0.00003 -0.00008 -0.00010
Xe2 0.00007 0.00002 -0.00007
Xe3 0.00003 -0.00001 0.00003
Xe4 -0.00017 -0.00010 -0.00026
Xe5 -0.00004 0.00003 0.00005
Xe6 -0.00003 -0.00040 -0.00012
Xe7 -0.00001 0.00000 0.00003
Xe8 -0.00011 0.00021 0.00012
Xe9 -0.00002 -0.00007 0.00008
Xe10 -0.00019 -0.00027 0.00044
Xe11 -0.00008 -0.00004 0.00000
Xe12 -0.00174 0.00032 0.00020

O17 moved by 0.00000 0.01500 0.00019; energy -115464.658269
O1 -0.00033 0.00170 -0.00071
O2 -0.00014 -0.00029 0.00029
O3 -0.00006 -0.00013 0.00022
O4 0.00025 -0.00029 0.00071
O5 -0.00038 -0.00129 -0.00053
O6 -0.00004 0.00050 0.00019
O7 -0.00024 -0.00233 0.00082
O8 -0.00001 -0.00045 -0.00007
O9 -0.00035 0.00014 -0.00015
O10 0.00024 0.00002 -0.00005
O11 0.00035 -0.00161 0.00076
O12 -0.00002 0.00054 -0.00010
O13 0.00041 0.00130 0.00055
O14 -0.00005 -0.00082 0.00032
O15 -0.00035 -0.00004 0.00022
O16 0.00015 -0.00032 -0.00003
O17 0.29463 -0.83410 -0.35636
O18 0.00000 0.00068 -0.00024
O19 0.00030 0.00264 0.00104
O20 0.00011 -0.00038 0.00015
O21 -0.00041 -0.00032 0.00004
O22 0.00032 0.00007 -0.00025
O23 -0.00101 -0.00002 0.00071
O24 0.00001 0.00050 -0.00017
O25 -0.29548 0.83063 0.35683
O26 0.00003 -0.00030 -0.00009
O27 -0.00007 0.00000 -0.00035
O28 0.00027 0.00016 -0.00020
O29 -0.00033 -0.00193 -0.00076
O30 0.00005 0.00003 -0.00011
O31 0.00097 0.00079 -0.00086
O32 0.00007 -0.00069 0.00026
O33 -0.00014 0.00012 -0.00016
O34 0.00033 -0.00004 -0.00013
O35 0.00006 0.00225 -0.00099
O36 0.00001 0.00105 -0.00028
Ti1 0.00022 0.00024 -0.00066
Ti2 0.00054 0.00048 -0.00086
Ti3 0.00014 -0.00038 0.00028
Ti4 0.00000 0.00055 0.00051
Ti5 0.00027 -0.00103 -0.00043
Ti6 0.00019 0.00019 0.00023
Ti7 -0.00002 -0.00071 0.00023
Ti8 -0.00063 0.00067 -0.00053
Ti9 -0.00006 -0.00050 0.00098
Ti10 -0.00006 0.00020 0.00036
Ti11 -0.00008 -0.00027 -0.00017
Ti12 -0.00019 0.00067 0.00029
Xe1 0.00008 -0.00010 -0.00024
Xe2 0.00008 0.00000 -0.00006
Xe3 0.00003 -0.00001 0.00003
Xe4 0.00007 -0.00005 -0.00003
Xe5 -0.00004 0.00003 0.00005
Xe6 0.00004 0.00122 0.00011
Xe7 -0.00002 -0.00001 0.00002
Xe8 -0.00020 0.00049 0.00044
Xe9 -0.00002 -0.00007 0.00008
Xe10 0.00047 0.00056 -0.00117
Xe11 -0.00008 -0.00004 -0.00001
Xe12 0.00024 0.00002 0.00003

O17 moved by 0.00000 -0.01500 -0.00019; energy -115464.657914
O1 -0.00021 0.00169 -0.00069
O2 0.00009 0.00002 0.00009
O3 -0.00006 -0.00010 0.00022
O4 0.00024 -0.00030 0.00068
O5 -0.00044 -0.00147 -0.00057
O6 -0.00004 0.00051 0.00019
O7 -0.00024 -0.00242 0.00084
O8 0.00001 -0.00041 0.00024
O9 -0.00035 0.00014 -0.00013
O10 0.00025 0.00006 -0.00004
O11 0.00028 -0.00161 0.00073
O12 -0.00002 0.00056 -0.00009
O13 0.00047 0.00149 0.00060
O14 -0.00004 -0.00114 0.00019
O15 -0.00035 -0.00007 0.00022
O16 0.00016 -0.00035 0.00005
O17 -0.32866 0.90330 0.39705
O18 0.00000 0.00067 -0.00022
O19 -0.00015 0.00226 -0.00004
O20 -0.00009 -0.00011 -0.00006
O21 -0.00042 -0.00029 0.00003
O22 0.00033 0.00006 -0.00036
O23 0.00021 0.00017 -0.00026
O24 0.00001 0.00050 -0.00019
O25 0.32912 -0.89988 -0.39788
O26 0.00001 -0.00024 0.00026
O27 -0.00007 0.00001 -0.00032
O28 0.00026 0.00020 -0.00015
O29 0.00038 -0.00253 0.00021
O30 0.00005 0.00003 -0.00009
O31 -0.00041 -0.00087 0.00034
O32 0.00005 -0.00098 0.00014
O33 -0.00014 0.00009 -0.00017
O34 0.00033 -0.00007 -0.00010
O35 0.00006 0.00235 -0.00100
O36 0.00001 0.00105 -0.00027
Ti1 0.00022 0.00021 -0.00067
Ti2 0.00038 0.00055 -0.00057
Ti3 0.00014 -0.00041 0.00023
Ti4 0.00011 0.00013 0.00040
Ti5 0.00027 -0.00101 -0.00043
Ti6 0.00010 0.00054 0.00007
Ti7 -0.00003 -0.00075 0.00025
Ti8 -0.00047 0.00074 -0.00025
Ti9 -0.00006 -0.00049 0.00093
Ti10 -0.00018 -0.00023 0.00021
Ti11 -0.00009 -0.00020 -0.00017
Ti12 -0.00009 0.00104 0.00008
Xe1 0.00003 -0.00001 0.00017
Xe2 0.00003 0.00009 -0.00013
Xe3 0.00003 -0.00001 0.00004
Xe4 0.00001 0.00000 0.00002
Xe5 -0.00003 0.00002 0.00006
Xe6 -0.00013 -0.00152 -0.00027
Xe7 -0.00001 0.00001 0.00003
Xe8 0.00011 -0.00035 -0.00050
Xe9 -0.00002 -0.00006 0.00008
Xe10 -0.00045 -0.00061 0.00093
Xe11 -0.00008 -0.00004 0.00001
Xe12 -0.00030 0.00003 0.00003

O17 moved by 0.00112 0.00082 0.01494; energy -115464.663212
O1 -0.00029 0.00171 -0.00070
O2 -0.00007 -0.00020 0.00023
O3 -0.00006 -0.00012 0.00023
O4 0.00024 -0.00030 0.00071
O5 -0.00040 -0.00135 -0.00055
O6 -0.00004 0.00050 0.00020
O7 -0.00024 -0.00235 0.00082
O8 0.00000 -0.00042 0.00002
O9 -0.00035 0.00014 -0.00013
O10 0.00025 0.00004 -0.00004
O11 0.00033 -0.00162 0.00076
O12 -0.00002 0.00055 -0.00009
O13 0.00043 0.00137 0.00056
O14 -0.00006 -0.00093 0.00031
O15 -0.00035 -0.00005 0.00023
O16 0.00016 -0.00033 0.00001
O17 0.14102 -0.39099 -0.18157
O18 0.00000 0.00068 -0.00022
O19 0.00082 0.00191 0.00107
O20 0.00005 -0.00031 0.00008
O21 -0.00041 -0.00031 0.00004
O22 0.00033 0.00006 -0.00027
O23 -0.00070 0.00023 0.00044
O24 0.00001 0.00050 -0.00017
O25 -0.14135 0.39323 0.17777
O26 0.00000 -0.00025 0.00004
O27 -0.00007 0.00000 -0.00032
O28 0.00026 0.00017 -0.00018
O29 0.00023 -0.00282 0.00007
O30 0.00005 0.00003 -0.00009
O31 0.00005 -0.00123 0.00017
O32 0.00007 -0.00079 0.00024
O33 -0.00014 0.00011 -0.00015
O34 0.00033 -0.00005 -0.00011
O35 0.00006 0.00228 -0.00099
O36 0.00001 0.00105 -0.00026
Ti1 0.00022 0.00023 -0.00069
Ti2 0.00049 0.00052 -0.00080
Ti3 0.00013 -0.00040 0.00024
Ti4 0.00003 0.00041 0.00048
Ti5 0.00027 -0.00102 -0.00045
Ti6 0.00015 0.00028 0.00016
Ti7 -0.00003 -0.00072 0.00021
Ti8 -0.00059 0.00071 -0.00046
Ti9 -0.00006 -0.00050 0.00094
Ti10 -0.00009 0.00005 0.00029
Ti11 -0.00009 -0.00025 -0.00020
Ti12 -0.00014 0.00078 0.00017
Xe1 0.00004 0.00002 0.00038
Xe2 0.00003 0.00009 -0.00012
Xe3 0.00003 -0.00001 0.00003
Xe4 0.00025 0.00001 0.00027
Xe5 -0.00004 0.00003 0.00005
Xe6 -0.00003 0.00000 -0.00008
Xe7 -0.00002 -0.00001 0.00002
Xe8 -0.00010 0.00024 0.00018
Xe9 -0.00002 -0.00007 0.00008
Xe10 -0.00060 -0.00060 0.00110
Xe11 -0.00008 -0.00004 0.00000
Xe12 0.00022 0.00002 0.00003

O17 moved by -0.00112 -0.00082 -0.01494; energy -115464.663240
O1 -0.00025 0.00166 -0.00070
O2 0.00002 -0.00007 0.00015
O3 -0.00006 -0.00011 0.00021
O4 0.00025 -0.00029 0.00068
O5 -0.00042 -0.00141 -0.00055
O6 -0.00004 0.00051 0.00018
O7 -0.00024 -0.00238 0.00084
O8 -0.00001 -0.00045 0.00015
O9 -0.00035 0.00014 -0.00014
O10 0.00024 0.00005 -0.00005
O11 0.00031 -0.00160 0.00074
O12 -0.00002 0.00055 -0.00011
O13 0.00045 0.00142 0.00059
O14 -0.00003 -0.00102 0.00020
O15 -0.00035 -0.00006 0.00020
O16 0.00015 -0.00034 0.00000
O17 -0.14600 0.40122 0.17503
O18 0.00000 0.00067 -0.00024
O19 -0.00059 0.00291 0.00004
O20 -0.00003 -0.00018 0.00002
O21 -0.00042 -0.00030 0.00002
O22 0.00032 0.00007 -0.00034
O23 -0.00015 -0.00009 0.00006
O24 0.00001 0.00051 -0.00019
O25 0.14588 -0.40340 -0.17161
O26 0.00004 -0.00030 0.00012
O27 -0.00007 0.00000 -0.00034
O28 0.00027 0.00018 -0.00017
O29 -0.00019 -0.00159 -0.00064
O30 0.00005 0.00003 -0.00011
O31 0.00053 0.00117 -0.00072
O32 0.00005 -0.00088 0.00016
O33 -0.00014 0.00010 -0.00017
O34 0.00034 -0.00006 -0.00012
O35 0.00006 0.00232 -0.00099
O36 0.00001 0.00105 -0.00029
Ti1 0.00022 0.00022 -0.00065
Ti2 0.00042 0.00050 -0.00063
Ti3 0.00014 -0.00040 0.00028
Ti4 0.00009 0.00027 0.00043
Ti5 0.00027 -0.00102 -0.00040
Ti6 0.00014 0.00045 0.00014
Ti7 -0.00002 -0.00074 0.00026
Ti8 -0.00052 0.00069 -0.00032
Ti9 -0.00007 -0.00049 0.00097
Ti10 -0.00015 -0.00007 0.00027
Ti11 -0.00009 -0.00023 -0.00014
Ti12 -0.00014 0.00093 0.00020
Xe1 0.00008 -0.00012 -0.00040
Xe2 0.00008 0.00000 -0.00007
Xe3 0.00003 -0.00001 0.00004
Xe4 -0.00019 -0.00008 -0.00030
Xe5 -0.00003 0.00002 0.00006
Xe6 -0.00006 -0.00037 -0.00009
Xe7 -0.00002 0.00000 0.00003
Xe8 0.00003 -0.00012 -0.00026
Xe9 -0.00002 -0.00007 0.00008
Xe10 0.00065 0.00059 -0.00142
Xe11 -0.00008 -0.00004 0.00000
Xe12 -0.00029 0.00004 0.00002

O18 moved by 0.01500 0.00000 -0.00007; energy -115464.664275
O1 -0.00027 0.00169 -0.00069
O2 0.00010 -0.00013 0.00049
O3 -0.00021 -0.00010 -0.00011
O4 0.00276 -0.00027 0.00074
O5 -0.00041 -0.00141 -0.00054
O6 0.00080 0.00055 0.00019
O7 -0.00025 -0.00236 0.00081
O8 0.00002 0.00009 -0.00064
O9 0.00587 0.00867 -0.00939
O10 -0.00024 0.00022 -0.00034
O11 0.00032 -0.00161 0.00075
O12 -0.00136 0.00094 -0.00015
O13 0.00045 0.00139 0.00057
O14 -0.00006 -0.00046 0.00102
O15 0.00605 0.00869 0.01022
O16 -0.00707 -0.00033 -0.00028
O17 -0.00021 0.00035 0.00017
O18 -0.04858 0.00068 0.00254
O19 0.00008 0.00243 0.00051
O20 0.00019 -0.00024 -0.00023
O21 -0.00037 -0.00031 0.00039
O22 -0.00016 -0.00011 -0.00060
O23 -0.00042 0.00007 0.00024
O24 -0.00137 0.00035 -0.00012
O25 0.00002 -0.00036 -0.00032
O26 0.00002 -0.00081 0.00084
O27 0.00635 -0.00899 0.00938
O28 0.00277 0.00015 -0.00012
O29 0.00002 -0.00220 -0.00028
O30 0.00088 -0.00001 -0.00008
O31 0.00029 -0.00001 -0.00027
O32 0.00007 -0.00134 -0.00053
O33 0.00607 -0.00819 -0.00964
O34 0.00232 -0.00006 -0.00007
O35 0.00006 0.00228 -0.00100
O36 0.00361 0.00101 -0.00008
Ti1 -0.00084 0.00023 -0.00078
Ti2 0.00080 -0.00235 -0.00178
Ti3 0.02180 0.00229 -0.00166
Ti4 0.00007 -0.00238 0.00140
Ti5 -0.01127 -0.00120 -0.00052
Ti6 -0.00019 0.00030 0.00424
Ti7 0.00110 -0.00080 0.00023
Ti8 -0.00054 0.00340 0.00062
Ti9 -0.01160 -0.00031 0.00088
Ti10 0.00023 0.00287 -0.00071
Ti11 0.02168 -0.00280 -0.00239
Ti12 -0.00029 0.00091 -0.00404
Xe1 0.00007 -0.00005 -0.00003
Xe2 0.00005 0.00005 -0.00009
Xe3 0.00090 -0.00009 0.00178
Xe4 0.00004 -0.00003 -0.00001
Xe5 -0.00002 0.00002 0.00006
Xe6 -0.00004 -0.00017 -0.00008
Xe7 -0.00002 -0.00001 0.00003
Xe8 -0.00003 0.00006 -0.00005
Xe9 0.00001 -0.00003 0.00004
Xe10 0.00001 -0.00002 -0.00013
Xe11 0.00010 -0.00026 -0.00037
Xe12 -0.00004 0.00003 0.00003

O18 moved by -0.01500 0.00000 0.00007; energy -115464.664275
O1 -0.00027 0.00169 -0.00069
O2 -0.00017 -0.00013 -0.00011
O3 0.00003 -0.00012 0.00055
O4 -0.00227 -0.00030 0.00068
O5 -0.00041 -0.00133 -0.00056
O6 -0.00087 0.00049 0.00019
O7 -0.00023 -0.00238 0.00084
O8 -0.00002 -0.00096 0.00082
O9 -0.00668 -0.00859 0.00936
O10 0.00073 0.00003 0.00002
O11 0.00032 -0.00161 0.00075
O12 0.00131 0.00029 0.00002
O13 0.00041 0.00133 0.00054
O14 -0.00004 -0.00150 -0.00050
O15 -0.00664 -0.00860 -0.00952
O16 0.00739 -0.00034 0.00006
O17 -0.00021 0.00035 0.00017
O18 0.04848 0.00064 -0.00020
O19 0.00008 0.00243 0.00052
O20 -0.00014 -0.00024 0.00033
O21 -0.00040 -0.00031 -0.00031
O22 0.00081 0.00008 -0.00025
O23 -0.00039 0.00007 0.00022
O24 0.00139 0.00053 -0.00018
O25 0.00002 -0.00036 -0.00033
O26 0.00001 0.00027 -0.00066
O27 -0.00638 0.00880 -0.00980
O28 -0.00224 0.00019 -0.00019
O29 0.00002 -0.00220 -0.00028
O30 -0.00078 0.00004 -0.00011
O31 0.00026 -0.00001 -0.00025
O32 0.00006 -0.00033 0.00095
O33 -0.00647 0.00859 0.00957
O34 -0.00166 -0.00006 -0.00014
O35 0.00006 0.00231 -0.00099
O36 -0.00359 0.00108 -0.00042
Ti1 0.00128 0.00022 -0.00061
Ti2 0.00024 0.00331 0.00035
Ti3 -0.02148 -0.00111 0.00063
Ti4 -0.00008 0.00312 -0.00048
Ti5 0.01181 -0.00091 -0.00038
Ti6 0.00041 0.00043 -0.00398
Ti7 -0.00115 -0.00066 0.00023
Ti8 -0.00069 -0.00206 -0.00140
Ti9 0.01147 -0.00062 0.00098
Ti10 -0.00035 -0.00283 0.00128
Ti11 -0.02181 0.00038 0.00046
Ti12 0.00008 0.00079 0.00437
Xe1 0.00005 -0.00005 -0.00002
Xe2 0.00006 0.00005 -0.00009
Xe3 -0.00086 0.00008 -0.00174
Xe4 0.00004 -0.00003 -0.00001
Xe5 -0.00005 0.00003 0.00005
Xe6 -0.00005 -0.00017 -0.00008
Xe7 -0.00001 0.00000 0.00002
Xe8 -0.00004 0.00006 -0.00005
Xe9 -0.00004 -0.00010 0.00012
Xe10 0.00001 -0.00002 -0.00013
Xe11 -0.00026 0.00017 0.00037
Xe12 -0.00004 0.00003 0.00003

O18 moved by 0.00000 0.01500 0.00019; energy -115464.662155
O1 -0.00027 0.00168 -0.00069
O2 0.00000 0.01464 0.00042
O3 0.00007 0.00739 0.00034
O4 0.00029 0.00398 0.00135
O5 -0.00039 -0.00131 -0.00052
O6 -0.00005 0.00942 0.00089
O7 -0.00026 -0.00248 0.00085
O8 0.00050 -0.00609 -0.00155
O9 0.03328 0.00138 -0.01761
O10 0.00015 0.02581 -0.02420
O11 0.00032 -0.00160 0.00075
O12 -0.00035 0.07603 0.00435
O13 0.00043 0.00131 0.00054
O14 0.00048 -0.00681 0.00178
O15 0.03394 0.00076 0.01773
O16 0.00014 -0.02123 -0.00075
O17 -0.00021 0.00036 0.00017
O18 -0.00002 -0.33178 -0.01384
O19 0.00008 0.00241 0.00052
O20 0.00000 0.01444 0.00027
O21 -0.00054 0.00718 0.00017
O22 0.00042 0.02561 0.02498
O23 -0.00041 0.00007 0.00023
O24 0.00015 0.07703 -0.00268
O25 0.00002 -0.00036 -0.00033
O26 -0.00050 -0.00593 -0.00155
O27 -0.03390 0.00153 -0.01771
O28 0.00024 0.00451 -0.00072
O29 0.00002 -0.00219 -0.00028
O30 0.00006 0.00903 -0.00065
O31 0.00028 -0.00002 -0.00026
O32 -0.00046 -0.00664 0.00172
O33 -0.03413 0.00059 0.01734
O34 0.00032 -0.00843 -0.00019
O35 0.00008 0.00243 -0.00102
O36 0.00003 -0.01636 -0.00057
Ti1 0.00023 -0.01610 -0.00081
Ti2 -0.00987 -0.01188 -0.01357
Ti3 0.00104 0.10022 -0.06559
Ti4 -0.01001 -0.01242 0.01283
Ti5 0.00025 0.00603 0.01028
Ti6 0.00007 0.02294 0.00047
Ti7 -0.00013 -0.08113 -0.00097
Ti8 0.00969 -0.01158 -0.01325
Ti9 -0.00014 0.00665 -0.00940
Ti10 0.01003 -0.01285 0.01262
Ti11 -0.00056 0.11039 0.07763
Ti12 -0.00006 0.02343 0.00051
Xe1 0.00004 -0.00005 -0.00002
Xe2 0.00006 0.00005 -0.00008
Xe3 -0.00005 -0.00024 -0.00011
Xe4 0.00004 -0.00003 0.00001
Xe5 -0.00002 0.00000 0.00007
Xe6 -0.00004 -0.00017 -0.00008
Xe7 -0.00002 0.00000 0.00002
Xe8 -0.00004 0.00005 -0.00007
Xe9 -0.00016 -0.00001 0.00018
Xe10 0.00001 -0.00002 -0.00014
Xe11 -0.00003 0.00026 0.00018
Xe12 -0.00004 0.00003 0.00003

O18 moved by 0.00000 -0.01500 -0.00019; energy -115464.662135
O1 -0.00027 0.00169 -0.00070
O2 -0.00003 -0.01491 -0.00001
O3 -0.00002 -0.00762 0.00014
O4 0.00020 -0.00460 0.00000
O5 -0.00043 -0.00144 -0.00059
O6 -0.00003 -0.00849 -0.00056
O7 -0.00022 -0.00225 0.00079
O8 -0.00050 0.00532 0.00174
O9 -0.03430 -0.00086 0.01729
O10 0.00034 -0.02605 0.02455
O11 0.00032 -0.00162 0.00075
O12 0.00030 -0.07571 -0.00468
O13 0.00043 0.00141 0.00057
O14 -0.00058 0.00474 -0.00126
O15 -0.03433 -0.00111 -0.01734
O16 0.00017 0.02058 0.00008
O17 -0.00021 0.00035 0.00016
O18 0.00016 0.33331 -0.00485
O19 0.00008 0.00244 0.00051
O20 0.00001 -0.01493 -0.00015
O21 -0.00045 -0.00780 -0.00006
O22 0.00023 -0.02517 -0.02514
O23 -0.00040 0.00007 0.00023
O24 -0.00014 -0.07524 0.00220
O25 0.00002 -0.00036 -0.00032
O26 0.00053 0.00549 0.00174
O27 0.03407 -0.00128 0.01700
O28 0.00029 -0.00412 0.00034
O29 0.00002 -0.00221 -0.00028
O30 0.00004 -0.00889 0.00041
O31 0.00027 -0.00001 -0.00026
O32 0.00059 0.00487 -0.00131
O33 0.03353 -0.00063 -0.01771
O34 0.00034 0.00832 -0.00004
O35 0.00004 0.00217 -0.00097
O36 -0.00002 0.01846 -0.00010
Ti1 0.00020 0.01655 -0.00042
Ti2 0.01066 0.01301 0.01207
Ti3 -0.00084 -0.11246 0.07520
Ti4 0.01026 0.01298 -0.01198
Ti5 0.00030 -0.00789 -0.01100
Ti6 0.00005 -0.02221 -0.00007
Ti7 0.00008 0.07968 0.00113
Ti8 -0.01066 0.01311 0.01241
Ti9 0.00002 -0.00783 0.01145
Ti10 -0.01040 0.01271 -0.01212
Ti11 0.00031 -0.09962 -0.06856
Ti12 -0.00005 -0.02172 -0.00004
Xe1 0.00008 -0.00005 -0.00003
Xe2 0.00006 0.00004 -0.00011
Xe3 0.00011 0.00023 0.00020
Xe4 0.00004 -0.00003 -0.00004
Xe5 -0.00005 0.00005 0.00005
Xe6 -0.00005 -0.00017 -0.00008
Xe7 -0.00001 0.00000 0.00003
Xe8 -0.00004 0.00006 -0.00003
Xe9 0.00012 -0.00011 -0.00001
Xe10 0.00001 -0.00002 -0.00012
Xe11 -0.00013 -0.00034 -0.00017
Xe12 -0.00004 0.00003 0.00003

O18 moved by 0.00112 0.00082 0.01494; energy -115464.662419
O1 -0.00027 0.00169 -0.00068
O2 0.00027 0.00086 0.00073
O3 0.00145 0.00041 -0.00100
O4 0.00043 0.00026 -0.00062
O5 -0.00044 -0.00154 -0.00055
O6 0.00000 0.00055 -0.00235
O7 -0.00021 -0.00237 0.00081
O8 -0.00070 -0.00237 0.00033
O9 -0.00411 -0.00126 -0.00297
O10 0.00021 -0.00108 0.00024
O11 0.00032 -0.00161 0.00077
O12 -0.00038 0.00225 -0.01189
O13 0.00047 0.00150 0.00061
O14 0.00075 0.00024 0.00085
O15 0.00897 0.00289 0.00125
O16 -0.00034 -0.00232 0.03616
O17 -0.00021 0.00035 0.00018
O18 -0.00330 -0.01935 -0.29664
O19 0.00006 0.00242 0.00051
O20 -0.00025 0.00075 0.00055
O21 -0.00196 0.00022 -0.00116
O22 0.00030 0.00464 0.00342
O23 -0.00042 0.00007 0.00024
O24 -0.00023 0.00926 -0.01250
O25 0.00002 -0.00035 -0.00030
O26 0.00072 -0.00228 0.00043
O27 0.00460 -0.00278 -0.00174
O28 0.00044 0.00024 -0.00157
O29 0.00004 -0.00219 -0.00027
O30 0.00007 0.00131 -0.00276
O31 0.00029 -0.00001 -0.00027
O32 -0.00072 0.00031 0.00070
O33 -0.00849 0.00168 -0.00055
O34 0.00046 -0.00060 -0.00210
O35 0.00005 0.00229 -0.00097
O36 0.00005 -0.00008 -0.00553
Ti1 0.00012 -0.00098 0.00402
Ti2 -0.00225 -0.00188 -0.00154
Ti3 0.00116 -0.12859 0.13052
Ti4 0.00147 0.00063 0.00152
Ti5 -0.00042 0.00139 0.00872
Ti6 0.00791 0.00191 -0.00081
Ti7 0.00014 -0.00617 0.00229
Ti8 0.00218 -0.00130 -0.00109
Ti9 -0.00077 -0.00213 0.00863
Ti10 -0.00149 0.00067 0.00122
Ti11 0.00069 0.14007 0.14417
Ti12 -0.00795 0.00240 -0.00129
Xe1 0.00005 -0.00005 -0.00003
Xe2 0.00006 0.00004 -0.00011
Xe3 0.00141 -0.00012 0.00252
Xe4 0.00004 -0.00003 0.00000
Xe5 -0.00010 0.00001 -0.00008
Xe6 -0.00005 -0.00018 -0.00009
Xe7 -0.00003 0.00000 -0.00002
Xe8 -0.00004 0.00006 -0.00006
Xe9 0.00016 0.00001 0.00001
Xe10 0.00002 -0.00003 -0.00015
Xe11 -0.00007 0.00013 0.00028
Xe12 -0.00004 0.00004 0.00002

O18 moved by -0.00112 -0.00082 -0.01494; energy -115464.662453
O1 -0.00026 0.00168 -0.00070
O2 -0.00032 -0.00110 -0.00036
O3 -0.00156 -0.00063 0.00145
O4 0.00007 -0.00085 0.00200
O5 -0.00038 -0.00120 -0.00055
O6 -0.00008 0.00046 0.00274
O7 -0.00027 -0.00237 0.00083
O8 0.00068 0.00147 -0.00017
O9 0.00348 0.00159 0.00259
O10 0.00029 0.00123 -0.00043
O11 0.00032 -0.00161 0.00074
O12 0.00035 -0.00101 0.01158
O13 0.00039 0.00122 0.00050
O14 -0.00082 -0.00219 -0.00035
O15 -0.00956 -0.00300 -0.00083
O16 0.00062 0.00157 -0.03488
O17 -0.00021 0.00036 0.00016
O18 0.00382 0.01833 0.29060
O19 0.00010 0.00244 0.00052
O20 0.00028 -0.00121 -0.00046
O21 0.00112 -0.00082 0.00124
O22 0.00035 -0.00449 -0.00404
O23 -0.00039 0.00007 0.00022
O24 0.00026 -0.00814 0.01192
O25 0.00003 -0.00037 -0.00035
O26 -0.00067 0.00171 -0.00027
O27 -0.00478 0.00280 0.00099
O28 0.00009 0.00013 0.00121
O29 0.00000 -0.00222 -0.00030
O30 0.00003 -0.00121 0.00257
O31 0.00026 -0.00002 -0.00025
O32 0.00083 -0.00197 -0.00030
O33 0.00813 -0.00152 0.00018
O34 0.00020 0.00047 0.00185
O35 0.00007 0.00231 -0.00103
O36 -0.00004 0.00215 0.00497
Ti1 0.00032 0.00140 -0.00536
Ti2 0.00316 0.00287 0.00012
Ti3 -0.00113 0.12167 -0.12846
Ti4 -0.00138 0.00002 -0.00055
Ti5 0.00096 -0.00338 -0.00956
Ti6 -0.00751 -0.00114 0.00119
Ti7 -0.00019 0.00457 -0.00186
Ti8 -0.00328 0.00269 0.00032
Ti9 0.00064 0.00111 -0.00675
Ti10 0.00128 -0.00072 -0.00060
Ti11 -0.00113 -0.13224 -0.14114
Ti12 0.00757 -0.00066 0.00174
Xe1 0.00006 -0.00005 -0.00001
Xe2 0.00005 0.00005 -0.00008
Xe3 -0.00141 0.00011 -0.00253
Xe4 0.00004 -0.00003 -0.00002
Xe5 0.00003 0.00004 0.00020
Xe6 -0.00004 -0.00016 -0.00007
Xe7 0.00000 -0.00001 0.00008
Xe8 -0.00004 0.00005 -0.00004
Xe9 -0.00019 -0.00014 0.00015
Xe10 0.00000 -0.00001 -0.00011
Xe11 -0.00009 -0.00022 -0.00029
Xe12 -0.00005 0.00002 0.00004

O19 moved by 0.01500 0.00000 -0.00007; energy -115464.664591
O1 -0.00047 0.00181 -0.00044
O2 -0.00002 -0.00013 0.00017
O3 -0.00006 -0.00011 0.00020
O4 0.00025 -0.00029 0.00068
O5 -0.00014 -0.00104 -0.00070
O6 -0.00004 0.00050 0.00017
O7 0.00075 -0.00144 0.00220
O8 -0.00001 -0.00043 0.00007
O9 -0.00035 0.00014 -0.00016
O10 0.00025 0.00004 -0.00006
O11 0.00058 -0.00193 0.00052
O12 -0.00002 0.00056 -0.00012
O13 0.00042 0.00145 0.00052
O14 -0.00005 -0.00099 0.00023
O15 -0.00035 -0.00005 0.00020
O16 0.00016 -0.00034 -0.00001
O17 -0.00007 0.00057 0.00085
O18 0.00000 0.00067 -0.00025
O19 -0.00613 0.03856 0.00257
O20 0.00001 -0.00024 0.00003
O21 -0.00042 -0.00031 0.00002
O22 0.00032 0.00007 -0.00032
O23 -0.00021 0.00004 0.00017
O24 0.00001 0.00049 -0.00020
O25 0.00089 -0.00102 0.00088
O26 0.00002 -0.00026 0.00007
O27 -0.00007 0.00000 -0.00035
O28 0.00026 0.00018 -0.00019
O29 0.00094 -0.03881 -0.00487
O30 0.00005 0.00004 -0.00012
O31 0.00081 0.00014 -0.00007
O32 0.00006 -0.00084 0.00018
O33 -0.00014 0.00010 -0.00018
O34 0.00033 -0.00006 -0.00013
O35 0.00045 0.00204 -0.00006
O36 0.00001 0.00104 -0.00029
Ti1 0.00022 0.00022 -0.00063
Ti2 0.00046 0.00051 -0.00068
Ti3 0.00014 -0.00040 0.00028
Ti4 0.00006 0.00033 0.00050
Ti5 0.00027 -0.00102 -0.00040
Ti6 0.00014 0.00037 0.00020
Ti7 -0.00002 -0.00073 0.00027
Ti8 -0.00055 0.00071 -0.00035
Ti9 -0.00006 -0.00050 0.00098
Ti10 -0.00012 -0.00002 0.00032
Ti11 -0.00009 -0.00023 -0.00014
Ti12 -0.00014 0.00086 0.00023
Xe1 0.00097 -0.00121 -0.00082
Xe2 0.00006 0.00005 -0.00010
Xe3 0.00003 -0.00001 0.00003
Xe4 0.00003 -0.00003 -0.00001
Xe5 -0.00003 0.00003 0.00007
Xe6 -0.00005 -0.00024 -0.00013
Xe7 0.00001 -0.00001 0.00002
Xe8 -0.00004 0.00006 -0.00005
Xe9 -0.00002 -0.00006 0.00008
Xe10 0.00001 -0.00002 -0.00013
Xe11 -0.00008 -0.00004 0.00000
Xe12 0.00084 0.00118 -0.00074

O19 moved by -0.01500 0.00000 0.00007; energy -115464.664582
O1 -0.00007 0.00158 -0.00098
O2 -0.00002 -0.00014 0.00020
O3 -0.00006 -0.00011 0.00024
O4 0.00025 -0.00030 0.00071
O5 -0.00068 -0.00172 -0.00040
O6 -0.00004 0.00050 0.00021
O7 -0.00121 -0.00329 -0.00047
O8 0.00000 -0.00043 0.00010
O9 -0.00035 0.00014 -0.00012
O10 0.00025 0.00004 -0.00003
O11 0.00005 -0.00131 0.00099
O12 -0.00002 0.00055 -0.00008
O13 0.00044 0.00130 0.00065
O14 -0.00004 -0.00098 0.00027
O15 -0.00035 -0.00005 0.00023
O16 0.00016 -0.00034 0.00002
O17 -0.00036 0.00016 -0.00052
O18 0.00000 0.00068 -0.00021
O19 0.00784 -0.04750 -0.00322
O20 0.00001 -0.00025 0.00006
O21 -0.00042 -0.00031 0.00005
O22 0.00032 0.00006 -0.00029
O23 -0.00062 0.00009 0.00034
O24 0.00001 0.00050 -0.00016
O25 -0.00085 0.00032 -0.00159
O26 0.00002 -0.00027 0.00010
O27 -0.00007 0.00000 -0.00032
O28 0.00026 0.00018 -0.00016
O29 -0.00250 0.04811 0.00597
O30 0.00005 0.00003 -0.00008
O31 -0.00027 -0.00019 -0.00050
O32 0.00006 -0.00083 0.00022
O33 -0.00014 0.00010 -0.00015
O34 0.00033 -0.00006 -0.00010
O35 -0.00032 0.00257 -0.00192
O36 0.00001 0.00105 -0.00025
Ti1 0.00022 0.00023 -0.00070
Ti2 0.00046 0.00052 -0.00075
Ti3 0.00014 -0.00040 0.00022
Ti4 0.00006 0.00034 0.00043
Ti5 0.00027 -0.00102 -0.00046
Ti6 0.00014 0.00036 0.00011
Ti7 -0.00003 -0.00072 0.00020
Ti8 -0.00055 0.00071 -0.00042
Ti9 -0.00007 -0.00050 0.00092
Ti10 -0.00012 -0.00002 0.00025
Ti11 -0.00009 -0.00024 -0.00021
Ti12 -0.00014 0.00085 0.00015
Xe1 -0.00087 0.00114 0.00079
Xe2 0.00006 0.00004 -0.00009
Xe3 0.00003 -0.00001 0.00003
Xe4 0.00004 -0.00003 -0.00001
Xe5 -0.00004 0.00003 0.00003
Xe6 -0.00003 -0.00009 -0.00003
Xe7 -0.00005 0.00001 0.00002
Xe8 -0.00004 0.00006 -0.00004
Xe9 -0.00001 -0.00007 0.00007
Xe10 0.00001 -0.00002 -0.00012
Xe11 -0.00008 -0.00004 0.00000
Xe12 -0.00092 -0.00109 0.00078

O19 moved by 0.00000 0.01500 0.00019; energy -115464.656520
O1 -0.00007 0.00186 -0.00109
O2 -0.00002 -0.00014 0.00017
O3 -0.00006 -0.00011 0.00022
O4 0.00025 -0.00030 0.00069
O5 -0.00006 -0.00106 -0.00092
O6 -0.00004 0.00049 0.00020
O7 -0.00020 -0.00229 0.00097
O8 0.00000 -0.00041 0.00009
O9 -0.00035 0.00014 -0.00014
O10 0.00025 0.00005 -0.00005
O11 -0.00001 -0.00153 0.00123
O12 -0.00001 0.00058 -0.00011
O13 0.00005 0.00135 0.00113
O14 -0.00003 -0.00100 0.00027
O15 -0.00035 -0.00006 0.00022
O16 0.00016 -0.00034 0.00001
O17 -0.00062 0.00056 -0.00031
O18 0.00000 0.00066 -0.00024
O19 0.03970 -1.06548 -0.12737
O20 0.00001 -0.00025 0.00003
O21 -0.00042 -0.00031 0.00003
O22 0.00032 0.00006 -0.00031
O23 -0.00097 0.00016 0.00091
O24 0.00001 0.00049 -0.00016
O25 -0.00035 -0.00001 -0.00095
O26 0.00001 -0.00024 0.00009
O27 -0.00007 0.00001 -0.00034
O28 0.00026 0.00018 -0.00019
O29 -0.03933 1.06092 0.12738
O30 0.00003 0.00006 -0.00011
O31 0.00085 0.00002 -0.00096
O32 0.00005 -0.00086 0.00021
O33 -0.00014 0.00010 -0.00017
O34 0.00033 -0.00006 -0.00012
O35 0.00080 0.00294 -0.00016
O36 0.00001 0.00103 -0.00029
Ti1 0.00022 0.00021 -0.00067
Ti2 0.00045 0.00054 -0.00070
Ti3 0.00013 -0.00040 0.00027
Ti4 0.00006 0.00031 0.00048
Ti5 0.00027 -0.00099 -0.00044
Ti6 0.00014 0.00036 0.00016
Ti7 -0.00003 -0.00075 0.00023
Ti8 -0.00054 0.00073 -0.00038
Ti9 -0.00005 -0.00051 0.00097
Ti10 -0.00012 -0.00004 0.00030
Ti11 -0.00008 -0.00021 -0.00018
Ti12 -0.00014 0.00085 0.00019
Xe1 -0.00062 0.00049 0.00048
Xe2 0.00006 0.00004 -0.00008
Xe3 0.00003 0.00000 0.00002
Xe4 0.00004 -0.00003 0.00001
Xe5 -0.00003 0.00002 0.00002
Xe6 0.00048 0.00073 0.00039
Xe7 -0.00055 0.00086 -0.00045
Xe8 -0.00003 0.00007 -0.00003
Xe9 -0.00002 -0.00006 0.00006
Xe10 0.00001 -0.00003 -0.00011
Xe11 -0.00008 -0.00004 -0.00002
Xe12 0.00054 0.00055 -0.00043

O19 moved by 0.00000 -0.01500 -0.00019; energy -115464.655879
O1 -0.00048 0.00150 -0.00028
O2 -0.00002 -0.00013 0.00021
O3 -0.00006 -0.00011 0.00022
O4 0.00025 -0.00029 0.00069
O5 -0.00078 -0.00171 -0.00017
O6 -0.00004 0.00051 0.00017
O7 -0.00028 -0.00239 0.00065
O8 -0.00001 -0.00045 0.00009
O9 -0.00035 0.00014 -0.00013
O10 0.00025 0.00004 -0.00004
O11 0.00066 -0.00169 0.00026
O12 -0.00004 0.00053 -0.00008
O13 0.00085 0.00143 -0.00002
O14 -0.00005 -0.00097 0.00024
O15 -0.00035 -0.00005 0.00022
O16 0.00015 -0.00033 0.00001
O17 0.00019 0.00015 0.00062
O18 0.00000 0.00069 -0.00022
O19 -0.04489 1.18371 0.14517
O20 0.00002 -0.00024 0.00007
O21 -0.00042 -0.00031 0.00003
O22 0.00032 0.00007 -0.00030
O23 0.00014 -0.00001 -0.00044
O24 0.00001 0.00050 -0.00019
O25 0.00040 -0.00070 0.00033
O26 0.00003 -0.00029 0.00008
O27 -0.00007 0.00000 -0.00033
O28 0.00026 0.00018 -0.00017
O29 0.04468 -1.17869 -0.14472
O30 0.00006 0.00001 -0.00008
O31 -0.00024 -0.00006 0.00039
O32 0.00007 -0.00082 0.00019
O33 -0.00014 0.00010 -0.00016
O34 0.00033 -0.00006 -0.00012
O35 -0.00066 0.00165 -0.00179
O36 0.00001 0.00106 -0.00026
Ti1 0.00021 0.00024 -0.00067
Ti2 0.00047 0.00049 -0.00072
Ti3 0.00015 -0.00039 0.00023
Ti4 0.00006 0.00035 0.00044
Ti5 0.00027 -0.00104 -0.00043
Ti6 0.00014 0.00037 0.00016
Ti7 -0.00002 -0.00071 0.00023
Ti8 -0.00056 0.00068 -0.00040
Ti9 -0.00007 -0.00049 0.00093
Ti10 -0.00013 0.00000 0.00027
Ti11 -0.00009 -0.00026 -0.00017
Ti12 -0.00014 0.00086 0.00020
Xe1 0.00075 -0.00062 -0.00054
Xe2 0.00005 0.00005 -0.00011
Xe3 0.00003 -0.00001 0.00004
Xe4 0.00003 -0.00003 -0.00004
Xe5 -0.00004 0.00003 0.00009
Xe6 -0.00054 -0.00104 -0.00053
Xe7 0.00050 -0.00084 0.00049
Xe8 -0.00004 0.00005 -0.00007
Xe9 -0.00002 -0.00007 0.00010
Xe10 0.00001 -0.00001 -0.00014
Xe11 -0.00008 -0.00004 0.00002
Xe12 -0.00064 -0.00050 0.00049

O19 moved by 0.00112 0.00082 0.01494; energy -115464.664316
O1 0.00008 0.00168 -0.00105
O2 -0.00002 -0.00013 0.00018
O3 -0.00006 -0.00011 0.00022
O4 0.00025 -0.00030 0.00069
O5 -0.00075 -0.00170 -0.00038
O6 -0.00004 0.00050 0.00019
O7 0.00191 -0.00113 0.00337
O8 0.00000 -0.00043 0.00009
O9 -0.00035 0.00014 -0.00014
O10 0.00025 0.00004 -0.00005
O11 -0.00001 -0.00137 0.00103
O12 -0.00002 0.00055 -0.00010
O13 0.00049 0.00118 0.00064
O14 -0.00004 -0.00098 0.00025
O15 -0.00035 -0.00005 0.00021
O16 0.00016 -0.00034 0.00001
O17 -0.00043 0.00091 0.00070
O18 0.00000 0.00068 -0.00024
O19 0.00460 -0.19526 -0.03464
O20 0.00001 -0.00024 0.00004
O21 -0.00042 -0.00031 0.00003
O22 0.00032 0.00006 -0.00031
O23 -0.00048 0.00013 0.00041
O24 0.00001 0.00050 -0.00018
O25 0.00205 -0.00117 0.00235
O26 0.00002 -0.00027 0.00009
O27 -0.00007 0.00001 -0.00034
O28 0.00026 0.00018 -0.00018
O29 -0.00722 0.19494 0.02700
O30 0.00005 0.00003 -0.00010
O31 0.00049 -0.00003 -0.00034
O32 0.00006 -0.00084 0.00020
O33 -0.00014 0.00010 -0.00017
O34 0.00033 -0.00006 -0.00012
O35 0.00046 0.00190 0.00005
O36 0.00001 0.00105 -0.00028
Ti1 0.00022 0.00023 -0.00067
Ti2 0.00045 0.00052 -0.00070
Ti3 0.00014 -0.00040 0.00026
Ti4 0.00006 0.00033 0.00046
Ti5 0.00027 -0.00102 -0.00042
Ti6 0.00014 0.00037 0.00015
Ti7 -0.00003 -0.00073 0.00024
Ti8 -0.00054 0.00071 -0.00038
Ti9 -0.00006 -0.00050 0.00096
Ti10 -0.00012 -0.00003 0.00029
Ti11 -0.00009 -0.00023 -0.00016
Ti12 -0.00014 0.00086 0.00019
Xe1 -0.00068 0.00075 0.00043
Xe2 0.00006 0.00004 -0.00009
Xe3 0.00003 -0.00001 0.00003
Xe4 0.00004 -0.00003 -0.00002
Xe5 -0.00003 0.00002 -0.00001
Xe6 0.00003 -0.00002 0.00002
Xe7 -0.00013 0.00017 -0.00004
Xe8 -0.00004 0.00005 -0.00006
Xe9 -0.00002 -0.00006 0.00007
Xe10 0.00001 -0.00002 -0.00014
Xe11 -0.00008 -0.00004 -0.00001
Xe12 -0.00079 -0.00082 0.00053

O19 moved by -0.00112 -0.00082 -0.01494; energy -115464.664328
O1 -0.00062 0.00173 -0.00036
O2 -0.00003 -0.00014 0.00020
O3 -0.00006 -0.00011 0.00022
O4 0.00025 -0.00029 0.00070
O5 -0.00008 -0.00107 -0.00072
O6 -0.00004 0.00051 0.00019
O7 -0.00226 -0.00358 -0.00156
O8 -0.00001 -0.00044 0.00008
O9 -0.00034 0.00014 -0.00014
O10 0.00025 0.00004 -0.00004
O11 0.00066 -0.00188 0.00048
O12 -0.00002 0.00055 -0.00010
O13 0.00037 0.00160 0.00055
O14 -0.00005 -0.00097 0.00026
O15 -0.00035 -0.00005 0.00022
O16 0.00015 -0.00034 0.00001
O17 0.00002 -0.00021 -0.00036
O18 0.00000 0.00068 -0.00022
O19 -0.00443 0.19046 0.02986
O20 0.00002 -0.00025 0.00006
O21 -0.00041 -0.00031 0.00004
O22 0.00032 0.00007 -0.00030
O23 -0.00035 0.00002 0.00007
O24 0.00001 0.00051 -0.00018
O25 -0.00216 0.00051 -0.00324
O26 0.00002 -0.00027 0.00008
O27 -0.00007 0.00000 -0.00033
O28 0.00026 0.00018 -0.00017
O29 0.00726 -0.18976 -0.02165
O30 0.00005 0.00003 -0.00010
O31 0.00010 0.00000 -0.00022
O32 0.00006 -0.00083 0.00020
O33 -0.00014 0.00010 -0.00016
O34 0.00033 -0.00006 -0.00011
O35 -0.00032 0.00272 -0.00201
O36 0.00001 0.00105 -0.00027
Ti1 0.00022 0.00022 -0.00068
Ti2 0.00046 0.00050 -0.00072
Ti3 0.00014 -0.00039 0.00025
Ti4 0.00006 0.00035 0.00046
Ti5 0.00027 -0.00102 -0.00044
Ti6 0.00014 0.00036 0.00016
Ti7 -0.00002 -0.00073 0.00023
Ti8 -0.00056 0.00070 -0.00040
Ti9 -0.00006 -0.00049 0.00094
Ti10 -0.00012 0.00000 0.00029
Ti11 -0.00009 -0.00024 -0.00018
Ti12 -0.00014 0.00085 0.00020
Xe1 0.00079 -0.00085 -0.00049
Xe2 0.00006 0.00005 -0.00010
Xe3 0.00003 -0.00001 0.00004
Xe4 0.00003 -0.00003 -0.00001
Xe5 -0.00004 0.00003 0.00011
Xe6 -0.00012 -0.00031 -0.00018
Xe7 0.00009 -0.00016 0.00009
Xe8 -0.00004 0.00006 -0.00003
Xe9 -0.00002 -0.00007 0.00009
Xe10 0.00001 -0.00003 -0.00012
Xe11 -0.00008 -0.00004 0.00001
Xe12 0.00070 0.00089 -0.00046

O20 moved by 0.01500 0.00000 -0.00007; energy -115464.664275
O1 -0.00024 0.00163 -0.00066
O2 0.00350 -0.00024 0.00026
O3 0.00192 -0.00011 0.00022
O4 0.00652 0.00823 0.01039
O5 -0.00041 -0.00138 -0.00055
O6 -0.00004 0.00101 0.00094
O7 -0.00024 -0.00237 0.00082
O8 -0.00135 -0.00003 -0.00011
O9 -0.00083 0.00010 -0.00012
O10 0.00654 0.00884 -0.00963
O11 0.00031 -0.00154 0.00072
O12 -0.00002 0.00110 -0.00083
O13 0.00043 0.00136 0.00056
O14 0.00079 -0.00098 0.00022
O15 0.00217 -0.00006 0.00021
O16 0.00011 -0.00033 0.00036
O17 -0.00024 0.00045 0.00021
O18 0.00015 0.00067 -0.00051
O19 0.00008 0.00243 0.00051
O20 -0.04854 0.00003 -0.00038
O21 -0.00770 -0.00030 0.00006
O22 0.00668 -0.00848 -0.01005
O23 -0.00041 0.00007 0.00024
O24 0.00001 -0.00002 -0.00093
O25 0.00005 -0.00045 -0.00035
O26 0.00086 -0.00026 0.00011
O27 0.00244 0.00000 -0.00034
O28 0.00660 -0.00857 0.00922
O29 0.00002 -0.00220 -0.00028
O30 0.00005 -0.00048 0.00064
O31 0.00028 -0.00001 -0.00027
O32 -0.00129 -0.00052 0.00036
O33 -0.00063 0.00011 -0.00017
O34 0.00027 -0.00004 -0.00045
O35 0.00006 0.00229 -0.00099
O36 0.00017 0.00104 0.00002
Ti1 -0.00003 0.00026 -0.00484
Ti2 -0.01106 0.00046 -0.00074
Ti3 0.00032 -0.00320 0.00120
Ti4 0.02163 0.00050 0.00071
Ti5 0.00044 -0.00378 -0.00148
Ti6 0.00127 0.00014 0.00016
Ti7 -0.00025 -0.00080 0.00439
Ti8 0.02103 0.00082 -0.00085
Ti9 0.00010 0.00230 -0.00004
Ti10 -0.01163 0.00007 0.00033
Ti11 0.00009 0.00255 0.00085
Ti12 -0.00120 0.00088 0.00019
Xe1 0.00006 -0.00005 -0.00002
Xe2 0.00003 0.00000 -0.00004
Xe3 0.00003 -0.00001 0.00003
Xe4 0.00053 -0.00045 -0.00105
Xe5 -0.00003 0.00003 0.00006
Xe6 -0.00005 -0.00018 -0.00007
Xe7 -0.00002 0.00000 0.00003
Xe8 0.00089 -0.00044 0.00178
Xe9 -0.00002 -0.00006 0.00008
Xe10 0.00001 -0.00006 -0.00015
Xe11 -0.00008 -0.00004 0.00000
Xe12 -0.00004 0.00002 0.00001

O20 moved by -0.01500 0.00000 0.00007; energy -115464.664274
O1 -0.00030 0.00175 -0.00073
O2 -0.00355 -0.00002 0.00007
O3 -0.00204 -0.00011 0.00019
O4 -0.00614 -0.00901 -0.00926
O5 -0.00041 -0.00137 -0.00055
O6 -0.00003 -0.00003 -0.00057
O7 -0.00024 -0.00237 0.00082
O8 0.00134 -0.00093 0.00022
O9 0.00014 0.00000 0.00006
O10 -0.00594 -0.00856 0.00928
O11 0.00033 -0.00168 0.00078
O12 -0.00003 0.00004 0.00063
O13 0.00043 0.00136 0.00056
O14 -0.00087 -0.00104 0.00029
O15 -0.00287 -0.00007 0.00018
O16 0.00014 -0.00035 -0.00034
O17 -0.00017 0.00026 0.00013
O18 -0.00018 0.00068 0.00005
O19 0.00008 0.00243 0.00052
O20 0.04863 -0.00048 -0.00234
O21 0.00686 -0.00032 0.00025
O22 -0.00592 0.00841 0.00918
O23 -0.00040 0.00007 0.00023
O24 0.00000 0.00099 0.00056
O25 0.00000 -0.00027 -0.00030
O26 -0.00082 -0.00021 0.00006
O27 -0.00259 0.00004 -0.00037
O28 -0.00618 0.00913 -0.00983
O29 0.00002 -0.00220 -0.00028
O30 0.00005 0.00058 -0.00085
O31 0.00027 -0.00001 -0.00026
O32 0.00141 -0.00106 -0.00002
O33 0.00034 0.00026 0.00007
O34 0.00045 -0.00008 0.00022
O35 0.00006 0.00230 -0.00100
O36 -0.00013 0.00105 -0.00057
Ti1 0.00040 0.00018 0.00355
Ti2 0.01197 0.00063 -0.00064
Ti3 0.00008 0.00233 -0.00069
Ti4 -0.02155 -0.00182 0.00175
Ti5 -0.00003 0.00182 0.00063
Ti6 -0.00098 0.00059 0.00017
Ti7 0.00028 -0.00066 -0.00386
Ti8 -0.02215 0.00255 0.00166
Ti9 -0.00035 -0.00337 0.00195
Ti10 0.01139 -0.00017 0.00028
Ti11 -0.00013 -0.00294 -0.00119
Ti12 0.00092 0.00083 0.00026
Xe1 0.00006 -0.00005 -0.00002
Xe2 0.00008 0.00009 -0.00015
Xe3 0.00002 -0.00001 0.00003
Xe4 -0.00046 0.00040 0.00104
Xe5 -0.00004 0.00003 0.00006
Xe6 -0.00004 -0.00017 -0.00009
Xe7 -0.00002 0.00000 0.00003
Xe8 -0.00095 0.00055 -0.00185
Xe9 -0.00002 -0.00006 0.00008
Xe10 0.00001 0.00002 -0.00010
Xe11 -0.00008 -0.00004 0.00000
Xe12 -0.00005 0.00004 0.00005

O20 moved by 0.00000 0.01500 0.00019; energy -115464.662136
O1 -0.00032 0.00179 -0.00074
O2 0.00008 -0.01761 0.00003
O3 -0.00011 -0.00849 0.00012
O4 0.03429 0.00079 0.01826
O5 -0.00041 -0.00137 -0.00055
O6 0.00049 -0.00524 0.00170
O7 -0.00024 -0.00236 0.00082
O8 -0.00041 0.07582 0.00471
O9 -0.00046 0.02629 -0.02471
O10 0.03438 0.00117 -0.01764
O11 0.00034 -0.00173 0.00078
O12 0.00048 -0.00522 -0.00177
O13 0.00043 0.00136 0.00056
O14 -0.00006 0.00799 0.00101
O15 -0.00031 0.00426 0.00089
O16 0.00021 0.00716 0.00012
O17 -0.00016 0.00021 0.00010
O18 0.00001 0.01536 -0.00006
O19 0.00008 0.00243 0.00052
O20 0.00013 -0.33367 0.00497
O21 -0.00045 -0.02130 0.00009
O22 -0.03335 0.00081 0.01719
O23 -0.00041 0.00007 0.00023
O24 -0.00051 -0.00521 0.00132
O25 -0.00001 -0.00024 -0.00028
O26 -0.00001 0.00866 -0.00043
O27 -0.00007 0.00431 -0.00087
O28 -0.03391 0.00133 -0.01746
O29 0.00002 -0.00219 -0.00029
O30 -0.00048 -0.00572 -0.00176
O31 0.00028 -0.00002 -0.00026
O32 -0.00018 0.07475 -0.00230
O33 -0.00005 0.02531 0.02464
O34 0.00026 0.00745 -0.00007
O35 0.00006 0.00229 -0.00099
O36 0.00001 0.01578 -0.00009
Ti1 0.00014 0.02286 -0.00040
Ti2 0.00030 0.00740 0.00988
Ti3 -0.01008 -0.01309 0.01278
Ti4 0.00124 0.11298 -0.07491
Ti5 -0.00992 -0.01353 -0.01318
Ti6 -0.00041 -0.08000 -0.00075
Ti7 0.00006 0.02188 0.00047
Ti8 0.00009 0.10034 0.06836
Ti9 0.01025 -0.01319 0.01338
Ti10 -0.00033 0.00734 -0.01022
Ti11 0.01002 -0.01263 -0.01293
Ti12 -0.00004 -0.01549 -0.00004
Xe1 0.00006 -0.00005 -0.00002
Xe2 -0.00004 -0.00007 0.00001
Xe3 0.00003 -0.00002 0.00003
Xe4 -0.00023 0.00035 0.00069
Xe5 -0.00003 0.00002 0.00005
Xe6 -0.00005 -0.00017 -0.00008
Xe7 -0.00002 0.00000 0.00003
Xe8 -0.00047 0.00014 -0.00094
Xe9 -0.00002 -0.00006 0.00008
Xe10 0.00003 -0.00011 -0.00013
Xe11 -0.00008 -0.00003 0.00001
Xe12 -0.00004 0.00004 0.00004

O20 moved by 0.00000 -0.01500 -0.00019; energy -115464.662143
O1 -0.00022 0.00159 -0.00065
O2 -0.00012 0.01734 0.00047
O3 -0.00001 0.00826 0.00032
O4 -0.03412 -0.00114 -0.01683
O5 -0.00041 -0.00137 -0.00055
O6 -0.00056 0.00632 -0.00133
O7 -0.00024 -0.00237 0.00082
O8 0.00041 -0.07587 -0.00439
O9 -0.00024 -0.02569 0.02398
O10 -0.03357 -0.00133 0.01759
O11 0.00030 -0.00148 0.00072
O12 -0.00054 0.00626 0.00156
O13 0.00043 0.00136 0.00056
O14 -0.00002 -0.00991 -0.00045
O15 -0.00039 -0.00434 -0.00043
O16 0.00026 -0.00783 -0.00014
O17 -0.00026 0.00049 0.00023
O18 0.00001 -0.01401 -0.00043
O19 0.00008 0.00243 0.00051
O20 -0.00016 0.33298 0.01339
O21 -0.00038 0.02068 0.00068
O22 0.03431 -0.00044 -0.01776
O23 -0.00040 0.00007 0.00023
O24 0.00053 0.00629 -0.00169
O25 0.00006 -0.00048 -0.00037
O26 0.00005 -0.00925 0.00065
O27 -0.00007 -0.00433 0.00023
O28 0.03412 -0.00121 0.01715
O29 0.00002 -0.00221 -0.00028
O30 0.00058 0.00572 0.00155
O31 0.00027 -0.00001 -0.00026
O32 0.00031 -0.07724 0.00283
O33 -0.00023 -0.02542 -0.02543
O34 0.00024 -0.00756 -0.00020
O35 0.00006 0.00230 -0.00100
O36 -0.00001 -0.01369 -0.00049
Ti1 0.00013 -0.02241 -0.00101
Ti2 0.00061 -0.00654 -0.01145
Ti3 0.01022 0.01239 -0.01220
Ti4 -0.00110 -0.10083 0.06670
Ti5 0.01059 0.01139 0.01239
Ti6 0.00070 0.08073 0.00138
Ti7 0.00006 -0.02334 -0.00007
Ti8 -0.00115 -0.11019 -0.07856
Ti9 -0.01024 0.01229 -0.01141
Ti10 0.00008 -0.00720 0.01064
Ti11 -0.01032 0.01206 0.01265
Ti12 -0.00024 0.01720 0.00033
Xe1 0.00006 -0.00005 -0.00002
Xe2 0.00015 0.00017 -0.00021
Xe3 0.00003 0.00000 0.00004
Xe4 0.00031 -0.00040 -0.00073
Xe5 -0.00003 0.00003 0.00006
Xe6 -0.00004 -0.00017 -0.00008
Xe7 -0.00002 -0.00001 0.00002
Xe8 0.00040 -0.00002 0.00083
Xe9 -0.00002 -0.00007 0.00008
Xe10 -0.00001 0.00007 -0.00013
Xe11 -0.00008 -0.00005 -0.00001
Xe12 -0.00005 0.00002 0.00001

O20 moved by 0.00112 0.00082 0.01494; energy -115464.662447
O1 -0.00025 0.00173 -0.00065
O2 0.00010 -0.00123 -0.00510
O3 0.00007 -0.00065 -0.00176
O4 0.00949 0.00262 0.00167
O5 -0.00041 -0.00138 -0.00054
O6 0.00074 0.00170 0.00079
O7 -0.00023 -0.00234 0.00083
O8 -0.00035 0.00119 -0.01160
O9 -0.00039 -0.00105 0.00023
O10 -0.00360 -0.00142 -0.00282
O11 0.00032 -0.00164 0.00074
O12 -0.00073 -0.00136 0.00016
O13 0.00044 0.00137 0.00058
O14 0.00002 -0.00099 -0.00233
O15 -0.00018 0.00050 -0.00110
O16 -0.00139 0.00018 -0.00118
O17 -0.00024 0.00046 0.00019
O18 -0.00027 0.00166 0.00027
O19 0.00007 0.00241 0.00050
O20 -0.00416 -0.01764 -0.29138
O21 -0.00085 -0.00215 0.03528
O22 -0.00796 0.00172 -0.00059
O23 -0.00041 0.00007 0.00023
O24 -0.00076 0.00162 0.00033
O25 0.00005 -0.00045 -0.00035
O26 0.00004 0.00101 -0.00260
O27 0.00011 0.00005 -0.00173
O28 0.00498 -0.00262 -0.00147
O29 0.00003 -0.00219 -0.00028
O30 0.00075 -0.00194 0.00027
O31 0.00028 -0.00002 -0.00027
O32 -0.00004 0.00790 -0.01181
O33 -0.00016 0.00463 0.00353
O34 0.00186 0.00046 -0.00135
O35 0.00006 0.00227 -0.00098
O36 0.00030 0.00201 0.00027
Ti1 -0.00751 0.00173 -0.00223
Ti2 -0.00026 0.00288 0.00849
Ti3 0.00158 -0.00010 0.00126
Ti4 0.00201 -0.12203 0.12909
Ti5 -0.00247 -0.00338 -0.00124
Ti6 0.00023 -0.00499 0.00222
Ti7 0.00767 0.00081 -0.00081
Ti8 0.00063 0.13286 0.14022
Ti9 -0.00147 0.00022 0.00182
Ti10 -0.00088 -0.00163 0.00805
Ti11 0.00267 -0.00224 -0.00087
Ti12 -0.00021 -0.00032 0.00491
Xe1 0.00006 -0.00006 -0.00003
Xe2 0.00022 0.00015 -0.00025
Xe3 0.00002 0.00000 0.00001
Xe4 -0.00057 0.00049 0.00118
Xe5 -0.00003 0.00001 0.00005
Xe6 -0.00006 -0.00018 -0.00010
Xe7 -0.00002 0.00001 0.00002
Xe8 0.00142 -0.00067 0.00237
Xe9 -0.00002 -0.00007 0.00007
Xe10 -0.00008 -0.00011 -0.00028
Xe11 -0.00009 -0.00003 0.00000
Xe12 -0.00006 0.00006 0.00003

O20 moved by -0.00112 -0.00082 -0.01494; energy -115464.662417
O1 -0.00029 0.00165 -0.00074
O2 -0.00014 0.00099 0.00548
O3 -0.00019 0.00043 0.00223
O4 -0.00910 -0.00321 -0.00028
O5 -0.00041 -0.00136 -0.00056
O6 -0.00083 -0.00073 -0.00041
O7 -0.00025 -0.00239 0.00081
O8 0.00033 -0.00217 0.01189
O9 -0.00031 0.00125 -0.00042
O10 0.00403 0.00145 0.00283
O11 0.00032 -0.00158 0.00076
O12 0.00069 0.00252 -0.00034
O13 0.00043 0.00135 0.00054
O14 -0.00011 -0.00100 0.00283
O15 -0.00052 -0.00061 0.00153
O16 0.00171 -0.00086 0.00119
O17 -0.00017 0.00025 0.00014
O18 0.00026 -0.00034 -0.00073
O19 0.00010 0.00245 0.00052
O20 0.00372 0.01951 0.29704
O21 0.00004 0.00161 -0.03648
O22 0.00869 -0.00155 0.00002
O23 -0.00040 0.00007 0.00023
O24 0.00079 -0.00065 -0.00068
O25 -0.00001 -0.00027 -0.00030
O26 0.00000 -0.00156 0.00276
O27 -0.00025 -0.00006 0.00107
O28 -0.00441 0.00296 0.00120
O29 0.00000 -0.00222 -0.00029
O30 -0.00066 0.00206 -0.00045
O31 0.00027 -0.00001 -0.00026
O32 0.00016 -0.00971 0.01244
O33 -0.00013 -0.00444 -0.00386
O34 -0.00120 -0.00059 0.00111
O35 0.00006 0.00233 -0.00101
O36 -0.00028 0.00006 -0.00081
Ti1 0.00806 -0.00132 0.00083
Ti2 0.00118 -0.00189 -0.00993
Ti3 -0.00128 -0.00068 -0.00082
Ti4 -0.00166 0.12883 -0.12971
Ti5 0.00301 0.00138 0.00038
Ti6 0.00005 0.00586 -0.00186
Ti7 -0.00782 -0.00230 0.00122
Ti8 -0.00148 -0.13974 -0.14436
Ti9 0.00131 -0.00121 0.00003
Ti10 0.00064 0.00161 -0.00745
Ti11 -0.00285 0.00179 0.00051
Ti12 -0.00007 0.00205 -0.00451
Xe1 0.00005 -0.00004 -0.00001
Xe2 -0.00011 -0.00006 0.00006
Xe3 0.00003 -0.00002 0.00006
Xe4 0.00062 -0.00053 -0.00118
Xe5 -0.00004 0.00004 0.00006
Xe6 -0.00003 -0.00016 -0.00006
Xe7 -0.00001 -0.00001 0.00004
Xe8 -0.00144 0.00075 -0.00240
Xe9 -0.00001 -0.00006 0.00009
Xe10 0.00010 0.00007 0.00002
Xe11 -0.00008 -0.00005 0.00000
Xe12 -0.00003 0.00001 0.00003

O21 moved by 0.01500 0.00000 -0.00007; energy -115464.662059
O1 -0.00027 0.00169 -0.00070
O2 0.00197 -0.00008 0.00022
O3 0.07249 -0.00011 0.00007
O4 0.03231 0.02423 -0.01913
O5 -0.00041 -0.00137 -0.00056
O6 0.00644 0.03385 0.00705
O7 -0.00024 -0.00236 0.00083
O8 -0.00045 -0.00083 0.00003
O9 -0.01054 0.00001 0.00004
O10 0.03270 0.02462 0.02072
O11 0.00032 -0.00161 0.00075
O12 0.00635 0.03512 -0.00634
O13 0.00043 0.00136 0.00055
O14 0.00246 -0.00105 0.00028
O15 0.01248 -0.00009 0.00023
O16 0.00018 -0.00037 0.00377
O17 -0.00021 0.00036 0.00017
O18 -0.00001 0.00065 -0.00175
O19 0.00008 0.00243 0.00051
O20 -0.00726 -0.00026 -0.00029
O21 -0.34372 0.00004 0.00463
O22 0.03312 -0.02526 0.01985
O23 -0.00040 0.00007 0.00023
O24 0.00626 -0.03381 -0.00730
O25 0.00002 -0.00036 -0.00033
O26 0.00253 -0.00025 0.00010
O27 0.01275 0.00000 -0.00033
O28 0.03283 -0.02411 -0.02076
O29 0.00002 -0.00220 -0.00028
O30 0.00644 -0.03346 0.00591
O31 0.00027 -0.00001 -0.00026
O32 -0.00040 -0.00045 0.00017
O33 -0.01031 0.00023 0.00004
O34 0.00052 0.00000 -0.00371
O35 0.00006 0.00229 -0.00099
O36 0.00004 0.00103 0.00127
Ti1 0.04461 -0.00008 0.02485
Ti2 -0.02316 0.00048 -0.00071
Ti3 -0.00014 -0.01985 -0.01109
Ti4 0.03031 0.00134 0.00075
Ti5 -0.00019 -0.02042 0.00998
Ti6 0.00606 0.00040 -0.00012
Ti7 0.05450 -0.00045 -0.02920
Ti8 0.02968 -0.00018 -0.00031
Ti9 -0.00049 0.01868 0.01175
Ti10 -0.02381 -0.00009 0.00038
Ti11 -0.00035 0.01951 -0.01099
Ti12 -0.00584 0.00089 0.00018
Xe1 0.00006 -0.00005 -0.00003
Xe2 0.00006 0.00004 -0.00008
Xe3 0.00009 -0.00001 0.00003
Xe4 0.00003 -0.00002 0.00000
Xe5 0.00004 0.00003 0.00005
Xe6 -0.00005 -0.00017 -0.00008
Xe7 -0.00002 0.00000 0.00004
Xe8 -0.00005 0.00007 -0.00009
Xe9 -0.00002 -0.00007 0.00008
Xe10 0.00002 -0.00003 -0.00014
Xe11 -0.00005 -0.00004 0.00000
Xe12 -0.00004 0.00003 0.00003

O21 moved by -0.01500 0.00000 0.00007; energy -115464.662071
O1 -0.00027 0.00169 -0.00070
O2 -0.00202 -0.00018 0.00023
O3 -0.07261 -0.00013 0.00078
O4 -0.03183 -0.02537 0.02102
O5 -0.00041 -0.00137 -0.00055
O6 -0.00643 -0.03387 -0.00687
O7 -0.00023 -0.00238 0.00082
O8 0.00044 -0.00083 0.00004
O9 0.00985 0.00000 -0.00003
O10 -0.03218 -0.02400 -0.02029
O11 0.00032 -0.00161 0.00075
O12 -0.00648 -0.03298 0.00598
O13 0.00043 0.00136 0.00056
O14 -0.00255 -0.00097 0.00029
O15 -0.01317 -0.00005 0.00033
O16 -0.00007 -0.00030 -0.00358
O17 -0.00021 0.00035 0.00017
O18 -0.00002 0.00070 0.00132
O19 0.00008 0.00243 0.00052
O20 0.00729 -0.00022 -0.00018
O21 0.34291 -0.00073 0.00158
O22 -0.03244 0.02483 -0.01996
O23 -0.00040 0.00007 0.00023
O24 -0.00632 0.03378 0.00674
O25 0.00002 -0.00036 -0.00033
O26 -0.00249 -0.00024 0.00013
O27 -0.01290 0.00004 -0.00021
O28 -0.03233 0.02501 0.02093
O29 0.00002 -0.00220 -0.00028
O30 -0.00626 0.03456 -0.00627
O31 0.00028 -0.00001 -0.00026
O32 0.00052 -0.00044 0.00015
O33 0.01003 0.00024 -0.00007
O34 0.00034 -0.00012 0.00365
O35 0.00006 0.00230 -0.00100
O36 0.00000 0.00107 -0.00179
Ti1 -0.05466 0.00057 -0.02969
Ti2 0.02408 0.00060 -0.00089
Ti3 0.00068 0.01875 0.01109
Ti4 -0.03019 0.00124 0.00090
Ti5 0.00046 0.01870 -0.01132
Ti6 -0.00577 0.00033 -0.00006
Ti7 -0.04409 -0.00097 0.02608
Ti8 -0.03077 -0.00033 0.00022
Ti9 0.00009 -0.01998 -0.01034
Ti10 0.02357 0.00001 0.00002
Ti11 0.00044 -0.01966 0.01015
Ti12 0.00556 0.00082 0.00012
Xe1 0.00005 -0.00005 -0.00001
Xe2 0.00005 0.00005 -0.00011
Xe3 -0.00004 -0.00001 0.00003
Xe4 0.00004 -0.00004 -0.00003
Xe5 -0.00011 0.00003 0.00006
Xe6 -0.00004 -0.00017 -0.00008
Xe7 -0.00002 -0.00001 0.00002
Xe8 -0.00002 0.00004 -0.00001
Xe9 -0.00002 -0.00006 0.00008
Xe10 0.00000 -0.00001 -0.00012
Xe11 -0.00011 -0.00004 0.00000
Xe12 -0.00004 0.00003 0.00003

O21 moved by 0.00000 0.01500 0.00019; energy -115464.663715
O1 -0.00027 0.00170 -0.00070
O2 -0.00003 -0.00854 0.00006
O3 -0.00010 -0.00171 0.00005
O4 0.02457 0.00897 -0.00745
O5 -0.00041 -0.00138 -0.00056
O6 0.00867 0.00162 0.00240
O7 -0.00024 -0.00235 0.00082
O8 -0.00005 0.02564 0.00339
O9 -0.00035 0.01453 0.00019
O10 0.02505 0.00900 0.00818
O11 0.00032 -0.00162 0.00075
O12 0.00872 0.00148 -0.00242
O13 0.00043 0.00137 0.00056
O14 -0.00006 0.00333 0.00005
O15 -0.00035 0.00215 -0.00050
O16 0.00020 0.00309 0.00004
O17 -0.00020 0.00034 0.00016
O18 0.00001 0.00817 -0.00014
O19 0.00008 0.00243 0.00051
O20 0.00001 -0.02124 -0.00030
O21 -0.00017 -0.12288 -0.00364
O22 -0.02434 0.00934 -0.00830
O23 -0.00040 0.00007 0.00023
O24 -0.00864 0.00163 0.00209
O25 0.00002 -0.00035 -0.00032
O26 0.00000 0.00403 0.00039
O27 -0.00008 0.00217 0.00040
O28 -0.02471 0.00925 0.00830
O29 0.00002 -0.00220 -0.00028
O30 -0.00867 0.00097 -0.00233
O31 0.00028 -0.00001 -0.00026
O32 -0.00004 0.02484 -0.00235
O33 -0.00015 0.01410 -0.00026
O34 0.00029 0.00337 -0.00011
O35 0.00006 0.00228 -0.00099
O36 0.00000 0.00855 -0.00018
Ti1 0.00049 0.03152 -0.00008
Ti2 0.00051 0.00563 0.00347
Ti3 -0.00394 -0.01027 0.00340
Ti4 0.00017 -0.00072 -0.01329
Ti5 -0.00373 -0.01101 -0.00366
Ti6 0.00000 -0.02338 -0.00008
Ti7 -0.00021 0.03057 0.00079
Ti8 -0.00029 -0.00184 0.01500
Ti9 0.00404 -0.01039 0.00409
Ti10 -0.00013 0.00529 -0.00364
Ti11 0.00389 -0.01022 -0.00343
Ti12 -0.00009 -0.00723 0.00010
Xe1 0.00006 -0.00005 -0.00002
Xe2 0.00006 0.00004 -0.00009
Xe3 0.00003 -0.00002 0.00003
Xe4 0.00005 -0.00003 -0.00006
Xe5 -0.00003 0.00009 0.00008
Xe6 -0.00005 -0.00017 -0.00008
Xe7 -0.00002 0.00000 0.00003
Xe8 -0.00002 0.00007 -0.00001
Xe9 -0.00002 -0.00006 0.00012
Xe10 0.00001 -0.00003 -0.00012
Xe11 -0.00008 -0.00003 -0.00004
Xe12 -0.00004 0.00003 0.00003

O21 moved by 0.00000 -0.01500 -0.00019; energy -115464.663724
O1 -0.00027 0.00168 -0.00069
O2 -0.00002 0.00828 0.00028
O3 -0.00002 0.00149 0.00011
O4 -0.02444 -0.00953 0.00889
O5 -0.00041 -0.00136 -0.00055
O6 -0.00883 -0.00044 -0.00210
O7 -0.00024 -0.00238 0.00083
O8 0.00004 -0.02615 -0.00314
O9 -0.00035 -0.01388 -0.00058
O10 -0.02420 -0.00895 -0.00823
O11 0.00032 -0.00159 0.00075
O12 -0.00868 -0.00054 0.00214
O13 0.00043 0.00135 0.00055
O14 -0.00002 -0.00528 0.00045
O15 -0.00034 -0.00224 0.00091
O16 0.00019 -0.00376 -0.00006
O17 -0.00021 0.00037 0.00017
O18 0.00000 -0.00682 -0.00033
O19 0.00008 0.00243 0.00051
O20 0.00001 0.02075 0.00024
O21 -0.00068 0.12229 0.00031
O22 0.02536 -0.00917 0.00773
O23 -0.00040 0.00007 0.00023
O24 0.00874 -0.00047 -0.00253
O25 0.00003 -0.00037 -0.00033
O26 0.00004 -0.00458 -0.00023
O27 -0.00006 -0.00218 -0.00109
O28 0.02487 -0.00892 -0.00861
O29 0.00002 -0.00220 -0.00028
O30 0.00868 -0.00106 0.00206
O31 0.00028 -0.00001 -0.00026
O32 0.00017 -0.02687 0.00282
O33 -0.00014 -0.01426 -0.00018
O34 0.00029 -0.00349 -0.00016
O35 0.00006 0.00231 -0.00100
O36 0.00000 -0.00645 -0.00038
Ti1 0.00041 -0.03108 -0.00093
Ti2 0.00041 -0.00470 -0.00478
Ti3 0.00413 0.00963 -0.00278
Ti4 -0.00004 0.00230 0.01562
Ti5 0.00435 0.00881 0.00292
Ti6 0.00029 0.02411 0.00050
Ti7 -0.00029 -0.03202 0.00002
Ti8 -0.00081 0.00232 -0.01440
Ti9 -0.00408 0.00955 -0.00207
Ti10 -0.00012 -0.00523 0.00432
Ti11 -0.00414 0.00959 0.00320
Ti12 -0.00019 0.00894 0.00030
Xe1 0.00006 -0.00005 -0.00002
Xe2 0.00006 0.00005 -0.00009
Xe3 0.00003 0.00000 0.00004
Xe4 0.00002 -0.00003 0.00003
Xe5 -0.00003 -0.00004 0.00004
Xe6 -0.00004 -0.00017 -0.00008
Xe7 -0.00002 -0.00001 0.00003
Xe8 -0.00005 0.00005 -0.00009
Xe9 -0.00001 -0.00007 0.00004
Xe10 0.00001 -0.00001 -0.00014
Xe11 -0.00008 -0.00005 0.00004
Xe12 -0.00005 0.00003 0.00003

O21 moved by 0.00112 0.00082 0.01494; energy -115464.663344
O1 -0.00027 0.00171 -0.00069
O2 0.00008 -0.00069 -0.00181
O3 0.00491 -0.00002 -0.01649
O4 -0.01590 -0.00594 -0.00644
O5 -0.00040 -0.00134 -0.00053
O6 0.01053 0.02023 0.00019
O7 -0.00025 -0.00236 0.00085
O8 -0.00013 0.02642 0.00279
O9 -0.00111 0.00095 -0.01015
O10 0.02447 0.01063 -0.00316
O11 0.00032 -0.00162 0.00077
O12 -0.00853 -0.01428 -0.00166
O13 0.00044 0.00136 0.00058
O14 0.00018 -0.00123 -0.00112
O15 0.00052 0.00088 -0.00509
O16 0.00380 -0.00005 -0.00510
O17 -0.00021 0.00037 0.00018
O18 0.00035 0.00122 -0.00157
O19 0.00007 0.00244 0.00052
O20 -0.00049 -0.00220 0.03669
O21 -0.02492 -0.00695 -0.17219
O22 0.02131 -0.00922 -0.00484
O23 -0.00041 0.00007 0.00024
O24 -0.00964 0.01549 -0.00106
O25 0.00002 -0.00036 -0.00031
O26 0.00016 0.00062 -0.00125
O27 0.00080 -0.00049 -0.00556
O28 -0.01938 0.00729 -0.00610
O29 0.00004 -0.00222 -0.00028
O30 0.00935 -0.01949 -0.00089
O31 0.00030 -0.00001 -0.00028
O32 0.00023 -0.02400 0.00182
O33 -0.00089 0.00146 -0.01020
O34 -0.00335 0.00027 -0.00571
O35 0.00006 0.00228 -0.00099
O36 -0.00035 0.00158 -0.00140
Ti1 0.01475 0.00192 0.03933
Ti2 -0.00122 -0.00357 0.00531
Ti3 -0.00181 0.00652 0.01396
Ti4 0.00250 -0.03720 0.02580
Ti5 0.00174 -0.01236 0.01411
Ti6 0.00060 -0.00155 0.01835
Ti7 -0.00753 0.00092 0.03651
Ti8 0.00125 0.03767 0.02738
Ti9 0.00197 0.00908 0.01614
Ti10 -0.00180 0.00463 0.00586
Ti11 -0.00150 -0.00882 0.01288
Ti12 -0.00051 0.00023 0.00483
Xe1 0.00006 -0.00006 -0.00003
Xe2 0.00010 0.00005 -0.00013
Xe3 0.00003 0.00000 0.00003
Xe4 0.00006 -0.00002 -0.00003
Xe5 -0.00003 0.00000 0.00007
Xe6 -0.00005 -0.00018 -0.00009
Xe7 -0.00002 0.00001 0.00002
Xe8 -0.00004 0.00005 -0.00004
Xe9 -0.00002 -0.00009 0.00009
Xe10 0.00000 -0.00004 -0.00013
Xe11 -0.00008 -0.00002 0.00002
Xe12 -0.00004 0.00004 0.00002

O21 moved by -0.00112 -0.00082 -0.01494; energy -115464.663374
O1 -0.00027 0.00168 -0.00071
O2 -0.00013 0.00041 0.00216
O3 -0.00524 -0.00022 0.01684
O4 0.01650 0.00544 0.00766
O5 -0.00042 -0.00142 -0.00057
O6 -0.01081 -0.01947 0.00015
O7 -0.00023 -0.00239 0.00080
O8 0.00013 -0.02681 -0.00246
O9 0.00043 -0.00074 0.00981
O10 -0.02385 -0.01048 0.00290
O11 0.00032 -0.00160 0.00074
O12 0.00857 0.01540 0.00149
O13 0.00044 0.00140 0.00055
O14 -0.00026 -0.00068 0.00161
O15 -0.00124 -0.00098 0.00555
O16 -0.00346 -0.00062 0.00509
O17 -0.00020 0.00035 0.00016
O18 -0.00035 0.00014 0.00111
O19 0.00010 0.00243 0.00052
O20 0.00048 0.00161 -0.03508
O21 0.02493 0.00594 0.16630
O22 -0.02067 0.00935 0.00404
O23 -0.00039 0.00007 0.00022
O24 0.00979 -0.01455 0.00071
O25 0.00003 -0.00036 -0.00034
O26 -0.00012 -0.00119 0.00141
O27 -0.00096 0.00050 0.00491
O28 0.01993 -0.00697 0.00558
O29 0.00000 -0.00220 -0.00028
O30 -0.00940 0.01975 0.00068
O31 0.00028 -0.00002 -0.00026
O32 -0.00009 0.02206 -0.00131
O33 0.00062 -0.00119 0.00982
O34 0.00398 -0.00038 0.00547
O35 0.00005 0.00232 -0.00100
O36 0.00036 0.00052 0.00085
Ti1 -0.01510 -0.00142 -0.04028
Ti2 0.00213 0.00456 -0.00671
Ti3 0.00211 -0.00724 -0.01345
Ti4 -0.00242 0.03911 -0.02259
Ti5 -0.00123 0.01033 -0.01507
Ti6 -0.00032 0.00222 -0.01786
Ti7 0.00762 -0.00234 -0.03545
Ti8 -0.00239 -0.03727 -0.02626
Ti9 -0.00212 -0.01007 -0.01431
Ti10 0.00154 -0.00461 -0.00528
Ti11 0.00136 0.00828 -0.01324
Ti12 0.00023 0.00147 -0.00448
Xe1 0.00005 -0.00004 -0.00002
Xe2 0.00002 0.00004 -0.00007
Xe3 0.00003 -0.00001 0.00004
Xe4 0.00002 -0.00004 0.00000
Xe5 -0.00004 0.00005 0.00005
Xe6 -0.00004 -0.00016 -0.00007
Xe7 -0.00002 -0.00001 0.00004
Xe8 -0.00004 0.00006 -0.00006
Xe9 -0.00001 -0.00004 0.00007
Xe10 0.00002 0.00000 -0.00012
Xe11 -0.00008 -0.00006 -0.00002
Xe12 -0.00005 0.00002 0.00003

O22 moved by 0.01500 0.00000 -0.00007; energy -115464.662074
O1 -0.00027 0.00169 -0.00070
O2 0.00638 0.03416 0.00721
O3 0.03247 0.02509 -0.02032
O4 0.07265 -0.00030 0.00024
O5 -0.00041 -0.00137 -0.00055
O6 0.00195 0.00053 0.00014
O7 -0.00024 -0.00237 0.00082
O8 -0.00001 -0.00040 -0.00147
O9 -0.00013 0.00010 0.00345
O10 -0.00998 -0.00008 -0.00014
O11 0.00032 -0.00160 0.00074
O12 -0.00045 0.00017 -0.00005
O13 0.00043 0.00136 0.00056
O14 0.00625 -0.03554 0.00643
O15 0.03202 -0.02472 -0.02074
O16 -0.01000 -0.00020 -0.00009
O17 -0.00021 0.00035 0.00017
O18 -0.00049 0.00105 -0.00018
O19 0.00008 0.00243 0.00052
O20 0.00636 -0.03357 -0.00684
O21 0.03235 -0.02512 0.01979
O22 -0.34246 0.00044 -0.00175
O23 -0.00039 0.00007 0.00022
O24 -0.00723 0.00047 0.00020
O25 0.00003 -0.00035 -0.00032
O26 0.00000 -0.00032 0.00162
O27 -0.00008 0.00006 -0.00409
O28 0.01309 0.00018 -0.00029
O29 0.00002 -0.00220 -0.00028
O30 0.00256 0.00007 -0.00013
O31 0.00028 -0.00002 -0.00027
O32 0.00643 0.03274 -0.00585
O33 0.03191 0.02406 0.01992
O34 0.01317 -0.00008 -0.00023
O35 0.00006 0.00230 -0.00100
O36 0.00250 0.00099 -0.00032
Ti1 -0.02357 0.00019 -0.00055
Ti2 0.05495 -0.00018 0.02810
Ti3 0.00605 -0.00038 0.00047
Ti4 -0.00037 0.01982 -0.00984
Ti5 -0.02323 -0.00105 -0.00025
Ti6 -0.00040 -0.01878 -0.01075
Ti7 0.03022 0.00023 -0.00026
Ti8 0.04359 0.00128 -0.02627
Ti9 -0.00576 -0.00048 0.00101
Ti10 -0.00020 -0.01978 0.01109
Ti11 0.03014 -0.00110 -0.00055
Ti12 -0.00031 0.02031 0.01152
Xe1 0.00006 -0.00005 -0.00002
Xe2 0.00002 0.00005 -0.00010
Xe3 0.00003 -0.00001 0.00002
Xe4 0.00005 -0.00003 -0.00002
Xe5 -0.00004 0.00003 0.00004
Xe6 -0.00004 -0.00017 -0.00007
Xe7 -0.00002 0.00000 0.00003
Xe8 0.00004 0.00006 -0.00005
Xe9 -0.00003 -0.00005 0.00012
Xe10 0.00007 -0.00002 -0.00013
Xe11 -0.00007 -0.00005 0.00001
Xe12 -0.00005 0.00003 0.00002

O22 moved by -0.01500 0.00000 0.00007; energy -115464.662064
O1 -0.00027 0.00169 -0.00069
O2 -0.00651 -0.03341 -0.00664
O3 -0.03256 -0.02476 0.02025
O4 -0.07216 -0.00029 0.00074
O5 -0.00041 -0.00137 -0.00055
O6 -0.00203 0.00047 0.00016
O7 -0.00024 -0.00237 0.00082
O8 0.00003 -0.00045 0.00161
O9 -0.00036 0.00017 -0.00390
O10 0.01047 -0.00010 -0.00025
O11 0.00032 -0.00161 0.00076
O12 0.00041 0.00014 -0.00007
O13 0.00043 0.00136 0.00056
O14 -0.00643 0.03255 -0.00576
O15 -0.03270 0.02407 0.02065
O16 0.01031 -0.00020 -0.00018
O17 -0.00021 0.00035 0.00016
O18 0.00048 0.00109 -0.00018
O19 0.00008 0.00243 0.00051
O20 -0.00625 0.03409 0.00713
O21 -0.03322 0.02506 -0.02023
O22 0.34308 -0.00019 -0.00498
O23 -0.00040 0.00007 0.00023
O24 0.00725 0.00051 0.00001
O25 0.00002 -0.00036 -0.00033
O26 0.00001 -0.00021 -0.00148
O27 -0.00026 -0.00005 0.00325
O28 -0.01256 0.00021 -0.00018
O29 0.00002 -0.00220 -0.00028
O30 -0.00247 0.00005 -0.00012
O31 0.00027 -0.00001 -0.00026
O32 -0.00622 -0.03544 0.00642
O33 -0.03221 -0.02439 -0.02076
O34 -0.01251 -0.00006 -0.00012
O35 0.00006 0.00229 -0.00099
O36 -0.00249 0.00106 -0.00029
Ti1 0.02401 0.00021 -0.00061
Ti2 -0.04357 0.00113 -0.02604
Ti3 -0.00578 -0.00042 0.00053
Ti4 0.00021 -0.01947 0.01125
Ti5 0.02377 -0.00094 -0.00044
Ti6 0.00041 0.01981 0.01156
Ti7 -0.03027 0.00024 0.00005
Ti8 -0.05514 0.00007 0.02908
Ti9 0.00563 -0.00052 0.00098
Ti10 0.00023 0.01943 -0.01004
Ti11 -0.03030 -0.00128 -0.00053
Ti12 0.00030 -0.01830 -0.01064
Xe1 0.00006 -0.00005 -0.00002
Xe2 0.00009 0.00005 -0.00010
Xe3 0.00003 -0.00001 0.00005
Xe4 0.00003 -0.00003 -0.00001
Xe5 -0.00003 0.00002 0.00007
Xe6 -0.00005 -0.00017 -0.00009
Xe7 -0.00002 0.00000 0.00003
Xe8 -0.00012 0.00006 -0.00005
Xe9 0.00000 -0.00008 0.00004
Xe10 -0.00005 -0.00002 -0.00013
Xe11 -0.00009 -0.00003 -0.00001
Xe12 -0.00004 0.00003 0.00004

O22 moved by 0.00000 0.01500 0.00019; energy -115464.663721
O1 -0.00027 0.00170 -0.00069
O2 0.00860 0.00058 0.00238
O3 0.02476 0.00903 -0.00802
O4 0.00023 -0.00191 0.00083
O5 -0.00041 -0.00139 -0.00056
O6 -0.00004 -0.00790 0.00010
O7 -0.00024 -0.00236 0.00082
O8 -0.00002 0.00709 0.00019
O9 -0.00040 0.00357 -0.00005
O10 0.00025 0.01464 -0.00001
O11 0.00032 -0.00162 0.00075
O12 -0.00005 0.02672 -0.00271
O13 0.00043 0.00137 0.00056
O14 -0.00879 0.00033 -0.00193
O15 -0.02485 0.00901 0.00862
O16 0.00015 0.01356 0.00049
O17 -0.00021 0.00036 0.00017
O18 -0.00007 0.02618 0.00296
O19 0.00008 0.00243 0.00051
O20 -0.00858 0.00048 0.00232
O21 -0.02541 0.00893 -0.00800
O22 0.00053 -0.12246 0.00123
O23 -0.00041 0.00007 0.00023
O24 0.00001 -0.02044 -0.00030
O25 0.00003 -0.00036 -0.00033
O26 0.00004 0.00724 0.00019
O27 -0.00002 0.00343 -0.00026
O28 0.00025 0.00237 -0.00085
O29 0.00002 -0.00220 -0.00028
O30 0.00004 0.00434 -0.00029
O31 0.00028 -0.00001 -0.00026
O32 0.00879 0.00045 -0.00206
O33 0.02422 0.00919 0.00800
O34 0.00033 0.00213 0.00067
O35 0.00006 0.00229 -0.00099
O36 -0.00001 0.00536 0.00005
Ti1 0.00024 0.00542 0.00337
Ti2 0.00019 0.03184 -0.00047
Ti3 0.00003 -0.02412 -0.00012
Ti4 0.00417 -0.00942 -0.00302
Ti5 0.00027 0.00421 -0.00449
Ti6 -0.00380 -0.00976 0.00313
Ti7 0.00011 -0.00191 0.01372
Ti8 -0.00025 0.03202 -0.00016
Ti9 -0.00003 -0.00858 0.00083
Ti10 -0.00427 -0.00976 -0.00314
Ti11 0.00004 -0.00272 -0.01600
Ti12 0.00383 -0.00926 0.00311
Xe1 0.00006 -0.00005 -0.00002
Xe2 0.00006 0.00005 -0.00014
Xe3 0.00003 -0.00001 0.00003
Xe4 0.00004 -0.00002 0.00000
Xe5 -0.00002 0.00002 0.00010
Xe6 -0.00005 -0.00017 -0.00008
Xe7 -0.00002 0.00000 0.00003
Xe8 -0.00004 0.00011 -0.00012
Xe9 -0.00001 -0.00005 0.00006
Xe10 0.00001 -0.00004 -0.00011
Xe11 -0.00008 -0.00004 -0.00001
Xe12 -0.00005 0.00003 0.00003

O22 moved by 0.00000 -0.01500 -0.00019; energy -115464.663720
O1 -0.00027 0.00168 -0.00070
O2 -0.00856 -0.00103 -0.00193
O3 -0.02451 -0.00929 0.00842
O4 0.00026 0.00131 0.00083
O5 -0.00041 -0.00135 -0.00055
O6 -0.00004 0.00890 0.00031
O7 -0.00024 -0.00237 0.00083
O8 0.00000 -0.00794 0.00000
O9 -0.00037 -0.00329 -0.00019
O10 0.00025 -0.01418 0.00002
O11 0.00032 -0.00160 0.00075
O12 0.00000 -0.02526 0.00245
O13 0.00043 0.00135 0.00055
O14 0.00879 -0.00213 0.00252
O15 0.02451 -0.00908 -0.00824
O16 0.00016 -0.01460 -0.00036
O17 -0.00021 0.00035 0.00017
O18 0.00007 -0.02517 -0.00350
O19 0.00008 0.00243 0.00052
O20 0.00852 -0.00115 -0.00215
O21 0.02421 -0.00958 0.00803
O22 0.00013 0.12252 0.00154
O23 -0.00040 0.00007 0.00023
O24 0.00001 0.02142 0.00009
O25 0.00002 -0.00036 -0.00033
O26 0.00001 -0.00776 0.00000
O27 -0.00005 -0.00342 -0.00036
O28 0.00028 -0.00203 0.00052
O29 0.00002 -0.00220 -0.00028
O30 0.00006 -0.00429 0.00011
O31 0.00027 -0.00001 -0.00026
O32 -0.00876 -0.00196 0.00255
O33 -0.02487 -0.00895 -0.00837
O34 0.00033 -0.00223 -0.00088
O35 0.00006 0.00230 -0.00100
O36 0.00002 -0.00324 -0.00058
Ti1 0.00020 -0.00487 -0.00482
Ti2 0.00027 -0.03080 -0.00128
Ti3 0.00025 0.02333 0.00052
Ti4 -0.00397 0.01026 0.00383
Ti5 0.00027 -0.00634 0.00351
Ti6 0.00416 0.01033 -0.00293
Ti7 -0.00016 0.00140 -0.01464
Ti8 -0.00040 -0.03059 -0.00094
Ti9 -0.00010 0.00758 0.00106
Ti10 0.00394 0.00989 0.00359
Ti11 -0.00022 0.00136 0.01428
Ti12 -0.00419 0.01081 -0.00284
Xe1 0.00006 -0.00005 -0.00002
Xe2 0.00005 0.00004 -0.00005
Xe3 0.00003 0.00000 0.00004
Xe4 0.00004 -0.00004 -0.00003
Xe5 -0.00005 0.00003 0.00001
Xe6 -0.00004 -0.00017 -0.00008
Xe7 -0.00001 0.00000 0.00003
Xe8 -0.00004 0.00001 0.00002
Xe9 -0.00002 -0.00008 0.00010
Xe10 0.00001 -0.00001 -0.00015
Xe11 -0.00008 -0.00004 0.00001
Xe12 -0.00004 0.00003 0.00003

O22 moved by 0.00112 0.00082 0.01494; energy -115464.663375
O1 -0.00026 0.00165 -0.00066
O2 0.01055 0.01964 0.00016
O3 -0.01648 -0.00591 -0.00676
O4 0.00532 -0.00018 -0.01595
O5 -0.00042 -0.00139 -0.00055
O6 0.00012 0.00000 -0.00178
O7 -0.00023 -0.00234 0.00083
O8 0.00034 0.00007 -0.00125
O9 0.00327 0.00041 -0.00522
O10 -0.00052 0.00135 -0.01002
O11 0.00031 -0.00159 0.00075
O12 -0.00001 -0.02262 0.00145
O13 0.00045 0.00141 0.00059
O14 0.00959 -0.02088 -0.00055
O15 -0.02009 0.00710 -0.00550
O16 -0.00062 0.00053 -0.00994
O17 -0.00023 0.00041 0.00020
O18 -0.00021 0.02675 0.00226
O19 0.00006 0.00242 0.00051
O20 -0.00961 0.01470 -0.00089
O21 0.02047 -0.00960 -0.00431
O22 -0.02488 -0.00441 -0.16585
O23 -0.00039 0.00007 0.00023
O24 -0.00022 -0.00118 0.03473
O25 0.00003 -0.00039 -0.00032
O26 -0.00033 0.00022 -0.00103
O27 -0.00372 0.00031 -0.00591
O28 0.00115 0.00111 -0.00550
O29 0.00003 -0.00220 -0.00028
O30 0.00023 -0.00029 -0.00148
O31 0.00029 -0.00001 -0.00027
O32 -0.00867 -0.01587 -0.00141
O33 0.02377 0.01059 -0.00314
O34 0.00123 -0.00057 -0.00537
O35 0.00006 0.00227 -0.00098
O36 0.00013 0.00194 -0.00159
Ti1 -0.00140 -0.00383 0.00529
Ti2 0.01546 0.00198 0.03890
Ti3 0.00065 -0.00205 0.01826
Ti4 -0.00141 -0.00815 0.01353
Ti5 -0.00131 0.00359 0.00518
Ti6 -0.00185 0.00726 0.01389
Ti7 0.00217 0.03695 0.02656
Ti8 -0.00804 0.00223 0.03544
Ti9 -0.00045 -0.00107 0.00563
Ti10 0.00143 -0.01132 0.01487
Ti11 0.00257 -0.03949 0.02212
Ti12 0.00193 0.01049 0.01547
Xe1 0.00006 -0.00006 -0.00003
Xe2 0.00006 0.00006 -0.00011
Xe3 -0.00001 0.00000 0.00000
Xe4 0.00004 -0.00003 0.00001
Xe5 -0.00006 0.00001 0.00003
Xe6 -0.00005 -0.00018 -0.00009
Xe7 -0.00002 0.00000 0.00001
Xe8 -0.00003 0.00012 -0.00016
Xe9 -0.00002 -0.00006 0.00009
Xe10 0.00002 -0.00002 -0.00013
Xe11 -0.00007 -0.00003 0.00001
Xe12 -0.00004 0.00004 0.00002

O22 moved by -0.00112 -0.00082 -0.01494; energy -115464.663354
O1 -0.00028 0.00170 -0.00072
O2 -0.01039 -0.01966 0.00026
O3 0.01626 0.00559 0.00737
O4 -0.00463 -0.00041 0.01742
O5 -0.00041 -0.00135 -0.00056
O6 -0.00020 0.00101 0.00218
O7 -0.00025 -0.00239 0.00082
O8 -0.00035 -0.00093 0.00142
O9 -0.00400 -0.00014 0.00497
O10 0.00099 -0.00134 0.00998
O11 0.00032 -0.00162 0.00075
O12 -0.00005 0.02402 -0.00175
O13 0.00043 0.00135 0.00054
O14 -0.00953 0.01870 0.00108
O15 0.01938 -0.00717 0.00610
O16 0.00091 -0.00114 0.01003
O17 -0.00019 0.00030 0.00014
O18 0.00019 -0.02587 -0.00286
O19 0.00010 0.00243 0.00052
O20 0.00951 -0.01513 0.00098
O21 -0.02130 0.00898 0.00456
O22 0.02471 0.00487 0.17118
O23 -0.00040 0.00007 0.00022
O24 0.00027 0.00226 -0.03661
O25 0.00002 -0.00032 -0.00033
O26 0.00037 -0.00075 0.00120
O27 0.00361 -0.00030 0.00525
O28 -0.00060 -0.00076 0.00513
O29 0.00000 -0.00221 -0.00029
O30 -0.00014 0.00032 0.00129
O31 0.00027 -0.00002 -0.00026
O32 0.00871 0.01417 0.00179
O33 -0.02418 -0.01045 0.00298
O34 -0.00055 0.00046 0.00513
O35 0.00006 0.00233 -0.00101
O36 -0.00012 0.00019 0.00106
Ti1 0.00184 0.00432 -0.00665
Ti2 -0.01377 -0.00100 -0.04071
Ti3 -0.00037 0.00131 -0.01794
Ti4 0.00150 0.00889 -0.01259
Ti5 0.00187 -0.00567 -0.00606
Ti6 0.00211 -0.00661 -0.01358
Ti7 -0.00218 -0.03737 -0.02801
Ti8 0.00680 -0.00084 -0.03681
Ti9 0.00032 0.00008 -0.00372
Ti10 -0.00164 0.01128 -0.01419
Ti11 -0.00271 0.03782 -0.02473
Ti12 -0.00219 -0.00878 -0.01501
Xe1 0.00006 -0.00004 -0.00002
Xe2 0.00006 0.00003 -0.00008
Xe3 0.00007 -0.00001 0.00007
Xe4 0.00004 -0.00003 -0.00004
Xe5 -0.00001 0.00004 0.00008
Xe6 -0.00004 -0.00016 -0.00008
Xe7 -0.00001 -0.00001 0.00004
Xe8 -0.00005 0.00000 0.00005
Xe9 -0.00002 -0.00007 0.00007
Xe10 0.00000 -0.00002 -0.00012
Xe11 -0.00009 -0.00005 -0.00001
Xe12 -0.00004 0.00002 0.00004

O23 moved by 0.01500 0.00000 -0.00007; energy -115464.659187
O1 -0.00001 0.00234 -0.00001
O2 -0.00002 -0.00013 0.00018
O3 -0.00006 -0.00011 0.00022
O4 0.00025 -0.00030 0.00069
O5 -0.00040 -0.00157 -0.00052
O6 -0.00003 0.00050 0.00020
O7 0.00063 -0.00264 -0.00035
O8 -0.00001 -0.00043 0.00008
O9 -0.00034 0.00014 -0.00014
O10 0.00024 0.00004 -0.00005
O11 0.00058 -0.00177 0.00108
O12 -0.00003 0.00056 -0.00010
O13 0.00092 0.00139 0.00074
O14 -0.00004 -0.00099 0.00026
O15 -0.00035 -0.00006 0.00022
O16 0.00015 -0.00034 0.00000
O17 0.00007 -0.00025 -0.00011
O18 -0.00001 0.00067 -0.00024
O19 0.00026 0.00189 0.00048
O20 0.00001 -0.00025 0.00005
O21 -0.00041 -0.00031 0.00003
O22 0.00032 0.00006 -0.00031
O23 -0.73148 0.07165 0.57806
O24 0.00000 0.00050 -0.00018
O25 0.00007 0.00039 -0.00040
O26 0.00002 -0.00026 0.00008
O27 -0.00007 0.00001 -0.00034
O28 0.00027 0.00018 -0.00018
O29 0.00065 -0.00165 -0.00018
O30 0.00005 0.00004 -0.00009
O31 0.72756 -0.07075 -0.57777
O32 0.00005 -0.00084 0.00021
O33 -0.00014 0.00010 -0.00017
O34 0.00033 -0.00006 -0.00012
O35 0.00017 0.00180 -0.00109
O36 0.00002 0.00104 -0.00028
Ti1 0.00021 0.00022 -0.00068
Ti2 0.00045 0.00052 -0.00071
Ti3 0.00015 -0.00041 0.00025
Ti4 0.00006 0.00033 0.00046
Ti5 0.00026 -0.00100 -0.00044
Ti6 0.00015 0.00036 0.00016
Ti7 -0.00002 -0.00073 0.00023
Ti8 -0.00055 0.00072 -0.00039
Ti9 -0.00007 -0.00051 0.00094
Ti10 -0.00012 -0.00002 0.00030
Ti11 -0.00007 -0.00022 -0.00017
Ti12 -0.00015 0.00085 0.00020
Xe1 0.00019 0.00011 0.00004
Xe2 0.00006 0.00004 -0.00010
Xe3 0.00003 -0.00001 0.00004
Xe4 0.00005 -0.00003 -0.00003
Xe5 -0.00004 0.00003 0.00006
Xe6 0.00020 -0.00061 -0.00026
Xe7 0.00006 0.00013 -0.00002
Xe8 -0.00005 0.00006 -0.00005
Xe9 -0.00002 -0.00007 0.00010
Xe10 0.00001 -0.00002 -0.00013
Xe11 -0.00008 -0.00004 0.00000
Xe12 0.00016 -0.00032 0.00017

O23 moved by -0.01500 0.00000 0.00007; energy -115464.659421
O1 -0.00054 0.00105 -0.00141
O2 -0.00003 -0.00014 0.00020
O3 -0.00006 -0.00011 0.00022
O4 0.00025 -0.00029 0.00069
O5 -0.00043 -0.00118 -0.00058
O6 -0.00005 0.00051 0.00018
O7 -0.00111 -0.00209 0.00201
O8 0.00000 -0.00044 0.00009
O9 -0.00035 0.00014 -0.00013
O10 0.00025 0.00004 -0.00004
O11 0.00005 -0.00144 0.00041
O12 -0.00002 0.00054 -0.00009
O13 -0.00001 0.00137 0.00041
O14 -0.00005 -0.00097 0.00025
O15 -0.00035 -0.00005 0.00022
O16 0.00016 -0.00034 0.00001
O17 -0.00049 0.00097 0.00044
O18 0.00001 0.00068 -0.00022
O19 -0.00012 0.00302 0.00056
O20 0.00002 -0.00025 0.00005
O21 -0.00042 -0.00031 0.00003
O22 0.00033 0.00007 -0.00030
O23 0.68666 -0.06515 -0.52590
O24 0.00002 0.00051 -0.00018
O25 -0.00003 -0.00111 -0.00025
O26 0.00002 -0.00027 0.00009
O27 -0.00007 0.00000 -0.00033
O28 0.00026 0.00018 -0.00017
O29 -0.00064 -0.00280 -0.00040
O30 0.00004 0.00002 -0.00010
O31 -0.68296 0.06435 0.52554
O32 0.00007 -0.00083 0.00020
O33 -0.00014 0.00010 -0.00016
O34 0.00033 -0.00006 -0.00011
O35 -0.00006 0.00281 -0.00089
O36 -0.00001 0.00105 -0.00027
Ti1 0.00022 0.00023 -0.00067
Ti2 0.00046 0.00051 -0.00071
Ti3 0.00013 -0.00039 0.00025
Ti4 0.00006 0.00034 0.00046
Ti5 0.00028 -0.00104 -0.00043
Ti6 0.00014 0.00037 0.00015
Ti7 -0.00003 -0.00072 0.00023
Ti8 -0.00056 0.00070 -0.00039
Ti9 -0.00005 -0.00049 0.00095
Ti10 -0.00012 -0.00001 0.00027
Ti11 -0.00010 -0.00025 -0.00018
Ti12 -0.00014 0.00086 0.00018
Xe1 -0.00007 -0.00021 -0.00009
Xe2 0.00005 0.00005 -0.00009
Xe3 0.00002 0.00000 0.00003
Xe4 0.00003 -0.00003 0.00000
Xe5 -0.00004 0.00002 0.00005
Xe6 -0.00029 0.00028 0.00010
Xe7 -0.00008 -0.00011 0.00007
Xe8 -0.00003 0.00005 -0.00005
Xe9 -0.00002 -0.00006 0.00006
Xe10 0.00001 -0.00002 -0.00012
Xe11 -0.00008 -0.00003 -0.00001
Xe12 -0.00024 0.00038 -0.00011

O23 moved by 0.00000 0.01500 0.00019; energy -115464.664543
O1 -0.00009 0.00188 -0.00058
O2 -0.00002 -0.00014 0.00019
O3 -0.00006 -0.00011 0.00022
O4 0.00025 -0.00030 0.00069
O5 -0.00073 -0.00134 -0.00061
O6 -0.00004 0.00050 0.00019
O7 -0.00065 -0.00180 0.00119
O8 0.00000 -0.00044 0.00008
O9 -0.00035 0.00014 -0.00014
O10 0.00025 0.00004 -0.00005
O11 0.00039 -0.00151 0.00107
O12 -0.00002 0.00055 -0.00010
O13 0.00039 0.00159 0.00039
O14 -0.00005 -0.00098 0.00025
O15 -0.00035 -0.00005 0.00022
O16 0.00016 -0.00034 0.00001
O17 -0.00039 0.00028 0.00036
O18 0.00000 0.00068 -0.00023
O19 0.00005 0.00254 0.00057
O20 0.00001 -0.00025 0.00004
O21 -0.00042 -0.00031 0.00003
O22 0.00032 0.00007 -0.00031
O23 0.07959 -0.01272 -0.06257
O24 0.00001 0.00050 -0.00018
O25 0.00015 -0.00041 -0.00048
O26 0.00002 -0.00027 0.00008
O27 -0.00007 0.00000 -0.00033
O28 0.00026 0.00018 -0.00018
O29 0.00006 -0.00221 -0.00035
O30 0.00005 0.00003 -0.00010
O31 -0.07933 0.00905 0.06191
O32 0.00006 -0.00083 0.00019
O33 -0.00014 0.00010 -0.00016
O34 0.00033 -0.00006 -0.00012
O35 -0.00035 0.00257 -0.00041
O36 0.00001 0.00105 -0.00027
Ti1 0.00022 0.00023 -0.00067
Ti2 0.00046 0.00051 -0.00071
Ti3 0.00014 -0.00040 0.00026
Ti4 0.00006 0.00034 0.00046
Ti5 0.00027 -0.00102 -0.00042
Ti6 0.00014 0.00037 0.00016
Ti7 -0.00003 -0.00073 0.00024
Ti8 -0.00055 0.00070 -0.00038
Ti9 -0.00006 -0.00050 0.00096
Ti10 -0.00012 -0.00001 0.00028
Ti11 -0.00009 -0.00024 -0.00017
Ti12 -0.00014 0.00086 0.00019
Xe1 0.00037 0.00048 0.00022
Xe2 0.00006 0.00004 -0.00009
Xe3 0.00003 -0.00001 0.00003
Xe4 0.00003 -0.00003 0.00000
Xe5 -0.00004 0.00003 0.00004
Xe6 -0.00005 -0.00016 -0.00008
Xe7 0.00056 0.00114 -0.00040
Xe8 -0.00003 0.00006 -0.00004
Xe9 -0.00002 -0.00006 0.00010
Xe10 0.00001 -0.00002 -0.00012
Xe11 -0.00008 -0.00005 -0.00001
Xe12 -0.00035 0.00071 -0.00035

O23 moved by 0.00000 -0.01500 -0.00019; energy -115464.664558
O1 -0.00046 0.00151 -0.00082
O2 -0.00002 -0.00013 0.00019
O3 -0.00006 -0.00011 0.00022
O4 0.00025 -0.00030 0.00069
O5 -0.00007 -0.00145 -0.00048
O6 -0.00004 0.00050 0.00019
O7 0.00015 -0.00295 0.00051
O8 0.00000 -0.00042 0.00009
O9 -0.00035 0.00014 -0.00014
O10 0.00025 0.00004 -0.00004
O11 0.00023 -0.00174 0.00040
O12 -0.00002 0.00056 -0.00010
O13 0.00048 0.00117 0.00075
O14 -0.00004 -0.00099 0.00026
O15 -0.00035 -0.00005 0.00022
O16 0.00015 -0.00034 0.00001
O17 -0.00005 0.00045 -0.00001
O18 0.00000 0.00067 -0.00023
O19 0.00011 0.00235 0.00046
O20 0.00001 -0.00025 0.00005
O21 -0.00042 -0.00031 0.00004
O22 0.00032 0.00006 -0.00031
O23 -0.07017 0.00956 0.05496
O24 0.00001 0.00050 -0.00018
O25 -0.00009 -0.00032 -0.00019
O26 0.00002 -0.00026 0.00009
O27 -0.00007 0.00000 -0.00033
O28 0.00026 0.00018 -0.00017
O29 -0.00002 -0.00224 -0.00022
O30 0.00005 0.00004 -0.00010
O31 0.06971 -0.00576 -0.05442
O32 0.00006 -0.00084 0.00021
O33 -0.00014 0.00010 -0.00016
O34 0.00033 -0.00006 -0.00011
O35 0.00045 0.00207 -0.00158
O36 0.00001 0.00104 -0.00027
Ti1 0.00022 0.00022 -0.00067
Ti2 0.00046 0.00052 -0.00072
Ti3 0.00014 -0.00040 0.00024
Ti4 0.00006 0.00033 0.00046
Ti5 0.00027 -0.00102 -0.00044
Ti6 0.00014 0.00036 0.00015
Ti7 -0.00002 -0.00073 0.00023
Ti8 -0.00055 0.00071 -0.00039
Ti9 -0.00006 -0.00050 0.00094
Ti10 -0.00012 -0.00002 0.00029
Ti11 -0.00009 -0.00023 -0.00018
Ti12 -0.00014 0.00085 0.00019
Xe1 -0.00024 -0.00056 -0.00026
Xe2 0.00006 0.00005 -0.00009
Xe3 0.00003 -0.00001 0.00003
Xe4 0.00004 -0.00003 -0.00002
Xe5 -0.00003 0.00002 0.00006
Xe6 -0.00004 -0.00018 -0.00007
Xe7 -0.00062 -0.00120 0.00048
Xe8 -0.00004 0.00006 -0.00005
Xe9 -0.00002 -0.00007 0.00005
Xe10 0.00001 -0.00002 -0.00013
Xe11 -0.00008 -0.00003 0.00001
Xe12 0.00024 -0.00061 0.00039

O23 moved by 0.00112 0.00082 0.01494; energy -115464.661972
O1 -0.00016 0.00198 0.00006
O2 -0.00003 -0.00014 0.00019
O3 -0.00006 -0.00011 0.00022
O4 0.00025 -0.00029 0.00069
O5 -0.00006 -0.00129 -0.00009
O6 -0.00004 0.00051 0.00018
O7 -0.00132 -0.00169 0.00198
O8 0.00000 -0.00043 0.00009
O9 -0.00035 0.00014 -0.00013
O10 0.00025 0.00004 -0.00004
O11 0.00050 -0.00152 0.00093
O12 -0.00002 0.00054 -0.00009
O13 0.00113 0.00071 0.00092
O14 -0.00005 -0.00097 0.00026
O15 -0.00035 -0.00005 0.00022
O16 0.00016 -0.00034 0.00001
O17 -0.00028 0.00079 0.00033
O18 0.00001 0.00068 -0.00022
O19 0.00002 0.00307 0.00065
O20 0.00002 -0.00025 0.00005
O21 -0.00042 -0.00031 0.00004
O22 0.00033 0.00007 -0.00030
O23 0.48316 -0.04766 -0.39043
O24 0.00001 0.00051 -0.00018
O25 -0.00024 -0.00090 -0.00015
O26 0.00001 -0.00027 0.00009
O27 -0.00007 0.00000 -0.00033
O28 0.00026 0.00018 -0.00018
O29 0.00020 -0.00284 -0.00032
O30 0.00004 0.00002 -0.00010
O31 -0.48327 0.04672 0.38638
O32 0.00007 -0.00083 0.00020
O33 -0.00014 0.00010 -0.00016
O34 0.00033 -0.00006 -0.00011
O35 -0.00013 0.00254 -0.00072
O36 0.00000 0.00105 -0.00027
Ti1 0.00022 0.00023 -0.00067
Ti2 0.00046 0.00051 -0.00072
Ti3 0.00013 -0.00039 0.00025
Ti4 0.00005 0.00034 0.00046
Ti5 0.00028 -0.00103 -0.00043
Ti6 0.00014 0.00036 0.00015
Ti7 -0.00003 -0.00072 0.00023
Ti8 -0.00056 0.00070 -0.00039
Ti9 -0.00006 -0.00049 0.00095
Ti10 -0.00012 -0.00001 0.00028
Ti11 -0.00009 -0.00025 -0.00018
Ti12 -0.00014 0.00085 0.00018
Xe1 0.00027 0.00035 0.00019
Xe2 0.00005 0.00004 -0.00009
Xe3 0.00002 0.00000 0.00003
Xe4 0.00003 -0.00002 -0.00002
Xe5 -0.00004 0.00002 0.00003
Xe6 -0.00021 0.00014 0.00006
Xe7 -0.00004 -0.00006 0.00004
Xe8 -0.00003 0.00005 -0.00006
Xe9 0.00000 -0.00003 -0.00005
Xe10 0.00001 -0.00002 -0.00013
Xe11 -0.00008 -0.00004 -0.00002
Xe12 0.00007 -0.00028 0.00026

O23 moved by -0.00112 -0.00082 -0.01494; energy -115464.661946
O1 -0.00040 0.00138 -0.00155
O2 -0.00002 -0.00013 0.00018
O3 -0.00006 -0.00011 0.00022
O4 0.00025 -0.00030 0.00069
O5 -0.00075 -0.00147 -0.00100
O6 -0.00003 0.00050 0.00019
O7 0.00081 -0.00305 -0.00028
O8 -0.00001 -0.00044 0.00008
O9 -0.00035 0.00014 -0.00014
O10 0.00024 0.00004 -0.00005
O11 0.00013 -0.00171 0.00057
O12 -0.00003 0.00055 -0.00010
O13 -0.00021 0.00204 0.00025
O14 -0.00004 -0.00098 0.00025
O15 -0.00035 -0.00005 0.00021
O16 0.00015 -0.00034 0.00000
O17 -0.00014 -0.00006 0.00001
O18 -0.00001 0.00068 -0.00024
O19 0.00015 0.00180 0.00039
O20 0.00001 -0.00024 0.00005
O21 -0.00042 -0.00031 0.00003
O22 0.00032 0.00006 -0.00031
O23 -0.51267 0.04958 0.39686
O24 0.00001 0.00050 -0.00018
O25 0.00030 0.00016 -0.00051
O26 0.00003 -0.00027 0.00008
O27 -0.00007 0.00000 -0.00034
O28 0.00027 0.00018 -0.00018
O29 -0.00016 -0.00157 -0.00024
O30 0.00005 0.00004 -0.00009
O31 0.51256 -0.04855 -0.39286
O32 0.00006 -0.00083 0.00020
O33 -0.00014 0.00010 -0.00017
O34 0.00033 -0.00006 -0.00012
O35 0.00024 0.00208 -0.00127
O36 0.00001 0.00105 -0.00028
Ti1 0.00022 0.00022 -0.00067
Ti2 0.00045 0.00051 -0.00070
Ti3 0.00014 -0.00040 0.00026
Ti4 0.00007 0.00034 0.00046
Ti5 0.00026 -0.00101 -0.00043
Ti6 0.00015 0.00036 0.00016
Ti7 -0.00002 -0.00073 0.00024
Ti8 -0.00055 0.00071 -0.00038
Ti9 -0.00007 -0.00050 0.00096
Ti10 -0.00013 -0.00001 0.00029
Ti11 -0.00008 -0.00023 -0.00016
Ti12 -0.00015 0.00085 0.00020
Xe1 -0.00015 -0.00045 -0.00023
Xe2 0.00006 0.00005 -0.00009
Xe3 0.00003 -0.00001 0.00004
Xe4 0.00005 -0.00003 0.00000
Xe5 -0.00003 0.00003 0.00007
Xe6 0.00012 -0.00047 -0.00022
Xe7 0.00002 0.00007 0.00001
Xe8 -0.00004 0.00006 -0.00004
Xe9 -0.00004 -0.00010 0.00021
Xe10 0.00001 -0.00002 -0.00012
Xe11 -0.00009 -0.00004 0.00002
Xe12 -0.00016 0.00035 -0.00021

O24 moved by 0.01500 0.00000 -0.00007; energy -115464.664275
O1 -0.00027 0.00169 -0.00069
O2 0.00000 0.00039 0.00094
O3 0.00635 0.00843 0.00997
O4 0.00223 -0.00030 0.00067
O5 -0.00038 -0.00128 -0.00052
O6 0.00351 0.00041 0.00008
O7 -0.00026 -0.00243 0.00084
O8 0.00015 -0.00042 -0.00021
O9 -0.00041 0.00015 0.00020
O10 -0.00024 0.00000 -0.00006
O11 0.00032 -0.00161 0.00075
O12 -0.00134 0.00095 0.00014
O13 0.00042 0.00128 0.00052
O14 -0.00005 -0.00152 0.00099
O15 0.00610 -0.00886 0.00974
O16 -0.00032 -0.00032 0.00002
O17 -0.00021 0.00035 0.00017
O18 -0.00139 0.00086 -0.00030
O19 0.00008 0.00243 0.00052
O20 0.00002 -0.00075 -0.00070
O21 0.00581 -0.00879 -0.00959
O22 -0.00692 0.00007 -0.00029
O23 -0.00041 0.00007 0.00024
O24 -0.04848 0.00069 0.00082
O25 0.00002 -0.00036 -0.00032
O26 0.00017 -0.00028 0.00037
O27 -0.00011 0.00002 -0.00068
O28 0.00277 0.00018 -0.00020
O29 0.00002 -0.00220 -0.00029
O30 0.00088 0.00006 -0.00014
O31 0.00028 -0.00002 -0.00027
O32 0.00005 -0.00032 -0.00053
O33 0.00604 0.00885 -0.00968
O34 0.00285 -0.00007 -0.00013
O35 0.00007 0.00236 -0.00102
O36 0.00084 0.00103 -0.00026
Ti1 -0.01130 0.00028 -0.00059
Ti2 0.00019 0.00055 -0.00487
Ti3 0.00127 -0.00058 0.00023
Ti4 0.00024 0.00310 0.00151
Ti5 -0.01126 -0.00105 -0.00030
Ti6 0.00033 -0.00243 0.00113
Ti7 0.02151 -0.00068 -0.00033
Ti8 -0.00077 0.00066 0.00376
Ti9 -0.00112 -0.00048 0.00099
Ti10 0.00006 -0.00280 -0.00074
Ti11 0.02159 -0.00005 -0.00015
Ti12 0.00003 0.00367 -0.00077
Xe1 0.00007 -0.00006 0.00000
Xe2 0.00005 0.00005 -0.00009
Xe3 0.00001 -0.00004 -0.00001
Xe4 0.00004 -0.00003 -0.00001
Xe5 0.00041 -0.00041 0.00092
Xe6 -0.00005 -0.00017 -0.00008
Xe7 -0.00002 -0.00001 0.00002
Xe8 -0.00004 0.00006 -0.00005
Xe9 0.00080 -0.00033 -0.00154
Xe10 0.00001 -0.00002 -0.00013
Xe11 -0.00008 -0.00007 0.00001
Xe12 -0.00004 0.00003 0.00003

O24 moved by -0.01500 0.00000 0.00007; energy -115464.664275
O1 -0.00027 0.00169 -0.00069
O2 -0.00005 -0.00064 -0.00056
O3 -0.00635 -0.00846 -0.00927
O4 -0.00174 -0.00030 0.00074
O5 -0.00044 -0.00146 -0.00059
O6 -0.00359 0.00059 0.00034
O7 -0.00021 -0.00231 0.00080
O8 -0.00013 -0.00043 0.00038
O9 -0.00022 0.00013 -0.00047
O10 0.00073 -0.00008 -0.00026
O11 0.00032 -0.00161 0.00075
O12 0.00130 0.00006 -0.00027
O13 0.00044 0.00145 0.00059
O14 -0.00005 -0.00048 -0.00047
O15 -0.00668 0.00855 -0.00905
O16 0.00063 -0.00019 -0.00022
O17 -0.00021 0.00036 0.00017
O18 0.00138 0.00059 -0.00010
O19 0.00008 0.00243 0.00051
O20 0.00002 0.00028 0.00080
O21 -0.00676 0.00837 0.00992
O22 0.00757 0.00006 -0.00057
O23 -0.00040 0.00007 0.00023
O24 0.04857 0.00025 0.00162
O25 0.00003 -0.00036 -0.00033
O26 -0.00016 -0.00025 -0.00020
O27 -0.00009 -0.00001 0.00002
O28 -0.00224 0.00021 -0.00012
O29 0.00002 -0.00220 -0.00028
O30 -0.00079 0.00007 -0.00005
O31 0.00027 -0.00001 -0.00026
O32 0.00008 -0.00138 0.00095
O33 -0.00643 -0.00885 0.00961
O34 -0.00219 -0.00007 -0.00006
O35 0.00005 0.00223 -0.00097
O36 -0.00083 0.00101 -0.00028
Ti1 0.01174 0.00010 -0.00079
Ti2 0.00080 0.00048 0.00340
Ti3 -0.00099 -0.00022 0.00026
Ti4 -0.00025 -0.00250 -0.00060
Ti5 0.01181 -0.00091 -0.00060
Ti6 -0.00017 0.00323 -0.00082
Ti7 -0.02160 -0.00272 -0.00077
Ti8 -0.00040 0.00076 -0.00459
Ti9 0.00100 -0.00052 0.00085
Ti10 -0.00018 0.00269 0.00130
Ti11 -0.02179 0.00158 -0.00173
Ti12 -0.00018 -0.00189 0.00115
Xe1 0.00005 -0.00004 -0.00004
Xe2 0.00006 0.00005 -0.00009
Xe3 0.00005 0.00002 0.00008
Xe4 0.00004 -0.00003 -0.00001
Xe5 -0.00048 0.00047 -0.00082
Xe6 -0.00004 -0.00017 -0.00008
Xe7 -0.00001 0.00000 0.00004
Xe8 -0.00004 0.00006 -0.00005
Xe9 -0.00082 0.00019 0.00168
Xe10 0.00001 -0.00002 -0.00013
Xe11 -0.00008 -0.00001 -0.00001
Xe12 -0.00004 0.00003 0.00003

O24 moved by 0.00000 0.01500 0.00019; energy -115464.662150
O1 -0.00027 0.00169 -0.00069
O2 0.00049 -0.00593 0.00170
O3 0.03412 0.00056 0.01749
O4 0.00021 -0.00867 0.00055
O5 -0.00045 -0.00153 -0.00060
O6 0.00005 -0.01695 -0.00008
O7 -0.00021 -0.00231 0.00079
O8 0.00000 0.01434 0.00026
O9 -0.00038 0.00764 0.00000
O10 0.00036 0.02551 0.02520
O11 0.00032 -0.00161 0.00075
O12 -0.00050 0.07683 -0.00278
O13 0.00046 0.00150 0.00060
O14 -0.00059 -0.00667 -0.00140
O15 -0.03422 0.00115 -0.01704
O16 0.00004 0.02555 -0.02419
O17 -0.00021 0.00036 0.00017
O18 -0.00005 0.07632 0.00411
O19 0.00008 0.00243 0.00051
O20 -0.00049 -0.00604 0.00155
O21 -0.03437 0.00043 0.01757
O22 0.00029 -0.02086 -0.00078
O23 -0.00041 0.00007 0.00023
O24 -0.00001 -0.33233 -0.01317
O25 0.00003 -0.00036 -0.00033
O26 0.00002 0.01444 0.00027
O27 -0.00005 0.00750 -0.00025
O28 0.00026 0.00447 0.00046
O29 0.00002 -0.00220 -0.00028
O30 0.00006 0.00895 0.00066
O31 0.00028 -0.00001 -0.00027
O32 0.00058 -0.00654 -0.00146
O33 0.03371 0.00160 -0.01798
O34 0.00036 0.00426 -0.00068
O35 0.00005 0.00222 -0.00096
O36 -0.00003 0.01004 -0.00078
Ti1 0.00012 0.00730 0.00999
Ti2 0.00056 0.02312 -0.00035
Ti3 -0.00028 -0.08078 -0.00090
Ti4 0.01024 -0.01204 -0.01235
Ti5 0.00010 0.00614 -0.01084
Ti6 -0.00996 -0.01246 0.01271
Ti7 0.00165 0.10935 0.07820
Ti8 -0.00063 0.02328 -0.00004
Ti9 0.00000 -0.01683 0.00075
Ti10 -0.01042 -0.01239 -0.01242
Ti11 -0.00022 0.10125 -0.06617
Ti12 0.01010 -0.01188 0.01259
Xe1 0.00006 -0.00004 -0.00004
Xe2 0.00006 0.00005 -0.00011
Xe3 -0.00010 -0.00009 -0.00010
Xe4 0.00004 -0.00002 -0.00004
Xe5 -0.00025 0.00048 -0.00054
Xe6 -0.00005 -0.00017 -0.00008
Xe7 -0.00003 -0.00001 0.00002
Xe8 -0.00004 0.00006 -0.00004
Xe9 -0.00030 -0.00015 0.00066
Xe10 0.00001 -0.00003 -0.00011
Xe11 -0.00005 -0.00010 -0.00002
Xe12 -0.00005 0.00003 0.00003

O24 moved by 0.00000 -0.01500 -0.00019; energy -115464.662134
O1 -0.00027 0.00169 -0.00070
O2 -0.00054 0.00558 -0.00130
O3 -0.03392 -0.00103 -0.01710
O4 0.00028 0.00808 0.00083
O5 -0.00037 -0.00121 -0.00050
O6 -0.00012 0.01795 0.00034
O7 -0.00027 -0.00243 0.00085
O8 -0.00002 -0.01519 -0.00006
O9 -0.00048 -0.00737 -0.00024
O10 0.00014 -0.02511 -0.02484
O11 0.00032 -0.00161 0.00075
O12 0.00046 -0.07491 0.00246
O13 0.00040 0.00122 0.00051
O14 0.00049 0.00478 0.00193
O15 0.03384 -0.00102 0.01742
O16 0.00027 -0.02655 0.02466
O17 -0.00021 0.00035 0.00017
O18 0.00005 -0.07578 -0.00472
O19 0.00008 0.00243 0.00052
O20 0.00052 0.00546 -0.00145
O21 0.03322 -0.00129 -0.01755
O22 0.00035 0.02100 -0.00053
O23 -0.00040 0.00007 0.00023
O24 -0.00018 0.33361 -0.00544
O25 0.00002 -0.00035 -0.00032
O26 0.00003 -0.01496 -0.00007
O27 0.00007 -0.00749 -0.00038
O28 0.00027 -0.00414 -0.00084
O29 0.00002 -0.00220 -0.00029
O30 0.00004 -0.00893 -0.00090
O31 0.00027 -0.00002 -0.00026
O32 -0.00045 0.00494 0.00188
O33 -0.03431 -0.00115 0.01761
O34 0.00030 -0.00435 0.00043
O35 0.00007 0.00237 -0.00104
O36 0.00004 -0.00789 0.00019
Ti1 0.00031 -0.00668 -0.01118
Ti2 0.00053 -0.02209 -0.00099
Ti3 0.00056 0.07999 0.00109
Ti4 -0.00999 0.01281 0.01320
Ti5 0.00044 -0.00835 0.01013
Ti6 0.01037 0.01308 -0.01246
Ti7 -0.00160 -0.09960 -0.06833
Ti8 -0.00064 -0.02187 -0.00065
Ti9 -0.00013 0.01583 0.00126
Ti10 0.01005 0.01246 0.01292
Ti11 0.00016 -0.11322 0.07497
Ti12 -0.01051 0.01348 -0.01227
Xe1 0.00006 -0.00007 -0.00001
Xe2 0.00006 0.00004 -0.00008
Xe3 0.00017 0.00008 0.00018
Xe4 0.00004 -0.00003 0.00001
Xe5 0.00019 -0.00043 0.00066
Xe6 -0.00004 -0.00017 -0.00008
Xe7 -0.00001 0.00000 0.00003
Xe8 -0.00004 0.00006 -0.00006
Xe9 0.00026 0.00002 -0.00048
Xe10 0.00001 -0.00002 -0.00015
Xe11 -0.00011 0.00002 0.00002
Xe12 -0.00004 0.00003 0.00003

O24 moved by 0.00112 0.00082 0.01494; energy -115464.662418
O1 -0.00027 0.00170 -0.00068
O2 0.00075 0.00109 0.00078
O3 0.00926 0.00270 0.00110
O4 0.00038 -0.00084 -0.00132
O5 -0.00043 -0.00140 -0.00057
O6 0.00031 -0.00061 -0.00511
O7 -0.00021 -0.00224 0.00080
O8 -0.00027 0.00059 0.00058
O9 -0.00189 0.00067 -0.00130
O10 0.00024 0.00461 0.00370
O11 0.00032 -0.00161 0.00077
O12 0.00002 0.00961 -0.01229
O13 0.00042 0.00139 0.00060
O14 0.00067 -0.00301 0.00059
O15 0.00427 -0.00275 -0.00124
O16 0.00012 -0.00145 0.00030
O17 -0.00021 0.00036 0.00018
O18 -0.00013 0.00262 -0.01213
O19 0.00006 0.00244 0.00051
O20 -0.00076 0.00091 0.00055
O21 -0.00882 0.00138 -0.00024
O22 0.00002 -0.00176 0.03600
O23 -0.00040 0.00007 0.00023
O24 -0.00516 -0.01892 -0.29682
O25 0.00002 -0.00036 -0.00031
O26 0.00031 0.00073 0.00062
O27 0.00146 0.00053 -0.00159
O28 0.00043 0.00074 -0.00149
O29 0.00004 -0.00222 -0.00028
O30 0.00014 0.00001 -0.00272
O31 0.00028 -0.00001 -0.00027
O32 -0.00066 -0.00280 0.00043
O33 -0.00390 -0.00137 -0.00300
O34 0.00051 0.00001 -0.00153
O35 0.00005 0.00216 -0.00097
O36 0.00005 0.00231 -0.00288
Ti1 -0.00061 0.00261 0.00857
Ti2 -0.00738 0.00207 -0.00219
Ti3 0.00015 -0.00601 0.00229
Ti4 0.00286 -0.00169 -0.00023
Ti5 -0.00059 -0.00271 0.00727
Ti6 0.00150 0.00063 0.00123
Ti7 0.00240 0.13948 0.14439
Ti8 0.00724 0.00228 -0.00134
Ti9 -0.00009 -0.00162 0.00565
Ti10 -0.00291 -0.00241 -0.00051
Ti11 0.00282 -0.12905 0.13032
Ti12 -0.00146 0.00155 0.00113
Xe1 0.00008 -0.00007 -0.00002
Xe2 0.00006 0.00004 -0.00011
Xe3 -0.00018 -0.00013 -0.00014
Xe4 0.00004 -0.00003 -0.00001
Xe5 0.00043 -0.00047 0.00100
Xe6 -0.00005 -0.00018 -0.00009
Xe7 -0.00001 0.00001 0.00000
Xe8 -0.00004 0.00007 -0.00007
Xe9 -0.00117 0.00026 0.00211
Xe10 0.00002 -0.00003 -0.00014
Xe11 -0.00001 0.00002 -0.00014
Xe12 -0.00004 0.00004 0.00002

O24 moved by -0.00112 -0.00082 -0.01494; energy -115464.662451
O1 -0.00027 0.00168 -0.00070
O2 -0.00079 -0.00134 -0.00041
O3 -0.00928 -0.00293 -0.00068
O4 0.00012 0.00024 0.00268
O5 -0.00039 -0.00134 -0.00053
O6 -0.00039 0.00158 0.00548
O7 -0.00026 -0.00250 0.00085
O8 0.00026 -0.00142 -0.00041
O9 0.00119 -0.00038 0.00103
O10 0.00026 -0.00451 -0.00379
O11 0.00032 -0.00160 0.00074
O12 -0.00006 -0.00837 0.01188
O13 0.00044 0.00133 0.00051
O14 -0.00075 0.00100 -0.00010
O15 -0.00502 0.00267 0.00160
O16 0.00019 0.00085 -0.00037
O17 -0.00020 0.00035 0.00015
O18 0.00013 -0.00114 0.01155
O19 0.00010 0.00241 0.00052
O20 0.00077 -0.00138 -0.00046
O21 0.00790 -0.00203 0.00027
O22 0.00061 0.00183 -0.03535
O23 -0.00041 0.00007 0.00023
O24 0.00546 0.01753 0.29085
O25 0.00003 -0.00036 -0.00034
O26 -0.00027 -0.00123 -0.00045
O27 -0.00160 -0.00051 0.00093
O28 0.00010 -0.00038 0.00114
O29 0.00000 -0.00219 -0.00028
O30 -0.00004 0.00007 0.00254
O31 0.00027 -0.00002 -0.00026
O32 0.00077 0.00108 -0.00004
O33 0.00368 0.00162 0.00257
O34 0.00015 -0.00011 0.00129
O35 0.00007 0.00243 -0.00102
O36 -0.00004 -0.00019 0.00234
Ti1 0.00104 -0.00212 -0.00989
Ti2 0.00819 -0.00100 0.00083
Ti3 0.00013 0.00507 -0.00183
Ti4 -0.00274 0.00233 0.00116
Ti5 0.00113 0.00065 -0.00816
Ti6 -0.00125 0.00008 -0.00086
Ti7 -0.00262 -0.13261 -0.14052
Ti8 -0.00824 -0.00083 0.00063
Ti9 -0.00004 0.00059 -0.00376
Ti10 0.00266 0.00235 0.00109
Ti11 -0.00316 0.12243 -0.12912
Ti12 0.00121 0.00014 -0.00069
Xe1 0.00003 -0.00003 -0.00002
Xe2 0.00005 0.00005 -0.00008
Xe3 0.00024 0.00012 0.00021
Xe4 0.00004 -0.00003 -0.00002
Xe5 -0.00051 0.00054 -0.00091
Xe6 -0.00004 -0.00016 -0.00007
Xe7 -0.00002 -0.00001 0.00005
Xe8 -0.00004 0.00005 -0.00003
Xe9 0.00117 -0.00040 -0.00201
Xe10 0.00000 -0.00001 -0.00012
Xe11 -0.00016 -0.00010 0.00014
Xe12 -0.00005 0.00002 0.00004

O25 moved by 0.01500 0.00000 -0.00007; energy -115464.663747
O1 -0.00043 0.00179 -0.00073
O2 -0.00005 -0.00016 0.00023
O3 -0.00006 -0.00012 0.00022
O4 0.00025 -0.00029 0.00069
O5 -0.00040 -0.00135 -0.00055
O6 -0.00004 0.00050 0.00018
O7 -0.00024 -0.00236 0.00083
O8 -0.00001 -0.00045 0.00003
O9 -0.00035 0.00014 -0.00015
O10 0.00025 0.00004 -0.00005
O11 0.00031 -0.00166 0.00078
O12 -0.00002 0.00055 -0.00010
O13 0.00043 0.00136 0.00057
O14 -0.00004 -0.00093 0.00025
O15 -0.00035 -0.00005 0.00021
O16 0.00016 -0.00033 -0.00001
O17 0.11682 -0.31072 -0.13604
O18 0.00000 0.00068 -0.00023
O19 0.00096 0.00203 0.00260
O20 0.00004 -0.00028 0.00008
O21 -0.00042 -0.00031 0.00003
O22 0.00033 0.00007 -0.00030
O23 -0.00037 0.00019 -0.00003
O24 0.00001 0.00050 -0.00018
O25 -0.11967 0.31077 0.13511
O26 0.00004 -0.00030 0.00005
O27 -0.00007 0.00000 -0.00034
O28 0.00026 0.00017 -0.00018
O29 -0.00002 -0.00191 -0.00037
O30 0.00005 0.00003 -0.00011
O31 0.00102 -0.00003 -0.00092
O32 0.00006 -0.00079 0.00020
O33 -0.00014 0.00011 -0.00017
O34 0.00033 -0.00005 -0.00012
O35 0.00006 0.00228 -0.00099
O36 0.00001 0.00105 -0.00028
Ti1 0.00022 0.00023 -0.00066
Ti2 0.00047 0.00048 -0.00075
Ti3 0.00014 -0.00039 0.00027
Ti4 0.00005 0.00040 0.00048
Ti5 0.00027 -0.00102 -0.00042
Ti6 0.00016 0.00032 0.00020
Ti7 -0.00002 -0.00072 0.00024
Ti8 -0.00057 0.00068 -0.00042
Ti9 -0.00006 -0.00050 0.00097
Ti10 -0.00012 0.00005 0.00029
Ti11 -0.00009 -0.00025 -0.00016
Ti12 -0.00016 0.00082 0.00023
Xe1 0.00009 -0.00009 -0.00014
Xe2 0.00005 0.00004 -0.00010
Xe3 0.00003 -0.00001 0.00003
Xe4 0.00065 -0.00008 0.00073
Xe5 -0.00003 0.00003 0.00005
Xe6 0.00001 -0.00033 -0.00012
Xe7 -0.00002 0.00000 0.00003
Xe8 0.00003 -0.00026 -0.00045
Xe9 -0.00002 -0.00007 0.00008
Xe10 0.00017 0.00041 -0.00062
Xe11 -0.00008 -0.00004 0.00000
Xe12 0.00026 0.00007 0.00004

O25 moved by -0.01500 0.00000 0.00007; energy -115464.663788
O1 -0.00011 0.00160 -0.00067
O2 0.00000 -0.00011 0.00015
O3 -0.00006 -0.00011 0.00022
O4 0.00025 -0.00030 0.00069
O5 -0.00042 -0.00141 -0.00056
O6 -0.00004 0.00050 0.00019
O7 -0.00024 -0.00238 0.00083
O8 0.00001 -0.00041 0.00014
O9 -0.00035 0.00014 -0.00013
O10 0.00024 0.00005 -0.00004
O11 0.00033 -0.00155 0.00072
O12 -0.00002 0.00055 -0.00009
O13 0.00045 0.00142 0.00058
O14 -0.00005 -0.00103 0.00026
O15 -0.00035 -0.00006 0.00022
O16 0.00015 -0.00034 0.00003
O17 -0.10888 0.31286 0.13697
O18 0.00000 0.00068 -0.00022
O19 -0.00079 0.00284 -0.00151
O20 -0.00001 -0.00022 0.00002
O21 -0.00042 -0.00030 0.00004
O22 0.00032 0.00006 -0.00032
O23 -0.00047 -0.00006 0.00053
O24 0.00001 0.00050 -0.00018
O25 0.11140 -0.31289 -0.13644
O26 0.00000 -0.00024 0.00012
O27 -0.00007 0.00001 -0.00033
O28 0.00027 0.00018 -0.00017
O29 0.00006 -0.00252 -0.00018
O30 0.00005 0.00003 -0.00009
O31 -0.00043 -0.00002 0.00040
O32 0.00007 -0.00089 0.00020
O33 -0.00014 0.00010 -0.00016
O34 0.00033 -0.00006 -0.00011
O35 0.00006 0.00232 -0.00100
O36 0.00001 0.00105 -0.00027
Ti1 0.00022 0.00022 -0.00068
Ti2 0.00044 0.00054 -0.00068
Ti3 0.00014 -0.00040 0.00023
Ti4 0.00007 0.00027 0.00044
Ti5 0.00027 -0.00102 -0.00044
Ti6 0.00012 0.00040 0.00011
Ti7 -0.00002 -0.00073 0.00023
Ti8 -0.00054 0.00074 -0.00037
Ti9 -0.00007 -0.00050 0.00093
Ti10 -0.00013 -0.00008 0.00028
Ti11 -0.00009 -0.00023 -0.00019
Ti12 -0.00012 0.00088 0.00015
Xe1 0.00003 -0.00001 0.00009
Xe2 0.00007 0.00005 -0.00008
Xe3 0.00003 -0.00001 0.00003
Xe4 -0.00061 0.00002 -0.00079
Xe5 -0.00003 0.00002 0.00006
Xe6 -0.00010 -0.00003 -0.00004
Xe7 -0.00001 0.00000 0.00003
Xe8 -0.00012 0.00038 0.00037
Xe9 -0.00002 -0.00006 0.00008
Xe10 -0.00015 -0.00045 0.00036
Xe11 -0.00008 -0.00004 0.00000
Xe12 -0.00032 0.00000 0.00001

O25 moved by 0.00000 0.01500 0.00019; energy -115464.657921
O1 -0.00020 0.00161 -0.00067
O2 0.00008 0.00000 0.00012
O3 -0.00006 -0.00010 0.00022
O4 0.00024 -0.00030 0.00068
O5 -0.00044 -0.00147 -0.00056
O6 -0.00004 0.00051 0.00019
O7 -0.00024 -0.00241 0.00085
O8 0.00000 -0.00042 0.00023
O9 -0.00035 0.00014 -0.00013
O10 0.00025 0.00006 -0.00004
O11 0.00029 -0.00159 0.00073
O12 -0.00002 0.00055 -0.00008
O13 0.00047 0.00148 0.00060
O14 -0.00004 -0.00110 0.00020
O15 -0.00035 -0.00007 0.00022
O16 0.00016 -0.00035 0.00005
O17 -0.32891 0.89984 0.39945
O18 0.00000 0.00068 -0.00022
O19 -0.00059 0.00280 -0.00028
O20 -0.00008 -0.00013 -0.00004
O21 -0.00042 -0.00030 0.00004
O22 0.00033 0.00006 -0.00034
O23 0.00034 0.00004 -0.00036
O24 0.00001 0.00050 -0.00018
O25 0.32914 -0.90233 -0.39829
O26 0.00002 -0.00026 0.00024
O27 -0.00007 0.00001 -0.00032
O28 0.00026 0.00020 -0.00014
O29 -0.00005 -0.00215 -0.00058
O30 0.00005 0.00003 -0.00008
O31 0.00048 0.00062 -0.00085
O32 0.00005 -0.00095 0.00015
O33 -0.00014 0.00009 -0.00016
O34 0.00033 -0.00007 -0.00010
O35 0.00006 0.00235 -0.00100
O36 0.00001 0.00105 -0.00026
Ti1 0.00022 0.00021 -0.00068
Ti2 0.00039 0.00053 -0.00061
Ti3 0.00014 -0.00041 0.00022
Ti4 0.00011 0.00015 0.00040
Ti5 0.00027 -0.00101 -0.00044
Ti6 0.00011 0.00052 0.00007
Ti7 -0.00003 -0.00074 0.00023
Ti8 -0.00049 0.00073 -0.00028
Ti9 -0.00006 -0.00049 0.00092
Ti10 -0.00018 -0.00019 0.00020
Ti11 -0.00009 -0.00021 -0.00018
Ti12 -0.00010 0.00101 0.00010
Xe1 0.00002 0.00007 0.00028
Xe2 0.00006 0.00002 -0.00010
Xe3 0.00003 -0.00001 0.00004
Xe4 0.00007 0.00003 0.00011
Xe5 -0.00003 0.00002 0.00006
Xe6 -0.00007 0.00010 0.00003
Xe7 -0.00002 -0.00001 0.00003
Xe8 -0.00031 0.00053 0.00068
Xe9 -0.00002 -0.00006 0.00008
Xe10 0.00018 0.00036 -0.00056
Xe11 -0.00008 -0.00004 0.00001
Xe12 -0.00059 0.00025 0.00011

O25 moved by 0.00000 -0.01500 -0.00019; energy -115464.658277
O1 -0.00034 0.00178 -0.00073
O2 -0.00012 -0.00027 0.00026
O3 -0.00006 -0.00012 0.00022
O4 0.00025 -0.00029 0.00070
O5 -0.00038 -0.00129 -0.00054
O6 -0.00004 0.00050 0.00019
O7 -0.00024 -0.00233 0.00081
O8 -0.00001 -0.00045 -0.00006
O9 -0.00034 0.00014 -0.00015
O10 0.00024 0.00003 -0.00005
O11 0.00034 -0.00163 0.00077
O12 -0.00002 0.00055 -0.00011
O13 0.00041 0.00131 0.00054
O14 -0.00005 -0.00085 0.00031
O15 -0.00035 -0.00004 0.00021
O16 0.00015 -0.00032 -0.00002
O17 0.29492 -0.83061 -0.35874
O18 0.00000 0.00068 -0.00024
O19 0.00073 0.00207 0.00128
O20 0.00010 -0.00037 0.00014
O21 -0.00041 -0.00032 0.00003
O22 0.00032 0.00007 -0.00027
O23 -0.00116 0.00011 0.00083
O24 0.00001 0.00050 -0.00018
O25 -0.29551 0.83307 0.35721
O26 0.00002 -0.00028 -0.00007
O27 -0.00007 0.00000 -0.00035
O28 0.00027 0.00016 -0.00021
O29 0.00010 -0.00226 0.00004
O30 0.00005 0.00003 -0.00011
O31 0.00010 -0.00067 0.00031
O32 0.00007 -0.00071 0.00026
O33 -0.00014 0.00011 -0.00017
O34 0.00033 -0.00004 -0.00013
O35 0.00006 0.00225 -0.00099
O36 0.00001 0.00105 -0.00028
Ti1 0.00022 0.00024 -0.00065
Ti2 0.00052 0.00050 -0.00082
Ti3 0.00014 -0.00039 0.00029
Ti4 0.00000 0.00052 0.00052
Ti5 0.00027 -0.00103 -0.00042
Ti6 0.00018 0.00021 0.00022
Ti7 -0.00002 -0.00071 0.00024
Ti8 -0.00062 0.00068 -0.00050
Ti9 -0.00006 -0.00050 0.00099
Ti10 -0.00006 0.00016 0.00036
Ti11 -0.00008 -0.00026 -0.00017
Ti12 -0.00018 0.00070 0.00027
Xe1 0.00009 -0.00018 -0.00035
Xe2 0.00005 0.00008 -0.00009
Xe3 0.00003 -0.00001 0.00003
Xe4 0.00002 -0.00009 -0.00012
Xe5 -0.00004 0.00003 0.00005
Xe6 -0.00002 -0.00046 -0.00020
Xe7 -0.00002 0.00000 0.00002
Xe8 0.00023 -0.00039 -0.00075
Xe9 -0.00002 -0.00007 0.00008
Xe10 -0.00017 -0.00039 0.00032
Xe11 -0.00008 -0.00004 -0.00001
Xe12 0.00051 -0.00020 -0.00006

O25 moved by 0.00112 0.00082 0.01494; energy -115464.663212
O1 -0.00026 0.00165 -0.00066
O2 0.00002 -0.00007 0.00019
O3 -0.00006 -0.00011 0.00024
O4 0.00024 -0.00030 0.00070
O5 -0.00042 -0.00142 -0.00056
O6 -0.00004 0.00051 0.00021
O7 -0.00024 -0.00239 0.00084
O8 0.00000 -0.00044 0.00015
O9 -0.00035 0.00014 -0.00012
O10 0.00025 0.00005 -0.00003
O11 0.00030 -0.00160 0.00075
O12 -0.00002 0.00055 -0.00007
O13 0.00045 0.00143 0.00058
O14 -0.00006 -0.00102 0.00025
O15 -0.00035 -0.00006 0.00024
O16 0.00016 -0.00034 0.00004
O17 -0.14533 0.40166 0.17153
O18 0.00000 0.00068 -0.00021
O19 0.00141 0.00173 0.00349
O20 -0.00002 -0.00020 0.00002
O21 -0.00042 -0.00030 0.00005
O22 0.00033 0.00007 -0.00030
O23 -0.00046 -0.00007 0.00039
O24 0.00001 0.00050 -0.00016
O25 0.14489 -0.40207 -0.17854
O26 0.00002 -0.00028 0.00017
O27 -0.00007 0.00000 -0.00031
O28 0.00026 0.00018 -0.00014
O29 0.00004 -0.00143 -0.00032
O30 0.00005 0.00002 -0.00007
O31 -0.00044 0.00006 0.00039
O32 0.00008 -0.00087 0.00019
O33 -0.00014 0.00010 -0.00015
O34 0.00032 -0.00006 -0.00010
O35 0.00006 0.00232 -0.00101
O36 0.00001 0.00105 -0.00025
Ti1 0.00022 0.00022 -0.00071
Ti2 0.00044 0.00051 -0.00072
Ti3 0.00013 -0.00040 0.00021
Ti4 0.00008 0.00027 0.00040
Ti5 0.00027 -0.00102 -0.00046
Ti6 0.00012 0.00043 0.00009
Ti7 -0.00003 -0.00073 0.00020
Ti8 -0.00054 0.00071 -0.00038
Ti9 -0.00006 -0.00049 0.00091
Ti10 -0.00015 -0.00008 0.00019
Ti11 -0.00009 -0.00023 -0.00021
Ti12 -0.00012 0.00092 0.00010
Xe1 0.00005 -0.00002 0.00009
Xe2 0.00005 0.00004 -0.00010
Xe3 0.00003 -0.00001 0.00003
Xe4 0.00077 -0.00001 0.00079
Xe5 -0.00003 0.00002 0.00005
Xe6 -0.00005 0.00002 0.00000
Xe7 -0.00002 0.00000 0.00002
Xe8 -0.00047 0.00097 0.00108
Xe9 -0.00002 -0.00006 0.00008
Xe10 -0.00034 -0.00083 0.00079
Xe11 -0.00008 -0.00004 0.00000
Xe12 -0.00029 0.00011 0.00013

O25 moved by -0.00112 -0.00082 -0.01494; energy -115464.663191
O1 -0.00028 0.00171 -0.00073
O2 -0.00006 -0.00020 0.00019
O3 -0.00006 -0.00012 0.00020
O4 0.00025 -0.00029 0.00068
O5 -0.00040 -0.00135 -0.00054
O6 -0.00004 0.00050 0.00017
O7 -0.00024 -0.00235 0.00082
O8 -0.00001 -0.00043 0.00002
O9 -0.00035 0.00014 -0.00016
O10 0.00024 0.00004 -0.00007
O11 0.00033 -0.00162 0.00075
O12 -0.00002 0.00055 -0.00012
O13 0.00043 0.00136 0.00057
O14 -0.00003 -0.00093 0.00026
O15 -0.00035 -0.00005 0.00020
O16 0.00015 -0.00033 -0.00002
O17 0.14043 -0.39146 -0.17795
O18 0.00000 0.00068 -0.00025
O19 -0.00112 0.00308 -0.00222
O20 0.00004 -0.00030 0.00008
O21 -0.00042 -0.00031 0.00002
O22 0.00032 0.00007 -0.00031
O23 -0.00040 0.00020 0.00011
O24 0.00001 0.00050 -0.00020
O25 -0.14043 0.39192 0.18443
O26 0.00002 -0.00026 0.00000
O27 -0.00007 0.00000 -0.00036
O28 0.00027 0.00017 -0.00021
O29 -0.00001 -0.00293 -0.00025
O30 0.00005 0.00003 -0.00012
O31 0.00101 -0.00009 -0.00092
O32 0.00005 -0.00079 0.00021
O33 -0.00014 0.00011 -0.00018
O34 0.00034 -0.00005 -0.00013
O35 0.00006 0.00228 -0.00098
O36 0.00001 0.00105 -0.00030
Ti1 0.00021 0.00023 -0.00062
Ti2 0.00047 0.00051 -0.00071
Ti3 0.00014 -0.00039 0.00031
Ti4 0.00004 0.00041 0.00052
Ti5 0.00027 -0.00102 -0.00039
Ti6 0.00017 0.00030 0.00021
Ti7 -0.00002 -0.00072 0.00028
Ti8 -0.00057 0.00070 -0.00041
Ti9 -0.00007 -0.00050 0.00100
Ti10 -0.00009 0.00005 0.00037
Ti11 -0.00008 -0.00025 -0.00013
Ti12 -0.00017 0.00079 0.00027
Xe1 0.00007 -0.00009 -0.00014
Xe2 0.00006 0.00005 -0.00009
Xe3 0.00003 -0.00001 0.00004
Xe4 -0.00073 -0.00005 -0.00084
Xe5 -0.00004 0.00003 0.00005
Xe6 -0.00004 -0.00037 -0.00017
Xe7 -0.00001 -0.00001 0.00003
Xe8 0.00041 -0.00089 -0.00120
Xe9 -0.00002 -0.00007 0.00008
Xe10 0.00038 0.00082 -0.00107
Xe11 -0.00008 -0.00004 0.00000
Xe12 0.00021 -0.00005 -0.00007

O26 moved by 0.01500 0.00000 -0.00007; energy -115464.664275
O1 -0.00028 0.00171 -0.00069
O2 -0.00137 0.00035 0.00033
O3 -0.00054 0.00003 0.00045
O4 0.00012 -0.00029 0.00102
O5 -0.00041 -0.00137 -0.00055
O6 0.00009 0.00050 -0.00011
O7 -0.00024 -0.00237 0.00082
O8 0.00354 -0.00053 -0.00008
O9 0.00163 0.00014 -0.00019
O10 0.00652 0.00837 0.00941
O11 0.00032 -0.00164 0.00076
O12 0.00000 0.00106 0.00064
O13 0.00043 0.00136 0.00056
O14 -0.00139 -0.00082 0.00007
O15 -0.00082 -0.00024 0.00048
O16 0.00648 -0.00889 0.00920
O17 -0.00020 0.00037 0.00015
O18 0.00001 0.00016 0.00049
O19 0.00008 0.00242 0.00051
O20 0.00085 -0.00030 0.00001
O21 0.00209 -0.00034 -0.00003
O22 0.00034 0.00008 -0.00066
O23 -0.00040 0.00007 0.00022
O24 0.00019 0.00048 0.00010
O25 0.00004 -0.00036 -0.00032
O26 -0.04857 0.00004 -0.00204
O27 -0.00733 0.00001 -0.00003
O28 0.00663 -0.00853 -0.01014
O29 0.00002 -0.00220 -0.00028
O30 0.00004 -0.00048 -0.00087
O31 0.00027 -0.00002 -0.00026
O32 0.00089 -0.00078 0.00022
O33 0.00237 0.00012 -0.00023
O34 0.00664 0.00893 -0.00992
O35 0.00006 0.00230 -0.00100
O36 -0.00002 0.00159 -0.00102
Ti1 0.00054 0.00308 0.00041
Ti2 0.00159 0.00031 -0.00071
Ti3 -0.00021 -0.00037 -0.00384
Ti4 -0.01147 0.00050 0.00058
Ti5 0.00061 -0.00389 0.00056
Ti6 -0.01137 0.00022 0.00034
Ti7 0.00002 -0.00342 -0.00077
Ti8 -0.00161 0.00073 -0.00030
Ti9 -0.00020 -0.00057 0.00518
Ti10 0.02148 0.00233 0.00166
Ti11 -0.00006 0.00249 -0.00111
Ti12 0.02145 -0.00130 0.00216
Xe1 0.00006 -0.00005 -0.00002
Xe2 0.00003 0.00001 -0.00015
Xe3 0.00003 -0.00001 0.00003
Xe4 0.00047 -0.00043 0.00085
Xe5 -0.00003 0.00003 0.00006
Xe6 -0.00004 -0.00018 -0.00009
Xe7 -0.00002 0.00000 0.00003
Xe8 -0.00004 0.00002 -0.00003
Xe9 -0.00001 -0.00006 0.00008
Xe10 0.00091 -0.00044 -0.00196
Xe11 -0.00008 -0.00004 0.00000
Xe12 -0.00005 0.00003 0.00003

O26 moved by -0.01500 0.00000 0.00007; energy -115464.664275
O1 -0.00025 0.00166 -0.00070
O2 0.00133 -0.00051 -0.00001
O3 0.00042 -0.00009 0.00022
O4 0.00031 -0.00031 0.00036
O5 -0.00041 -0.00137 -0.00055
O6 -0.00019 0.00050 0.00049
O7 -0.00024 -0.00237 0.00082
O8 -0.00355 -0.00033 0.00021
O9 -0.00233 0.00014 -0.00011
O10 -0.00614 -0.00848 -0.00976
O11 0.00031 -0.00158 0.00074
O12 -0.00004 0.00004 -0.00085
O13 0.00043 0.00137 0.00056
O14 0.00130 -0.00126 0.00038
O15 0.00012 -0.00004 0.00018
O16 -0.00628 0.00842 -0.00943
O17 -0.00021 0.00034 0.00019
O18 0.00000 0.00120 -0.00096
O19 0.00008 0.00243 0.00052
O20 -0.00082 -0.00024 0.00008
O21 -0.00293 -0.00030 0.00006
O22 0.00036 0.00005 0.00004
O23 -0.00041 0.00007 0.00024
O24 -0.00014 0.00051 -0.00046
O25 0.00001 -0.00036 -0.00033
O26 0.04849 -0.00052 -0.00059
O27 0.00719 0.00000 -0.00040
O28 -0.00600 0.00869 0.00952
O29 0.00002 -0.00221 -0.00028
O30 0.00005 0.00055 0.00066
O31 0.00028 -0.00001 -0.00027
O32 -0.00077 -0.00085 0.00017
O33 -0.00266 0.00011 -0.00014
O34 -0.00587 -0.00884 0.00944
O35 0.00006 0.00230 -0.00100
O36 0.00002 0.00052 0.00047
Ti1 0.00003 -0.00256 -0.00173
Ti2 -0.00067 0.00071 -0.00070
Ti3 0.00041 -0.00043 0.00439
Ti4 0.01159 0.00023 0.00038
Ti5 0.00006 0.00178 -0.00141
Ti6 0.01166 0.00044 0.00002
Ti7 -0.00020 0.00204 0.00125
Ti8 0.00051 0.00068 -0.00042
Ti9 0.00014 -0.00043 -0.00323
Ti10 -0.02166 -0.00042 0.00049
Ti11 -0.00024 -0.00303 0.00077
Ti12 -0.02170 0.00102 -0.00024
Xe1 0.00006 -0.00005 -0.00002
Xe2 0.00008 0.00008 -0.00004
Xe3 0.00003 -0.00001 0.00003
Xe4 -0.00040 0.00037 -0.00086
Xe5 -0.00003 0.00003 0.00006
Xe6 -0.00005 -0.00017 -0.00007
Xe7 -0.00002 0.00000 0.00003
Xe8 -0.00004 0.00009 -0.00007
Xe9 -0.00002 -0.00006 0.00008
Xe10 -0.00090 0.00041 0.00174
Xe11 -0.00008 -0.00004 0.00000
Xe12 -0.00004 0.00003 0.00003

O26 moved by 0.00000 0.01500 0.00019; energy -115464.662137
O1 -0.00025 0.00161 -0.00069
O2 -0.00045 0.07543 -0.00232
O3 0.00005 0.02509 0.02508
O4 0.00035 0.00721 0.00080
O5 -0.00041 -0.00137 -0.00055
O6 -0.00002 0.01528 0.00035
O7 -0.00024 -0.00237 0.00083
O8 0.00009 -0.01789 -0.00008
O9 -0.00039 -0.00823 -0.00027
O10 0.03414 0.00093 0.01727
O11 0.00031 -0.00153 0.00075
O12 0.00050 -0.00517 0.00141
O13 0.00043 0.00136 0.00055
O14 -0.00022 0.07530 0.00486
O15 -0.00047 0.02618 -0.02443
O16 -0.03396 0.00059 -0.01710
O17 -0.00021 0.00032 0.00019
O18 -0.00054 -0.00507 -0.00188
O19 0.00008 0.00245 0.00052
O20 -0.00001 0.00873 0.00084
O21 -0.00042 0.00401 0.00071
O22 0.00021 0.00756 -0.00026
O23 -0.00040 0.00007 0.00023
O24 0.00000 0.01520 -0.00001
O25 -0.00001 -0.00035 -0.00033
O26 0.00029 -0.33354 0.00489
O27 -0.00010 -0.02096 -0.00018
O28 -0.03340 0.00116 0.01748
O29 0.00002 -0.00221 -0.00028
O30 -0.00046 -0.00569 0.00141
O31 0.00027 -0.00001 -0.00026
O32 0.00004 0.00809 -0.00028
O33 -0.00010 0.00440 -0.00070
O34 0.03451 0.00125 -0.01792
O35 0.00006 0.00230 -0.00100
O36 0.00052 -0.00473 -0.00194
Ti1 0.01028 -0.01226 -0.01345
Ti2 -0.00009 -0.07986 -0.00159
Ti3 0.00008 0.02219 0.00052
Ti4 -0.00003 0.00724 0.01098
Ti5 -0.00995 -0.01376 0.01217
Ti6 -0.00010 0.00770 -0.01039
Ti7 -0.01021 -0.01319 -0.01244
Ti8 -0.00046 -0.01563 -0.00068
Ti9 0.00001 0.02210 0.00119
Ti10 0.00169 0.09919 0.06884
Ti11 0.01027 -0.01285 0.01226
Ti12 -0.00040 0.11367 -0.07506
Xe1 0.00006 -0.00005 -0.00002
Xe2 -0.00008 -0.00006 -0.00024
Xe3 0.00003 0.00000 0.00002
Xe4 -0.00018 0.00036 -0.00060
Xe5 -0.00003 0.00003 0.00003
Xe6 -0.00003 -0.00017 -0.00008
Xe7 -0.00001 0.00000 0.00003
Xe8 -0.00002 -0.00003 -0.00006
Xe9 -0.00002 -0.00007 0.00009
Xe10 -0.00039 0.00001 0.00071
Xe11 -0.00008 -0.00004 0.00001
Xe12 -0.00004 0.00003 0.00002

O26 moved by 0.00000 -0.01500 -0.00019; energy -115464.662145
O1 -0.00028 0.00176 -0.00070
O2 0.00040 -0.07650 0.00282
O3 -0.00017 -0.02563 -0.02511
O4 0.00031 -0.00780 0.00054
O5 -0.00041 -0.00138 -0.00055
O6 -0.00004 -0.01428 0.00000
O7 -0.00024 -0.00236 0.00082
O8 -0.00010 0.01703 0.00038
O9 -0.00030 0.00851 -0.00001
O10 -0.03397 -0.00061 -0.01731
O11 0.00033 -0.00169 0.00075
O12 -0.00054 0.00638 -0.00162
O13 0.00043 0.00137 0.00056
O14 0.00014 -0.07648 -0.00420
O15 -0.00022 -0.02596 0.02440
O16 0.03395 -0.00150 0.01717
O17 -0.00021 0.00039 0.00015
O18 0.00054 0.00634 0.00140
O19 0.00008 0.00241 0.00051
O20 0.00003 -0.00915 -0.00070
O21 -0.00041 -0.00459 -0.00061
O22 0.00027 -0.00743 -0.00039
O23 -0.00041 0.00007 0.00023
O24 0.00001 -0.01421 -0.00038
O25 0.00005 -0.00037 -0.00032
O26 0.00000 0.33274 0.01353
O27 -0.00004 0.02096 0.00020
O28 0.03425 -0.00056 -0.01779
O29 0.00002 -0.00219 -0.00028
O30 0.00055 0.00585 -0.00162
O31 0.00028 -0.00002 -0.00026
O32 0.00008 -0.00984 0.00072
O33 -0.00018 -0.00422 0.00040
O34 -0.03353 -0.00161 0.01773
O35 0.00006 0.00229 -0.00099
O36 -0.00052 0.00674 0.00138
Ti1 -0.00998 0.01260 0.01218
Ti2 0.00101 0.08088 0.00048
Ti3 0.00003 -0.02299 -0.00010
Ti4 0.00015 -0.00675 -0.01021
Ti5 0.01036 0.01183 -0.01296
Ti6 0.00038 -0.00679 0.01056
Ti7 0.01029 0.01162 0.01298
Ti8 -0.00064 0.01704 -0.00021
Ti9 0.00003 -0.02310 0.00062
Ti10 -0.00205 -0.11045 -0.07768
Ti11 -0.01031 0.01248 -0.01253
Ti12 -0.00002 -0.10045 0.06632
Xe1 0.00006 -0.00005 -0.00002
Xe2 0.00018 0.00015 0.00004
Xe3 0.00003 -0.00001 0.00005
Xe4 0.00025 -0.00042 0.00056
Xe5 -0.00003 0.00002 0.00008
Xe6 -0.00006 -0.00018 -0.00008
Xe7 -0.00002 0.00000 0.00003
Xe8 -0.00005 0.00014 -0.00004
Xe9 -0.00002 -0.00006 0.00007
Xe10 0.00042 -0.00005 -0.00098
Xe11 -0.00008 -0.00004 -0.00001
Xe12 -0.00005 0.00004 0.00003

O26 moved by 0.00112 0.00082 0.01494; energy -115464.662447
O1 -0.00031 0.00176 -0.00072
O2 -0.00004 0.00870 -0.01183
O3 -0.00007 0.00445 0.00398
O4 -0.00130 0.00022 -0.00048
O5 -0.00041 -0.00138 -0.00054
O6 -0.00031 0.00149 0.00069
O7 -0.00023 -0.00235 0.00083
O8 0.00036 -0.00153 -0.00521
O9 -0.00022 -0.00039 -0.00213
O10 0.00947 0.00284 0.00082
O11 0.00034 -0.00169 0.00079
O12 0.00075 0.00177 0.00051
O13 0.00044 0.00137 0.00058
O14 -0.00024 0.00071 -0.01142
O15 -0.00039 -0.00124 0.00060
O16 0.00482 -0.00304 -0.00137
O17 -0.00016 0.00017 0.00013
O18 0.00071 -0.00130 0.00012
O19 0.00006 0.00243 0.00052
O20 0.00009 -0.00026 -0.00257
O21 -0.00025 0.00025 -0.00128
O22 0.00185 0.00058 -0.00157
O23 -0.00041 0.00007 0.00024
O24 0.00031 0.00145 0.00036
O25 -0.00001 -0.00021 -0.00025
O26 -0.00574 -0.01775 -0.29120
O27 -0.00032 -0.00179 0.03484
O28 -0.00807 0.00192 -0.00039
O29 0.00004 -0.00220 -0.00028
O30 -0.00072 0.00117 0.00042
O31 0.00029 -0.00001 -0.00027
O32 0.00009 0.00041 -0.00244
O33 0.00004 0.00015 -0.00157
O34 -0.00352 -0.00159 -0.00283
O35 0.00006 0.00228 -0.00098
O36 -0.00071 -0.00086 -0.00002
Ti1 0.00303 -0.00178 -0.00138
Ti2 0.00046 -0.00490 0.00136
Ti3 -0.00761 0.00110 -0.00130
Ti4 -0.00076 0.00269 0.00967
Ti5 0.00167 -0.00073 0.00060
Ti6 -0.00073 -0.00129 0.00792
Ti7 -0.00283 -0.00308 -0.00057
Ti8 -0.00057 -0.00041 0.00433
Ti9 0.00763 0.00103 -0.00009
Ti10 0.00276 0.13208 0.14118
Ti11 -0.00146 0.00048 0.00072
Ti12 0.00329 -0.12172 0.12878
Xe1 0.00006 -0.00006 -0.00003
Xe2 -0.00014 -0.00008 -0.00029
Xe3 0.00002 0.00001 0.00002
Xe4 0.00053 -0.00049 0.00098
Xe5 -0.00003 0.00002 0.00006
Xe6 -0.00006 -0.00017 -0.00010
Xe7 -0.00002 0.00001 0.00002
Xe8 0.00005 0.00013 -0.00020
Xe9 -0.00002 -0.00007 0.00007
Xe10 -0.00136 0.00056 0.00222
Xe11 -0.00009 -0.00003 -0.00001
Xe12 -0.00004 0.00004 -0.00002

O26 moved by -0.00112 -0.00082 -0.01494; energy -115464.662417
O1 -0.00023 0.00161 -0.00067
O2 -0.00001 -0.00910 0.01243
O3 -0.00005 -0.00470 -0.00354
O4 0.00180 -0.00082 0.00185
O5 -0.00041 -0.00136 -0.00056
O6 0.00023 -0.00051 -0.00031
O7 -0.00025 -0.00239 0.00081
O8 -0.00037 0.00070 0.00540
O9 -0.00048 0.00068 0.00187
O10 -0.00907 -0.00275 -0.00090
O11 0.00030 -0.00153 0.00071
O12 -0.00081 -0.00067 -0.00070
O13 0.00042 0.00135 0.00054
O14 0.00015 -0.00282 0.01205
O15 -0.00031 0.00106 -0.00007
O16 -0.00446 0.00235 0.00147
O17 -0.00025 0.00053 0.00020
O18 -0.00072 0.00269 -0.00057
O19 0.00010 0.00243 0.00051
O20 -0.00006 -0.00023 0.00266
O21 -0.00058 -0.00087 0.00135
O22 -0.00121 -0.00046 0.00094
O23 -0.00040 0.00007 0.00022
O24 -0.00029 -0.00049 -0.00071
O25 0.00006 -0.00051 -0.00040
O26 0.00553 0.01961 0.29697
O27 0.00019 0.00187 -0.03677
O28 0.00868 -0.00153 0.00008
O29 0.00000 -0.00221 -0.00028
O30 0.00082 -0.00111 -0.00061
O31 0.00027 -0.00002 -0.00026
O32 0.00003 -0.00212 0.00284
O33 -0.00032 0.00004 0.00125
O34 0.00411 0.00143 0.00271
O35 0.00006 0.00232 -0.00102
O36 0.00073 0.00300 -0.00051
Ti1 -0.00260 0.00225 0.00004
Ti2 0.00045 0.00607 -0.00274
Ti3 0.00799 -0.00194 0.00174
Ti4 0.00088 -0.00207 -0.00877
Ti5 -0.00110 -0.00128 -0.00151
Ti6 0.00101 0.00204 -0.00757
Ti7 0.00278 0.00166 0.00104
Ti8 -0.00053 0.00185 -0.00509
Ti9 -0.00787 -0.00207 0.00192
Ti10 -0.00284 -0.14045 -0.14400
Ti11 0.00125 -0.00093 -0.00112
Ti12 -0.00341 0.12956 -0.12993
Xe1 0.00005 -0.00005 -0.00001
Xe2 0.00025 0.00017 0.00009
Xe3 0.00003 -0.00002 0.00005
Xe4 -0.00044 0.00042 -0.00098
Xe5 -0.00004 0.00003 0.00005
Xe6 -0.00003 -0.00017 -0.00007
Xe7 -0.00001 -0.00001 0.00004
Xe8 -0.00013 -0.00002 0.00010
Xe9 -0.00002 -0.00006 0.00009
Xe10 0.00133 -0.00058 -0.00241
Xe11 -0.00008 -0.00005 0.00001
Xe12 -0.00005 0.00003 0.00008

O27 moved by 0.01500 0.00000 -0.00007; energy -115464.662066
O1 -0.00027 0.00169 -0.00069
O2 -0.00046 0.00027 0.00016
O3 -0.01028 0.00003 0.00042
O4 0.00027 -0.00033 0.00445
O5 -0.00041 -0.00137 -0.00055
O6 -0.00007 0.00054 -0.00133
O7 -0.00023 -0.00237 0.00082
O8 0.00199 -0.00039 0.00012
O9 0.07212 0.00013 -0.00021
O10 0.03264 0.02465 -0.02002
O11 0.00032 -0.00161 0.00075
O12 0.00648 0.03389 0.00676
O13 0.00043 0.00136 0.00056
O14 -0.00051 -0.00139 0.00020
O15 -0.01051 -0.00019 0.00040
O16 0.03263 -0.02453 -0.02048
O17 -0.00021 0.00035 0.00017
O18 0.00638 -0.03282 0.00579
O19 0.00008 0.00243 0.00052
O20 0.00253 -0.00026 0.00007
O21 0.01241 -0.00034 0.00004
O22 0.00051 0.00012 -0.00389
O23 -0.00040 0.00007 0.00023
O24 0.00002 0.00041 0.00138
O25 0.00002 -0.00036 -0.00033
O26 -0.00724 -0.00028 -0.00006
O27 -0.34306 0.00033 0.00427
O28 0.03310 -0.02521 0.02005
O29 0.00002 -0.00220 -0.00028
O30 0.00631 -0.03432 -0.00720
O31 0.00028 -0.00001 -0.00026
O32 0.00256 -0.00086 0.00022
O33 0.01269 0.00010 -0.00016
O34 0.03247 0.02446 0.02051
O35 0.00006 0.00230 -0.00100
O36 0.00631 0.03561 -0.00649
Ti1 0.00001 0.02002 -0.01144
Ti2 0.00637 0.00055 -0.00099
Ti3 0.04431 -0.00098 0.02566
Ti4 -0.02371 0.00032 0.00041
Ti5 -0.00001 -0.02045 -0.01185
Ti6 -0.02340 0.00029 0.00018
Ti7 -0.00042 -0.02016 0.01056
Ti8 -0.00625 0.00074 -0.00042
Ti9 0.05453 0.00008 -0.02855
Ti10 0.03011 -0.00094 0.00045
Ti11 -0.00052 0.01891 0.01067
Ti12 0.03007 0.00188 0.00057
Xe1 0.00005 -0.00005 -0.00001
Xe2 0.00006 0.00005 -0.00011
Xe3 -0.00001 -0.00001 0.00003
Xe4 0.00003 -0.00002 -0.00003
Xe5 -0.00001 0.00002 0.00005
Xe6 -0.00004 -0.00017 -0.00008
Xe7 -0.00001 0.00000 0.00002
Xe8 -0.00003 0.00005 -0.00004
Xe9 0.00004 -0.00006 0.00008
Xe10 -0.00001 0.00000 -0.00009
Xe11 0.00000 -0.00004 0.00000
Xe12 -0.00004 0.00003 0.00003

O27 moved by -0.01500 0.00000 0.00007; energy -115464.662068
O1 -0.00027 0.00169 -0.00069
O2 0.00041 0.00027 0.00014
O3 0.01016 0.00001 0.00031
O4 0.00003 -0.00026 -0.00290
O5 -0.00041 -0.00137 -0.00056
O6 -0.00004 0.00046 0.00174
O7 -0.00024 -0.00236 0.00083
O8 -0.00200 -0.00047 0.00014
O9 -0.07281 0.00014 0.00034
O10 -0.03217 -0.02512 0.02044
O11 0.00032 -0.00161 0.00075
O12 -0.00644 -0.03379 -0.00715
O13 0.00043 0.00136 0.00055
O14 0.00043 -0.00138 0.00021
O15 0.00981 -0.00019 0.00032
O16 -0.03234 0.02440 0.02102
O17 -0.00021 0.00035 0.00017
O18 -0.00630 0.03518 -0.00641
O19 0.00008 0.00243 0.00051
O20 -0.00250 -0.00026 0.00008
O21 -0.01324 -0.00030 0.00015
O22 0.00033 0.00000 0.00345
O23 -0.00040 0.00007 0.00023
O24 0.00003 0.00058 -0.00171
O25 0.00002 -0.00036 -0.00033
O26 0.00728 -0.00024 -0.00034
O27 0.34295 -0.00043 0.00120
O28 -0.03253 0.02501 -0.01989
O29 0.00002 -0.00220 -0.00028
O30 -0.00630 0.03338 0.00681
O31 0.00027 -0.00001 -0.00026
O32 -0.00244 -0.00078 0.00025
O33 -0.01297 0.00013 -0.00004
O34 -0.03179 -0.02404 -0.02022
O35 0.00006 0.00229 -0.00099
O36 -0.00638 -0.03250 0.00578
Ti1 0.00069 -0.01925 0.00961
Ti2 -0.00546 0.00048 -0.00094
Ti3 -0.05451 0.00025 -0.02865
Ti4 0.02382 0.00040 0.00035
Ti5 0.00082 0.01811 0.01049
Ti6 0.02369 0.00039 -0.00003
Ti7 0.00009 0.01903 -0.01057
Ti8 0.00515 0.00068 -0.00045
Ti9 -0.04421 -0.00102 0.02686
Ti10 -0.03035 -0.00102 0.00080
Ti11 0.00007 -0.01968 -0.01151
Ti12 -0.03036 0.00173 0.00055
Xe1 0.00006 -0.00005 -0.00003
Xe2 0.00005 0.00005 -0.00008
Xe3 0.00006 -0.00001 0.00004
Xe4 0.00004 -0.00004 0.00000
Xe5 -0.00006 0.00003 0.00006
Xe6 -0.00005 -0.00017 -0.00008
Xe7 -0.00002 0.00000 0.00004
Xe8 -0.00004 0.00006 -0.00006
Xe9 -0.00007 -0.00007 0.00008
Xe10 0.00003 -0.00004 -0.00017
Xe11 -0.00016 -0.00004 0.00000
Xe12 -0.00004 0.00003 0.00003

O27 moved by 0.00000 0.01500 0.00019; energy -115464.663720
O1 -0.00027 0.00168 -0.00069
O2 -0.00008 0.02568 -0.00237
O3 -0.00006 0.01403 0.00015
O4 0.00028 0.00314 0.00074
O5 -0.00041 -0.00135 -0.00055
O6 -0.00004 0.00801 0.00027
O7 -0.00024 -0.00237 0.00083
O8 -0.00001 -0.00883 -0.00003
O9 -0.00037 -0.00147 -0.00029
O10 0.02465 0.00923 -0.00823
O11 0.00032 -0.00160 0.00075
O12 0.00857 0.00152 0.00206
O13 0.00043 0.00134 0.00055
O14 -0.00014 0.02491 0.00354
O15 -0.00036 0.01425 0.00058
O16 -0.02475 0.00868 0.00848
O17 -0.00021 0.00035 0.00017
O18 -0.00882 0.00179 -0.00249
O19 0.00008 0.00243 0.00052
O20 -0.00001 0.00409 -0.00016
O21 -0.00044 0.00190 -0.00066
O22 0.00029 0.00349 -0.00029
O23 -0.00040 0.00007 0.00023
O24 0.00002 0.00799 -0.00009
O25 0.00002 -0.00036 -0.00032
O26 0.00002 -0.02122 -0.00022
O27 0.00017 -0.12258 -0.00256
O28 -0.02440 0.00948 -0.00815
O29 0.00002 -0.00221 -0.00028
O30 -0.00851 0.00100 0.00213
O31 0.00027 -0.00001 -0.00026
O32 0.00004 0.00344 0.00051
O33 -0.00014 0.00227 0.00060
O34 0.02507 0.00899 0.00809
O35 0.00006 0.00230 -0.00100
O36 0.00882 0.00213 -0.00263
Ti1 0.00423 -0.00972 -0.00402
Ti2 0.00031 -0.02323 -0.00098
Ti3 0.00034 0.03089 0.00083
Ti4 0.00008 0.00543 0.00462
Ti5 -0.00376 -0.01096 0.00268
Ti6 0.00015 0.00569 -0.00378
Ti7 -0.00407 -0.01065 -0.00304
Ti8 -0.00051 -0.00737 -0.00050
Ti9 -0.00021 0.03081 0.00151
Ti10 0.00010 -0.00223 0.01525
Ti11 0.00397 -0.01017 0.00288
Ti12 0.00001 -0.00059 -0.01408
Xe1 0.00006 -0.00005 -0.00002
Xe2 0.00005 0.00004 -0.00010
Xe3 0.00003 0.00000 -0.00001
Xe4 0.00005 -0.00003 0.00002
Xe5 -0.00003 0.00004 0.00008
Xe6 -0.00004 -0.00017 -0.00008
Xe7 -0.00001 0.00000 0.00003
Xe8 -0.00003 0.00005 -0.00006
Xe9 -0.00002 -0.00008 0.00009
Xe10 0.00002 -0.00001 -0.00016
Xe11 -0.00008 0.00002 -0.00006
Xe12 -0.00004 0.00003 0.00003

O27 moved by 0.00000 -0.01500 -0.00019; energy -115464.663719
O1 -0.00027 0.00169 -0.00069
O2 0.00003 -0.02629 0.00281
O3 -0.00006 -0.01463 0.00018
O4 0.00030 -0.00373 0.00060
O5 -0.00041 -0.00139 -0.00056
O6 -0.00002 -0.00702 0.00009
O7 -0.00023 -0.00236 0.00082
O8 0.00000 0.00798 0.00018
O9 -0.00033 0.00175 -0.00027
O10 -0.02452 -0.00911 0.00818
O11 0.00032 -0.00161 0.00075
O12 -0.00870 -0.00022 -0.00232
O13 0.00044 0.00138 0.00056
O14 0.00005 -0.02655 -0.00295
O15 -0.00034 -0.01399 -0.00025
O16 0.02470 -0.00939 -0.00841
O17 -0.00021 0.00036 0.00017
O18 0.00873 -0.00061 0.00195
O19 0.00008 0.00243 0.00051
O20 0.00003 -0.00454 0.00024
O21 -0.00040 -0.00249 0.00071
O22 0.00028 -0.00336 -0.00037
O23 -0.00041 0.00007 0.00023
O24 -0.00001 -0.00700 -0.00028
O25 0.00003 -0.00036 -0.00033
O26 0.00002 0.02070 0.00023
O27 -0.00034 0.12265 -0.00150
O28 0.02529 -0.00909 0.00785
O29 0.00002 -0.00220 -0.00028
O30 0.00869 -0.00074 -0.00240
O31 0.00028 -0.00001 -0.00026
O32 0.00008 -0.00516 -0.00012
O33 -0.00014 -0.00209 -0.00094
O34 -0.02404 -0.00914 -0.00827
O35 0.00006 0.00229 -0.00099
O36 -0.00872 -0.00021 0.00200
Ti1 -0.00387 0.01000 0.00280
Ti2 0.00060 0.02425 -0.00034
Ti3 0.00039 -0.03170 0.00000
Ti4 0.00004 -0.00486 -0.00359
Ti5 0.00422 0.00909 -0.00341
Ti6 0.00014 -0.00486 0.00421
Ti7 0.00410 0.00903 0.00364
Ti8 -0.00060 0.00879 -0.00027
Ti9 -0.00037 -0.03182 0.00072
Ti10 -0.00034 0.00125 -0.01328
Ti11 -0.00407 0.00986 -0.00310
Ti12 -0.00028 0.00319 0.01585
Xe1 0.00006 -0.00005 -0.00002
Xe2 0.00006 0.00005 -0.00009
Xe3 0.00003 -0.00001 0.00008
Xe4 0.00003 -0.00003 -0.00005
Xe5 -0.00004 0.00001 0.00003
Xe6 -0.00005 -0.00017 -0.00008
Xe7 -0.00002 0.00000 0.00003
Xe8 -0.00004 0.00006 -0.00004
Xe9 -0.00002 -0.00005 0.00007
Xe10 0.00000 -0.00003 -0.00009
Xe11 -0.00008 -0.00010 0.00006
Xe12 -0.00005 0.00003 0.00003

O27 moved by 0.00112 0.00082 0.01494; energy -115464.663342
O1 -0.00028 0.00168 -0.00068
O2 0.00005 -0.02353 0.00184
O3 -0.00081 0.00126 -0.00981
O4 0.00390 -0.00002 -0.00442
O5 -0.00040 -0.00135 -0.00053
O6 0.00031 0.00100 -0.00115
O7 -0.00024 -0.00237 0.00083
O8 0.00016 -0.00095 -0.00191
O9 0.00455 0.00025 -0.01686
O10 -0.01605 -0.00566 -0.00718
O11 0.00032 -0.00160 0.00076
O12 0.01041 0.02014 -0.00013
O13 0.00045 0.00140 0.00058
O14 -0.00027 0.02561 0.00291
O15 -0.00111 0.00076 -0.00981
O16 -0.01961 0.00679 -0.00588
O17 -0.00021 0.00034 0.00018
O18 0.00946 -0.01897 -0.00104
O19 0.00006 0.00245 0.00052
O20 0.00021 -0.00052 -0.00134
O21 0.00045 0.00063 -0.00527
O22 -0.00336 0.00038 -0.00590
O23 -0.00040 0.00007 0.00022
O24 -0.00034 0.00098 -0.00129
O25 0.00002 -0.00034 -0.00030
O26 -0.00019 -0.00211 0.03665
O27 -0.02456 -0.00518 -0.17224
O28 0.02113 -0.00909 -0.00473
O29 0.00003 -0.00219 -0.00028
O30 -0.00950 0.01496 -0.00100
O31 0.00029 -0.00001 -0.00027
O32 0.00018 0.00002 -0.00113
O33 0.00073 -0.00041 -0.00541
O34 0.02436 0.01049 -0.00326
O35 0.00006 0.00232 -0.00098
O36 -0.00863 -0.01394 -0.00185
Ti1 -0.00120 -0.00834 0.01238
Ti2 0.00096 -0.00123 0.01748
Ti3 0.01449 0.00115 0.04023
Ti4 -0.00156 -0.00376 0.00645
Ti5 -0.00168 0.00595 0.01332
Ti6 -0.00145 0.00501 0.00576
Ti7 0.00147 -0.01203 0.01472
Ti8 -0.00093 0.00013 0.00427
Ti9 -0.00751 0.00106 0.03736
Ti10 0.00196 0.03666 0.02848
Ti11 0.00196 0.00939 0.01503
Ti12 0.00257 -0.03707 0.02495
Xe1 0.00005 -0.00006 -0.00003
Xe2 0.00002 0.00004 -0.00013
Xe3 0.00002 0.00002 0.00001
Xe4 0.00001 -0.00003 -0.00003
Xe5 -0.00003 0.00002 0.00009
Xe6 -0.00005 -0.00018 -0.00009
Xe7 -0.00002 0.00000 0.00002
Xe8 -0.00002 0.00007 -0.00005
Xe9 -0.00001 -0.00007 0.00008
Xe10 0.00002 -0.00001 -0.00012
Xe11 -0.00008 0.00002 -0.00007
Xe12 -0.00004 0.00004 0.00001

O27 moved by -0.00112 -0.00082 -0.01494; energy -115464.663381
O1 -0.00026 0.00169 -0.00070
O2 -0.00008 0.02298 -0.00136
O3 0.00070 -0.00141 0.01020
O4 -0.00337 -0.00057 0.00578
O5 -0.00041 -0.00137 -0.00056
O6 -0.00038 0.00000 0.00153
O7 -0.00024 -0.00235 0.00081
O8 -0.00016 0.00008 0.00206
O9 -0.00545 0.00002 0.01649
O10 0.01664 0.00583 0.00691
O11 0.00032 -0.00160 0.00074
O12 -0.01065 -0.01926 -0.00010
O13 0.00043 0.00136 0.00055
O14 0.00019 -0.02712 -0.00225
O15 0.00043 -0.00093 0.01018
O16 0.01993 -0.00751 0.00573
O17 -0.00021 0.00036 0.00016
O18 -0.00961 0.02052 0.00056
O19 0.00010 0.00244 0.00052
O20 -0.00018 0.00007 0.00142
O21 -0.00130 -0.00123 0.00536
O22 0.00397 -0.00025 0.00527
O23 -0.00040 0.00007 0.00022
O24 0.00036 0.00001 0.00093
O25 0.00003 -0.00037 -0.00035
O26 0.00021 0.00149 -0.03496
O27 0.02523 0.00485 0.16562
O28 -0.02060 0.00945 0.00420
O29 0.00000 -0.00221 -0.00029
O30 0.00973 -0.01494 0.00081
O31 0.00027 -0.00002 -0.00026
O32 -0.00006 -0.00174 0.00152
O33 -0.00104 0.00061 0.00509
O34 -0.02358 -0.01054 0.00287
O35 0.00005 0.00228 -0.00101
O36 0.00873 0.01605 0.00132
Ti1 0.00167 0.00871 -0.01374
Ti2 -0.00006 0.00221 -0.01873
Ti3 -0.01499 -0.00190 -0.03934
Ti4 0.00167 0.00439 -0.00551
Ti5 0.00225 -0.00790 -0.01418
Ti6 0.00173 -0.00423 -0.00544
Ti7 -0.00155 0.01059 -0.01434
Ti8 -0.00016 0.00129 -0.00507
Ti9 0.00752 -0.00203 -0.03488
Ti10 -0.00224 -0.03773 -0.02600
Ti11 -0.00216 -0.00985 -0.01546
Ti12 -0.00288 0.03998 -0.02230
Xe1 0.00006 -0.00005 -0.00002
Xe2 0.00009 0.00006 -0.00006
Xe3 0.00004 -0.00004 0.00005
Xe4 0.00006 -0.00002 0.00000
Xe5 -0.00004 0.00003 0.00002
Xe6 -0.00004 -0.00016 -0.00008
Xe7 -0.00001 -0.00001 0.00004
Xe8 -0.00005 0.00004 -0.00005
Xe9 -0.00002 -0.00006 0.00008
Xe10 0.00000 -0.00003 -0.00013
Xe11 -0.00008 -0.00010 0.00008
Xe12 -0.00005 0.00002 0.00005

O28 moved by 0.01500 0.00000 -0.00007; energy -115464.662066
O1 -0.00027 0.00170 -0.00069
O2 0.00643 0.03339 -0.00588
O3 0.03242 0.02398 0.02044
O4 -0.00993 -0.00015 0.00058
O5 -0.00041 -0.00137 -0.00055
O6 -0.00048 0.00091 0.00023
O7 -0.00024 -0.00237 0.00082
O8 0.00641 0.03395 0.00716
O9 0.03182 0.02527 -0.02049
O10 0.07279 0.00005 -0.00060
O11 0.00032 -0.00161 0.00075
O12 0.00197 0.00060 -0.00014
O13 0.00043 0.00136 0.00056
O14 -0.00002 -0.00099 -0.00130
O15 -0.00012 -0.00009 0.00380
O16 0.01298 -0.00034 -0.00011
O17 -0.00021 0.00036 0.00016
O18 0.00251 0.00067 -0.00026
O19 0.00008 0.00243 0.00051
O20 0.00634 -0.03478 0.00624
O21 0.03218 -0.02515 -0.02105
O22 0.01315 0.00003 -0.00043
O23 -0.00040 0.00007 0.00023
O24 0.00252 0.00047 -0.00023
O25 0.00002 -0.00036 -0.00033
O26 0.00638 -0.03358 -0.00685
O27 0.03273 -0.02480 0.01929
O28 -0.34344 0.00058 -0.00180
O29 0.00002 -0.00220 -0.00028
O30 -0.00725 0.00000 0.00020
O31 0.00027 -0.00001 -0.00026
O32 0.00007 -0.00088 0.00173
O33 -0.00015 0.00016 -0.00393
O34 -0.00984 -0.00019 -0.00021
O35 0.00006 0.00229 -0.00099
O36 -0.00044 0.00063 -0.00023
Ti1 0.03045 -0.00070 -0.00110
Ti2 -0.00012 -0.01862 -0.01155
Ti3 -0.02352 -0.00048 0.00042
Ti4 0.05514 -0.00006 0.02961
Ti5 0.00619 -0.00099 -0.00020
Ti6 -0.00007 -0.01935 0.01101
Ti7 -0.02372 -0.00074 0.00049
Ti8 -0.00074 0.02018 0.01090
Ti9 0.03014 0.00056 0.00036
Ti10 0.04407 0.00027 -0.02567
Ti11 -0.00579 -0.00021 -0.00010
Ti12 -0.00071 0.02028 -0.01009
Xe1 0.00006 -0.00005 -0.00002
Xe2 0.00012 0.00005 -0.00010
Xe3 0.00003 -0.00001 0.00005
Xe4 0.00011 -0.00003 -0.00002
Xe5 -0.00004 0.00004 0.00008
Xe6 -0.00005 -0.00017 -0.00009
Xe7 -0.00002 0.00000 0.00003
Xe8 -0.00001 0.00006 -0.00005
Xe9 -0.00001 -0.00007 0.00007
Xe10 0.00003 -0.00002 -0.00013
Xe11 -0.00009 -0.00002 -0.00003
Xe12 -0.00004 0.00003 0.00004

O28 moved by -0.01500 0.00000 0.00007; energy -115464.662058
O1 -0.00027 0.00169 -0.00070
O2 -0.00639 -0.03467 0.00643
O3 -0.03256 -0.02475 -0.02053
O4 0.01043 -0.00016 0.00051
O5 -0.00041 -0.00137 -0.00055
O6 0.00040 0.00089 0.00024
O7 -0.00024 -0.00237 0.00082
O8 -0.00650 -0.03379 -0.00679
O9 -0.03249 -0.02444 0.01971
O10 -0.07230 0.00004 0.00010
O11 0.00032 -0.00160 0.00074
O12 -0.00202 0.00052 -0.00013
O13 0.00043 0.00136 0.00056
O14 -0.00004 -0.00099 0.00178
O15 -0.00038 -0.00002 -0.00354
O16 -0.01267 -0.00030 0.00000
O17 -0.00021 0.00035 0.00017
O18 -0.00251 0.00072 -0.00025
O19 0.00008 0.00243 0.00052
O20 -0.00640 0.03327 -0.00597
O21 -0.03298 0.02399 0.02060
O22 -0.01250 0.00007 -0.00031
O23 -0.00039 0.00007 0.00022
O24 -0.00250 0.00048 -0.00019
O25 0.00003 -0.00036 -0.00032
O26 -0.00626 0.03407 0.00722
O27 -0.03290 0.02537 -0.02048
O28 0.34393 -0.00015 -0.00472
O29 0.00002 -0.00220 -0.00028
O30 0.00735 0.00007 0.00018
O31 0.00028 -0.00002 -0.00027
O32 0.00002 -0.00080 -0.00135
O33 -0.00033 0.00004 0.00343
O34 0.01050 -0.00019 -0.00031
O35 0.00006 0.00230 -0.00100
O36 0.00046 0.00066 -0.00024
Ti1 -0.03001 -0.00077 -0.00097
Ti2 0.00077 0.01996 0.01062
Ti3 0.02380 -0.00036 0.00026
Ti4 -0.04453 0.00068 -0.02518
Ti5 -0.00565 -0.00105 -0.00016
Ti6 0.00062 0.01976 -0.01021
Ti7 0.02367 -0.00067 0.00016
Ti8 -0.00009 -0.01846 -0.01119
Ti9 -0.03028 0.00038 0.00086
Ti10 -0.05476 -0.00034 0.02984
Ti11 0.00562 -0.00026 -0.00016
Ti12 0.00016 -0.01889 0.01097
Xe1 0.00006 -0.00005 -0.00002
Xe2 -0.00001 0.00005 -0.00010
Xe3 0.00003 -0.00001 0.00002
Xe4 -0.00003 -0.00003 -0.00001
Xe5 -0.00002 0.00001 0.00003
Xe6 -0.00004 -0.00017 -0.00007
Xe7 -0.00002 0.00000 0.00003
Xe8 -0.00006 0.00006 -0.00005
Xe9 -0.00002 -0.00006 0.00009
Xe10 -0.00001 -0.00002 -0.00013
Xe11 -0.00007 -0.00006 0.00003
Xe12 -0.00005 0.00003 0.00002

O28 moved by 0.00000 0.01500 0.00019; energy -115464.663721
O1 -0.00027 0.00169 -0.00070
O2 0.00867 0.00101 -0.00207
O3 0.02444 0.00892 0.00839
O4 0.00025 0.01369 0.00112
O5 -0.00041 -0.00136 -0.00055
O6 -0.00007 0.02625 0.00342
O7 -0.00024 -0.00236 0.00082
O8 0.00881 0.00052 0.00239
O9 0.02439 0.00938 -0.00834
O10 0.00022 -0.00156 0.00007
O11 0.00032 -0.00161 0.00075
O12 -0.00002 -0.00786 -0.00019
O13 0.00043 0.00136 0.00056
O14 -0.00005 0.00651 0.00036
O15 -0.00039 0.00338 0.00029
O16 0.00015 0.00185 -0.00068
O17 -0.00020 0.00033 0.00016
O18 -0.00002 0.00497 -0.00042
O19 0.00008 0.00243 0.00052
O20 -0.00868 0.00091 -0.00213
O21 -0.02501 0.00880 0.00846
O22 0.00031 0.00225 0.00045
O23 -0.00040 0.00007 0.00023
O24 0.00000 0.00482 0.00014
O25 0.00002 -0.00034 -0.00032
O26 -0.00875 0.00070 0.00245
O27 -0.02513 0.00927 -0.00836
O28 0.00051 -0.12265 -0.00027
O29 0.00002 -0.00220 -0.00028
O30 0.00004 -0.02100 -0.00029
O31 0.00028 -0.00001 -0.00026
O32 0.00007 0.00666 0.00031
O33 -0.00011 0.00353 -0.00011
O34 0.00032 0.01428 -0.00009
O35 0.00006 0.00229 -0.00100
O36 -0.00009 0.02714 -0.00290
Ti1 0.00028 -0.00171 -0.01581
Ti2 -0.00353 -0.00954 0.00231
Ti3 0.00017 0.00482 0.00432
Ti4 -0.00015 0.03162 0.00071
Ti5 0.00013 -0.02479 -0.00078
Ti6 -0.00394 -0.00947 -0.00319
Ti7 -0.00003 0.00449 -0.00381
Ti8 0.00346 -0.00936 0.00261
Ti9 0.00020 -0.00200 0.01483
Ti10 0.00015 0.03128 0.00051
Ti11 -0.00004 -0.00832 -0.00028
Ti12 0.00392 -0.00898 -0.00319
Xe1 0.00006 -0.00005 -0.00002
Xe2 0.00006 0.00004 -0.00010
Xe3 0.00003 -0.00002 0.00003
Xe4 0.00004 0.00003 -0.00001
Xe5 -0.00002 0.00002 0.00001
Xe6 -0.00004 -0.00017 -0.00008
Xe7 -0.00001 0.00000 0.00003
Xe8 -0.00004 0.00007 -0.00009
Xe9 -0.00002 -0.00007 0.00009
Xe10 0.00001 -0.00001 -0.00008
Xe11 -0.00007 -0.00003 0.00004
Xe12 -0.00004 0.00003 0.00003

O28 moved by 0.00000 -0.01500 -0.00019; energy -115464.663715
O1 -0.00027 0.00168 -0.00069
O2 -0.00880 -0.00110 0.00253
O3 -0.02492 -0.00911 -0.00800
O4 0.00025 -0.01465 0.00036
O5 -0.00041 -0.00138 -0.00055
O6 -0.00001 -0.02560 -0.00312
O7 -0.00024 -0.00238 0.00082
O8 -0.00873 -0.00155 -0.00213
O9 -0.02472 -0.00914 0.00801
O10 0.00027 0.00164 0.00012
O11 0.00032 -0.00160 0.00075
O12 -0.00002 0.00898 0.00003
O13 0.00043 0.00137 0.00056
O14 -0.00005 -0.00849 0.00017
O15 -0.00039 -0.00348 0.00019
O16 0.00016 -0.00254 0.00072
O17 -0.00021 0.00037 0.00017
O18 0.00002 -0.00365 -0.00002
O19 0.00008 0.00243 0.00051
O20 0.00879 -0.00122 0.00231
O21 0.02455 -0.00938 -0.00844
O22 0.00033 -0.00210 -0.00105
O23 -0.00040 0.00007 0.00023
O24 0.00002 -0.00380 -0.00048
O25 0.00003 -0.00038 -0.00033
O26 0.00870 -0.00140 -0.00220
O27 0.02461 -0.00930 0.00764
O28 0.00004 0.12298 0.00333
O29 0.00002 -0.00220 -0.00028
O30 0.00005 0.02108 0.00026
O31 0.00027 -0.00001 -0.00026
O32 0.00007 -0.00835 0.00011
O33 -0.00010 -0.00333 -0.00017
O34 0.00034 -0.01403 -0.00003
O35 0.00006 0.00230 -0.00100
O36 0.00011 -0.02471 0.00229
Ti1 0.00015 0.00125 0.01306
Ti2 0.00453 0.01040 -0.00386
Ti3 0.00010 -0.00551 -0.00393
Ti4 -0.00018 -0.03095 -0.00012
Ti5 0.00041 0.02276 -0.00019
Ti6 0.00415 0.01036 0.00339
Ti7 -0.00001 -0.00604 0.00417
Ti8 -0.00465 0.01061 -0.00351
Ti9 -0.00034 0.00195 -0.01431
Ti10 0.00006 -0.03132 -0.00027
Ti11 -0.00013 0.00786 -0.00008
Ti12 -0.00412 0.01085 0.00346
Xe1 0.00006 -0.00005 -0.00002
Xe2 0.00006 0.00006 -0.00009
Xe3 0.00003 0.00000 0.00004
Xe4 0.00004 -0.00009 -0.00002
Xe5 -0.00005 0.00003 0.00010
Xe6 -0.00005 -0.00017 -0.00008
Xe7 -0.00002 0.00000 0.00003
Xe8 -0.00004 0.00004 0.00000
Xe9 -0.00002 -0.00006 0.00007
Xe10 0.00001 -0.00003 -0.00017
Xe11 -0.00010 -0.00005 -0.00004
Xe12 -0.00005 0.00003 0.00003

O28 moved by 0.00112 0.00082 0.01494; energy -115464.663367
O1 -0.00028 0.00170 -0.00068
O2 -0.00868 -0.01504 -0.00138
O3 0.02402 0.01041 -0.00277
O4 -0.00053 0.00058 -0.00928
O5 -0.00041 -0.00138 -0.00055
O6 -0.00018 0.02686 0.00273
O7 -0.00024 -0.00235 0.00084
O8 0.01081 0.01958 0.00015
O9 -0.01663 -0.00561 -0.00712
O10 0.00542 0.00015 -0.01667
O11 0.00032 -0.00165 0.00077
O12 0.00010 0.00002 -0.00207
O13 0.00045 0.00140 0.00058
O14 0.00030 -0.00047 -0.00108
O15 0.00326 0.00023 -0.00487
O16 0.00104 0.00059 -0.00532
O17 -0.00020 0.00032 0.00016
O18 0.00021 0.00037 -0.00160
O19 0.00006 0.00242 0.00051
O20 0.00956 -0.02004 -0.00071
O21 -0.02010 0.00685 -0.00572
O22 0.00122 -0.00043 -0.00555
O23 -0.00039 0.00007 0.00022
O24 0.00015 0.00142 -0.00151
O25 0.00002 -0.00032 -0.00030
O26 -0.00983 0.01485 -0.00078
O27 0.02088 -0.00927 -0.00472
O28 -0.02518 -0.00590 -0.16701
O29 0.00003 -0.00220 -0.00028
O30 -0.00034 -0.00182 0.03517
O31 0.00029 -0.00001 -0.00027
O32 -0.00029 -0.00033 -0.00091
O33 -0.00378 0.00042 -0.00575
O34 -0.00043 0.00124 -0.01011
O35 0.00006 0.00227 -0.00098
O36 0.00014 -0.02188 0.00124
Ti1 0.00272 -0.03852 0.02247
Ti2 -0.00150 0.00738 0.01300
Ti3 -0.00152 -0.00444 0.00625
Ti4 0.01547 0.00194 0.04014
Ti5 0.00076 -0.00285 0.01764
Ti6 0.00163 -0.01100 0.01478
Ti7 -0.00168 0.00386 0.00582
Ti8 0.00149 0.01031 0.01489
Ti9 0.00183 0.03738 0.02701
Ti10 -0.00784 0.00159 0.03606
Ti11 -0.00047 -0.00084 0.00450
Ti12 -0.00157 -0.00768 0.01326
Xe1 0.00006 -0.00006 -0.00004
Xe2 0.00006 0.00004 -0.00010
Xe3 0.00006 0.00001 0.00000
Xe4 0.00005 -0.00003 -0.00003
Xe5 -0.00002 0.00003 0.00004
Xe6 -0.00005 -0.00018 -0.00009
Xe7 -0.00002 0.00000 0.00002
Xe8 -0.00003 0.00008 -0.00003
Xe9 -0.00004 -0.00008 0.00007
Xe10 0.00002 -0.00004 -0.00011
Xe11 -0.00009 -0.00004 0.00000
Xe12 -0.00004 0.00004 0.00002

O28 moved by -0.00112 -0.00082 -0.01494; energy -115464.663342
O1 -0.00025 0.00165 -0.00070
O2 0.00855 0.01477 0.00174
O3 -0.02427 -0.01070 0.00337
O4 0.00101 -0.00111 0.01072
O5 -0.00041 -0.00137 -0.00056
O6 0.00009 -0.02633 -0.00250
O7 -0.00024 -0.00239 0.00081
O8 -0.01061 -0.02019 0.00007
O9 0.01583 0.00580 0.00701
O10 -0.00473 -0.00006 0.01666
O11 0.00031 -0.00156 0.00073
O12 -0.00014 0.00111 0.00190
O13 0.00043 0.00136 0.00054
O14 -0.00039 -0.00151 0.00158
O15 -0.00399 -0.00034 0.00533
O16 -0.00071 -0.00126 0.00532
O17 -0.00022 0.00038 0.00017
O18 -0.00022 0.00093 0.00115
O19 0.00010 0.00243 0.00052
O20 -0.00939 0.01936 0.00082
O21 0.01925 -0.00742 0.00596
O22 -0.00055 0.00056 0.00493
O23 -0.00040 0.00007 0.00023
O24 -0.00013 -0.00039 0.00116
O25 0.00003 -0.00039 -0.00036
O26 0.00973 -0.01532 0.00095
O27 -0.02102 0.00928 0.00423
O28 0.02486 0.00666 0.17263
O29 0.00000 -0.00221 -0.00029
O30 0.00047 0.00200 -0.03689
O31 0.00027 -0.00002 -0.00026
O32 0.00042 -0.00136 0.00131
O33 0.00353 -0.00022 0.00543
O34 0.00108 -0.00142 0.00993
O35 0.00006 0.00232 -0.00101
O36 -0.00015 0.02424 -0.00189
Ti1 -0.00224 0.03772 -0.02610
Ti2 0.00239 -0.00643 -0.01443
Ti3 0.00180 0.00368 -0.00578
Ti4 -0.01456 -0.00132 -0.03961
Ti5 -0.00021 0.00088 -0.01868
Ti6 -0.00131 0.01172 -0.01437
Ti7 0.00164 -0.00537 -0.00536
Ti8 -0.00257 -0.00890 -0.01559
Ti9 -0.00191 -0.03735 -0.02701
Ti10 0.00745 -0.00166 -0.03607
Ti11 0.00029 0.00038 -0.00483
Ti12 0.00125 0.00946 -0.01285
Xe1 0.00005 -0.00005 -0.00001
Xe2 0.00005 0.00005 -0.00009
Xe3 0.00000 -0.00002 0.00007
Xe4 0.00003 -0.00002 0.00000
Xe5 -0.00005 0.00002 0.00007
Xe6 -0.00004 -0.00016 -0.00007
Xe7 -0.00001 -0.00001 0.00003
Xe8 -0.00004 0.00004 -0.00007
Xe9 0.00001 -0.00005 0.00010
Xe10 0.00000 0.00000 -0.00015
Xe11 -0.00007 -0.00004 0.00000
Xe12 -0.00004 0.00002 0.00003

O29 moved by 0.01500 0.00000 -0.00007; energy -115464.664581
O1 0.00095 0.00091 -0.00198
O2 -0.00002 -0.00014 0.00020
O3 -0.00006 -0.00011 0.00024
O4 0.00025 -0.00030 0.00071
O5 -0.00045 -0.00174 -0.00083
O6 -0.00004 0.00050 0.00021
O7 -0.00036 -0.00251 0.00067
O8 0.00000 -0.00043 0.00010
O9 -0.00035 0.00014 -0.00012
O10 0.00025 0.00004 -0.00003
O11 0.00058 -0.00124 0.00021
O12 -0.00002 0.00055 -0.00008
O13 0.00147 0.00190 -0.00050
O14 -0.00004 -0.00098 0.00027
O15 -0.00035 -0.00005 0.00023
O16 0.00016 -0.00034 0.00002
O17 0.00007 0.00002 0.00039
O18 0.00000 0.00068 -0.00021
O19 0.00259 -0.04714 -0.00554
O20 0.00001 -0.00025 0.00006
O21 -0.00042 -0.00031 0.00005
O22 0.00032 0.00006 -0.00029
O23 0.00023 0.00012 0.00039
O24 0.00001 0.00050 -0.00016
O25 -0.00001 -0.00043 -0.00032
O26 0.00002 -0.00027 0.00010
O27 -0.00007 0.00000 -0.00032
O28 0.00026 0.00018 -0.00016
O29 -0.00797 0.04769 0.00700
O30 0.00005 0.00003 -0.00008
O31 0.00086 -0.00008 -0.00034
O32 0.00006 -0.00083 0.00022
O33 -0.00014 0.00010 -0.00015
O34 0.00033 -0.00006 -0.00010
O35 0.00028 0.00271 -0.00076
O36 0.00001 0.00105 -0.00025
Ti1 0.00022 0.00023 -0.00070
Ti2 0.00046 0.00052 -0.00074
Ti3 0.00014 -0.00040 0.00022
Ti4 0.00006 0.00033 0.00043
Ti5 0.00027 -0.00102 -0.00046
Ti6 0.00014 0.00036 0.00012
Ti7 -0.00003 -0.00072 0.00020
Ti8 -0.00055 0.00071 -0.00042
Ti9 -0.00007 -0.00050 0.00092
Ti10 -0.00012 -0.00002 0.00025
Ti11 -0.00009 -0.00024 -0.00020
Ti12 -0.00014 0.00085 0.00015
Xe1 0.00008 -0.00006 -0.00002
Xe2 0.00005 0.00004 -0.00009
Xe3 0.00003 -0.00001 0.00003
Xe4 0.00003 -0.00003 0.00000
Xe5 -0.00003 0.00003 0.00005
Xe6 0.00069 0.00121 0.00070
Xe7 0.00064 -0.00122 0.00076
Xe8 -0.00003 0.00006 -0.00005
Xe9 -0.00002 -0.00006 0.00007
Xe10 0.00001 -0.00002 -0.00012
Xe11 -0.00008 -0.00004 0.00000
Xe12 -0.00007 -0.00002 0.00007

O29 moved by -0.01500 0.00000 0.00007; energy -115464.664589
O1 -0.00145 0.00247 0.00050
O2 -0.00002 -0.00013 0.00017
O3 -0.00006 -0.00011 0.00021
O4 0.00025 -0.00029 0.00068
O5 -0.00038 -0.00102 -0.00027
O6 -0.00004 0.00050 0.00017
O7 -0.00012 -0.00224 0.00102
O8 -0.00001 -0.00043 0.00007
O9 -0.00035 0.00014 -0.00016
O10 0.00025 0.00004 -0.00006
O11 0.00007 -0.00200 0.00128
O12 -0.00002 0.00056 -0.00012
O13 -0.00063 0.00085 0.00171
O14 -0.00004 -0.00099 0.00024
O15 -0.00035 -0.00005 0.00020
O16 0.00016 -0.00034 -0.00001
O17 -0.00049 0.00070 -0.00004
O18 0.00000 0.00067 -0.00025
O19 -0.00084 0.03828 0.00490
O20 0.00001 -0.00024 0.00003
O21 -0.00042 -0.00031 0.00002
O22 0.00032 0.00007 -0.00032
O23 -0.00103 0.00004 0.00011
O24 0.00001 0.00049 -0.00020
O25 0.00006 -0.00028 -0.00037
O26 0.00002 -0.00026 0.00007
O27 -0.00007 0.00000 -0.00035
O28 0.00026 0.00018 -0.00019
O29 0.00634 -0.03833 -0.00588
O30 0.00005 0.00004 -0.00012
O31 -0.00031 0.00006 -0.00023
O32 0.00006 -0.00084 0.00018
O33 -0.00014 0.00010 -0.00018
O34 0.00033 -0.00006 -0.00013
O35 -0.00017 0.00191 -0.00125
O36 0.00001 0.00104 -0.00029
Ti1 0.00022 0.00022 -0.00064
Ti2 0.00046 0.00051 -0.00068
Ti3 0.00014 -0.00040 0.00028
Ti4 0.00006 0.00034 0.00050
Ti5 0.00027 -0.00102 -0.00040
Ti6 0.00014 0.00037 0.00020
Ti7 -0.00002 -0.00073 0.00027
Ti8 -0.00055 0.00071 -0.00035
Ti9 -0.00006 -0.00050 0.00098
Ti10 -0.00012 -0.00002 0.00032
Ti11 -0.00009 -0.00023 -0.00014
Ti12 -0.00014 0.00085 0.00023
Xe1 0.00004 -0.00006 -0.00003
Xe2 0.00006 0.00005 -0.00010
Xe3 0.00003 -0.00001 0.00003
Xe4 0.00004 -0.00003 -0.00002
Xe5 -0.00004 0.00002 0.00005
Xe6 -0.00078 -0.00157 -0.00088
Xe7 -0.00068 0.00119 -0.00070
Xe8 -0.00004 0.00006 -0.00004
Xe9 -0.00001 -0.00006 0.00009
Xe10 0.00001 -0.00002 -0.00013
Xe11 -0.00008 -0.00004 0.00000
Xe12 -0.00003 0.00008 0.00000

O29 moved by 0.00000 0.01500 0.00019; energy -115464.655880
O1 -0.00025 0.00165 -0.00062
O2 -0.00002 -0.00013 0.00020
O3 -0.00006 -0.00011 0.00022
O4 0.00025 -0.00029 0.00069
O5 -0.00024 -0.00134 -0.00067
O6 -0.00004 0.00051 0.00017
O7 -0.00048 -0.00218 0.00026
O8 -0.00001 -0.00045 0.00009
O9 -0.00035 0.00014 -0.00014
O10 0.00025 0.00004 -0.00004
O11 -0.00016 -0.00120 0.00110
O12 -0.00004 0.00053 -0.00009
O13 0.00086 0.00171 0.00000
O14 -0.00005 -0.00097 0.00024
O15 -0.00035 -0.00005 0.00021
O16 0.00015 -0.00034 0.00001
O17 -0.00062 0.00067 -0.00044
O18 0.00000 0.00069 -0.00021
O19 -0.04539 1.17895 0.14485
O20 0.00001 -0.00024 0.00006
O21 -0.00042 -0.00031 0.00003
O22 0.00032 0.00007 -0.00030
O23 0.00015 0.00012 -0.00044
O24 0.00001 0.00051 -0.00019
O25 0.00035 -0.00032 0.00042
O26 0.00002 -0.00028 0.00009
O27 -0.00007 0.00000 -0.00033
O28 0.00026 0.00018 -0.00017
O29 0.04503 -1.18369 -0.14475
O30 0.00006 0.00001 -0.00009
O31 -0.00015 0.00009 0.00043
O32 0.00007 -0.00083 0.00019
O33 -0.00014 0.00010 -0.00016
O34 0.00033 -0.00006 -0.00012
O35 0.00048 0.00249 -0.00027
O36 0.00001 0.00106 -0.00026
Ti1 0.00021 0.00024 -0.00066
Ti2 0.00046 0.00049 -0.00071
Ti3 0.00015 -0.00039 0.00024
Ti4 0.00006 0.00035 0.00044
Ti5 0.00027 -0.00104 -0.00043
Ti6 0.00014 0.00038 0.00016
Ti7 -0.00002 -0.00071 0.00024
Ti8 -0.00056 0.00068 -0.00039
Ti9 -0.00007 -0.00049 0.00094
Ti10 -0.00013 0.00000 0.00027
Ti11 -0.00009 -0.00026 -0.00017
Ti12 -0.00014 0.00087 0.00019
Xe1 -0.00047 0.00064 0.00040
Xe2 0.00005 0.00005 -0.00012
Xe3 0.00003 -0.00001 0.00005
Xe4 0.00003 -0.00003 -0.00003
Xe5 -0.00004 0.00004 0.00008
Xe6 0.00081 0.00095 0.00068
Xe7 -0.00074 0.00093 -0.00066
Xe8 -0.00004 0.00005 -0.00009
Xe9 -0.00002 -0.00006 0.00010
Xe10 0.00001 -0.00002 -0.00013
Xe11 -0.00008 -0.00004 0.00002
Xe12 0.00049 0.00068 -0.00039

O29 moved by 0.00000 -0.01500 -0.00019; energy -115464.656515
O1 -0.00029 0.00173 -0.00077
O2 -0.00002 -0.00014 0.00018
O3 -0.00006 -0.00011 0.00022
O4 0.00025 -0.00030 0.00069
O5 -0.00059 -0.00141 -0.00040
O6 -0.00004 0.00050 0.00020
O7 0.00000 -0.00257 0.00137
O8 0.00000 -0.00042 0.00008
O9 -0.00035 0.00014 -0.00014
O10 0.00025 0.00004 -0.00005
O11 0.00081 -0.00202 0.00038
O12 -0.00001 0.00057 -0.00011
O13 0.00003 0.00108 0.00113
O14 -0.00003 -0.00099 0.00027
O15 -0.00035 -0.00006 0.00022
O16 0.00016 -0.00034 0.00001
O17 0.00017 0.00010 0.00077
O18 0.00000 0.00067 -0.00024
O19 0.04017 -1.06067 -0.12703
O20 0.00001 -0.00025 0.00003
O21 -0.00042 -0.00031 0.00004
O22 0.00032 0.00006 -0.00031
O23 -0.00099 0.00003 0.00092
O24 0.00001 0.00050 -0.00016
O25 -0.00027 -0.00042 -0.00104
O26 0.00002 -0.00025 0.00008
O27 -0.00007 0.00001 -0.00034
O28 0.00026 0.00018 -0.00018
O29 -0.03963 1.06588 0.12740
O30 0.00003 0.00005 -0.00010
O31 0.00076 -0.00012 -0.00100
O32 0.00005 -0.00084 0.00022
O33 -0.00014 0.00010 -0.00017
O34 0.00033 -0.00006 -0.00011
O35 -0.00036 0.00213 -0.00172
O36 0.00001 0.00104 -0.00029
Ti1 0.00023 0.00021 -0.00067
Ti2 0.00045 0.00053 -0.00071
Ti3 0.00013 -0.00040 0.00028
Ti4 0.00006 0.00032 0.00047
Ti5 0.00027 -0.00100 -0.00043
Ti6 0.00015 0.00035 0.00015
Ti7 -0.00003 -0.00074 0.00024
Ti8 -0.00054 0.00073 -0.00039
Ti9 -0.00006 -0.00051 0.00097
Ti10 -0.00012 -0.00003 0.00029
Ti11 -0.00008 -0.00021 -0.00017
Ti12 -0.00015 0.00084 0.00018
Xe1 0.00062 -0.00077 -0.00047
Xe2 0.00006 0.00004 -0.00007
Xe3 0.00003 0.00000 0.00002
Xe4 0.00004 -0.00003 0.00001
Xe5 -0.00003 0.00001 0.00003
Xe6 -0.00090 -0.00127 -0.00083
Xe7 0.00070 -0.00092 0.00071
Xe8 -0.00003 0.00006 -0.00001
Xe9 -0.00002 -0.00007 0.00005
Xe10 0.00001 -0.00003 -0.00012
Xe11 -0.00008 -0.00004 -0.00002
Xe12 -0.00060 -0.00064 0.00046

O29 moved by 0.00112 0.00082 0.01494; energy -115464.664353
O1 -0.00190 0.00236 0.00079
O2 -0.00002 -0.00013 0.00020
O3 -0.00006 -0.00011 0.00023
O4 0.00025 -0.00029 0.00070
O5 -0.00010 -0.00095 -0.00046
O6 -0.00004 0.00051 0.00019
O7 -0.00063 -0.00240 0.00036
O8 0.00000 -0.00043 0.00009
O9 -0.00035 0.00014 -0.00013
O10 0.00025 0.00004 -0.00004
O11 0.00026 -0.00200 0.00114
O12 -0.00003 0.00055 -0.00009
O13 -0.00120 0.00099 0.00224
O14 -0.00004 -0.00099 0.00026
O15 -0.00035 -0.00005 0.00022
O16 0.00016 -0.00033 0.00002
O17 0.00028 -0.00015 0.00049
O18 0.00000 0.00067 -0.00021
O19 -0.00741 0.19012 0.02188
O20 0.00001 -0.00025 0.00006
O21 -0.00042 -0.00031 0.00004
O22 0.00032 0.00007 -0.00030
O23 -0.00020 0.00001 0.00015
O24 0.00001 0.00050 -0.00018
O25 -0.00007 -0.00065 -0.00032
O26 0.00002 -0.00026 0.00009
O27 -0.00007 0.00000 -0.00033
O28 0.00026 0.00018 -0.00017
O29 0.00809 -0.19009 -0.02698
O30 0.00005 0.00003 -0.00009
O31 0.00030 0.00006 -0.00013
O32 0.00006 -0.00084 0.00021
O33 -0.00014 0.00010 -0.00016
O34 0.00033 -0.00006 -0.00011
O35 0.00055 0.00282 -0.00050
O36 0.00001 0.00104 -0.00026
Ti1 0.00021 0.00022 -0.00068
Ti2 0.00046 0.00051 -0.00073
Ti3 0.00014 -0.00039 0.00023
Ti4 0.00006 0.00034 0.00045
Ti5 0.00027 -0.00103 -0.00045
Ti6 0.00014 0.00036 0.00015
Ti7 -0.00002 -0.00073 0.00023
Ti8 -0.00055 0.00071 -0.00040
Ti9 -0.00007 -0.00049 0.00093
Ti10 -0.00012 -0.00001 0.00028
Ti11 -0.00009 -0.00024 -0.00019
Ti12 -0.00014 0.00085 0.00019
Xe1 -0.00001 0.00005 0.00007
Xe2 0.00006 0.00004 -0.00010
Xe3 0.00003 0.00000 0.00002
Xe4 0.00004 -0.00002 -0.00003
Xe5 -0.00003 0.00002 0.00004
Xe6 0.00080 0.00115 0.00054
Xe7 0.00087 -0.00139 0.00073
Xe8 -0.00004 0.00005 -0.00013
Xe9 -0.00002 -0.00006 0.00007
Xe10 0.00001 -0.00002 -0.00013
Xe11 -0.00008 -0.00004 0.00000
Xe12 0.00006 0.00016 -0.00002

O29 moved by -0.00112 -0.00082 -0.01494; energy -115464.664334
O1 0.00144 0.00103 -0.00226
O2 -0.00002 -0.00014 0.00018
O3 -0.00006 -0.00011 0.00021
O4 0.00025 -0.00030 0.00069
O5 -0.00072 -0.00182 -0.00066
O6 -0.00004 0.00050 0.00019
O7 0.00015 -0.00234 0.00130
O8 0.00000 -0.00043 0.00008
O9 -0.00035 0.00014 -0.00015
O10 0.00025 0.00004 -0.00005
O11 0.00039 -0.00124 0.00035
O12 -0.00002 0.00056 -0.00010
O13 0.00198 0.00179 -0.00098
O14 -0.00004 -0.00098 0.00025
O15 -0.00035 -0.00005 0.00021
O16 0.00016 -0.00034 0.00000
O17 -0.00070 0.00086 -0.00016
O18 0.00000 0.00068 -0.00024
O19 0.00756 -0.19491 -0.02678
O20 0.00001 -0.00025 0.00004
O21 -0.00042 -0.00031 0.00003
O22 0.00032 0.00006 -0.00031
O23 -0.00059 0.00013 0.00030
O24 0.00001 0.00049 -0.00018
O25 0.00009 -0.00002 -0.00039
O26 0.00002 -0.00026 0.00008
O27 -0.00007 0.00001 -0.00034
O28 0.00026 0.00018 -0.00018
O29 -0.00800 0.19536 0.03231
O30 0.00004 0.00004 -0.00010
O31 0.00029 -0.00009 -0.00042
O32 0.00006 -0.00084 0.00019
O33 -0.00014 0.00010 -0.00017
O34 0.00033 -0.00006 -0.00012
O35 -0.00042 0.00181 -0.00149
O36 0.00001 0.00105 -0.00029
Ti1 0.00022 0.00022 -0.00066
Ti2 0.00046 0.00052 -0.00070
Ti3 0.00013 -0.00041 0.00027
Ti4 0.00006 0.00033 0.00047
Ti5 0.00027 -0.00101 -0.00041
Ti6 0.00014 0.00037 0.00017
Ti7 -0.00003 -0.00073 0.00024
Ti8 -0.00055 0.00071 -0.00037
Ti9 -0.00006 -0.00051 0.00097
Ti10 -0.00012 -0.00002 0.00030
Ti11 -0.00009 -0.00023 -0.00016
Ti12 -0.00014 0.00086 0.00020
Xe1 0.00014 -0.00016 -0.00012
Xe2 0.00006 0.00005 -0.00009
Xe3 0.00003 -0.00001 0.00005
Xe4 0.00004 -0.00003 0.00000
Xe5 -0.00004 0.00003 0.00007
Xe6 -0.00090 -0.00151 -0.00070
Xe7 -0.00089 0.00136 -0.00068
Xe8 -0.00003 0.00007 0.00004
Xe9 -0.00001 -0.00007 0.00009
Xe10 0.00001 -0.00002 -0.00012
Xe11 -0.00008 -0.00004 0.00000
Xe12 -0.00016 -0.00011 0.00009

O30 moved by 0.01500 0.00000 -0.00007; energy -115464.664275
O1 -0.00027 0.00168 -0.00069
O2 -0.00002 0.00039 -0.00054
O3 0.00612 0.00852 -0.00917
O4 -0.00024 -0.00020 0.00054
O5 -0.00043 -0.00143 -0.00057
O6 -0.00136 0.00104 0.00001
O7 -0.00021 -0.00240 0.00081
O8 -0.00001 0.00009 0.00084
O9 0.00603 0.00879 0.00975
O10 0.00222 0.00004 -0.00003
O11 0.00032 -0.00160 0.00075
O12 0.00348 0.00044 -0.00004
O13 0.00044 0.00141 0.00056
O14 0.00013 -0.00099 -0.00003
O15 -0.00035 -0.00004 0.00056
O16 0.00267 -0.00033 0.00003
O17 -0.00021 0.00035 0.00017
O18 0.00083 0.00071 -0.00026
O19 0.00008 0.00241 0.00051
O20 0.00001 -0.00078 0.00079
O21 0.00601 -0.00920 0.00959
O22 0.00284 0.00004 -0.00029
O23 -0.00040 0.00007 0.00023
O24 0.00084 0.00047 -0.00014
O25 0.00002 -0.00036 -0.00033
O26 0.00002 -0.00076 -0.00066
O27 0.00617 -0.00839 -0.00987
O28 -0.00704 0.00018 -0.00031
O29 0.00002 -0.00219 -0.00028
O30 -0.04853 0.00033 0.00178
O31 0.00027 -0.00001 -0.00026
O32 0.00020 -0.00085 0.00049
O33 -0.00025 0.00012 -0.00050
O34 -0.00016 -0.00017 -0.00028
O35 0.00006 0.00233 -0.00098
O36 -0.00133 0.00134 -0.00005
Ti1 0.02177 0.00177 -0.00134
Ti2 0.00054 -0.00223 0.00024
Ti3 -0.01136 -0.00045 0.00021
Ti4 -0.00014 0.00038 -0.00373
Ti5 0.00140 -0.00128 -0.00044
Ti6 0.00041 -0.00245 -0.00089
Ti7 -0.01151 -0.00065 0.00027
Ti8 -0.00030 0.00355 -0.00137
Ti9 0.02150 -0.00170 -0.00062
Ti10 -0.00039 -0.00008 0.00441
Ti11 -0.00114 -0.00021 -0.00023
Ti12 -0.00006 0.00358 0.00123
Xe1 0.00005 -0.00005 -0.00002
Xe2 0.00006 0.00005 -0.00009
Xe3 0.00000 -0.00006 0.00009
Xe4 0.00004 -0.00003 -0.00001
Xe5 0.00063 -0.00051 -0.00132
Xe6 -0.00004 -0.00017 -0.00008
Xe7 -0.00001 -0.00001 0.00004
Xe8 -0.00004 0.00006 -0.00005
Xe9 -0.00003 -0.00011 0.00005
Xe10 0.00001 -0.00002 -0.00013
Xe11 0.00076 -0.00056 0.00164
Xe12 -0.00004 0.00003 0.00003

O30 moved by -0.01500 0.00000 0.00007; energy -115464.664274
O1 -0.00027 0.00169 -0.00070
O2 -0.00002 -0.00067 0.00093
O3 -0.00636 -0.00895 0.00986
O4 0.00073 -0.00022 0.00061
O5 -0.00039 -0.00132 -0.00053
O6 0.00128 0.00006 0.00043
O7 -0.00027 -0.00234 0.00084
O8 -0.00001 -0.00093 -0.00066
O9 -0.00661 -0.00832 -0.00977
O10 -0.00173 0.00004 -0.00004
O11 0.00032 -0.00161 0.00075
O12 -0.00353 0.00068 -0.00011
O13 0.00043 0.00131 0.00056
O14 -0.00020 -0.00099 0.00054
O15 -0.00029 -0.00006 -0.00013
O16 -0.00236 -0.00032 0.00003
O17 -0.00021 0.00035 0.00017
O18 -0.00083 0.00069 -0.00019
O19 0.00008 0.00244 0.00052
O20 0.00001 0.00028 -0.00068
O21 -0.00673 0.00838 -0.00927
O22 -0.00219 0.00007 -0.00029
O23 -0.00041 0.00007 0.00023
O24 -0.00082 0.00047 -0.00022
O25 0.00002 -0.00036 -0.00033
O26 0.00003 0.00025 0.00084
O27 -0.00643 0.00859 0.00946
O28 0.00757 0.00018 -0.00028
O29 0.00002 -0.00222 -0.00029
O30 0.04862 -0.00028 0.00084
O31 0.00028 -0.00002 -0.00027
O32 -0.00010 -0.00084 -0.00009
O33 -0.00010 0.00008 0.00017
O34 0.00081 -0.00011 -0.00018
O35 0.00006 0.00226 -0.00101
O36 0.00134 0.00064 -0.00044
Ti1 -0.02131 0.00067 -0.00152
Ti2 0.00024 0.00333 -0.00167
Ti3 0.01163 -0.00042 0.00024
Ti4 0.00033 0.00029 0.00460
Ti5 -0.00086 -0.00076 -0.00043
Ti6 0.00001 0.00311 0.00120
Ti7 0.01146 -0.00074 0.00016
Ti8 -0.00068 -0.00206 0.00059
Ti9 -0.02164 -0.00126 0.00093
Ti10 0.00008 0.00005 -0.00389
Ti11 0.00097 -0.00026 -0.00018
Ti12 -0.00035 -0.00194 -0.00085
Xe1 0.00006 -0.00005 -0.00002
Xe2 0.00005 0.00005 -0.00009
Xe3 0.00005 0.00004 -0.00002
Xe4 0.00003 -0.00003 -0.00001
Xe5 -0.00070 0.00055 0.00142
Xe6 -0.00005 -0.00017 -0.00008
Xe7 -0.00002 0.00000 0.00002
Xe8 -0.00004 0.00006 -0.00005
Xe9 -0.00001 -0.00002 0.00012
Xe10 0.00001 -0.00002 -0.00013
Xe11 -0.00093 0.00049 -0.00167
Xe12 -0.00004 0.00003 0.00003

O30 moved by 0.00000 0.01500 0.00019; energy -115464.662140
O1 -0.00027 0.00170 -0.00070
O2 0.00049 -0.00582 -0.00147
O3 0.03376 0.00131 -0.01748
O4 0.00013 0.02554 -0.02340
O5 -0.00039 -0.00128 -0.00054
O6 -0.00048 0.07583 0.00473
O7 -0.00027 -0.00230 0.00084
O8 0.00052 -0.00626 0.00161
O9 0.03400 0.00093 0.01732
O10 0.00020 -0.00833 -0.00015
O11 0.00032 -0.00162 0.00075
O12 0.00009 -0.01693 -0.00039
O13 0.00041 0.00128 0.00054
O14 -0.00005 0.01371 0.00046
O15 -0.00046 0.00745 0.00037
O16 0.00019 0.00395 0.00066
O17 -0.00021 0.00035 0.00017
O18 -0.00002 0.00959 0.00049
O19 0.00008 0.00245 0.00052
O20 -0.00052 -0.00592 -0.00160
O21 -0.03425 0.00103 -0.01720
O22 0.00033 0.00440 -0.00088
O23 -0.00040 0.00007 0.00023
O24 0.00001 0.00948 -0.00075
O25 0.00002 -0.00036 -0.00032
O26 -0.00050 -0.00607 0.00160
O27 -0.03408 0.00056 0.01716
O28 0.00022 -0.02086 -0.00082
O29 0.00002 -0.00222 -0.00029
O30 0.00022 -0.33310 -0.01369
O31 0.00027 -0.00001 -0.00026
O32 0.00007 0.01388 0.00042
O33 -0.00005 0.00760 -0.00008
O34 0.00043 0.02546 0.02514
O35 0.00006 0.00222 -0.00102
O36 -0.00030 0.07739 -0.00293
Ti1 0.00115 0.10129 -0.06695
Ti2 -0.00962 -0.01229 0.01175
Ti3 -0.00001 0.00668 0.01099
Ti4 0.00016 0.02294 0.00080
Ti5 -0.00025 -0.08132 -0.00166
Ti6 -0.01018 -0.01202 -0.01265
Ti7 -0.00027 0.00646 -0.01011
Ti8 0.00963 -0.01205 0.01196
Ti9 0.00100 0.11049 0.07923
Ti10 -0.00021 0.02260 0.00061
Ti11 0.00000 -0.01658 -0.00030
Ti12 0.01009 -0.01145 -0.01265
Xe1 0.00007 -0.00005 -0.00002
Xe2 0.00006 0.00004 -0.00010
Xe3 -0.00006 -0.00014 0.00014
Xe4 0.00004 -0.00003 -0.00002
Xe5 -0.00043 0.00041 0.00099
Xe6 -0.00005 -0.00017 -0.00008
Xe7 0.00000 0.00001 0.00003
Xe8 -0.00004 0.00007 -0.00004
Xe9 -0.00003 -0.00018 0.00006
Xe10 0.00001 -0.00001 -0.00013
Xe11 -0.00052 0.00015 -0.00091
Xe12 -0.00004 0.00003 0.00003

O30 moved by 0.00000 -0.01500 -0.00019; energy -115464.662140
O1 -0.00027 0.00168 -0.00069
O2 -0.00053 0.00564 0.00186
O3 -0.03420 -0.00129 0.01788
O4 0.00037 -0.02645 0.02523
O5 -0.00043 -0.00146 -0.00057
O6 0.00040 -0.07564 -0.00449
O7 -0.00021 -0.00244 0.00080
O8 -0.00054 0.00532 -0.00142
O9 -0.03437 -0.00089 -0.01765
O10 0.00029 0.00841 0.00006
O11 0.00032 -0.00160 0.00075
O12 -0.00014 0.01806 0.00008
O13 0.00045 0.00144 0.00057
O14 -0.00005 -0.01569 0.00008
O15 -0.00041 -0.00755 0.00010
O16 0.00012 -0.00465 -0.00066
O17 -0.00021 0.00036 0.00017
O18 0.00002 -0.00830 -0.00100
O19 0.00008 0.00241 0.00051
O20 0.00054 0.00552 0.00171
O21 0.03373 -0.00140 0.01723
O22 0.00031 -0.00424 0.00024
O23 -0.00041 0.00007 0.00024
O24 0.00001 -0.00844 0.00035
O25 0.00003 -0.00036 -0.00033
O26 0.00054 0.00546 -0.00142
O27 0.03362 -0.00079 -0.01787
O28 0.00031 0.02123 -0.00023
O29 0.00002 -0.00218 -0.00028
O30 -0.00015 0.33338 -0.00476
O31 0.00028 -0.00001 -0.00026
O32 0.00006 -0.01556 0.00002
O33 -0.00007 -0.00740 -0.00021
O34 0.00023 -0.02526 -0.02490
O35 0.00006 0.00238 -0.00097
O36 0.00031 -0.07449 0.00226
Ti1 -0.00068 -0.11233 0.07473
Ti2 0.01066 0.01322 -0.01325
Ti3 0.00029 -0.00730 -0.01033
Ti4 0.00013 -0.02227 0.00020
Ti5 0.00079 0.07928 0.00048
Ti6 0.01034 0.01286 0.01290
Ti7 0.00022 -0.00809 0.01073
Ti8 -0.01087 0.01337 -0.01281
Ti9 -0.00113 -0.10022 -0.06790
Ti10 -0.00020 -0.02264 0.00004
Ti11 -0.00017 0.01612 0.00006
Ti12 -0.01024 0.01327 0.01297
Xe1 0.00005 -0.00005 -0.00003
Xe2 0.00006 0.00006 -0.00009
Xe3 0.00011 0.00013 -0.00007
Xe4 0.00004 -0.00003 -0.00001
Xe5 0.00036 -0.00036 -0.00087
Xe6 -0.00004 -0.00017 -0.00008
Xe7 -0.00003 -0.00001 0.00003
Xe8 -0.00004 0.00005 -0.00005
Xe9 -0.00001 0.00005 0.00011
Xe10 0.00001 -0.00003 -0.00012
Xe11 0.00037 -0.00023 0.00092
Xe12 -0.00005 0.00003 0.00003

O30 moved by 0.00112 0.00082 0.01494; energy -115464.662415
O1 -0.00027 0.00170 -0.00068
O2 -0.00075 -0.00210 0.00043
O3 -0.00386 -0.00154 -0.00264
O4 0.00021 -0.00141 0.00097
O5 -0.00038 -0.00124 -0.00050
O6 -0.00040 0.00220 -0.01156
O7 -0.00029 -0.00242 0.00087
O8 0.00079 0.00081 0.00069
O9 0.00900 0.00302 0.00079
O10 0.00037 -0.00050 -0.00205
O11 0.00032 -0.00162 0.00077
O12 0.00016 -0.00058 -0.00540
O13 0.00041 0.00125 0.00053
O14 -0.00031 0.00002 0.00076
O15 -0.00192 0.00047 -0.00095
O16 0.00032 0.00022 -0.00130
O17 -0.00021 0.00034 0.00018
O18 0.00006 0.00067 -0.00282
O19 0.00006 0.00242 0.00052
O20 0.00073 -0.00227 0.00040
O21 0.00424 -0.00306 -0.00136
O22 0.00050 0.00013 -0.00171
O23 -0.00040 0.00007 0.00023
O24 0.00002 0.00181 -0.00287
O25 0.00002 -0.00035 -0.00030
O26 -0.00077 0.00090 0.00059
O27 -0.00846 0.00165 -0.00062
O28 -0.00013 -0.00174 0.03649
O29 0.00004 -0.00220 -0.00028
O30 -0.00420 -0.01997 -0.29728
O31 0.00027 -0.00001 -0.00026
O32 0.00035 0.00014 0.00075
O33 0.00141 0.00063 -0.00139
O34 0.00032 0.00448 0.00359
O35 0.00008 0.00236 -0.00099
O36 -0.00007 0.00996 -0.01249
Ti1 0.00248 -0.12819 0.12932
Ti2 0.00187 0.00080 0.00035
Ti3 -0.00061 0.00200 0.00949
Ti4 -0.00781 0.00187 -0.00104
Ti5 0.00034 -0.00652 0.00155
Ti6 -0.00262 -0.00203 -0.00066
Ti7 -0.00081 -0.00235 0.00801
Ti8 -0.00192 0.00142 0.00054
Ti9 0.00133 0.14003 0.14500
Ti10 0.00770 0.00156 -0.00070
Ti11 -0.00014 -0.00143 0.00453
Ti12 0.00264 -0.00118 -0.00051
Xe1 0.00006 -0.00006 -0.00007
Xe2 0.00006 0.00004 -0.00012
Xe3 0.00018 0.00010 -0.00013
Xe4 0.00004 -0.00003 -0.00002
Xe5 -0.00089 0.00068 0.00160
Xe6 -0.00005 -0.00018 -0.00009
Xe7 -0.00001 0.00000 0.00001
Xe8 -0.00004 0.00007 -0.00005
Xe9 -0.00012 -0.00017 -0.00008
Xe10 0.00002 -0.00003 -0.00013
Xe11 0.00116 -0.00075 0.00209
Xe12 -0.00004 0.00004 0.00001

O30 moved by -0.00112 -0.00082 -0.01494; energy -115464.662446
O1 -0.00026 0.00167 -0.00070
O2 0.00069 0.00179 -0.00007
O3 0.00381 0.00137 0.00298
O4 0.00029 0.00088 0.00032
O5 -0.00044 -0.00150 -0.00060
O6 0.00033 -0.00107 0.01182
O7 -0.00019 -0.00232 0.00077
O8 -0.00079 -0.00165 -0.00052
O9 -0.00959 -0.00274 -0.00108
O10 0.00012 0.00057 0.00194
O11 0.00032 -0.00160 0.00073
O12 -0.00021 0.00167 0.00520
O13 0.00045 0.00147 0.00058
O14 0.00022 -0.00197 -0.00026
O15 0.00122 -0.00057 0.00139
O16 -0.00001 -0.00089 0.00132
O17 -0.00021 0.00036 0.00016
O18 -0.00007 0.00068 0.00237
O19 0.00010 0.00244 0.00051
O20 -0.00070 0.00174 -0.00032
O21 -0.00512 0.00247 0.00135
O22 0.00014 0.00002 0.00109
O23 -0.00041 0.00007 0.00023
O24 0.00000 -0.00080 0.00252
O25 0.00003 -0.00037 -0.00035
O26 0.00080 -0.00141 -0.00043
O27 0.00824 -0.00168 -0.00009
O28 0.00064 0.00203 -0.03557
O29 0.00000 -0.00221 -0.00028
O30 0.00470 0.01767 0.29151
O31 0.00028 -0.00002 -0.00027
O32 -0.00023 -0.00179 -0.00035
O33 -0.00168 -0.00041 0.00107
O34 0.00034 -0.00458 -0.00382
O35 0.00004 0.00224 -0.00100
O36 0.00009 -0.00774 0.01172
Ti1 -0.00225 0.12251 -0.12911
Ti2 -0.00098 0.00021 -0.00172
Ti3 0.00088 -0.00275 -0.00897
Ti4 0.00782 -0.00116 0.00203
Ti5 0.00020 0.00434 -0.00245
Ti6 0.00291 0.00273 0.00098
Ti7 0.00076 0.00087 -0.00756
Ti8 0.00085 -0.00002 -0.00126
Ti9 -0.00168 -0.13271 -0.13973
Ti10 -0.00784 -0.00155 0.00134
Ti11 -0.00003 0.00093 -0.00489
Ti12 -0.00292 0.00286 0.00091
Xe1 0.00005 -0.00005 0.00002
Xe2 0.00005 0.00005 -0.00007
Xe3 -0.00012 -0.00012 0.00020
Xe4 0.00004 -0.00003 -0.00001
Xe5 0.00085 -0.00065 -0.00153
Xe6 -0.00004 -0.00016 -0.00008
Xe7 -0.00002 0.00000 0.00004
Xe8 -0.00004 0.00005 -0.00005
Xe9 0.00008 0.00004 0.00024
Xe10 0.00000 -0.00001 -0.00012
Xe11 -0.00136 0.00070 -0.00215
Xe12 -0.00005 0.00002 0.00004

O31 moved by 0.01500 0.00000 -0.00007; energy -115464.659416
O1 0.00068 0.00179 -0.00021
O2 -0.00003 -0.00014 0.00020
O3 -0.00006 -0.00011 0.00022
O4 0.00025 -0.00029 0.00070
O5 0.00005 -0.00130 0.00006
O6 -0.00005 0.00051 0.00018
O7 0.00005 -0.00302 0.00056
O8 0.00000 -0.00044 0.00009
O9 -0.00035 0.00014 -0.00013
O10 0.00025 0.00004 -0.00004
O11 0.00028 -0.00146 0.00079
O12 -0.00002 0.00054 -0.00009
O13 0.00068 0.00065 0.00115
O14 -0.00005 -0.00097 0.00026
O15 -0.00035 -0.00005 0.00022
O16 0.00016 -0.00034 0.00002
O17 -0.00013 0.00107 -0.00012
O18 0.00001 0.00068 -0.00021
O19 0.00066 0.00300 0.00064
O20 0.00002 -0.00025 0.00005
O21 -0.00042 -0.00031 0.00004
O22 0.00033 0.00007 -0.00030
O23 0.68284 -0.06478 -0.52561
O24 0.00002 0.00051 -0.00018
O25 0.00075 -0.00014 -0.00113
O26 0.00002 -0.00027 0.00010
O27 -0.00007 0.00000 -0.00033
O28 0.00026 0.00018 -0.00017
O29 0.00061 -0.00269 -0.00030
O30 0.00004 0.00002 -0.00010
O31 -0.68724 0.06381 0.52515
O32 0.00007 -0.00083 0.00020
O33 -0.00014 0.00010 -0.00016
O34 0.00033 -0.00006 -0.00011
O35 0.00006 0.00285 -0.00111
O36 -0.00001 0.00105 -0.00026
Ti1 0.00022 0.00023 -0.00068
Ti2 0.00046 0.00050 -0.00072
Ti3 0.00013 -0.00039 0.00024
Ti4 0.00006 0.00034 0.00045
Ti5 0.00028 -0.00103 -0.00044
Ti6 0.00014 0.00037 0.00014
Ti7 -0.00003 -0.00072 0.00022
Ti8 -0.00056 0.00070 -0.00039
Ti9 -0.00005 -0.00049 0.00094
Ti10 -0.00012 -0.00001 0.00027
Ti11 -0.00010 -0.00025 -0.00019
Ti12 -0.00014 0.00086 0.00017
Xe1 0.00021 0.00025 0.00014
Xe2 0.00005 0.00005 -0.00009
Xe3 0.00002 0.00000 0.00003
Xe4 0.00003 -0.00003 -0.00002
Xe5 -0.00004 0.00002 0.00004
Xe6 -0.00003 -0.00026 -0.00009
Xe7 0.00017 0.00041 -0.00011
Xe8 -0.00004 0.00006 -0.00004
Xe9 0.00000 -0.00007 0.00008
Xe10 0.00001 -0.00002 -0.00012
Xe11 -0.00008 -0.00003 0.00000
Xe12 -0.00001 -0.00005 0.00010

O31 moved by -0.01500 0.00000 0.00007; energy -115464.659186
O1 -0.00128 0.00157 -0.00122
O2 -0.00002 -0.00014 0.00018
O3 -0.00006 -0.00011 0.00022
O4 0.00025 -0.00030 0.00069
O5 -0.00087 -0.00144 -0.00115
O6 -0.00003 0.00050 0.00019
O7 -0.00052 -0.00174 0.00108
O8 -0.00001 -0.00043 0.00008
O9 -0.00034 0.00014 -0.00015
O10 0.00024 0.00004 -0.00005
O11 0.00036 -0.00176 0.00071
O12 -0.00003 0.00056 -0.00010
O13 0.00022 0.00213 0.00001
O14 -0.00004 -0.00098 0.00025
O15 -0.00035 -0.00006 0.00021
O16 0.00015 -0.00033 0.00000
O17 -0.00029 -0.00033 0.00045
O18 -0.00001 0.00067 -0.00025
O19 -0.00046 0.00191 0.00040
O20 0.00001 -0.00025 0.00004
O21 -0.00041 -0.00031 0.00003
O22 0.00032 0.00006 -0.00031
O23 -0.72769 0.07131 0.57778
O24 0.00000 0.00050 -0.00018
O25 -0.00070 -0.00055 0.00047
O26 0.00002 -0.00026 0.00007
O27 -0.00008 0.00001 -0.00034
O28 0.00027 0.00018 -0.00018
O29 -0.00053 -0.00176 -0.00026
O30 0.00005 0.00004 -0.00010
O31 0.73176 -0.07023 -0.57735
O32 0.00005 -0.00084 0.00020
O33 -0.00014 0.00010 -0.00017
O34 0.00033 -0.00006 -0.00012
O35 0.00006 0.00173 -0.00087
O36 0.00002 0.00104 -0.00029
Ti1 0.00021 0.00022 -0.00067
Ti2 0.00045 0.00052 -0.00069
Ti3 0.00015 -0.00041 0.00027
Ti4 0.00006 0.00033 0.00048
Ti5 0.00026 -0.00101 -0.00043
Ti6 0.00015 0.00036 0.00017
Ti7 -0.00002 -0.00073 0.00025
Ti8 -0.00055 0.00072 -0.00038
Ti9 -0.00007 -0.00051 0.00096
Ti10 -0.00012 -0.00002 0.00031
Ti11 -0.00008 -0.00022 -0.00016
Ti12 -0.00015 0.00085 0.00021
Xe1 -0.00010 -0.00036 -0.00019
Xe2 0.00006 0.00004 -0.00010
Xe3 0.00003 -0.00001 0.00004
Xe4 0.00004 -0.00003 0.00000
Xe5 -0.00003 0.00003 0.00006
Xe6 -0.00007 -0.00006 -0.00006
Xe7 -0.00020 -0.00040 0.00016
Xe8 -0.00004 0.00006 -0.00006
Xe9 -0.00003 -0.00006 0.00008
Xe10 0.00001 -0.00002 -0.00013
Xe11 -0.00009 -0.00004 0.00000
Xe12 -0.00008 0.00010 -0.00004

O31 moved by 0.00000 0.01500 0.00019; energy -115464.664556
O1 0.00001 0.00196 -0.00039
O2 -0.00002 -0.00013 0.00019
O3 -0.00006 -0.00011 0.00022
O4 0.00025 -0.00030 0.00069
O5 -0.00067 -0.00103 -0.00138
O6 -0.00004 0.00050 0.00019
O7 -0.00042 -0.00232 0.00103
O8 0.00000 -0.00042 0.00009
O9 -0.00035 0.00014 -0.00014
O10 0.00025 0.00004 -0.00005
O11 0.00051 -0.00168 0.00089
O12 -0.00002 0.00056 -0.00010
O13 0.00026 0.00162 0.00056
O14 -0.00004 -0.00099 0.00026
O15 -0.00035 -0.00005 0.00022
O16 0.00015 -0.00034 0.00001
O17 0.00089 0.00121 -0.00117
O18 0.00000 0.00067 -0.00023
O19 0.00024 0.00247 0.00048
O20 0.00001 -0.00025 0.00005
O21 -0.00042 -0.00031 0.00004
O22 0.00032 0.00006 -0.00031
O23 -0.06934 0.00580 0.05408
O24 0.00001 0.00049 -0.00018
O25 0.00002 0.00028 -0.00029
O26 0.00002 -0.00026 0.00009
O27 -0.00007 0.00000 -0.00033
O28 0.00026 0.00018 -0.00017
O29 -0.00005 -0.00209 -0.00020
O30 0.00005 0.00004 -0.00010
O31 0.06864 -0.00985 -0.05323
O32 0.00006 -0.00085 0.00021
O33 -0.00014 0.00010 -0.00016
O34 0.00033 -0.00006 -0.00011
O35 0.00017 0.00213 -0.00109
O36 0.00001 0.00104 -0.00027
Ti1 0.00022 0.00022 -0.00067
Ti2 0.00046 0.00052 -0.00072
Ti3 0.00014 -0.00040 0.00024
Ti4 0.00006 0.00033 0.00046
Ti5 0.00027 -0.00102 -0.00044
Ti6 0.00014 0.00036 0.00016
Ti7 -0.00002 -0.00073 0.00023
Ti8 -0.00055 0.00071 -0.00039
Ti9 -0.00006 -0.00050 0.00094
Ti10 -0.00012 -0.00002 0.00029
Ti11 -0.00009 -0.00023 -0.00018
Ti12 -0.00014 0.00085 0.00019
Xe1 0.00023 0.00037 0.00023
Xe2 0.00005 0.00004 -0.00010
Xe3 0.00003 -0.00001 0.00004
Xe4 0.00004 -0.00002 0.00001
Xe5 -0.00003 0.00003 0.00005
Xe6 -0.00063 0.00099 0.00037
Xe7 -0.00005 -0.00006 0.00006
Xe8 -0.00004 0.00006 -0.00005
Xe9 -0.00002 -0.00006 0.00009
Xe10 0.00001 -0.00002 -0.00012
Xe11 -0.00008 -0.00004 0.00000
Xe12 -0.00018 0.00029 -0.00008

O31 moved by 0.00000 -0.01500 -0.00019; energy -115464.664539
O1 -0.00054 0.00139 -0.00099
O2 -0.00002 -0.00012 0.00019
O3 -0.00006 -0.00011 0.00022
O4 0.00025 -0.00029 0.00069
O5 -0.00013 -0.00174 0.00033
O6 -0.00004 0.00051 0.00019
O7 -0.00006 -0.00243 0.00063
O8 0.00000 -0.00044 0.00009
O9 -0.00035 0.00014 -0.00014
O10 0.00025 0.00004 -0.00005
O11 0.00010 -0.00154 0.00059
O12 -0.00002 0.00056 -0.00010
O13 0.00061 0.00115 0.00056
O14 -0.00005 -0.00099 0.00025
O15 -0.00035 -0.00005 0.00022
O16 0.00016 -0.00034 0.00001
O17 -0.00128 -0.00046 0.00147
O18 0.00000 0.00067 -0.00023
O19 -0.00008 0.00241 0.00055
O20 0.00001 -0.00023 0.00005
O21 -0.00042 -0.00031 0.00003
O22 0.00032 0.00007 -0.00031
O23 0.07876 -0.00900 -0.06167
O24 0.00001 0.00050 -0.00018
O25 0.00004 -0.00099 -0.00039
O26 0.00002 -0.00028 0.00009
O27 -0.00007 0.00000 -0.00034
O28 0.00026 0.00018 -0.00018
O29 0.00009 -0.00232 -0.00036
O30 0.00005 0.00004 -0.00010
O31 -0.07838 0.01318 0.06078
O32 0.00006 -0.00084 0.00020
O33 -0.00014 0.00010 -0.00016
O34 0.00033 -0.00006 -0.00012
O35 -0.00005 0.00247 -0.00090
O36 0.00001 0.00104 -0.00028
Ti1 0.00022 0.00022 -0.00067
Ti2 0.00046 0.00051 -0.00071
Ti3 0.00014 -0.00040 0.00025
Ti4 0.00006 0.00033 0.00047
Ti5 0.00027 -0.00102 -0.00042
Ti6 0.00014 0.00037 0.00016
Ti7 -0.00003 -0.00073 0.00023
Ti8 -0.00055 0.00070 -0.00039
Ti9 -0.00006 -0.00050 0.00095
Ti10 -0.00012 -0.00002 0.00029
Ti11 -0.00009 -0.00023 -0.00017
Ti12 -0.00014 0.00086 0.00020
Xe1 -0.00011 -0.00045 -0.00026
Xe2 0.00006 0.00005 -0.00009
Xe3 0.00003 -0.00001 0.00003
Xe4 0.00003 -0.00003 -0.00004
Xe5 -0.00004 0.00002 0.00006
Xe6 0.00057 -0.00138 -0.00056
Xe7 0.00002 0.00005 -0.00001
Xe8 -0.00004 0.00005 -0.00005
Xe9 -0.00002 -0.00007 0.00007
Xe10 0.00001 -0.00002 -0.00013
Xe11 -0.00008 -0.00004 0.00000
Xe12 0.00008 -0.00021 0.00014

O31 moved by 0.00112 0.00082 0.01494; energy -115464.661943
O1 0.00111 0.00238 0.00016
O2 -0.00002 -0.00014 0.00018
O3 -0.00006 -0.00011 0.00022
O4 0.00025 -0.00030 0.00069
O5 -0.00010 -0.00170 0.00002
O6 -0.00004 0.00050 0.00019
O7 -0.00074 -0.00193 0.00126
O8 -0.00001 -0.00044 0.00008
O9 -0.00035 0.00014 -0.00014
O10 0.00025 0.00004 -0.00005
O11 0.00041 -0.00169 0.00111
O12 -0.00003 0.00055 -0.00010
O13 0.00064 0.00106 0.00134
O14 -0.00004 -0.00098 0.00025
O15 -0.00035 -0.00005 0.00022
O16 0.00016 -0.00033 0.00001
O17 -0.00063 -0.00014 0.00060
O18 -0.00001 0.00068 -0.00024
O19 0.00033 0.00180 0.00049
O20 0.00001 -0.00025 0.00004
O21 -0.00042 -0.00031 0.00003
O22 0.00032 0.00006 -0.00031
O23 -0.51260 0.04887 0.39279
O24 0.00001 0.00050 -0.00018
O25 -0.00057 -0.00089 0.00034
O26 0.00002 -0.00027 0.00008
O27 -0.00007 0.00000 -0.00033
O28 0.00027 0.00018 -0.00018
O29 0.00001 -0.00150 -0.00017
O30 0.00005 0.00002 -0.00009
O31 0.51171 -0.04789 -0.39721
O32 0.00006 -0.00083 0.00020
O33 -0.00014 0.00010 -0.00017
O34 0.00033 -0.00006 -0.00012
O35 0.00015 0.00198 -0.00099
O36 0.00001 0.00106 -0.00028
Ti1 0.00021 0.00023 -0.00067
Ti2 0.00045 0.00051 -0.00070
Ti3 0.00014 -0.00040 0.00026
Ti4 0.00006 0.00034 0.00047
Ti5 0.00026 -0.00102 -0.00043
Ti6 0.00015 0.00036 0.00016
Ti7 -0.00002 -0.00072 0.00024
Ti8 -0.00055 0.00071 -0.00037
Ti9 -0.00007 -0.00050 0.00096
Ti10 -0.00012 -0.00002 0.00029
Ti11 -0.00008 -0.00023 -0.00017
Ti12 -0.00014 0.00085 0.00020
Xe1 0.00014 0.00013 0.00012
Xe2 0.00006 0.00003 -0.00012
Xe3 0.00003 -0.00001 0.00004
Xe4 0.00003 0.00000 -0.00012
Xe5 -0.00003 0.00003 0.00005
Xe6 -0.00015 0.00007 -0.00001
Xe7 -0.00014 -0.00028 0.00014
Xe8 -0.00003 0.00005 -0.00007
Xe9 -0.00002 -0.00006 0.00006
Xe10 0.00001 -0.00002 -0.00013
Xe11 -0.00008 -0.00004 0.00000
Xe12 0.00007 -0.00014 0.00011

O31 moved by -0.00112 -0.00082 -0.01494; energy -115464.661970
O1 -0.00171 0.00095 -0.00159
O2 -0.00003 -0.00013 0.00020
O3 -0.00006 -0.00011 0.00022
O4 0.00025 -0.00029 0.00069
O5 -0.00069 -0.00102 -0.00107
O6 -0.00004 0.00050 0.00019
O7 0.00026 -0.00280 0.00037
O8 0.00000 -0.00043 0.00009
O9 -0.00035 0.00014 -0.00014
O10 0.00025 0.00004 -0.00004
O11 0.00022 -0.00151 0.00038
O12 -0.00002 0.00056 -0.00010
O13 0.00025 0.00167 -0.00013
O14 -0.00005 -0.00099 0.00026
O15 -0.00035 -0.00005 0.00022
O16 0.00016 -0.00034 0.00001
O17 0.00022 0.00087 -0.00025
O18 0.00001 0.00068 -0.00022
O19 -0.00016 0.00305 0.00054
O20 0.00002 -0.00024 0.00005
O21 -0.00042 -0.00031 0.00004
O22 0.00033 0.00007 -0.00030
O23 0.48309 -0.04694 -0.38641
O24 0.00001 0.00050 -0.00018
O25 0.00064 0.00020 -0.00101
O26 0.00002 -0.00027 0.00009
O27 -0.00007 0.00000 -0.00033
O28 0.00026 0.00018 -0.00017
O29 0.00002 -0.00287 -0.00039
O30 0.00004 0.00004 -0.00010
O31 -0.48244 0.04608 0.39071
O32 0.00007 -0.00084 0.00020
O33 -0.00014 0.00010 -0.00016
O34 0.00033 -0.00006 -0.00011
O35 -0.00003 0.00261 -0.00100
O36 0.00000 0.00105 -0.00027
Ti1 0.00022 0.00022 -0.00066
Ti2 0.00046 0.00051 -0.00072
Ti3 0.00013 -0.00039 0.00025
Ti4 0.00006 0.00033 0.00046
Ti5 0.00028 -0.00102 -0.00043
Ti6 0.00014 0.00037 0.00016
Ti7 -0.00003 -0.00073 0.00024
Ti8 -0.00055 0.00070 -0.00039
Ti9 -0.00006 -0.00049 0.00095
Ti10 -0.00012 -0.00002 0.00028
Ti11 -0.00009 -0.00024 -0.00018
Ti12 -0.00014 0.00086 0.00019
Xe1 -0.00003 -0.00023 -0.00016
Xe2 0.00006 0.00006 -0.00007
Xe3 0.00002 0.00000 0.00003
Xe4 0.00005 -0.00006 0.00009
Xe5 -0.00004 0.00002 0.00006
Xe6 0.00005 -0.00040 -0.00014
Xe7 0.00011 0.00029 -0.00009
Xe8 -0.00004 0.00006 -0.00003
Xe9 -0.00001 -0.00007 0.00010
Xe10 0.00001 -0.00002 -0.00012
Xe11 -0.00008 -0.00003 0.00000
Xe12 -0.00016 0.00021 -0.00005

O32 moved by 0.01500 0.00000 -0.00007; energy -115464.664276
O1 -0.00026 0.00172 -0.00069
O2 0.00081 -0.00009 0.00017
O3 0.00245 -0.00008 0.00014
O4 0.00658 -0.00883 0.00990
O5 -0.00041 -0.00137 -0.00055
O6 -0.00002 -0.00002 0.00092
O7 -0.00024 -0.00237 0.00082
O8 -0.00135 -0.00016 0.00011
O9 -0.00081 0.00032 0.00018
O10 0.00009 0.00004 0.00028
O11 0.00032 -0.00164 0.00073
O12 0.00007 0.00057 -0.00040
O13 0.00043 0.00136 0.00056
O14 0.00354 -0.00098 0.00003
O15 0.00164 -0.00005 0.00015
O16 0.00649 -0.00908 -0.01001
O17 -0.00021 0.00036 0.00018
O18 0.00000 0.00015 -0.00099
O19 0.00008 0.00242 0.00051
O20 -0.00133 -0.00055 0.00008
O21 -0.00088 -0.00050 0.00035
O22 0.00668 0.00908 -0.01012
O23 -0.00041 0.00007 0.00024
O24 -0.00001 0.00104 -0.00093
O25 0.00002 -0.00037 -0.00031
O26 0.00085 -0.00031 0.00006
O27 0.00243 -0.00003 -0.00041
O28 0.00031 0.00018 -0.00053
O29 0.00002 -0.00219 -0.00028
O30 0.00021 0.00004 0.00018
O31 0.00028 -0.00002 -0.00027
O32 -0.04847 -0.00080 -0.00218
O33 -0.00735 0.00010 0.00019
O34 0.00665 0.00822 0.00929
O35 0.00006 0.00229 -0.00100
O36 0.00005 0.00154 0.00046
Ti1 0.00023 0.00294 -0.00160
Ti2 -0.01110 0.00033 -0.00053
Ti3 0.00053 0.00246 0.00132
Ti4 0.00119 0.00035 0.00046
Ti5 -0.00011 -0.00096 -0.00452
Ti6 0.02173 0.00301 0.00208
Ti7 0.00037 -0.00362 0.00123
Ti8 0.02105 -0.00202 0.00142
Ti9 -0.00005 -0.00319 -0.00005
Ti10 -0.00119 -0.00002 0.00042
Ti11 -0.00021 -0.00029 0.00405
Ti12 -0.01169 0.00104 0.00039
Xe1 0.00006 -0.00005 -0.00002
Xe2 0.00093 0.00011 -0.00186
Xe3 0.00003 -0.00001 0.00003
Xe4 0.00005 -0.00003 -0.00002
Xe5 -0.00003 0.00003 0.00006
Xe6 -0.00005 -0.00017 -0.00009
Xe7 -0.00002 0.00000 0.00003
Xe8 0.00007 0.00019 0.00017
Xe9 -0.00002 -0.00006 0.00008
Xe10 0.00010 -0.00014 0.00005
Xe11 -0.00008 -0.00004 0.00000
Xe12 -0.00004 0.00004 0.00003

O32 moved by -0.01500 0.00000 0.00007; energy -115464.664275
O1 -0.00028 0.00166 -0.00070
O2 -0.00086 -0.00013 0.00021
O3 -0.00257 -0.00012 0.00026
O4 -0.00619 0.00844 -0.00877
O5 -0.00041 -0.00137 -0.00055
O6 -0.00005 0.00103 -0.00055
O7 -0.00024 -0.00237 0.00082
O8 0.00134 -0.00058 0.00000
O9 0.00011 0.00012 -0.00023
O10 0.00034 0.00005 -0.00038
O11 0.00031 -0.00157 0.00077
O12 -0.00014 0.00056 0.00020
O13 0.00043 0.00136 0.00056
O14 -0.00363 -0.00100 0.00044
O15 -0.00234 -0.00005 0.00026
O16 -0.00607 0.00821 0.00977
O17 -0.00020 0.00034 0.00016
O18 -0.00001 0.00119 0.00052
O19 0.00008 0.00244 0.00052
O20 0.00136 -0.00004 -0.00005
O21 0.00004 -0.00029 -0.00005
O22 -0.00592 -0.00874 0.00924
O23 -0.00040 0.00007 0.00022
O24 0.00002 -0.00004 0.00056
O25 0.00003 -0.00035 -0.00034
O26 -0.00081 -0.00026 0.00010
O27 -0.00257 0.00001 -0.00029
O28 0.00028 0.00018 0.00018
O29 0.00002 -0.00221 -0.00028
O30 -0.00009 0.00004 -0.00038
O31 0.00027 -0.00001 -0.00026
O32 0.04845 -0.00084 -0.00022
O33 0.00707 0.00010 -0.00028
O34 -0.00611 -0.00853 -0.00978
O35 0.00006 0.00230 -0.00100
O36 -0.00002 0.00053 -0.00102
Ti1 0.00007 -0.00256 0.00028
Ti2 0.01201 0.00063 -0.00085
Ti3 -0.00013 -0.00318 -0.00080
Ti4 -0.00107 0.00032 0.00048
Ti5 0.00058 -0.00107 0.00371
Ti6 -0.02138 -0.00033 -0.00018
Ti7 -0.00028 0.00209 -0.00075
Ti8 -0.02208 0.00145 -0.00067
Ti9 -0.00021 0.00226 0.00196
Ti10 0.00094 -0.00002 0.00021
Ti11 0.00011 -0.00018 -0.00435
Ti12 0.01141 0.00074 0.00005
Xe1 0.00006 -0.00005 -0.00002
Xe2 -0.00083 -0.00002 0.00170
Xe3 0.00003 -0.00001 0.00003
Xe4 0.00002 -0.00003 -0.00001
Xe5 -0.00004 0.00003 0.00006
Xe6 -0.00004 -0.00017 -0.00008
Xe7 -0.00002 0.00000 0.00003
Xe8 -0.00015 -0.00008 -0.00027
Xe9 -0.00001 -0.00006 0.00008
Xe10 -0.00008 0.00010 -0.00030
Xe11 -0.00008 -0.00004 0.00000
Xe12 -0.00005 0.00003 0.00003

O32 moved by 0.00000 0.01500 0.00019; energy -115464.662132
O1 -0.00024 0.00168 -0.00067
O2 -0.00006 0.00881 -0.00032
O3 -0.00003 0.00417 -0.00033
O4 -0.03391 0.00068 -0.01649
O5 -0.00041 -0.00138 -0.00055
O6 -0.00057 -0.00527 -0.00148
O7 -0.00024 -0.00237 0.00082
O8 -0.00023 0.07519 -0.00240
O9 -0.00023 0.02536 0.02488
O10 0.00035 0.00755 0.00002
O11 0.00031 -0.00159 0.00072
O12 -0.00001 0.01540 0.00006
O13 0.00043 0.00137 0.00056
O14 -0.00006 -0.01841 0.00009
O15 -0.00035 -0.00844 0.00008
O16 -0.03354 0.00076 0.01775
O17 -0.00026 0.00051 0.00022
O18 -0.00051 -0.00504 0.00127
O19 0.00008 0.00242 0.00051
O20 0.00032 0.07606 0.00463
O21 -0.00052 0.02600 -0.02473
O22 0.03440 0.00134 -0.01802
O23 -0.00041 0.00007 0.00023
O24 0.00052 -0.00529 -0.00185
O25 0.00007 -0.00049 -0.00037
O26 0.00006 0.00872 0.00085
O27 -0.00011 0.00431 0.00031
O28 0.00016 0.00769 -0.00010
O29 0.00002 -0.00220 -0.00028
O30 0.00004 0.01476 0.00006
O31 0.00028 -0.00002 -0.00026
O32 0.00010 -0.33367 0.00515
O33 -0.00014 -0.02075 0.00005
O34 0.03408 0.00068 0.01707
O35 0.00006 0.00230 -0.00100
O36 0.00053 -0.00465 0.00121
Ti1 0.01056 -0.01242 0.01180
Ti2 0.00042 0.00786 -0.01121
Ti3 0.01019 -0.01292 -0.01254
Ti4 0.00007 -0.08007 -0.00046
Ti5 0.00020 0.02158 -0.00017
Ti6 0.00134 0.09935 0.06835
Ti7 -0.01023 -0.01344 0.01286
Ti8 -0.00195 0.11307 -0.07529
Ti9 -0.01026 -0.01292 -0.01168
Ti10 -0.00013 -0.01635 0.00004
Ti11 0.00000 0.02233 0.00008
Ti12 -0.00007 0.00774 0.01076
Xe1 0.00006 -0.00005 -0.00002
Xe2 0.00009 -0.00020 -0.00018
Xe3 0.00003 0.00000 0.00004
Xe4 0.00004 -0.00006 -0.00002
Xe5 -0.00003 0.00003 0.00008
Xe6 -0.00005 -0.00017 -0.00008
Xe7 -0.00002 0.00000 0.00003
Xe8 -0.00014 0.00026 -0.00001
Xe9 -0.00002 -0.00006 0.00006
Xe10 0.00013 0.00015 -0.00013
Xe11 -0.00008 -0.00004 -0.00003
Xe12 -0.00007 0.00003 0.00003

O32 moved by 0.00000 -0.01500 -0.00019; energy -115464.662156
O1 -0.00030 0.00170 -0.00072
O2 0.00001 -0.00913 0.00074
O3 -0.00009 -0.00443 0.00080
O4 0.03409 -0.00151 0.01792
O5 -0.00041 -0.00136 -0.00055
O6 0.00050 0.00618 0.00184
O7 -0.00024 -0.00237 0.00082
O8 0.00022 -0.07684 0.00269
O9 -0.00047 -0.02540 -0.02562
O10 0.00030 -0.00747 -0.00016
O11 0.00032 -0.00163 0.00078
O12 -0.00002 -0.01428 -0.00028
O13 0.00043 0.00136 0.00055
O14 -0.00003 0.01643 0.00054
O15 -0.00035 0.00834 0.00036
O16 0.03417 -0.00119 -0.01768
O17 -0.00016 0.00020 0.00012
O18 0.00050 0.00647 -0.00174
O19 0.00008 0.00244 0.00052
O20 -0.00030 -0.07575 -0.00439
O21 -0.00031 -0.02629 0.02434
O22 -0.03344 -0.00145 0.01745
O23 -0.00040 0.00007 0.00023
O24 -0.00051 0.00619 0.00148
O25 -0.00002 -0.00023 -0.00028
O26 -0.00002 -0.00918 -0.00064
O27 -0.00004 -0.00428 -0.00096
O28 0.00020 -0.00733 -0.00029
O29 0.00002 -0.00221 -0.00029
O30 0.00004 -0.01468 -0.00028
O31 0.00027 -0.00001 -0.00026
O32 0.00034 0.33174 0.01349
O33 -0.00013 0.02095 0.00032
O34 -0.03373 -0.00055 -0.01724
O35 0.00006 0.00230 -0.00100
O36 -0.00051 0.00683 -0.00178
Ti1 -0.00999 0.01297 -0.01306
Ti2 0.00050 -0.00666 0.00964
Ti3 -0.01004 0.01201 0.01312
Ti4 0.00005 0.08073 0.00170
Ti5 0.00017 -0.02362 -0.00076
Ti6 -0.00122 -0.10983 -0.07744
Ti7 0.01006 0.01209 -0.01232
Ti8 0.00069 -0.10018 0.06539
Ti9 0.01026 0.01181 0.01365
Ti10 -0.00011 0.01631 0.00042
Ti11 0.00000 -0.02279 -0.00051
Ti12 -0.00020 -0.00620 -0.01052
Xe1 0.00006 -0.00005 -0.00002
Xe2 0.00003 0.00029 -0.00003
Xe3 0.00003 -0.00001 0.00003
Xe4 0.00004 0.00000 -0.00002
Xe5 -0.00003 0.00002 0.00003
Xe6 -0.00004 -0.00017 -0.00009
Xe7 -0.00001 0.00000 0.00003
Xe8 0.00007 -0.00014 -0.00010
Xe9 -0.00002 -0.00007 0.00010
Xe10 -0.00012 -0.00020 -0.00013
Xe11 -0.00008 -0.00004 0.00003
Xe12 -0.00002 0.00003 0.00003

O32 moved by 0.00112 0.00082 0.01494; energy -115464.662454
O1 -0.00024 0.00160 -0.00067
O2 0.00005 0.00111 -0.00246
O3 0.00011 -0.00007 -0.00119
O4 0.00491 -0.00297 -0.00076
O5 -0.00041 -0.00139 -0.00054
O6 0.00067 -0.00150 0.00054
O7 -0.00023 -0.00235 0.00083
O8 0.00000 0.00838 -0.01194
O9 -0.00036 0.00472 0.00367
O10 -0.00128 0.00056 -0.00122
O11 0.00030 -0.00150 0.00077
O12 -0.00031 0.00155 0.00041
O13 0.00044 0.00138 0.00058
O14 0.00038 -0.00208 -0.00501
O15 -0.00022 -0.00059 -0.00176
O16 -0.00817 0.00141 -0.00025
O17 -0.00023 0.00042 0.00021
O18 -0.00076 0.00182 0.00027
O19 0.00006 0.00244 0.00051
O20 0.00006 0.00141 -0.01164
O21 -0.00044 -0.00152 0.00046
O22 -0.00350 -0.00150 -0.00296
O23 -0.00040 0.00006 0.00023
O24 -0.00069 -0.00143 0.00007
O25 0.00003 -0.00042 -0.00034
O26 0.00010 -0.00024 -0.00250
O27 0.00009 0.00057 -0.00164
O28 0.00179 0.00069 -0.00143
O29 0.00004 -0.00221 -0.00028
O30 0.00035 0.00102 0.00045
O31 0.00027 -0.00001 -0.00026
O32 -0.00594 -0.01818 -0.29039
O33 -0.00037 -0.00165 0.03468
O34 0.00951 0.00271 0.00080
O35 0.00006 0.00227 -0.00098
O36 0.00077 0.00225 0.00033
Ti1 -0.00112 0.00092 0.00021
Ti2 -0.00041 -0.00112 0.00700
Ti3 0.00294 -0.00239 -0.00046
Ti4 0.00009 -0.00508 0.00255
Ti5 -0.00747 0.00052 -0.00195
Ti6 0.00360 0.13239 0.14104
Ti7 0.00135 -0.00043 0.00124
Ti8 0.00260 -0.12182 0.12834
Ti9 -0.00285 -0.00287 0.00013
Ti10 -0.00015 -0.00117 0.00499
Ti11 0.00762 0.00128 -0.00118
Ti12 -0.00100 0.00322 0.00935
Xe1 0.00006 -0.00006 -0.00003
Xe2 -0.00125 -0.00006 0.00224
Xe3 0.00002 0.00000 0.00000
Xe4 0.00009 -0.00003 -0.00014
Xe5 -0.00003 0.00002 0.00006
Xe6 -0.00005 -0.00018 -0.00013
Xe7 -0.00002 0.00000 0.00002
Xe8 -0.00012 0.00014 0.00009
Xe9 -0.00002 -0.00007 0.00007
Xe10 -0.00009 -0.00005 -0.00004
Xe11 -0.00009 -0.00003 0.00000
Xe12 -0.00004 0.00003 0.00002

O32 moved by -0.00112 -0.00082 -0.01494; energy -115464.662420
O1 -0.00029 0.00177 -0.00072
O2 -0.00010 -0.00140 0.00283
O3 -0.00023 -0.00018 0.00163
O4 -0.00437 0.00235 0.00222
O5 -0.00041 -0.00135 -0.00056
O6 -0.00075 0.00253 -0.00015
O7 -0.00025 -0.00239 0.00081
O8 -0.00001 -0.00936 0.01234
O9 -0.00034 -0.00446 -0.00396
O10 0.00178 -0.00049 0.00112
O11 0.00034 -0.00172 0.00073
O12 0.00026 -0.00045 -0.00060
O13 0.00042 0.00134 0.00053
O14 -0.00047 0.00013 0.00553
O15 -0.00048 0.00050 0.00221
O16 0.00856 -0.00205 0.00031
O17 -0.00018 0.00028 0.00012
O18 0.00077 -0.00048 -0.00073
O19 0.00010 0.00242 0.00052
O20 -0.00004 -0.00204 0.01185
O21 -0.00039 0.00083 -0.00030
O22 0.00408 0.00158 0.00245
O23 -0.00041 0.00008 0.00023
O24 0.00072 0.00246 -0.00041
O25 0.00002 -0.00030 -0.00031
O26 -0.00006 -0.00028 0.00266
O27 -0.00024 -0.00056 0.00098
O28 -0.00126 -0.00035 0.00107
O29 0.00000 -0.00219 -0.00029
O30 -0.00025 -0.00097 -0.00064
O31 0.00028 -0.00002 -0.00026
O32 0.00585 0.01888 0.29641
O33 0.00010 0.00192 -0.03626
O34 -0.00895 -0.00282 -0.00101
O35 0.00006 0.00232 -0.00102
O36 -0.00077 -0.00018 -0.00087
Ti1 0.00153 -0.00046 -0.00160
Ti2 0.00133 0.00217 -0.00840
Ti3 -0.00266 0.00161 0.00095
Ti4 0.00003 0.00589 -0.00158
Ti5 0.00812 -0.00259 0.00103
Ti6 -0.00318 -0.13999 -0.14412
Ti7 -0.00137 -0.00100 -0.00082
Ti8 -0.00356 0.12938 -0.13067
Ti9 0.00272 0.00190 0.00177
Ti10 -0.00010 0.00116 -0.00441
Ti11 -0.00790 -0.00179 0.00076
Ti12 0.00072 -0.00156 -0.00898
Xe1 0.00005 -0.00004 -0.00001
Xe2 0.00131 0.00015 -0.00236
Xe3 0.00003 -0.00002 0.00007
Xe4 -0.00002 -0.00002 0.00011
Xe5 -0.00004 0.00003 0.00005
Xe6 -0.00004 -0.00016 -0.00004
Xe7 -0.00001 -0.00001 0.00004
Xe8 0.00005 -0.00002 -0.00019
Xe9 -0.00001 -0.00006 0.00009
Xe10 0.00011 0.00001 -0.00021
Xe11 -0.00008 -0.00005 0.00000
Xe12 -0.00005 0.00004 0.00004

O33 moved by 0.01500 0.00000 -0.00007; energy -115464.662073
O1 -0.00027 0.00169 -0.00069
O2 0.00248 -0.00015 0.00021
O3 0.01279 -0.00010 0.00023
O4 0.03244 -0.02428 -0.01971
O5 -0.00041 -0.00137 -0.00056
O6 0.00635 -0.03311 0.00620
O7 -0.00024 -0.00236 0.00083
O8 -0.00044 0.00000 0.00005
O9 -0.01059 0.00029 0.00006
O10 0.00025 -0.00001 0.00371
O11 0.00032 -0.00161 0.00075
O12 -0.00012 0.00058 -0.00163
O13 0.00043 0.00136 0.00055
O14 0.00194 -0.00099 0.00029
O15 0.07191 -0.00007 0.00022
O16 0.03263 -0.02555 0.02023
O17 -0.00021 0.00036 0.00017
O18 0.00623 -0.03366 -0.00729
O19 0.00008 0.00243 0.00051
O20 -0.00047 -0.00067 0.00000
O21 -0.01059 -0.00045 0.00023
O22 0.03240 0.02456 0.02030
O23 -0.00040 0.00007 0.00023
O24 0.00622 0.03518 -0.00641
O25 0.00002 -0.00036 -0.00033
O26 0.00254 -0.00024 0.00011
O27 0.01276 -0.00002 -0.00033
O28 0.00046 0.00022 -0.00375
O29 0.00002 -0.00220 -0.00028
O30 0.00000 0.00002 0.00148
O31 0.00027 -0.00001 -0.00026
O32 -0.00715 -0.00084 0.00007
O33 -0.34208 0.00013 0.00456
O34 0.03302 0.02463 -0.02017
O35 0.00006 0.00229 -0.00099
O36 0.00644 0.03426 0.00655
Ti1 -0.00011 0.01941 0.01018
Ti2 -0.02304 0.00046 -0.00077
Ti3 0.00007 0.01942 -0.01060
Ti4 0.00597 0.00033 0.00017
Ti5 0.04391 -0.00154 0.02465
Ti6 0.03038 -0.00070 0.00047
Ti7 -0.00017 -0.02024 -0.01116
Ti8 0.02967 0.00174 -0.00006
Ti9 -0.00033 -0.01997 0.01125
Ti10 -0.00581 -0.00002 0.00024
Ti11 0.05442 0.00033 -0.02953
Ti12 -0.02388 0.00093 0.00015
Xe1 0.00006 -0.00005 -0.00003
Xe2 0.00004 0.00004 -0.00005
Xe3 0.00011 -0.00001 0.00003
Xe4 0.00004 -0.00003 -0.00001
Xe5 -0.00001 0.00003 0.00005
Xe6 -0.00005 -0.00017 -0.00008
Xe7 -0.00002 0.00000 0.00004
Xe8 -0.00004 0.00006 -0.00006
Xe9 -0.00008 -0.00006 0.00008
Xe10 0.00001 -0.00003 -0.00014
Xe11 -0.00011 -0.00004 0.00000
Xe12 -0.00004 0.00003 0.00003

O33 moved by -0.01500 0.00000 0.00007; energy -115464.662077
O1 -0.00027 0.00169 -0.00069
O2 -0.00252 -0.00008 0.00022
O3 -0.01291 -0.00010 0.00033
O4 -0.03196 0.02422 0.02161
O5 -0.00041 -0.00137 -0.00055
O6 -0.00634 0.03512 -0.00600
O7 -0.00024 -0.00237 0.00082
O8 0.00044 -0.00005 0.00004
O9 0.00989 0.00026 -0.00005
O10 0.00004 0.00009 -0.00363
O11 0.00032 -0.00161 0.00075
O12 0.00004 0.00054 0.00146
O13 0.00043 0.00136 0.00056
O14 -0.00203 -0.00098 0.00030
O15 -0.07260 -0.00004 0.00062
O16 -0.03229 0.02433 -0.01970
O17 -0.00021 0.00035 0.00017
O18 -0.00632 0.03400 0.00664
O19 0.00008 0.00243 0.00052
O20 0.00050 -0.00061 -0.00001
O21 0.00976 -0.00044 0.00012
O22 -0.03173 -0.02390 -0.02040
O23 -0.00040 0.00007 0.00023
O24 -0.00629 -0.03317 0.00588
O25 0.00002 -0.00036 -0.00033
O26 -0.00249 -0.00032 0.00012
O27 -0.01290 -0.00001 -0.00022
O28 0.00027 0.00014 0.00357
O29 0.00002 -0.00220 -0.00028
O30 0.00013 0.00005 -0.00165
O31 0.00028 -0.00001 -0.00026
O32 0.00726 -0.00084 -0.00023
O33 0.34181 -0.00004 0.00119
O34 -0.03239 -0.02530 0.02045
O35 0.00006 0.00230 -0.00100
O36 -0.00633 -0.03318 -0.00729
Ti1 0.00027 -0.01926 -0.01200
Ti2 0.02395 0.00052 -0.00082
Ti3 0.00048 -0.01990 0.01062
Ti4 -0.00586 0.00034 0.00026
Ti5 -0.05382 -0.00043 -0.02897
Ti6 -0.03011 -0.00049 0.00053
Ti7 0.00039 0.01848 0.01114
Ti8 -0.03078 0.00158 0.00002
Ti9 -0.00008 0.01929 -0.00983
Ti10 0.00556 -0.00001 0.00024
Ti11 -0.04415 -0.00074 0.02560
Ti12 0.02360 0.00083 0.00007
Xe1 0.00006 -0.00005 -0.00001
Xe2 0.00007 0.00005 -0.00014
Xe3 -0.00005 0.00000 0.00004
Xe4 0.00003 -0.00003 -0.00002
Xe5 -0.00006 0.00003 0.00006
Xe6 -0.00004 -0.00017 -0.00008
Xe7 -0.00001 -0.00001 0.00002
Xe8 -0.00004 0.00005 -0.00003
Xe9 0.00005 -0.00007 0.00009
Xe10 0.00001 -0.00002 -0.00011
Xe11 -0.00005 -0.00004 0.00000
Xe12 -0.00004 0.00003 0.00003

O33 moved by 0.00000 0.01500 0.00019; energy -115464.663724
O1 -0.00027 0.00168 -0.00069
O2 -0.00003 0.00415 0.00049
O3 -0.00004 0.00206 0.00100
O4 -0.02448 0.00866 0.00912
O5 -0.00041 -0.00138 -0.00055
O6 -0.00883 0.00162 -0.00203
O7 -0.00024 -0.00238 0.00082
O8 0.00008 0.02527 -0.00244
O9 -0.00034 0.01449 -0.00023
O10 0.00027 0.00348 -0.00001
O11 0.00032 -0.00160 0.00075
O12 -0.00003 0.00809 -0.00001
O13 0.00043 0.00137 0.00056
O14 -0.00005 -0.00937 0.00013
O15 -0.00035 -0.00167 0.00006
O16 -0.02429 0.00892 -0.00796
O17 -0.00021 0.00037 0.00017
O18 -0.00846 0.00157 0.00193
O19 0.00008 0.00242 0.00051
O20 -0.00004 0.02558 0.00328
O21 -0.00042 0.01405 0.00041
O22 0.02504 0.00912 0.00790
O23 -0.00041 0.00007 0.00023
O24 0.00877 0.00159 -0.00248
O25 0.00003 -0.00037 -0.00033
O26 0.00003 0.00406 -0.00012
O27 -0.00009 0.00221 -0.00104
O28 0.00024 0.00361 -0.00014
O29 0.00002 -0.00220 -0.00028
O30 0.00006 0.00754 -0.00001
O31 0.00028 -0.00001 -0.00026
O32 0.00005 -0.02169 -0.00007
O33 -0.00019 -0.12212 -0.00212
O34 0.02485 0.00908 -0.00832
O35 0.00006 0.00231 -0.00100
O36 0.00847 0.00194 0.00180
Ti1 0.00425 -0.00972 0.00237
Ti2 0.00046 0.00584 -0.00464
Ti3 0.00416 -0.01033 -0.00313
Ti4 0.00006 -0.02336 0.00021
Ti5 0.00044 0.03030 0.00014
Ti6 0.00006 -0.00189 0.01523
Ti7 -0.00403 -0.01069 0.00335
Ti8 -0.00049 -0.00099 -0.01490
Ti9 -0.00413 -0.01040 -0.00236
Ti10 -0.00013 -0.00810 0.00018
Ti11 -0.00025 0.03106 0.00040
Ti12 -0.00014 0.00595 0.00435
Xe1 0.00006 -0.00005 -0.00002
Xe2 0.00005 0.00006 -0.00009
Xe3 0.00003 0.00000 -0.00006
Xe4 0.00004 -0.00003 -0.00001
Xe5 -0.00003 0.00000 0.00010
Xe6 -0.00005 -0.00017 -0.00008
Xe7 -0.00002 -0.00001 0.00003
Xe8 -0.00004 0.00005 -0.00007
Xe9 -0.00002 -0.00007 0.00004
Xe10 0.00002 -0.00003 -0.00011
Xe11 -0.00008 -0.00004 0.00000
Xe12 -0.00005 0.00003 0.00003

O33 moved by 0.00000 -0.01500 -0.00019; energy -115464.663721
O1 -0.00027 0.00169 -0.00070
O2 -0.00002 -0.00445 -0.00013
O3 -0.00008 -0.00231 -0.00057
O4 0.02461 -0.00929 -0.00769
O5 -0.00041 -0.00136 -0.00055
O6 0.00866 -0.00080 0.00233
O7 -0.00024 -0.00236 0.00082
O8 -0.00009 -0.02647 0.00268
O9 -0.00036 -0.01460 -0.00016
O10 0.00030 -0.00339 -0.00012
O11 0.00032 -0.00161 0.00075
O12 0.00000 -0.00697 -0.00020
O13 0.00043 0.00135 0.00055
O14 -0.00004 0.00739 0.00035
O15 -0.00035 0.00156 0.00010
O16 0.02497 -0.00955 0.00803
O17 -0.00020 0.00034 0.00016
O18 0.00854 -0.00004 -0.00246
O19 0.00008 0.00243 0.00052
O20 0.00007 -0.02572 -0.00311
O21 -0.00042 -0.01429 -0.00044
O22 -0.02403 -0.00902 -0.00847
O23 -0.00040 0.00007 0.00023
O24 -0.00867 -0.00078 0.00204
O25 0.00002 -0.00035 -0.00032
O26 0.00001 -0.00455 0.00028
O27 -0.00006 -0.00218 0.00035
O28 0.00021 -0.00325 -0.00026
O29 0.00002 -0.00221 -0.00028
O30 0.00002 -0.00746 -0.00020
O31 0.00027 -0.00001 -0.00026
O32 0.00007 0.02001 0.00032
O33 -0.00011 0.12239 -0.00158
O34 -0.02455 -0.00916 0.00815
O35 0.00006 0.00229 -0.00100
O36 -0.00854 0.00033 -0.00242
Ti1 -0.00374 0.01033 -0.00358
Ti2 0.00046 -0.00471 0.00333
Ti3 -0.00397 0.00936 0.00375
Ti4 0.00006 0.02403 0.00081
Ti5 0.00055 -0.03234 -0.00067
Ti6 0.00023 0.00167 -0.01352
Ti7 0.00390 0.00940 -0.00275
Ti8 -0.00060 0.00330 0.01549
Ti9 0.00408 0.00924 0.00438
Ti10 -0.00012 0.00806 0.00040
Ti11 -0.00037 -0.03153 -0.00042
Ti12 -0.00014 -0.00434 -0.00384
Xe1 0.00006 -0.00005 -0.00002
Xe2 0.00006 0.00003 -0.00010
Xe3 0.00003 -0.00002 0.00013
Xe4 0.00004 -0.00003 -0.00001
Xe5 -0.00003 0.00005 0.00002
Xe6 -0.00004 -0.00017 -0.00008
Xe7 -0.00001 0.00000 0.00003
Xe8 -0.00003 0.00006 -0.00003
Xe9 -0.00002 -0.00006 0.00012
Xe10 0.00001 -0.00001 -0.00015
Xe11 -0.00008 -0.00004 0.00000
Xe12 -0.00004 0.00003 0.00003

O33 moved by 0.00112 0.00082 0.01494; energy -115464.663354
O1 -0.00027 0.00166 -0.00067
O2 0.00012 0.00074 -0.00117
O3 0.00081 -0.00066 -0.00504
O4 -0.01946 0.00681 -0.00514
O5 -0.00042 -0.00141 -0.00055
O6 0.00943 -0.01923 -0.00071
O7 -0.00023 -0.00234 0.00083
O8 -0.00016 -0.02381 0.00171
O9 -0.00110 0.00153 -0.01017
O10 0.00391 0.00033 -0.00516
O11 0.00032 -0.00160 0.00077
O12 0.00030 0.00105 -0.00141
O13 0.00045 0.00143 0.00059
O14 0.00013 -0.00151 -0.00174
O15 0.00446 0.00004 -0.01655
O16 0.02089 -0.00958 -0.00448
O17 -0.00021 0.00036 0.00018
O18 -0.00949 0.01561 -0.00123
O19 0.00006 0.00243 0.00051
O20 -0.00012 0.02628 0.00264
O21 -0.00116 0.00052 -0.00998
O22 0.02435 0.01061 -0.00345
O23 -0.00039 0.00007 0.00022
O24 -0.00861 -0.01457 -0.00184
O25 0.00002 -0.00035 -0.00031
O26 0.00016 -0.00053 -0.00131
O27 0.00080 0.00096 -0.00565
O28 -0.00343 0.00047 -0.00577
O29 0.00003 -0.00220 -0.00028
O30 -0.00030 0.00053 -0.00119
O31 0.00029 -0.00001 -0.00027
O32 -0.00010 -0.00262 0.03642
O33 -0.02441 -0.00483 -0.17083
O34 -0.01607 -0.00577 -0.00728
O35 0.00006 0.00226 -0.00097
O36 0.01034 0.02057 -0.00041
Ti1 0.00234 0.00992 0.01453
Ti2 -0.00111 0.00519 0.00492
Ti3 -0.00133 -0.00900 0.01330
Ti4 0.00056 -0.00139 0.01862
Ti5 0.01413 0.00050 0.03960
Ti6 0.00271 0.03712 0.02818
Ti7 -0.00205 0.00629 0.01398
Ti8 0.00196 -0.03741 0.02408
Ti9 0.00150 -0.01181 0.01539
Ti10 -0.00050 -0.00061 0.00499
Ti11 -0.00718 0.00136 0.03637
Ti12 -0.00173 -0.00325 0.00618
Xe1 0.00006 -0.00006 -0.00003
Xe2 0.00006 0.00004 -0.00008
Xe3 0.00003 0.00000 -0.00014
Xe4 0.00004 -0.00003 0.00000
Xe5 -0.00003 0.00005 0.00004
Xe6 -0.00005 -0.00018 -0.00010
Xe7 -0.00002 0.00000 0.00002
Xe8 -0.00007 0.00006 -0.00009
Xe9 -0.00003 -0.00005 0.00004
Xe10 -0.00002 -0.00002 -0.00017
Xe11 -0.00009 -0.00003 0.00000
Xe12 -0.00004 0.00004 0.00002

O33 moved by -0.00112 -0.00082 -0.01494; energy -115464.663388
O1 -0.00027 0.00169 -0.00071
O2 -0.00016 -0.00103 0.00153
O3 -0.00095 0.00042 0.00550
O4 0.01997 -0.00744 0.00636
O5 -0.00040 -0.00134 -0.00055
O6 -0.00966 0.02044 0.00107
O7 -0.00025 -0.00240 0.00082
O8 0.00016 0.02266 -0.00144
O9 0.00042 -0.00118 0.00984
O10 -0.00338 -0.00024 0.00504
O11 0.00032 -0.00161 0.00073
O12 -0.00035 0.00007 0.00122
O13 0.00042 0.00134 0.00054
O14 -0.00022 -0.00048 0.00223
O15 -0.00536 -0.00016 0.01689
O16 -0.02058 0.00891 0.00432
O17 -0.00021 0.00035 0.00016
O18 0.00961 -0.01432 0.00077
O19 0.00010 0.00243 0.00052
O20 0.00016 -0.02629 -0.00240
O21 0.00035 -0.00120 0.00999
O22 -0.02358 -0.01042 0.00267
O23 -0.00039 0.00007 0.00022
O24 0.00872 0.01558 0.00150
O25 0.00003 -0.00036 -0.00034
O26 -0.00012 0.00005 0.00147
O27 -0.00096 -0.00095 0.00501
O28 0.00392 -0.00011 0.00541
O29 0.00000 -0.00220 -0.00029
O30 0.00039 -0.00045 0.00099
O31 0.00028 -0.00002 -0.00026
O32 0.00020 0.00084 -0.03451
O33 0.02493 0.00470 0.16458
O34 0.01684 0.00574 0.00688
O35 0.00006 0.00233 -0.00102
O36 -0.01053 -0.01872 -0.00017
Ti1 -0.00192 -0.00947 -0.01595
Ti2 0.00202 -0.00411 -0.00633
Ti3 0.00164 0.00813 -0.01283
Ti4 -0.00044 0.00200 -0.01752
Ti5 -0.01435 -0.00249 -0.04008
Ti6 -0.00246 -0.03741 -0.02596
Ti7 0.00202 -0.00767 -0.01351
Ti8 -0.00309 0.04001 -0.02260
Ti9 -0.00166 0.01082 -0.01359
Ti10 0.00026 0.00057 -0.00444
Ti11 0.00713 -0.00181 -0.03614
Ti12 0.00144 0.00492 -0.00577
Xe1 0.00005 -0.00005 -0.00002
Xe2 0.00005 0.00005 -0.00011
Xe3 0.00003 -0.00001 0.00022
Xe4 0.00003 -0.00003 -0.00003
Xe5 -0.00004 0.00000 0.00007
Xe6 -0.00004 -0.00016 -0.00007
Xe7 -0.00001 -0.00001 0.00004
Xe8 0.00000 0.00005 -0.00001
Xe9 -0.00001 -0.00008 0.00012
Xe10 0.00004 -0.00002 -0.00009
Xe11 -0.00007 -0.00005 0.00000
Xe12 -0.00005 0.00002 0.00003

O34 moved by 0.01500 0.00000 -0.00007; energy -115464.662079
O1 -0.00027 0.00170 -0.00069
O2 -0.00010 -0.00011 -0.00136
O3 0.00015 -0.00016 0.00381
O4 -0.01000 -0.00042 0.00059
O5 -0.00041 -0.00137 -0.00055
O6 -0.00048 0.00011 0.00023
O7 -0.00024 -0.00237 0.00082
O8 0.00631 -0.03509 0.00629
O9 0.03177 -0.02434 -0.02105
O10 0.01311 0.00003 -0.00017
O11 0.00032 -0.00161 0.00076
O12 0.00248 0.00051 -0.00013
O13 0.00043 0.00136 0.00056
O14 0.00628 -0.03430 -0.00663
O15 0.03215 -0.02473 0.01995
O16 0.07248 -0.00037 -0.00043
O17 -0.00021 0.00035 0.00016
O18 0.00199 0.00067 -0.00028
O19 0.00008 0.00243 0.00051
O20 -0.00009 -0.00026 0.00158
O21 -0.00043 -0.00026 -0.00372
O22 0.01316 0.00008 -0.00042
O23 -0.00040 0.00007 0.00023
O24 0.00253 0.00055 -0.00022
O25 0.00002 -0.00036 -0.00033
O26 0.00634 0.03342 -0.00600
O27 0.03205 0.02398 0.01974
O28 -0.00991 0.00031 -0.00027
O29 0.00002 -0.00220 -0.00028
O30 -0.00044 0.00042 -0.00004
O31 0.00027 -0.00001 -0.00026
O32 0.00639 0.03341 0.00723
O33 0.03257 0.02537 -0.02075
O34 -0.34176 0.00001 -0.00158
O35 0.00006 0.00230 -0.00099
O36 -0.00720 0.00105 0.00017
Ti1 0.00614 0.00021 -0.00045
Ti2 0.00014 0.02001 -0.01109
Ti3 -0.02337 -0.00037 0.00037
Ti4 0.00000 0.01982 0.01184
Ti5 0.03052 -0.00013 -0.00081
Ti6 0.05439 -0.00024 0.02878
Ti7 -0.00571 -0.00073 0.00029
Ti8 -0.00051 -0.01909 0.01042
Ti9 0.03015 -0.00143 0.00050
Ti10 -0.00055 -0.01922 -0.01063
Ti11 -0.02385 -0.00022 -0.00004
Ti12 0.04383 0.00141 -0.02555
Xe1 0.00006 -0.00005 -0.00002
Xe2 0.00014 0.00005 -0.00009
Xe3 0.00001 -0.00001 0.00008
Xe4 0.00007 -0.00003 -0.00001
Xe5 -0.00002 0.00003 0.00006
Xe6 -0.00005 -0.00017 -0.00009
Xe7 -0.00002 0.00000 0.00003
Xe8 -0.00008 0.00006 -0.00005
Xe9 -0.00002 -0.00007 0.00007
Xe10 -0.00007 -0.00002 -0.00013
Xe11 -0.00008 -0.00004 -0.00001
Xe12 -0.00004 0.00003 0.00004

O34 moved by -0.01500 0.00000 0.00007; energy -115464.662069
O1 -0.00027 0.00168 -0.00070
O2 0.00009 -0.00016 0.00170
O3 -0.00007 -0.00006 -0.00354
O4 0.01050 -0.00044 0.00050
O5 -0.00041 -0.00138 -0.00055
O6 0.00040 0.00008 0.00022
O7 -0.00024 -0.00237 0.00082
O8 -0.00641 0.03321 -0.00595
O9 -0.03245 0.02409 0.02025
O10 -0.01261 0.00003 -0.00005
O11 0.00032 -0.00160 0.00074
O12 -0.00253 0.00057 -0.00012
O13 0.00043 0.00136 0.00056
O14 -0.00628 0.03334 0.00733
O15 -0.03288 0.02517 -0.02002
O16 -0.07217 -0.00030 0.00004
O17 -0.00021 0.00035 0.00017
O18 -0.00199 0.00068 -0.00026
O19 0.00008 0.00243 0.00052
O20 0.00008 -0.00023 -0.00152
O21 -0.00061 -0.00035 0.00362
O22 -0.01251 0.00008 -0.00032
O23 -0.00039 0.00007 0.00022
O24 -0.00251 0.00048 -0.00020
O25 0.00003 -0.00036 -0.00032
O26 -0.00621 -0.03496 0.00633
O27 -0.03221 -0.02451 -0.02093
O28 0.01044 0.00032 -0.00037
O29 0.00002 -0.00220 -0.00028
O30 0.00053 0.00045 -0.00006
O31 0.00028 -0.00002 -0.00027
O32 -0.00636 -0.03408 -0.00664
O33 -0.03283 -0.02461 0.01991
O34 0.34239 -0.00001 -0.00473
O35 0.00006 0.00230 -0.00100
O36 0.00722 0.00104 -0.00015
Ti1 -0.00570 0.00023 -0.00039
Ti2 0.00049 -0.01930 0.01016
Ti3 0.02364 -0.00037 0.00030
Ti4 0.00039 -0.01884 -0.01043
Ti5 -0.02997 0.00003 -0.00074
Ti6 -0.04363 0.00090 -0.02500
Ti7 0.00566 -0.00073 0.00028
Ti8 -0.00031 0.02019 -0.01072
Ti9 -0.03028 -0.00148 0.00066
Ti10 0.00004 0.01949 0.01170
Ti11 0.02368 -0.00030 -0.00014
Ti12 -0.05456 0.00023 0.02952
Xe1 0.00006 -0.00005 -0.00002
Xe2 -0.00003 0.00005 -0.00010
Xe3 0.00005 0.00000 -0.00001
Xe4 0.00001 -0.00003 -0.00001
Xe5 -0.00004 0.00002 0.00005
Xe6 -0.00004 -0.00017 -0.00007
Xe7 -0.00002 0.00000 0.00003
Xe8 0.00000 0.00006 -0.00005
Xe9 -0.00002 -0.00006 0.00009
Xe10 0.00009 -0.00002 -0.00013
Xe11 -0.00008 -0.00004 0.00001
Xe12 -0.00005 0.00003 0.00002

O34 moved by 0.00000 0.01500 0.00019; energy -115464.663721
O1 -0.00026 0.00167 -0.00069
O2 -0.00004 0.00739 0.00030
O3 -0.00011 0.00332 0.00030
O4 0.00026 0.01446 0.00071
O5 -0.00041 -0.00136 -0.00055
O6 0.00003 0.02654 -0.00242
O7 -0.00024 -0.00238 0.00083
O8 -0.00873 0.00091 -0.00207
O9 -0.02466 0.00913 0.00824
O10 0.00026 0.00223 0.00075
O11 0.00032 -0.00159 0.00075
O12 -0.00002 0.00488 0.00023
O13 0.00043 0.00135 0.00055
O14 -0.00857 -0.00028 0.00248
O15 -0.02518 0.00915 -0.00780
O16 0.00016 -0.00195 0.00013
O17 -0.00021 0.00037 0.00017
O18 0.00000 -0.00770 -0.00032
O19 0.00008 0.00243 0.00051
O20 0.00004 0.00726 0.00015
O21 -0.00036 0.00312 0.00012
O22 0.00031 0.00225 -0.00100
O23 -0.00040 0.00007 0.00023
O24 0.00001 0.00478 -0.00037
O25 0.00003 -0.00037 -0.00033
O26 0.00873 0.00106 -0.00215
O27 0.02430 0.00908 0.00782
O28 0.00027 0.01415 0.00030
O29 0.00002 -0.00220 -0.00028
O30 0.00004 0.02551 0.00306
O31 0.00027 -0.00001 -0.00026
O32 0.00861 -0.00011 0.00235
O33 0.02472 0.00921 -0.00842
O34 0.00023 -0.12237 0.00146
O35 0.00006 0.00231 -0.00100
O36 0.00000 -0.01979 -0.00038
Ti1 0.00024 -0.02347 -0.00102
Ti2 0.00455 -0.00925 -0.00421
Ti3 0.00013 0.00482 -0.00379
Ti4 0.00399 -0.00978 0.00336
Ti5 0.00022 -0.00230 0.01322
Ti6 -0.00014 0.03166 0.00041
Ti7 -0.00004 -0.00881 0.00012
Ti8 -0.00469 -0.00903 -0.00381
Ti9 -0.00010 -0.00314 -0.01497
Ti10 -0.00403 -0.01015 0.00325
Ti11 -0.00008 0.00496 0.00386
Ti12 0.00016 0.03215 0.00044
Xe1 0.00006 -0.00005 -0.00002
Xe2 0.00005 0.00005 -0.00019
Xe3 0.00003 0.00001 0.00004
Xe4 0.00004 -0.00005 0.00002
Xe5 -0.00004 0.00002 0.00006
Xe6 -0.00004 -0.00017 -0.00008
Xe7 -0.00002 -0.00001 0.00003
Xe8 -0.00004 0.00005 -0.00005
Xe9 -0.00001 -0.00007 0.00009
Xe10 0.00001 -0.00003 -0.00017
Xe11 -0.00009 -0.00004 -0.00003
Xe12 -0.00005 0.00003 0.00003

O34 moved by 0.00000 -0.01500 -0.00019; energy -115464.663723
O1 -0.00027 0.00170 -0.00070
O2 -0.00001 -0.00766 0.00010
O3 -0.00009 -0.00355 0.00019
O4 0.00024 -0.01467 0.00078
O5 -0.00041 -0.00138 -0.00056
O6 -0.00010 -0.02520 0.00273
O7 -0.00024 -0.00236 0.00082
O8 0.00881 -0.00159 0.00232
O9 0.02432 -0.00882 -0.00857
O10 0.00023 -0.00213 -0.00083
O11 0.00032 -0.00162 0.00075
O12 -0.00003 -0.00373 -0.00041
O13 0.00043 0.00137 0.00056
O14 0.00840 -0.00188 -0.00190
O15 0.02411 -0.00929 0.00818
O16 0.00015 0.00128 0.00017
O17 -0.00020 0.00034 0.00016
O18 0.00000 0.00905 -0.00011
O19 0.00008 0.00243 0.00051
O20 0.00000 -0.00775 -0.00004
O21 -0.00039 -0.00374 -0.00001
O22 0.00033 -0.00214 0.00040
O23 -0.00041 0.00007 0.00023
O24 0.00001 -0.00383 0.00002
O25 0.00002 -0.00035 -0.00032
O26 -0.00877 -0.00141 0.00241
O27 -0.02481 -0.00904 -0.00854
O28 0.00026 -0.01416 -0.00056
O29 0.00002 -0.00220 -0.00028
O30 0.00006 -0.02577 -0.00334
O31 0.00028 -0.00001 -0.00026
O32 -0.00840 -0.00175 -0.00187
O33 -0.02464 -0.00904 0.00804
O34 0.00045 0.12218 0.00168
O35 0.00006 0.00228 -0.00099
O36 0.00001 0.02188 -0.00001
Ti1 0.00019 0.02392 -0.00041
Ti2 -0.00355 0.01044 0.00267
Ti3 0.00014 -0.00572 0.00418
Ti4 -0.00395 0.01029 -0.00256
Ti5 0.00031 0.00120 -0.01547
Ti6 -0.00003 -0.03092 -0.00041
Ti7 -0.00001 0.00735 0.00034
Ti8 0.00350 0.01061 0.00292
Ti9 -0.00003 0.00126 0.01551
Ti10 0.00387 0.00995 -0.00281
Ti11 -0.00009 -0.00533 -0.00432
Ti12 0.00001 -0.03043 -0.00038
Xe1 0.00006 -0.00005 -0.00002
Xe2 0.00006 0.00004 0.00000
Xe3 0.00003 -0.00003 0.00003
Xe4 0.00004 0.00000 -0.00005
Xe5 -0.00003 0.00003 0.00005
Xe6 -0.00005 -0.00017 -0.00008
Xe7 -0.00002 0.00000 0.00003
Xe8 -0.00004 0.00006 -0.00005
Xe9 -0.00002 -0.00006 0.00007
Xe10 0.00001 -0.00001 -0.00008
Xe11 -0.00007 -0.00004 0.00003
Xe12 -0.00004 0.00003 0.00003

O34 moved by 0.00112 0.00082 0.01494; energy -115464.663384
O1 -0.00027 0.00165 -0.00068
O2 0.00030 0.00036 -0.00113
O3 0.00357 0.00017 -0.00487
O4 -0.00053 0.00101 -0.00929
O5 -0.00042 -0.00140 -0.00055
O6 -0.00020 -0.02263 0.00173
O7 -0.00023 -0.00235 0.00083
O8 0.00963 -0.02041 -0.00079
O9 -0.02004 0.00729 -0.00578
O10 0.00114 -0.00049 -0.00532
O11 0.00032 -0.00159 0.00077
O12 0.00013 0.00147 -0.00144
O13 0.00045 0.00141 0.00059
O14 -0.00964 0.01399 -0.00075
O15 0.02039 -0.00929 -0.00410
O16 0.00520 -0.00024 -0.01665
O17 -0.00021 0.00034 0.00018
O18 0.00017 0.00016 -0.00220
O19 0.00006 0.00243 0.00051
O20 -0.00033 0.00025 -0.00104
O21 -0.00407 -0.00002 -0.00554
O22 0.00122 0.00102 -0.00565
O23 -0.00039 0.00007 0.00022
O24 0.00015 0.00018 -0.00156
O25 0.00002 -0.00034 -0.00031
O26 -0.00872 -0.01537 -0.00158
O27 0.02386 0.01048 -0.00332
O28 -0.00050 0.00108 -0.01014
O29 0.00003 -0.00220 -0.00028
O30 -0.00003 0.02608 0.00235
O31 0.00029 -0.00001 -0.00027
O32 0.01059 0.01894 0.00011
O33 -0.01664 -0.00570 -0.00716
O34 -0.02487 -0.00451 -0.16485
O35 0.00006 0.00227 -0.00098
O36 -0.00013 -0.00063 0.03443
Ti1 0.00075 -0.00143 0.01729
Ti2 -0.00105 -0.00801 0.01235
Ti3 -0.00143 0.00423 0.00588
Ti4 0.00220 0.01003 0.01576
Ti5 0.00286 0.03675 0.02570
Ti6 0.01484 0.00184 0.03982
Ti7 -0.00042 -0.00132 0.00497
Ti8 0.00106 -0.01062 0.01416
Ti9 0.00234 -0.03985 0.02309
Ti10 -0.00216 0.00692 0.01403
Ti11 -0.00168 -0.00429 0.00579
Ti12 -0.00738 0.00242 0.03614
Xe1 0.00006 -0.00006 -0.00004
Xe2 0.00006 0.00003 -0.00028
Xe3 0.00002 0.00000 0.00005
Xe4 0.00004 0.00001 -0.00003
Xe5 -0.00003 0.00001 0.00008
Xe6 -0.00005 -0.00018 -0.00009
Xe7 -0.00002 0.00000 0.00002
Xe8 -0.00004 0.00006 -0.00006
Xe9 -0.00006 -0.00007 0.00004
Xe10 0.00001 -0.00001 -0.00018
Xe11 -0.00012 -0.00003 -0.00004
Xe12 -0.00004 0.00004 0.00002

O34 moved by -0.00112 -0.00082 -0.01494; energy -115464.663358
O1 -0.00026 0.00170 -0.00071
O2 -0.00035 -0.00062 0.00150
O3 -0.00372 -0.00040 0.00534
O4 0.00100 -0.00168 0.01073
O5 -0.00041 -0.00135 -0.00055
O6 0.00011 0.02392 -0.00145
O7 -0.00024 -0.00239 0.00081
O8 -0.00949 0.01934 0.00098
O9 0.01934 -0.00697 0.00567
O10 -0.00063 0.00059 0.00522
O11 0.00032 -0.00162 0.00073
O12 -0.00018 -0.00031 0.00126
O13 0.00042 0.00135 0.00054
O14 0.00942 -0.01591 0.00125
O15 -0.02109 0.00918 0.00471
O16 -0.00469 -0.00042 0.01676
O17 -0.00021 0.00036 0.00016
O18 -0.00017 0.00119 0.00177
O19 0.00010 0.00243 0.00052
O20 0.00036 -0.00073 0.00114
O21 0.00327 -0.00059 0.00562
O22 -0.00055 -0.00090 0.00502
O23 -0.00040 0.00007 0.00023
O24 -0.00013 0.00077 0.00122
O25 0.00003 -0.00037 -0.00034
O26 0.00867 0.01482 0.00174
O27 -0.02413 -0.01054 0.00282
O28 0.00101 -0.00066 0.00985
O29 0.00000 -0.00220 -0.00029
O30 0.00012 -0.02646 -0.00269
O31 0.00027 -0.00002 -0.00026
O32 -0.01027 -0.02038 0.00033
O33 0.01624 0.00581 0.00700
O34 0.02473 0.00472 0.17054
O35 0.00006 0.00232 -0.00102
O36 0.00017 0.00281 -0.03649
Ti1 -0.00031 0.00193 -0.01881
Ti2 0.00194 0.00911 -0.01376
Ti3 0.00171 -0.00507 -0.00539
Ti4 -0.00206 -0.00937 -0.01476
Ti5 -0.00228 -0.03776 -0.02847
Ti6 -0.01378 -0.00114 -0.03989
Ti7 0.00036 -0.00013 -0.00448
Ti8 -0.00213 0.01202 -0.01484
Ti9 -0.00243 0.03767 -0.02344
Ti10 0.00190 -0.00703 -0.01346
Ti11 0.00152 0.00386 -0.00616
Ti12 0.00697 -0.00073 -0.03634
Xe1 0.00005 -0.00005 -0.00001
Xe2 0.00005 0.00006 0.00009
Xe3 0.00003 -0.00002 0.00002
Xe4 0.00004 -0.00006 0.00000
Xe5 -0.00004 0.00004 0.00003
Xe6 -0.00004 -0.00016 -0.00007
Xe7 -0.00001 -0.00001 0.00003
Xe8 -0.00003 0.00005 -0.00004
Xe9 0.00002 -0.00006 0.00012
Xe10 0.00001 -0.00003 -0.00008
Xe11 -0.00004 -0.00005 0.00004
Xe12 -0.00005 0.00003 0.00004

O35 moved by 0.01500 0.00000 -0.00007; energy -115464.664607
O1 -0.00027 0.00168 -0.00069
O2 -0.00002 -0.00014 0.00019
O3 -0.00006 -0.00012 0.00022
O4 0.00025 -0.00030 0.00069
O5 -0.00043 -0.00141 -0.00056
O6 -0.00005 0.00048 0.00018
O7 0.00156 0.03422 -0.01285
O8 0.00000 -0.00043 0.00009
O9 -0.00035 0.00014 -0.00014
O10 0.00025 0.00004 -0.00005
O11 0.00032 -0.00161 0.00075
O12 -0.00002 0.00056 -0.00008
O13 0.00042 0.00139 0.00057
O14 -0.00004 -0.00099 0.00025
O15 -0.00035 -0.00005 0.00021
O16 0.00016 -0.00033 0.00001
O17 -0.00021 0.00036 0.00017
O18 0.00000 0.00069 -0.00024
O19 0.00045 0.00314 0.00081
O20 0.00001 -0.00025 0.00005
O21 -0.00042 -0.00031 0.00004
O22 0.00032 0.00006 -0.00031
O23 -0.00029 -0.00034 0.00005
O24 0.00002 0.00048 -0.00019
O25 0.00002 -0.00036 -0.00033
O26 0.00002 -0.00026 0.00009
O27 -0.00007 0.00001 -0.00033
O28 0.00026 0.00018 -0.00017
O29 0.00024 -0.00181 0.00016
O30 0.00005 0.00003 -0.00008
O31 0.00029 0.00009 -0.00019
O32 0.00006 -0.00084 0.00020
O33 -0.00014 0.00010 -0.00017
O34 0.00033 -0.00006 -0.00011
O35 -0.00458 -0.03561 0.01153
O36 0.00001 0.00107 -0.00028
Ti1 0.00023 0.00025 -0.00068
Ti2 0.00046 0.00052 -0.00071
Ti3 0.00015 -0.00042 0.00024
Ti4 0.00006 0.00033 0.00046
Ti5 0.00028 -0.00102 -0.00042
Ti6 0.00014 0.00036 0.00016
Ti7 -0.00004 -0.00071 0.00023
Ti8 -0.00055 0.00071 -0.00038
Ti9 -0.00007 -0.00052 0.00093
Ti10 -0.00012 -0.00001 0.00029
Ti11 -0.00009 -0.00024 -0.00016
Ti12 -0.00014 0.00085 0.00020
Xe1 0.00195 0.00005 -0.00004
Xe2 0.00006 0.00005 -0.00009
Xe3 0.00001 0.00002 0.00006
Xe4 0.00004 -0.00003 -0.00001
Xe5 0.00006 0.00004 -0.00003
Xe6 -0.00005 -0.00017 -0.00008
Xe7 -0.00004 0.00002 0.00003
Xe8 -0.00004 0.00006 -0.00005
Xe9 -0.00002 -0.00003 0.00005
Xe10 0.00001 -0.00002 -0.00013
Xe11 0.00015 0.00027 0.00067
Xe12 -0.00001 0.00005 -0.00004

O35 moved by -0.01500 0.00000 0.00007; energy -115464.664610
O1 -0.00027 0.00169 -0.00070
O2 -0.00002 -0.00014 0.00019
O3 -0.00006 -0.00011 0.00022
O4 0.00025 -0.00029 0.00069
O5 -0.00039 -0.00134 -0.00054
O6 -0.00003 0.00052 0.00020
O7 -0.00085 -0.02598 0.00951
O8 0.00000 -0.00044 0.00009
O9 -0.00035 0.00014 -0.00014
O10 0.00025 0.00004 -0.00005
O11 0.00032 -0.00161 0.00075
O12 -0.00003 0.00055 -0.00011
O13 0.00045 0.00136 0.00056
O14 -0.00004 -0.00098 0.00025
O15 -0.00035 -0.00005 0.00022
O16 0.00016 -0.00034 0.00001
O17 -0.00021 0.00036 0.00017
O18 0.00000 0.00066 -0.00022
O19 -0.00031 0.00172 0.00017
O20 0.00001 -0.00025 0.00005
O21 -0.00042 -0.00030 0.00003
O22 0.00032 0.00007 -0.00031
O23 -0.00053 0.00046 0.00040
O24 0.00000 0.00052 -0.00017
O25 0.00003 -0.00036 -0.00032
O26 0.00002 -0.00027 0.00008
O27 -0.00007 0.00000 -0.00034
O28 0.00026 0.00018 -0.00018
O29 -0.00021 -0.00265 -0.00073
O30 0.00005 0.00003 -0.00012
O31 0.00030 -0.00013 -0.00037
O32 0.00006 -0.00083 0.00020
O33 -0.00014 0.00010 -0.00016
O34 0.00033 -0.00006 -0.00012
O35 0.00362 0.02727 -0.00846
O36 0.00000 0.00103 -0.00027
Ti1 0.00021 0.00020 -0.00066
Ti2 0.00046 0.00051 -0.00071
Ti3 0.00013 -0.00038 0.00026
Ti4 0.00006 0.00034 0.00046
Ti5 0.00027 -0.00102 -0.00044
Ti6 0.00014 0.00037 0.00015
Ti7 -0.00001 -0.00074 0.00024
Ti8 -0.00055 0.00070 -0.00039
Ti9 -0.00006 -0.00048 0.00097
Ti10 -0.00012 -0.00002 0.00029
Ti11 -0.00008 -0.00023 -0.00018
Ti12 -0.00014 0.00086 0.00019
Xe1 -0.00183 -0.00012 -0.00002
Xe2 0.00006 0.00005 -0.00009
Xe3 0.00005 -0.00004 0.00000
Xe4 0.00004 -0.00003 -0.00001
Xe5 -0.00013 0.00001 0.00013
Xe6 -0.00004 -0.00017 -0.00008
Xe7 0.00000 -0.00004 0.00002
Xe8 -0.00004 0.00006 -0.00005
Xe9 -0.00002 -0.00009 0.00011
Xe10 0.00001 -0.00002 -0.00013
Xe11 -0.00031 -0.00034 -0.00066
Xe12 -0.00007 0.00001 0.00010

O35 moved by 0.00000 0.01500 0.00019; energy -115464.657528
O1 -0.00026 0.00157 -0.00068
O2 -0.00002 -0.00015 0.00015
O3 -0.00005 -0.00013 0.00019
O4 0.00025 -0.00030 0.00066
O5 -0.00044 -0.00142 -0.00058
O6 -0.00012 0.00042 0.00003
O7 0.02728 0.93759 -0.35420
O8 0.00000 -0.00043 0.00006
O9 -0.00035 0.00015 -0.00015
O10 0.00025 0.00004 -0.00006
O11 0.00031 -0.00149 0.00072
O12 -0.00005 0.00049 -0.00001
O13 0.00050 0.00145 0.00061
O14 -0.00004 -0.00097 0.00022
O15 -0.00034 -0.00004 0.00016
O16 0.00016 -0.00032 -0.00001
O17 -0.00019 0.00030 0.00015
O18 -0.00001 0.00081 -0.00024
O19 -0.00016 0.00313 0.00012
O20 0.00001 -0.00025 0.00001
O21 -0.00042 -0.00032 0.00002
O22 0.00032 0.00006 -0.00033
O23 -0.00091 0.00031 0.00050
O24 0.00007 0.00043 -0.00031
O25 0.00001 -0.00032 -0.00032
O26 0.00002 -0.00026 0.00006
O27 -0.00007 0.00001 -0.00032
O28 0.00026 0.00017 -0.00020
O29 0.00041 -0.00207 0.00018
O30 0.00008 -0.00005 -0.00003
O31 0.00084 -0.00017 -0.00063
O32 0.00006 -0.00083 0.00017
O33 -0.00015 0.00011 -0.00020
O34 0.00033 -0.00004 -0.00014
O35 -0.02823 -0.94106 0.35424
O36 0.00002 0.00119 -0.00028
Ti1 0.00024 0.00041 -0.00062
Ti2 0.00045 0.00053 -0.00064
Ti3 0.00019 -0.00048 0.00020
Ti4 0.00006 0.00034 0.00051
Ti5 0.00032 -0.00113 -0.00028
Ti6 0.00015 0.00035 0.00020
Ti7 -0.00005 -0.00055 0.00026
Ti8 -0.00054 0.00072 -0.00032
Ti9 -0.00012 -0.00057 0.00090
Ti10 -0.00012 0.00000 0.00033
Ti11 -0.00013 -0.00033 -0.00005
Ti12 -0.00014 0.00082 0.00024
Xe1 0.00007 0.00002 -0.00004
Xe2 0.00006 0.00004 -0.00009
Xe3 0.00005 -0.00006 -0.00001
Xe4 0.00004 -0.00003 0.00000
Xe5 0.00031 -0.00004 -0.00037
Xe6 -0.00004 -0.00017 -0.00007
Xe7 0.00004 0.00165 -0.00017
Xe8 -0.00004 0.00006 -0.00004
Xe9 -0.00024 0.00044 -0.00046
Xe10 0.00001 -0.00002 -0.00012
Xe11 0.00028 0.00041 0.00079
Xe12 -0.00008 -0.00002 0.00028

O35 moved by 0.00000 -0.01500 -0.00019; energy -115464.657023
O1 -0.00028 0.00179 -0.00072
O2 -0.00003 -0.00013 0.00022
O3 -0.00007 -0.00010 0.00025
O4 0.00025 -0.00029 0.00072
O5 -0.00038 -0.00133 -0.00052
O6 0.00004 0.00058 0.00035
O7 -0.03118 -1.03027 0.40006
O8 0.00000 -0.00043 0.00011
O9 -0.00034 0.00013 -0.00013
O10 0.00025 0.00005 -0.00003
O11 0.00032 -0.00172 0.00077
O12 0.00000 0.00062 -0.00018
O13 0.00037 0.00132 0.00053
O14 -0.00005 -0.00099 0.00028
O15 -0.00035 -0.00006 0.00028
O16 0.00016 -0.00035 0.00003
O17 -0.00023 0.00041 0.00019
O18 0.00001 0.00055 -0.00021
O19 0.00033 0.00179 0.00095
O20 0.00002 -0.00024 0.00007
O21 -0.00041 -0.00029 0.00005
O22 0.00032 0.00007 -0.00028
O23 0.00011 -0.00018 -0.00004
O24 -0.00005 0.00057 -0.00005
O25 0.00004 -0.00040 -0.00034
O26 0.00002 -0.00027 0.00010
O27 -0.00008 0.00000 -0.00035
O28 0.00026 0.00019 -0.00016
O29 -0.00038 -0.00241 -0.00077
O30 0.00001 0.00012 -0.00016
O31 -0.00026 0.00015 0.00008
O32 0.00006 -0.00084 0.00022
O33 -0.00014 0.00009 -0.00013
O34 0.00033 -0.00007 -0.00009
O35 0.03180 1.03359 -0.40040
O36 -0.00001 0.00091 -0.00026
Ti1 0.00019 0.00004 -0.00072
Ti2 0.00046 0.00050 -0.00077
Ti3 0.00009 -0.00031 0.00030
Ti4 0.00006 0.00033 0.00043
Ti5 0.00022 -0.00091 -0.00059
Ti6 0.00014 0.00038 0.00013
Ti7 0.00000 -0.00091 0.00020
Ti8 -0.00056 0.00070 -0.00044
Ti9 -0.00001 -0.00043 0.00100
Ti10 -0.00012 -0.00003 0.00026
Ti11 -0.00004 -0.00014 -0.00031
Ti12 -0.00014 0.00089 0.00016
Xe1 0.00004 -0.00013 0.00000
Xe2 0.00006 0.00005 -0.00010
Xe3 0.00001 0.00004 0.00008
Xe4 0.00004 -0.00003 -0.00002
Xe5 -0.00036 0.00009 0.00045
Xe6 -0.00005 -0.00017 -0.00009
Xe7 -0.00007 -0.00161 0.00022
Xe8 -0.00004 0.00006 -0.00005
Xe9 0.00019 -0.00055 0.00059
Xe10 0.00001 -0.00002 -0.00013
Xe11 -0.00045 -0.00050 -0.00081
Xe12 -0.00002 0.00008 -0.00020

O35 moved by 0.00112 0.00082 0.01494; energy -115464.663819
O1 -0.00027 0.00168 -0.00070
O2 -0.00002 -0.00013 0.00021
O3 -0.00007 -0.00011 0.00023
O4 0.00025 -0.00029 0.00071
O5 -0.00040 -0.00135 -0.00053
O6 -0.00001 0.00053 0.00021
O7 -0.00976 -0.32580 0.12135
O8 0.00000 -0.00043 0.00010
O9 -0.00034 0.00013 -0.00012
O10 0.00024 0.00004 -0.00004
O11 0.00032 -0.00161 0.00074
O12 -0.00004 0.00054 -0.00013
O13 0.00041 0.00136 0.00056
O14 -0.00004 -0.00099 0.00027
O15 -0.00035 -0.00005 0.00024
O16 0.00015 -0.00034 0.00002
O17 -0.00021 0.00036 0.00017
O18 -0.00001 0.00066 -0.00020
O19 0.00098 0.00329 0.00138
O20 0.00001 -0.00024 0.00006
O21 -0.00041 -0.00031 0.00004
O22 0.00032 0.00007 -0.00030
O23 -0.00050 0.00062 0.00046
O24 -0.00001 0.00053 -0.00017
O25 0.00002 -0.00036 -0.00034
O26 0.00002 -0.00026 0.00010
O27 -0.00008 0.00000 -0.00031
O28 0.00027 0.00018 -0.00016
O29 0.00030 -0.00145 0.00022
O30 0.00007 0.00001 -0.00009
O31 0.00020 -0.00011 -0.00026
O32 0.00006 -0.00084 0.00022
O33 -0.00014 0.00010 -0.00015
O34 0.00033 -0.00006 -0.00010
O35 0.00786 0.32327 -0.12578
O36 0.00002 0.00104 -0.00022
Ti1 0.00020 0.00021 -0.00069
Ti2 0.00046 0.00051 -0.00074
Ti3 0.00015 -0.00036 0.00022
Ti4 0.00006 0.00034 0.00043
Ti5 0.00025 -0.00104 -0.00051
Ti6 0.00014 0.00037 0.00013
Ti7 -0.00001 -0.00076 0.00023
Ti8 -0.00056 0.00070 -0.00042
Ti9 -0.00008 -0.00047 0.00088
Ti10 -0.00012 -0.00002 0.00026
Ti11 -0.00007 -0.00025 -0.00023
Ti12 -0.00014 0.00086 0.00017
Xe1 0.00015 -0.00006 0.00001
Xe2 0.00006 0.00005 -0.00010
Xe3 0.00006 -0.00005 0.00001
Xe4 0.00004 -0.00003 -0.00002
Xe5 -0.00021 0.00004 0.00030
Xe6 -0.00005 -0.00017 -0.00009
Xe7 0.00000 -0.00004 0.00000
Xe8 -0.00004 0.00006 -0.00005
Xe9 0.00005 -0.00020 0.00024
Xe10 0.00001 -0.00002 -0.00013
Xe11 0.00069 0.00069 0.00171
Xe12 -0.00011 -0.00008 0.00061

O35 moved by -0.00112 -0.00082 -0.01494; energy -115464.663803
O1 -0.00027 0.00168 -0.00070
O2 -0.00002 -0.00014 0.00017
O3 -0.00005 -0.00012 0.00021
O4 0.00025 -0.00030 0.00067
O5 -0.00042 -0.00138 -0.00056
O6 -0.00007 0.00046 0.00016
O7 0.00863 0.32004 -0.12797
O8 0.00000 -0.00043 0.00007
O9 -0.00035 0.00014 -0.00015
O10 0.00025 0.00004 -0.00006
O11 0.00032 -0.00160 0.00075
O12 -0.00001 0.00057 -0.00006
O13 0.00046 0.00141 0.00057
O14 -0.00004 -0.00098 0.00024
O15 -0.00034 -0.00005 0.00019
O16 0.00016 -0.00033 0.00000
O17 -0.00021 0.00035 0.00017
O18 0.00000 0.00070 -0.00026
O19 -0.00090 0.00150 -0.00044
O20 0.00001 -0.00025 0.00003
O21 -0.00042 -0.00031 0.00003
O22 0.00032 0.00006 -0.00032
O23 -0.00030 -0.00050 -0.00002
O24 0.00003 0.00046 -0.00020
O25 0.00002 -0.00034 -0.00032
O26 0.00002 -0.00026 0.00007
O27 -0.00006 0.00001 -0.00035
O28 0.00026 0.00018 -0.00019
O29 -0.00026 -0.00296 -0.00079
O30 0.00003 0.00006 -0.00011
O31 0.00038 0.00008 -0.00029
O32 0.00006 -0.00084 0.00019
O33 -0.00015 0.00010 -0.00018
O34 0.00033 -0.00006 -0.00013
O35 -0.00707 -0.31758 0.13213
O36 0.00000 0.00106 -0.00032
Ti1 0.00024 0.00024 -0.00065
Ti2 0.00045 0.00052 -0.00068
Ti3 0.00013 -0.00044 0.00027
Ti4 0.00006 0.00033 0.00048
Ti5 0.00029 -0.00100 -0.00036
Ti6 0.00015 0.00036 0.00019
Ti7 -0.00004 -0.00069 0.00024
Ti8 -0.00055 0.00071 -0.00036
Ti9 -0.00005 -0.00053 0.00101
Ti10 -0.00012 -0.00002 0.00031
Ti11 -0.00010 -0.00023 -0.00012
Ti12 -0.00014 0.00085 0.00022
Xe1 -0.00004 -0.00005 -0.00006
Xe2 0.00006 0.00005 -0.00009
Xe3 0.00000 0.00003 0.00006
Xe4 0.00004 -0.00003 -0.00001
Xe5 0.00014 0.00001 -0.00020
Xe6 -0.00004 -0.00018 -0.00008
Xe7 -0.00003 0.00001 0.00006
Xe8 -0.00004 0.00006 -0.00004
Xe9 -0.00009 0.00008 -0.00009
Xe10 0.00001 -0.00002 -0.00012
Xe11 -0.00081 -0.00073 -0.00161
Xe12 0.00002 0.00015 -0.00059

O36 moved by 0.01500 0.00000 -0.00007; energy -115464.664277
O1 -0.00027 0.00169 -0.00069
O2 0.00009 -0.00013 -0.00011
O3 -0.00015 -0.00012 0.00056
O4 -0.00020 -0.00028 0.00077
O5 -0.00041 -0.00134 -0.00055
O6 -0.00142 0.00055 0.00021
O7 -0.00023 -0.00238 0.00084
O8 0.00000 -0.00096 0.00082
O9 0.00610 -0.00860 0.00932
O10 0.00275 0.00005 -0.00009
O11 0.00032 -0.00161 0.00075
O12 0.00081 0.00056 -0.00012
O13 0.00042 0.00134 0.00054
O14 -0.00003 -0.00150 -0.00050
O15 0.00589 -0.00860 -0.00957
O16 0.00215 -0.00034 -0.00003
O17 -0.00021 0.00035 0.00017
O18 0.00359 0.00071 -0.00041
O19 0.00008 0.00243 0.00052
O20 0.00015 -0.00024 0.00033
O21 -0.00043 -0.00031 -0.00032
O22 0.00282 0.00006 -0.00035
O23 -0.00039 0.00007 0.00022
O24 0.00084 0.00048 -0.00018
O25 0.00002 -0.00036 -0.00033
O26 0.00001 0.00027 -0.00066
O27 0.00620 0.00881 -0.00987
O28 -0.00019 0.00017 -0.00011
O29 0.00002 -0.00220 -0.00028
O30 -0.00129 -0.00022 0.00003
O31 0.00026 -0.00001 -0.00025
O32 0.00009 -0.00033 0.00095
O33 0.00630 0.00857 0.00950
O34 -0.00688 -0.00006 0.00000
O35 0.00006 0.00231 -0.00099
O36 -0.04833 0.00102 0.00016
Ti1 0.00135 0.00029 -0.00068
Ti2 0.00073 0.00330 0.00034
Ti3 -0.01143 -0.00052 0.00038
Ti4 0.00022 0.00312 -0.00048
Ti5 0.02180 -0.00038 0.00002
Ti6 -0.00016 0.00042 -0.00398
Ti7 -0.00109 -0.00073 0.00030
Ti8 -0.00039 -0.00205 -0.00140
Ti9 0.02138 -0.00124 0.00118
Ti10 0.00014 -0.00283 0.00127
Ti11 -0.01166 -0.00011 -0.00002
Ti12 -0.00033 0.00080 0.00438
Xe1 0.00005 -0.00005 -0.00002
Xe2 0.00006 0.00005 -0.00009
Xe3 0.00090 0.00008 -0.00176
Xe4 0.00004 -0.00003 -0.00001
Xe5 -0.00002 0.00003 0.00005
Xe6 -0.00005 -0.00017 -0.00008
Xe7 0.00000 0.00000 0.00001
Xe8 -0.00004 0.00006 -0.00005
Xe9 0.00000 -0.00010 0.00013
Xe10 0.00001 -0.00002 -0.00013
Xe11 0.00009 0.00016 0.00035
Xe12 -0.00004 0.00003 0.00003

O36 moved by -0.01500 0.00000 0.00007; energy -115464.664276
O1 -0.00027 0.00169 -0.00069
O2 -0.00011 -0.00014 0.00049
O3 0.00009 -0.00011 -0.00011
O4 0.00070 -0.00048 0.00038
O5 -0.00041 -0.00140 -0.00055
O6 0.00135 0.00034 0.00023
O7 -0.00025 -0.00235 0.00081
O8 -0.00002 0.00009 -0.00064
O9 -0.00668 0.00868 -0.00935
O10 -0.00226 0.00001 0.00003
O11 0.00032 -0.00161 0.00075
O12 -0.00086 0.00051 -0.00007
O13 0.00044 0.00139 0.00057
O14 -0.00004 -0.00046 0.00102
O15 -0.00669 0.00869 0.01027
O16 -0.00184 -0.00034 0.00007
O17 -0.00021 0.00035 0.00017
O18 -0.00360 0.00064 0.00000
O19 0.00008 0.00243 0.00051
O20 -0.00015 -0.00024 -0.00023
O21 -0.00046 -0.00031 0.00039
O22 -0.00218 0.00009 -0.00023
O23 -0.00042 0.00007 0.00024
O24 -0.00082 0.00055 -0.00017
O25 0.00002 -0.00036 -0.00032
O26 0.00004 -0.00081 0.00084
O27 -0.00645 -0.00900 0.00946
O28 0.00071 0.00036 -0.00047
O29 0.00002 -0.00220 -0.00028
O30 0.00138 0.00041 -0.00016
O31 0.00029 -0.00001 -0.00027
O32 0.00002 -0.00134 -0.00053
O33 -0.00648 -0.00818 -0.00957
O34 0.00754 -0.00006 -0.00047
O35 0.00006 0.00228 -0.00101
O36 0.04848 0.00104 0.00209
Ti1 -0.00091 0.00016 -0.00067
Ti2 0.00006 -0.00235 -0.00178
Ti3 0.01170 -0.00021 0.00008
Ti4 0.00003 -0.00238 0.00139
Ti5 -0.02132 -0.00360 -0.00246
Ti6 0.00052 0.00031 0.00424
Ti7 0.00104 -0.00072 0.00011
Ti8 -0.00058 0.00340 0.00061
Ti9 -0.02158 0.00224 -0.00081
Ti10 -0.00051 0.00287 -0.00070
Ti11 0.01149 -0.00042 -0.00037
Ti12 -0.00002 0.00091 -0.00404
Xe1 0.00006 -0.00005 -0.00002
Xe2 0.00005 0.00005 -0.00009
Xe3 -0.00083 -0.00009 0.00180
Xe4 0.00003 -0.00003 -0.00001
Xe5 -0.00005 0.00002 0.00006
Xe6 -0.00004 -0.00017 -0.00008
Xe7 -0.00003 -0.00001 0.00005
Xe8 -0.00003 0.00006 -0.00005
Xe9 -0.00003 -0.00003 0.00003
Xe10 0.00001 -0.00002 -0.00013
Xe11 -0.00026 -0.00024 -0.00036
Xe12 -0.00004 0.00003 0.00003

O36 moved by 0.00000 0.01500 0.00019; energy -115464.662159
O1 -0.00027 0.00168 -0.00069
O2 -0.00002 0.01470 0.00039
O3 -0.00013 0.00740 0.00033
O4 0.00038 0.02530 0.02627
O5 -0.00039 -0.00132 -0.00052
O6 -0.00018 0.07705 -0.00234
O7 -0.00026 -0.00249 0.00085
O8 -0.00054 -0.00611 -0.00156
O9 -0.03417 0.00138 -0.01736
O10 0.00027 0.00435 -0.00063
O11 0.00032 -0.00160 0.00075
O12 -0.00004 0.00956 -0.00065
O13 0.00043 0.00131 0.00054
O14 -0.00055 -0.00679 0.00178
O15 -0.03437 0.00079 0.01794
O16 0.00016 -0.00872 -0.00013
O17 -0.00021 0.00036 0.00017
O18 -0.00004 -0.01674 -0.00052
O19 0.00008 0.00242 0.00052
O20 0.00002 0.01449 0.00024
O21 -0.00033 0.00719 0.00016
O22 0.00029 0.00434 0.00031
O23 -0.00041 0.00007 0.00023
O24 0.00003 0.00941 0.00052
O25 0.00002 -0.00036 -0.00033
O26 0.00054 -0.00595 -0.00157
O27 0.03366 0.00149 -0.01806
O28 0.00015 0.02622 -0.02451
O29 0.00002 -0.00219 -0.00028
O30 0.00044 0.07549 0.00437
O31 0.00027 -0.00002 -0.00026
O32 0.00058 -0.00663 0.00171
O33 0.03389 0.00059 0.01695
O34 0.00033 -0.02089 -0.00059
O35 0.00008 0.00244 -0.00101
O36 -0.00029 -0.33168 -0.01371
Ti1 0.00032 -0.08023 -0.00194
Ti2 0.01064 -0.01190 -0.01359
Ti3 0.00012 0.00677 -0.01008
Ti4 0.01026 -0.01241 0.01285
Ti5 0.00149 0.10926 0.07700
Ti6 0.00024 0.02295 0.00048
Ti7 -0.00005 -0.01705 0.00013
Ti8 -0.01089 -0.01159 -0.01311
Ti9 -0.00151 0.10032 -0.06490
Ti10 -0.01019 -0.01283 0.01282
Ti11 0.00003 0.00681 0.01055
Ti12 -0.00023 0.02343 0.00052
Xe1 0.00005 -0.00005 -0.00003
Xe2 0.00006 0.00005 -0.00009
Xe3 0.00010 -0.00025 -0.00011
Xe4 0.00004 -0.00003 0.00001
Xe5 -0.00005 0.00001 0.00007
Xe6 -0.00004 -0.00017 -0.00008
Xe7 -0.00002 -0.00001 0.00002
Xe8 -0.00004 0.00005 -0.00008
Xe9 0.00017 -0.00001 0.00019
Xe10 0.00001 -0.00002 -0.00015
Xe11 -0.00012 0.00025 0.00017
Xe12 -0.00004 0.00003 0.00003

O36 moved by 0.00000 -0.01500 -0.00019; energy -115464.662127
O1 -0.00027 0.00170 -0.00070
O2 -0.00004 -0.01497 0.00002
O3 -0.00015 -0.00763 0.00015
O4 0.00012 -0.02557 -0.02442
O5 -0.00043 -0.00143 -0.00059
O6 0.00010 -0.07526 0.00259
O7 -0.00021 -0.00225 0.00079
O8 0.00053 0.00534 0.00175
O9 0.03380 -0.00086 0.01704
O10 0.00022 -0.00424 0.00051
O11 0.00032 -0.00162 0.00075
O12 -0.00001 -0.00838 0.00042
O13 0.00044 0.00141 0.00057
O14 0.00047 0.00473 -0.00126
O15 0.03336 -0.00114 -0.01756
O16 0.00015 0.00805 0.00015
O17 -0.00021 0.00035 0.00016
O18 0.00004 0.01809 -0.00006
O19 0.00008 0.00244 0.00051
O20 0.00002 -0.01498 -0.00012
O21 -0.00034 -0.00781 -0.00005
O22 0.00035 -0.00424 -0.00095
O23 -0.00040 0.00007 0.00023
O24 -0.00001 -0.00848 -0.00093
O25 0.00002 -0.00036 -0.00032
O26 -0.00049 0.00551 0.00175
O27 -0.03412 -0.00124 0.01735
O28 0.00038 -0.02619 0.02462
O29 0.00002 -0.00221 -0.00028
O30 -0.00034 -0.07621 -0.00471
O31 0.00027 -0.00001 -0.00026
O32 -0.00046 0.00486 -0.00130
O33 -0.03386 -0.00062 -0.01733
O34 0.00032 0.02078 -0.00034
O35 0.00004 0.00215 -0.00098
O36 0.00000 0.33403 -0.00508
Ti1 0.00012 0.08068 0.00030
Ti2 -0.00959 0.01303 0.01210
Ti3 0.00015 -0.00775 0.01073
Ti4 -0.01027 0.01297 -0.01201
Ti5 -0.00079 -0.10008 -0.06846
Ti6 0.00021 -0.02222 -0.00008
Ti7 0.00000 0.01560 0.00045
Ti8 0.00966 0.01312 0.01226
Ti9 0.00153 -0.11279 0.07591
Ti10 0.01008 0.01269 -0.01233
Ti11 -0.00021 -0.00710 -0.01075
Ti12 -0.00022 -0.02173 -0.00005
Xe1 0.00007 -0.00005 -0.00002
Xe2 0.00006 0.00004 -0.00010
Xe3 -0.00004 0.00024 0.00020
Xe4 0.00004 -0.00003 -0.00003
Xe5 -0.00002 0.00005 0.00005
Xe6 -0.00005 -0.00017 -0.00008
Xe7 -0.00002 0.00000 0.00004
Xe8 -0.00004 0.00006 -0.00002
Xe9 -0.00020 -0.00012 -0.00002
Xe10 0.00001 -0.00002 -0.00011
Xe11 -0.00003 -0.00033 -0.00016
Xe12 -0.00004 0.00003 0.00003

O36 moved by 0.00112 0.00082 0.01494; energy -115464.662420
O1 -0.00027 0.00169 -0.00068
O2 -0.00031 0.00088 0.00069
O3 -0.00159 0.00042 -0.00094
O4 0.00024 0.00431 0.00453
O5 -0.00045 -0.00151 -0.00058
O6 -0.00007 0.00934 -0.01212
O7 -0.00020 -0.00237 0.00082
O8 0.00072 -0.00245 0.00042
O9 0.00427 -0.00251 -0.00168
O10 0.00041 0.00011 -0.00146
O11 0.00032 -0.00160 0.00077
O12 0.00005 0.00184 -0.00276
O13 0.00047 0.00149 0.00060
O14 -0.00081 0.00016 0.00075
O15 -0.00876 0.00165 -0.00010
O16 0.00029 -0.00089 -0.00198
O17 -0.00021 0.00035 0.00018
O18 0.00041 -0.00045 -0.00551
O19 0.00006 0.00241 0.00051
O20 0.00032 0.00077 0.00058
O21 0.00110 0.00022 -0.00123
O22 0.00049 0.00063 -0.00162
O23 -0.00041 0.00007 0.00024
O24 0.00007 0.00053 -0.00272
O25 0.00002 -0.00035 -0.00030
O26 -0.00070 -0.00221 0.00032
O27 -0.00383 -0.00152 -0.00307
O28 0.00024 -0.00097 0.00015
O29 0.00004 -0.00219 -0.00027
O30 0.00011 0.00179 -0.01188
O31 0.00029 -0.00001 -0.00027
O32 0.00084 0.00038 0.00080
O33 0.00912 0.00287 0.00073
O34 0.00010 -0.00187 0.03598
O35 0.00006 0.00229 -0.00095
O36 -0.00577 -0.01884 -0.29645
Ti1 0.00023 -0.00530 0.00141
Ti2 0.00325 -0.00149 -0.00141
Ti3 -0.00072 -0.00205 0.00795
Ti4 -0.00125 0.00101 0.00141
Ti5 0.00368 0.13942 0.14393
Ti6 -0.00772 0.00194 -0.00131
Ti7 -0.00003 -0.00194 0.00494
Ti8 -0.00333 -0.00169 -0.00120
Ti9 0.00285 -0.12917 0.13107
Ti10 0.00122 0.00026 0.00135
Ti11 -0.00095 0.00221 0.00899
Ti12 0.00768 0.00240 -0.00075
Xe1 0.00006 -0.00006 -0.00006
Xe2 0.00006 0.00004 -0.00012
Xe3 -0.00123 -0.00013 0.00231
Xe4 0.00004 -0.00003 -0.00001
Xe5 0.00003 0.00001 -0.00009
Xe6 -0.00005 -0.00018 -0.00009
Xe7 -0.00006 0.00000 0.00003
Xe8 -0.00004 0.00006 -0.00005
Xe9 -0.00019 0.00001 0.00002
Xe10 0.00002 -0.00003 -0.00014
Xe11 -0.00008 0.00014 0.00032
Xe12 -0.00004 0.00004 0.00002

O36 moved by -0.00112 -0.00082 -0.01494; energy -115464.662455
O1 -0.00026 0.00169 -0.00071
O2 0.00027 -0.00112 -0.00032
O3 0.00146 -0.00063 0.00139
O4 0.00026 -0.00489 -0.00315
O5 -0.00037 -0.00123 -0.00052
O6 0.00000 -0.00821 0.01227
O7 -0.00028 -0.00237 0.00083
O8 -0.00072 0.00156 -0.00026
O9 -0.00501 0.00281 0.00133
O10 0.00008 -0.00001 0.00136
O11 0.00032 -0.00161 0.00074
O12 -0.00010 -0.00070 0.00258
O13 0.00039 0.00123 0.00051
O14 0.00071 -0.00212 -0.00025
O15 0.00798 -0.00179 0.00049
O16 0.00002 0.00020 0.00198
O17 -0.00021 0.00036 0.00016
O18 -0.00042 0.00177 0.00505
O19 0.00010 0.00244 0.00052
O20 -0.00030 -0.00123 -0.00049
O21 -0.00193 -0.00082 0.00130
O22 0.00016 -0.00050 0.00100
O23 -0.00040 0.00007 0.00023
O24 -0.00005 0.00046 0.00237
O25 0.00003 -0.00037 -0.00035
O26 0.00073 0.00165 -0.00016
O27 0.00375 0.00157 0.00230
O28 0.00029 0.00140 -0.00060
O29 0.00000 -0.00222 -0.00030
O30 -0.00002 -0.00158 0.01157
O31 0.00026 -0.00002 -0.00026
O32 -0.00071 -0.00204 -0.00040
O33 -0.00930 -0.00267 -0.00107
O34 0.00055 0.00169 -0.03495
O35 0.00006 0.00231 -0.00105
O36 0.00599 0.01854 0.29029
Ti1 0.00020 0.00561 -0.00279
Ti2 -0.00234 0.00249 -0.00001
Ti3 0.00100 0.00123 -0.00748
Ti4 0.00141 -0.00036 -0.00043
Ti5 -0.00328 -0.13312 -0.14140
Ti6 0.00790 -0.00117 0.00169
Ti7 -0.00001 0.00046 -0.00447
Ti8 0.00223 0.00308 0.00043
Ti9 -0.00313 0.12203 -0.12762
Ti10 -0.00150 -0.00031 -0.00073
Ti11 0.00077 -0.00263 -0.00931
Ti12 -0.00786 -0.00066 0.00120
Xe1 0.00006 -0.00004 0.00002
Xe2 0.00005 0.00005 -0.00007
Xe3 0.00133 0.00012 -0.00230
Xe4 0.00004 -0.00003 -0.00002
Xe5 -0.00010 0.00004 0.00020
Xe6 -0.00004 -0.00016 -0.00007
Xe7 0.00003 -0.00001 0.00002
Xe8 -0.00004 0.00005 -0.00004
Xe9 0.00016 -0.00014 0.00014
Xe10 0.00000 -0.00002 -0.00011
Xe11 -0.00008 -0.00023 -0.00033
Xe12 -0.00005 0.00002 0.00004

Ti1 moved by 0.01500 0.00000 -0.00007; energy -115464.662546
O1 -0.00027 0.00169 -0.00070
O2 -0.00021 -0.00024 0.00800
O3 0.04357 0.00000 -0.00929
O4 0.03048 0.00010 0.00040
O5 -0.00038 -0.00128 -0.00052
O6 0.02123 -0.00074 0.00050
O7 -0.00028 -0.00239 0.00085
O8 0.00026 -0.01076 -0.00208
O9 -0.00032 -0.00388 0.00179
O10 -0.02334 -0.00004 0.00006
O11 0.00032 -0.00161 0.00075
O12 -0.01158 0.00068 -0.00004
O13 0.00042 0.00128 0.00054
O14 0.00004 -0.01107 0.00225
O15 -0.00080 -0.00409 -0.00148
O16 -0.00553 -0.00032 0.00008
O17 -0.00021 0.00035 0.00017
O18 -0.00106 0.00070 -0.00024
O19 0.00008 0.00243 0.00052
O20 -0.00020 -0.00015 -0.00783
O21 0.05457 -0.00046 0.01268
O22 -0.02346 0.00015 -0.00018
O23 -0.00041 0.00007 0.00023
O24 -0.01151 0.00042 -0.00016
O25 0.00002 -0.00036 -0.00032
O26 0.00029 0.00976 0.00234
O27 -0.00057 0.00407 -0.00190
O28 0.03050 -0.00017 -0.00030
O29 0.00002 -0.00221 -0.00029
O30 0.02158 0.00110 0.00082
O31 0.00028 -0.00002 -0.00027
O32 0.00013 0.00955 -0.00170
O33 -0.00018 0.00409 0.00183
O34 0.00625 -0.00003 0.00004
O35 0.00007 0.00232 -0.00102
O36 0.00114 0.00117 -0.00036
Ti1 -0.27944 0.00067 -0.00448
Ti2 0.00241 0.04208 -0.03053
Ti3 0.01050 -0.00034 0.00022
Ti4 0.00179 0.04216 0.03180
Ti5 -0.01494 -0.00039 -0.00088
Ti6 0.00007 0.00039 -0.00398
Ti7 0.15052 -0.00078 -0.00057
Ti8 0.00157 -0.04181 0.02982
Ti9 -0.01526 -0.00156 0.00032
Ti10 0.00155 -0.04077 -0.03059
Ti11 0.01029 -0.00033 -0.00022
Ti12 -0.00002 0.00079 0.00386
Xe1 0.00007 -0.00006 -0.00001
Xe2 0.00003 0.00005 -0.00010
Xe3 0.00003 0.00000 0.00004
Xe4 0.00002 -0.00003 -0.00001
Xe5 0.00013 -0.00002 -0.00010
Xe6 -0.00004 -0.00017 -0.00008
Xe7 -0.00002 -0.00001 0.00002
Xe8 -0.00004 0.00006 -0.00005
Xe9 0.00003 -0.00001 0.00028
Xe10 0.00002 -0.00002 -0.00013
Xe11 -0.00006 -0.00012 0.00015
Xe12 -0.00004 0.00003 0.00002

Ti1 moved by -0.01500 0.00000 0.00007; energy -115464.662539
O1 -0.00027 0.00169 -0.00069
O2 0.00013 -0.00003 -0.00777
O3 -0.05447 -0.00027 0.01277
O4 -0.02999 0.00023 0.00055
O5 -0.00044 -0.00146 -0.00058
O6 -0.02137 0.00197 0.00141
O7 -0.00020 -0.00235 0.00080
O8 -0.00028 0.00962 0.00226
O9 0.00002 0.00410 -0.00181
O10 0.02384 -0.00004 -0.00018
O11 0.00032 -0.00160 0.00075
O12 0.01154 0.00029 -0.00012
O13 0.00045 0.00144 0.00057
O14 -0.00011 0.00937 -0.00173
O15 -0.00029 0.00403 0.00217
O16 0.00584 -0.00035 0.00001
O17 -0.00021 0.00036 0.00016
O18 0.00106 0.00065 -0.00015
O19 0.00008 0.00242 0.00051
O20 0.00026 -0.00034 0.00777
O21 -0.04463 -0.00020 -0.00963
O22 0.02411 0.00014 -0.00046
O23 -0.00040 0.00007 0.00023
O24 0.01153 0.00071 -0.00017
O25 0.00002 -0.00036 -0.00033
O26 -0.00024 -0.01056 -0.00216
O27 0.00004 -0.00412 0.00149
O28 -0.02998 -0.00040 -0.00053
O29 0.00002 -0.00219 -0.00028
O30 -0.02152 -0.00127 0.00051
O31 0.00027 -0.00001 -0.00026
O32 -0.00002 -0.01095 0.00211
O33 0.00029 -0.00383 -0.00190
O34 -0.00558 -0.00009 0.00003
O35 0.00005 0.00227 -0.00098
O36 -0.00112 0.00092 -0.00019
Ti1 0.27997 -0.00010 -0.00552
Ti2 -0.00149 -0.04197 0.02967
Ti3 -0.01023 -0.00015 0.00024
Ti4 -0.00168 -0.04058 -0.03028
Ti5 0.01548 -0.00036 -0.00117
Ti6 0.00010 0.00035 0.00399
Ti7 -0.15057 -0.00068 0.00109
Ti8 -0.00267 0.04231 -0.03003
Ti9 0.01513 -0.00069 0.00035
Ti10 -0.00178 0.04163 0.03175
Ti11 -0.01047 -0.00044 -0.00018
Ti12 -0.00015 0.00092 -0.00377
Xe1 0.00005 -0.00004 -0.00003
Xe2 0.00008 0.00005 -0.00009
Xe3 0.00003 -0.00001 0.00002
Xe4 0.00005 -0.00003 -0.00002
Xe5 -0.00021 0.00007 0.00024
Xe6 -0.00005 -0.00017 -0.00009
Xe7 -0.00001 0.00000 0.00004
Xe8 -0.00003 0.00006 -0.00005
Xe9 -0.00006 -0.00012 -0.00012
Xe10 0.00000 -0.00002 -0.00013
Xe11 -0.00009 0.00004 -0.00016
Xe12 -0.00004 0.00003 0.00003

Ti1 moved by 0.00000 0.01500 0.00019; energy -115464.660983
O1 -0.00026 0.00167 -0.00069
O2 0.00002 0.02252 0.00049
O3 0.00025 0.03113 0.00036
O4 0.00042 -0.00394 0.03937
O5 -0.00038 -0.00126 -0.00049
O6 -0.00059 0.09874 0.12839
O7 -0.00028 -0.00252 0.00086
O8 -0.00285 -0.01291 -0.00142
O9 -0.01996 -0.00974 -0.00945
O10 0.00031 0.00525 0.00442
O11 0.00031 -0.00158 0.00075
O12 -0.00008 0.00790 -0.00204
O13 0.00042 0.00126 0.00052
O14 -0.00277 -0.01362 0.00148
O15 -0.01975 -0.01003 0.00926
O16 0.00016 -0.00842 -0.00013
O17 -0.00021 0.00037 0.00018
O18 0.00000 -0.01565 -0.00050
O19 0.00008 0.00241 0.00052
O20 -0.00001 0.02238 0.00035
O21 -0.00061 0.03100 0.00023
O22 0.00029 0.00526 -0.00458
O23 -0.00041 0.00007 0.00023
O24 0.00011 0.00744 0.00188
O25 0.00003 -0.00037 -0.00033
O26 0.00285 -0.01275 -0.00146
O27 0.01943 -0.00980 -0.00970
O28 0.00014 -0.00022 -0.03779
O29 0.00002 -0.00218 -0.00028
O30 0.00006 0.11347 -0.13498
O31 0.00027 -0.00001 -0.00026
O32 0.00280 -0.01346 0.00140
O33 0.01932 -0.01000 0.00882
O34 0.00032 -0.02375 -0.00036
O35 0.00008 0.00248 -0.00102
O36 0.00005 -0.07940 -0.00141
Ti1 0.00037 -0.48782 0.00198
Ti2 0.04174 -0.01159 -0.02615
Ti3 0.00024 0.01171 -0.00642
Ti4 0.04202 -0.01286 0.02521
Ti5 0.00109 0.17479 -0.03320
Ti6 0.00030 0.02934 0.00058
Ti7 -0.00004 -0.01914 0.00019
Ti8 -0.04210 -0.01138 -0.02545
Ti9 -0.00066 0.17694 0.03806
Ti10 -0.04186 -0.01315 0.02542
Ti11 -0.00017 0.01192 0.00682
Ti12 -0.00029 0.02977 0.00062
Xe1 0.00005 -0.00005 -0.00003
Xe2 0.00005 0.00006 -0.00012
Xe3 0.00001 0.00010 0.00005
Xe4 0.00003 -0.00004 0.00001
Xe5 -0.00003 -0.00019 0.00003
Xe6 -0.00004 -0.00017 -0.00008
Xe7 -0.00002 -0.00003 0.00001
Xe8 -0.00004 0.00004 -0.00010
Xe9 0.00009 -0.00003 0.00012
Xe10 0.00001 -0.00003 -0.00017
Xe11 -0.00017 -0.00001 -0.00002
Xe12 -0.00004 0.00003 0.00002

Ti1 moved by 0.00000 -0.01500 -0.00019; energy -115464.660977
O1 -0.00028 0.00171 -0.00070
O2 -0.00003 -0.02279 -0.00005
O3 0.00011 -0.03135 -0.00049
O4 0.00008 0.00183 -0.03750
O5 -0.00044 -0.00148 -0.00061
O6 0.00054 -0.10919 -0.13769
O7 -0.00020 -0.00221 0.00079
O8 0.00283 0.01222 0.00162
O9 0.01917 0.01000 0.00909
O10 0.00018 -0.00505 -0.00446
O11 0.00032 -0.00163 0.00076
O12 0.00003 -0.00649 0.00179
O13 0.00045 0.00146 0.00059
O14 0.00269 0.01148 -0.00096
O15 0.01915 0.00994 -0.00891
O16 0.00015 0.00775 0.00013
O17 -0.00020 0.00034 0.00016
O18 0.00000 0.01700 -0.00001
O19 0.00008 0.00245 0.00051
O20 0.00001 -0.02287 -0.00019
O21 -0.00072 -0.03160 -0.00072
O22 0.00036 -0.00524 0.00402
O23 -0.00040 0.00007 0.00023
O24 -0.00009 -0.00675 -0.00231
O25 0.00002 -0.00034 -0.00032
O26 -0.00280 0.01239 0.00165
O27 -0.01948 0.00979 0.00894
O28 0.00039 0.00212 0.03801
O29 0.00002 -0.00222 -0.00028
O30 0.00002 -0.10169 0.12540
O31 0.00027 -0.00001 -0.00026
O32 -0.00268 0.01162 -0.00097
O33 -0.01970 0.01022 -0.00923
O34 0.00034 0.02364 -0.00006
O35 0.00004 0.00211 -0.00097
O36 -0.00003 0.08150 0.00069
Ti1 0.00009 0.48798 0.01584
Ti2 -0.04098 0.01299 0.02463
Ti3 0.00003 -0.01267 0.00690
Ti4 -0.04175 0.01316 -0.02440
Ti5 -0.00055 -0.17932 0.03250
Ti6 0.00012 -0.02862 -0.00011
Ti7 0.00000 0.01769 0.00057
Ti8 0.04115 0.01317 0.02458
Ti9 0.00053 -0.17545 -0.03593
Ti10 0.04146 0.01274 -0.02496
Ti11 -0.00001 -0.01222 -0.00719
Ti12 -0.00013 -0.02807 -0.00008
Xe1 0.00007 -0.00005 -0.00001
Xe2 0.00006 0.00004 -0.00007
Xe3 0.00005 -0.00011 0.00003
Xe4 0.00004 -0.00002 -0.00004
Xe5 -0.00006 0.00024 0.00012
Xe6 -0.00005 -0.00017 -0.00008
Xe7 -0.00001 0.00002 0.00005
Xe8 -0.00004 0.00007 0.00000
Xe9 -0.00012 -0.00010 0.00005
Xe10 0.00001 -0.00002 -0.00008
Xe11 0.00001 -0.00008 0.00002
Xe12 -0.00004 0.00004 0.00003

Ti1 moved by 0.00112 0.00082 0.01494; energy -115464.662002
O1 -0.00026 0.00166 -0.00072
O2 0.00420 0.00143 -0.00048
O3 -0.02369 0.00149 0.03742
O4 0.00254 0.01394 0.02876
O5 -0.00043 -0.00145 -0.00058
O6 0.00172 0.07294 0.14312
O7 -0.00021 -0.00243 0.00076
O8 -0.00122 -0.01471 -0.00021
O9 0.00926 -0.00418 0.01354
O10 -0.00148 -0.00370 0.00610
O11 0.00032 -0.00159 0.00072
O12 -0.00081 -0.00950 0.00815
O13 0.00044 0.00143 0.00055
O14 0.00076 0.00999 0.00076
O15 -0.01238 0.00207 0.01498
O16 -0.00021 -0.00093 0.00473
O17 -0.00020 0.00035 0.00014
O18 -0.00015 -0.00047 0.00446
O19 0.00011 0.00243 0.00052
O20 -0.00424 0.00133 -0.00174
O21 0.03112 0.00127 0.03852
O22 -0.00143 0.00434 0.00530
O23 -0.00039 0.00007 0.00022
O24 -0.00072 0.01126 0.00855
O25 0.00003 -0.00037 -0.00037
O26 0.00127 -0.01300 0.00010
O27 -0.00951 -0.00383 0.01316
O28 0.00260 -0.01400 0.02360
O29 -0.00002 -0.00219 -0.00029
O30 0.00238 -0.06313 0.12456
O31 0.00028 -0.00002 -0.00026
O32 -0.00072 0.01169 0.00044
O33 0.01206 0.00266 0.01480
O34 0.00083 -0.00188 0.01807
O35 0.00005 0.00236 -0.00102
O36 0.00009 -0.00445 0.00177
Ti1 -0.02233 -0.02755 -0.34825
Ti2 -0.02728 -0.02252 0.00684
Ti3 0.00088 0.00727 -0.00720
Ti4 0.03384 0.02748 0.01645
Ti5 -0.00078 0.04682 -0.07309
Ti6 -0.00376 0.00255 -0.01554
Ti7 0.01079 -0.00167 -0.02246
Ti8 0.02757 -0.02849 0.01135
Ti9 -0.00130 -0.02268 -0.06800
Ti10 -0.03351 0.02110 0.01198
Ti11 0.00063 -0.00608 -0.00678
Ti12 0.00364 0.00302 -0.01487
Xe1 0.00004 -0.00003 0.00001
Xe2 0.00005 0.00005 -0.00006
Xe3 -0.00005 -0.00001 0.00005
Xe4 0.00004 -0.00002 0.00000
Xe5 -0.00073 0.00007 0.00076
Xe6 -0.00003 -0.00015 -0.00007
Xe7 -0.00002 -0.00003 0.00003
Xe8 -0.00004 0.00006 -0.00008
Xe9 0.00034 0.00007 0.00054
Xe10 0.00000 0.00000 -0.00014
Xe11 0.00019 -0.00022 0.00034
Xe12 -0.00005 0.00001 0.00005

Ti1 moved by -0.00112 -0.00082 -0.01494; energy -115464.661993
O1 -0.00028 0.00168 -0.00066
O2 -0.00414 -0.00167 0.00091
O3 0.02304 -0.00179 -0.03735
O4 -0.00199 -0.01534 -0.02633
O5 -0.00040 -0.00130 -0.00052
O6 -0.00163 -0.08041 -0.14736
O7 -0.00027 -0.00231 0.00089
O8 0.00118 0.01369 0.00041
O9 -0.00984 0.00439 -0.01361
O10 0.00191 0.00379 -0.00602
O11 0.00032 -0.00162 0.00078
O12 0.00075 0.01069 -0.00837
O13 0.00044 0.00133 0.00058
O14 -0.00083 -0.01186 -0.00021
O15 0.01158 -0.00212 -0.01439
O16 0.00051 0.00026 -0.00464
O17 -0.00021 0.00036 0.00019
O18 0.00014 0.00182 -0.00491
O19 0.00005 0.00243 0.00051
O20 0.00416 -0.00179 0.00187
O21 -0.03082 -0.00197 -0.03867
O22 0.00202 -0.00424 -0.00575
O23 -0.00039 0.00007 0.00022
O24 0.00073 -0.01034 -0.00896
O25 0.00002 -0.00034 -0.00028
O26 -0.00121 0.01235 0.00011
O27 0.00924 0.00378 -0.01363
O28 -0.00200 0.01548 -0.02242
O29 0.00005 -0.00221 -0.00028
O30 -0.00215 0.06928 -0.12744
O31 0.00029 -0.00001 -0.00027
O32 0.00083 -0.01323 0.00000
O33 -0.01224 -0.00238 -0.01496
O34 -0.00015 0.00176 -0.01806
O35 0.00007 0.00223 -0.00097
O36 -0.00008 0.00659 -0.00243
Ti1 0.02157 0.03041 0.35261
Ti2 0.02758 0.02329 -0.00840
Ti3 -0.00059 -0.00808 0.00761
Ti4 -0.03294 -0.02635 -0.01543
Ti5 0.00132 -0.04841 0.07170
Ti6 0.00400 -0.00181 0.01564
Ti7 -0.01059 0.00022 0.02306
Ti8 -0.02802 0.02945 -0.01211
Ti9 0.00117 0.02099 0.06908
Ti10 0.03253 -0.02087 -0.01146
Ti11 -0.00079 0.00560 0.00637
Ti12 -0.00388 -0.00130 0.01506
Xe1 0.00007 -0.00007 -0.00005
Xe2 0.00006 0.00005 -0.00013
Xe3 0.00011 -0.00001 0.00002
Xe4 0.00004 -0.00004 -0.00003
Xe5 0.00065 -0.00003 -0.00061
Xe6 -0.00006 -0.00019 -0.00009
Xe7 -0.00001 0.00002 0.00002
Xe8 -0.00003 0.00006 -0.00002
Xe9 -0.00038 -0.00020 -0.00039
Xe10 0.00002 -0.00004 -0.00011
Xe11 -0.00036 0.00014 -0.00034
Xe12 -0.00004 0.00005 0.00001

Ti2 moved by 0.01500 0.00000 -0.00007; energy -115464.662555
O1 -0.00025 0.00168 -0.00068
O2 0.02126 -0.00052 0.00052
O3 0.03023 -0.00080 0.00078
O4 0.05446 -0.00025 -0.01185
O5 -0.00041 -0.00137 -0.00055
O6 -0.00029 0.00041 0.00812
O7 -0.00024 -0.00236 0.00083
O8 -0.00107 -0.00052 0.00003
O9 -0.00603 0.00009 -0.00014
O10 -0.00004 0.00399 0.00175
O11 0.00031 -0.00160 0.00073
O12 0.00017 0.01066 -0.00203
O13 0.00043 0.00136 0.00055
O14 0.02162 0.00022 -0.00175
O15 0.02989 0.00027 0.00000
O16 -0.00038 -0.00432 0.00159
O17 -0.00024 0.00043 0.00020
O18 0.00028 -0.00936 -0.00241
O19 0.00008 0.00242 0.00051
O20 -0.01150 -0.00052 0.00015
O21 -0.02404 -0.00035 0.00011
O22 0.04417 -0.00011 0.00909
O23 -0.00041 0.00007 0.00024
O24 -0.00032 0.00060 -0.00790
O25 0.00004 -0.00042 -0.00034
O26 0.00115 -0.00078 0.00002
O27 0.00584 -0.00013 -0.00049
O28 0.00006 -0.00386 -0.00207
O29 0.00002 -0.00219 -0.00028
O30 0.00020 -0.01031 0.00187
O31 0.00028 -0.00002 -0.00027
O32 -0.01150 -0.00076 0.00015
O33 -0.02364 0.00020 0.00002
O34 0.00039 0.00407 -0.00201
O35 0.00006 0.00229 -0.00099
O36 0.00034 0.01133 0.00195
Ti1 0.00217 0.04255 -0.03097
Ti2 -0.27844 -0.00069 0.00435
Ti3 0.00017 -0.00025 -0.00354
Ti4 0.01043 0.00063 0.00047
Ti5 0.00155 -0.04275 -0.03184
Ti6 0.01052 0.00026 0.00014
Ti7 0.00173 -0.04246 0.02996
Ti8 0.14984 0.00063 -0.00117
Ti9 -0.00009 -0.00047 0.00494
Ti10 -0.01531 0.00038 0.00064
Ti11 0.00182 0.04038 0.03047
Ti12 -0.01539 0.00225 0.00118
Xe1 0.00006 -0.00005 -0.00003
Xe2 0.00014 0.00005 0.00017
Xe3 0.00006 -0.00001 0.00003
Xe4 0.00003 0.00001 0.00005
Xe5 -0.00002 0.00002 0.00006
Xe6 -0.00005 -0.00018 -0.00008
Xe7 -0.00002 0.00000 0.00003
Xe8 0.00012 0.00017 -0.00028
Xe9 -0.00001 -0.00006 0.00008
Xe10 0.00000 -0.00002 -0.00012
Xe11 -0.00009 -0.00004 0.00000
Xe12 -0.00004 0.00003 0.00002

Ti2 moved by -0.01500 0.00000 0.00007; energy -115464.662542
O1 -0.00029 0.00170 -0.00071
O2 -0.02132 0.00002 -0.00168
O3 -0.03033 -0.00036 0.00011
O4 -0.04322 -0.00032 0.01019
O5 -0.00041 -0.00137 -0.00055
O6 0.00024 0.00058 -0.00759
O7 -0.00024 -0.00237 0.00082
O8 0.00106 -0.00033 0.00008
O9 0.00533 0.00018 -0.00020
O10 0.00014 -0.00396 -0.00210
O11 0.00032 -0.00162 0.00077
O12 -0.00021 -0.00983 0.00183
O13 0.00043 0.00136 0.00056
O14 -0.02165 -0.00195 0.00074
O15 -0.03059 0.00055 0.00091
O16 0.00030 0.00371 -0.00182
O17 -0.00018 0.00027 0.00013
O18 -0.00027 0.01099 0.00194
O19 0.00008 0.00244 0.00052
O20 0.01152 -0.00012 -0.00008
O21 0.02320 -0.00042 -0.00002
O22 -0.05427 0.00030 -0.01267
O23 -0.00040 0.00007 0.00023
O24 0.00031 0.00038 0.00769
O25 0.00001 -0.00029 -0.00031
O26 -0.00111 0.00026 0.00014
O27 -0.00599 0.00014 -0.00048
O28 0.00086 0.00417 0.00146
O29 0.00002 -0.00221 -0.00028
O30 -0.00011 0.01011 -0.00208
O31 0.00027 -0.00001 -0.00026
O32 0.01162 -0.00078 0.00022
O33 0.02335 0.00016 -0.00032
O34 0.00067 -0.00412 0.00153
O35 0.00006 0.00230 -0.00100
O36 -0.00034 -0.00896 -0.00251
Ti1 -0.00174 -0.04118 0.02907
Ti2 0.27932 0.00160 0.00285
Ti3 0.00022 -0.00055 0.00434
Ti4 -0.01031 0.00034 0.00051
Ti5 -0.00102 0.03981 0.03038
Ti6 -0.01023 0.00016 0.00022
Ti7 -0.00177 0.04193 -0.03006
Ti8 -0.15094 0.00079 0.00035
Ti9 -0.00015 -0.00054 -0.00273
Ti10 0.01507 -0.00170 0.00112
Ti11 -0.00199 -0.04175 -0.03141
Ti12 0.01510 0.00071 0.00043
Xe1 0.00006 -0.00005 -0.00002
Xe2 -0.00003 0.00005 -0.00036
Xe3 0.00000 -0.00001 0.00003
Xe4 0.00004 -0.00007 -0.00007
Xe5 -0.00005 0.00003 0.00006
Xe6 -0.00004 -0.00017 -0.00008
Xe7 -0.00002 0.00000 0.00002
Xe8 -0.00018 -0.00006 0.00017
Xe9 -0.00002 -0.00006 0.00008
Xe10 0.00002 -0.00002 -0.00013
Xe11 -0.00007 -0.00004 0.00000
Xe12 -0.00005 0.00003 0.00004

Ti2 moved by 0.00000 0.01500 0.00019; energy -115464.660983
O1 -0.00026 0.00159 -0.00069
O2 0.00158 0.10999 0.13828
O3 0.00002 -0.00185 0.03819
O4 -0.00019 0.03099 0.00149
O5 -0.00041 -0.00135 -0.00054
O6 -0.00003 0.02312 0.00043
O7 -0.00025 -0.00238 0.00083
O8 -0.00003 -0.01678 -0.00007
O9 -0.00038 -0.00794 -0.00024
O10 0.01984 -0.01002 0.00899
O11 0.00030 -0.00150 0.00076
O12 0.00275 -0.01199 0.00108
O13 0.00043 0.00135 0.00055
O14 0.00118 0.10051 -0.12519
O15 -0.00061 -0.00184 -0.03791
O16 -0.01929 -0.01021 -0.00920
O17 -0.00021 0.00031 0.00018
O18 -0.00285 -0.01200 -0.00173
O19 0.00008 0.00245 0.00052
O20 -0.00007 0.00698 0.00222
O21 -0.00050 0.00502 -0.00428
O22 0.00029 0.03138 0.00029
O23 -0.00039 0.00006 0.00023
O24 0.00001 0.02310 0.00007
O25 -0.00001 -0.00034 -0.00032
O26 -0.00021 -0.08064 -0.00089
O27 -0.00005 -0.02374 -0.00043
O28 -0.01917 -0.00988 0.00899
O29 0.00002 -0.00222 -0.00028
O30 -0.00272 -0.01249 0.00111
O31 0.00027 -0.00001 -0.00026
O32 -0.00009 0.00616 -0.00170
O33 -0.00015 0.00521 0.00427
O34 0.01975 -0.00982 -0.00943
O35 0.00006 0.00231 -0.00100
O36 0.00283 -0.01164 -0.00181
Ti1 0.04182 -0.01226 -0.02598
Ti2 -0.00096 -0.48791 -0.01727
Ti3 0.00016 0.02860 0.00053
Ti4 0.00002 0.01230 0.00743
Ti5 -0.04127 -0.01380 0.02471
Ti6 0.00019 0.01271 -0.00654
Ti7 -0.04179 -0.01322 -0.02470
Ti8 -0.00051 -0.01775 -0.00081
Ti9 -0.00007 0.02846 0.00121
Ti10 -0.00003 0.17820 -0.03262
Ti11 0.04177 -0.01301 0.02460
Ti12 -0.00080 0.17592 0.03721
Xe1 0.00006 -0.00005 -0.00002
Xe2 -0.00006 0.00005 -0.00018
Xe3 0.00003 0.00001 0.00001
Xe4 0.00014 0.00001 0.00002
Xe5 -0.00003 0.00004 0.00001
Xe6 0.00000 -0.00016 -0.00008
Xe7 -0.00001 -0.00001 0.00003
Xe8 -0.00010 -0.00009 0.00006
Xe9 -0.00001 -0.00008 0.00010
Xe10 0.00014 0.00007 -0.00021
Xe11 -0.00008 -0.00003 0.00000
Xe12 -0.00003 0.00002 0.00002

Ti2 moved by 0.00000 -0.01500 -0.00019; energy -115464.660968
O1 -0.00028 0.00179 -0.00069
O2 -0.00151 -0.09878 -0.12820
O3 -0.00014 0.00315 -0.03825
O4 0.00021 -0.03157 0.00046
O5 -0.00041 -0.00139 -0.00056
O6 -0.00007 -0.02211 -0.00011
O7 -0.00023 -0.00235 0.00082
O8 0.00002 0.01592 0.00030
O9 -0.00031 0.00822 -0.00002
O10 -0.01925 0.01009 -0.00900
O11 0.00033 -0.00171 0.00074
O12 -0.00279 0.01327 -0.00129
O13 0.00043 0.00137 0.00056
O14 -0.00134 -0.11415 0.13507
O15 -0.00010 0.00019 0.03776
O16 0.01969 0.00956 0.00930
O17 -0.00021 0.00039 0.00015
O18 0.00286 0.01318 0.00125
O19 0.00009 0.00240 0.00051
O20 0.00009 -0.00717 -0.00205
O21 -0.00033 -0.00552 0.00429
O22 0.00085 -0.03126 -0.00035
O23 -0.00041 0.00008 0.00023
O24 0.00004 -0.02210 -0.00049
O25 0.00005 -0.00038 -0.00033
O26 0.00025 0.08010 0.00123
O27 -0.00010 0.02374 -0.00005
O28 0.01961 0.01022 -0.00926
O29 0.00002 -0.00218 -0.00028
O30 0.00281 0.01273 -0.00132
O31 0.00029 -0.00002 -0.00027
O32 0.00022 -0.00814 0.00216
O33 -0.00013 -0.00512 -0.00465
O34 -0.01918 0.00972 0.00929
O35 0.00006 0.00228 -0.00099
O36 -0.00283 0.01357 0.00124
Ti1 -0.04122 0.01233 0.02475
Ti2 0.00182 0.48916 -0.00330
Ti3 -0.00002 -0.02939 -0.00019
Ti4 0.00010 -0.01180 -0.00648
Ti5 0.04196 0.01214 -0.02546
Ti6 0.00010 -0.01181 0.00689
Ti7 0.04159 0.01139 0.02527
Ti8 -0.00060 0.01916 -0.00025
Ti9 0.00008 -0.02945 0.00053
Ti10 -0.00021 -0.17575 0.03303
Ti11 -0.04209 0.01291 -0.02484
Ti12 0.00051 -0.17670 -0.03704
Xe1 0.00006 -0.00005 -0.00002
Xe2 0.00016 0.00004 -0.00002
Xe3 0.00003 -0.00002 0.00006
Xe4 -0.00006 -0.00006 -0.00005
Xe5 -0.00004 0.00001 0.00011
Xe6 -0.00009 -0.00019 -0.00009
Xe7 -0.00002 0.00000 0.00003
Xe8 0.00004 0.00020 -0.00018
Xe9 -0.00002 -0.00005 0.00007
Xe10 -0.00012 -0.00011 -0.00005
Xe11 -0.00008 -0.00005 0.00000
Xe12 -0.00006 0.00004 0.00004

Ti2 moved by 0.00112 0.00082 0.01494; energy -115464.661970
O1 -0.00028 0.00174 -0.00074
O2 0.00334 0.08080 0.14791
O3 0.00230 0.01465 0.02749
O4 -0.02284 0.00137 0.03823
O5 -0.00040 -0.00134 -0.00056
O6 0.00400 0.00204 -0.00054
O7 -0.00026 -0.00243 0.00081
O8 -0.00012 -0.00165 0.00480
O9 -0.00071 -0.00047 0.00455
O10 0.01244 0.00260 0.01474
O11 0.00033 -0.00167 0.00076
O12 -0.00079 0.01299 0.00012
O13 0.00042 0.00134 0.00052
O14 0.00082 -0.06973 0.12785
O15 0.00175 -0.01522 0.02249
O16 0.00967 -0.00457 0.01351
O17 -0.00016 0.00022 0.00009
O18 -0.00119 -0.01345 -0.00054
O19 0.00012 0.00244 0.00052
O20 -0.00086 0.01067 0.00883
O21 -0.00205 0.00403 0.00550
O22 0.03048 0.00171 0.03839
O23 -0.00039 0.00007 0.00022
O24 -0.00409 0.00205 -0.00198
O25 -0.00001 -0.00027 -0.00034
O26 0.00010 -0.00576 0.00219
O27 0.00042 -0.00185 0.01766
O28 -0.01174 0.00219 0.01448
O29 -0.00001 -0.00220 -0.00030
O30 0.00086 0.01097 0.00038
O31 0.00027 -0.00002 -0.00026
O32 -0.00062 -0.01097 0.00837
O33 -0.00183 -0.00367 0.00585
O34 -0.00908 -0.00385 0.01319
O35 0.00006 0.00237 -0.00103
O36 0.00123 -0.01161 -0.00029
Ti1 -0.02698 -0.02259 0.00702
Ti2 -0.02071 -0.02989 -0.35453
Ti3 -0.00384 0.00175 -0.01527
Ti4 0.00078 -0.00554 -0.00615
Ti5 -0.03238 0.01981 0.01125
Ti6 0.00084 0.00813 -0.00717
Ti7 0.02746 -0.02947 0.01193
Ti8 0.00995 -0.00033 -0.02312
Ti9 0.00378 0.00167 -0.01399
Ti10 -0.00157 0.04751 -0.07180
Ti11 0.03296 0.02635 0.01558
Ti12 -0.00127 -0.02074 -0.06799
Xe1 0.00005 -0.00004 -0.00001
Xe2 0.00053 0.00003 0.00048
Xe3 0.00004 -0.00002 0.00007
Xe4 0.00021 0.00010 0.00017
Xe5 -0.00004 0.00005 0.00004
Xe6 -0.00004 -0.00014 -0.00009
Xe7 -0.00001 -0.00002 0.00004
Xe8 -0.00066 -0.00009 0.00059
Xe9 -0.00001 -0.00004 0.00013
Xe10 -0.00009 -0.00004 -0.00010
Xe11 -0.00007 -0.00006 -0.00001
Xe12 -0.00004 0.00002 0.00006

Ti2 moved by -0.00112 -0.00082 -0.01494; energy -115464.662018
O1 -0.00026 0.00161 -0.00064
O2 -0.00346 -0.07257 -0.14290
O3 -0.00248 -0.01405 -0.02811
O4 0.02386 -0.00189 -0.03648
O5 -0.00042 -0.00141 -0.00054
O6 -0.00418 -0.00106 0.00086
O7 -0.00022 -0.00231 0.00084
O8 0.00011 0.00078 -0.00464
O9 0.00003 0.00074 -0.00489
O10 -0.01205 -0.00259 -0.01501
O11 0.00031 -0.00155 0.00074
O12 0.00076 -0.01201 -0.00035
O13 0.00046 0.00142 0.00061
O14 -0.00108 0.06169 -0.12465
O15 -0.00251 0.01398 -0.02361
O16 -0.00948 0.00397 -0.01370
O17 -0.00026 0.00048 0.00025
O18 0.00121 0.01496 0.00006
O19 0.00005 0.00242 0.00051
O20 0.00089 -0.01108 -0.00868
O21 0.00127 -0.00461 -0.00560
O22 -0.03096 -0.00150 -0.03878
O23 -0.00039 0.00006 0.00022
O24 0.00421 -0.00109 0.00159
O25 0.00005 -0.00045 -0.00032
O26 -0.00005 0.00519 -0.00191
O27 -0.00058 0.00187 -0.01857
O28 0.01237 -0.00189 -0.01500
O29 0.00005 -0.00220 -0.00027
O30 -0.00078 -0.01100 -0.00062
O31 0.00030 -0.00001 -0.00028
O32 0.00075 0.00921 -0.00793
O33 0.00160 0.00386 -0.00635
O34 0.00985 0.00380 -0.01362
O35 0.00006 0.00223 -0.00096
O36 -0.00123 0.01382 -0.00030
Ti1 0.02803 0.02329 -0.00823
Ti2 0.02278 0.02846 0.34740
Ti3 0.00416 -0.00255 0.01599
Ti4 -0.00067 0.00621 0.00713
Ti5 0.03365 -0.02211 -0.01206
Ti6 -0.00057 -0.00738 0.00757
Ti7 -0.02817 0.02847 -0.01147
Ti8 -0.01129 0.00174 0.02221
Ti9 -0.00396 -0.00268 0.01609
Ti10 0.00133 -0.04799 0.07290
Ti11 -0.03392 -0.02728 -0.01603
Ti12 0.00099 0.02314 0.06920
Xe1 0.00006 -0.00007 -0.00004
Xe2 -0.00042 0.00007 -0.00067
Xe3 0.00002 0.00000 0.00000
Xe4 -0.00013 -0.00016 -0.00019
Xe5 -0.00003 0.00000 0.00007
Xe6 -0.00005 -0.00020 -0.00008
Xe7 -0.00002 0.00002 0.00001
Xe8 0.00059 0.00020 -0.00071
Xe9 -0.00003 -0.00009 0.00003
Xe10 0.00011 0.00000 -0.00016
Xe11 -0.00009 -0.00002 0.00001
Xe12 -0.00005 0.00004 0.00000

Ti3 moved by 0.01500 0.00000 -0.00007; energy -115464.662549
O1 -0.00027 0.00169 -0.00069
O2 0.00013 0.01025 -0.00173
O3 0.00001 0.00387 0.00227
O4 -0.00544 -0.00033 0.00075
O5 -0.00041 -0.00135 -0.00055
O6 -0.00110 0.00042 0.00020
O7 -0.00023 -0.00241 0.00084
O8 -0.00029 -0.00052 0.00788
O9 0.04319 0.00017 -0.00962
O10 0.03054 0.00029 0.00000
O11 0.00032 -0.00161 0.00075
O12 0.02118 -0.00001 0.00137
O13 0.00042 0.00135 0.00054
O14 0.00025 -0.01131 -0.00192
O15 -0.00046 -0.00410 0.00207
O16 0.03041 -0.00085 -0.00054
O17 -0.00021 0.00035 0.00017
O18 0.02162 0.00178 -0.00055
O19 0.00008 0.00242 0.00052
O20 0.00014 -0.01033 0.00204
O21 -0.00098 -0.00431 -0.00162
O22 0.00624 -0.00004 -0.00017
O23 -0.00040 0.00007 0.00022
O24 0.00114 0.00010 -0.00024
O25 0.00002 -0.00036 -0.00033
O26 -0.00030 -0.00014 -0.00780
O27 0.05467 -0.00022 0.01214
O28 -0.02339 0.00028 -0.00010
O29 0.00002 -0.00219 -0.00028
O30 -0.01145 -0.00008 0.00001
O31 0.00027 -0.00001 -0.00026
O32 0.00040 0.00916 0.00244
O33 -0.00051 0.00417 -0.00179
O34 -0.02317 -0.00012 0.00004
O35 0.00007 0.00235 -0.00099
O36 -0.01156 0.00101 -0.00029
Ti1 0.01058 0.00020 -0.00071
Ti2 0.00037 0.00064 -0.00482
Ti3 -0.27898 -0.00117 -0.00328
Ti4 0.00206 0.04180 -0.02932
Ti5 0.01065 -0.00084 -0.00049
Ti6 0.00151 -0.04044 -0.03069
Ti7 -0.01520 0.00074 -0.00049
Ti8 -0.00046 0.00072 0.00330
Ti9 0.15038 -0.00057 0.00018
Ti10 0.00172 -0.04267 0.03055
Ti11 -0.01534 -0.00030 -0.00046
Ti12 0.00167 0.04245 0.03147
Xe1 0.00004 -0.00005 -0.00001
Xe2 0.00009 0.00005 -0.00009
Xe3 0.00011 -0.00002 0.00029
Xe4 0.00005 -0.00003 -0.00001
Xe5 -0.00004 0.00009 0.00014
Xe6 -0.00005 -0.00017 -0.00009
Xe7 -0.00001 0.00000 0.00003
Xe8 -0.00005 0.00006 -0.00005
Xe9 -0.00002 -0.00007 0.00009
Xe10 0.00001 -0.00002 -0.00013
Xe11 0.00007 0.00008 -0.00020
Xe12 -0.00004 0.00003 0.00003

Ti3 moved by -0.01500 0.00000 0.00007; energy -115464.662544
O1 -0.00027 0.00169 -0.00070
O2 -0.00018 -0.01023 0.00212
O3 0.00026 -0.00405 -0.00157
O4 0.00593 -0.00026 0.00069
O5 -0.00041 -0.00139 -0.00055
O6 0.00102 0.00057 0.00025
O7 -0.00024 -0.00232 0.00081
O8 0.00025 -0.00033 -0.00786
O9 -0.05465 0.00008 0.01237
O10 -0.03006 0.00072 -0.00054
O11 0.00032 -0.00160 0.00075
O12 -0.02124 0.00137 -0.00002
O13 0.00044 0.00137 0.00057
O14 -0.00035 0.00904 0.00243
O15 0.00016 0.00393 -0.00138
O16 -0.03010 -0.00075 0.00008
O17 -0.00021 0.00035 0.00017
O18 -0.02168 -0.00068 0.00161
O19 0.00008 0.00244 0.00051
O20 -0.00010 0.01012 -0.00193
O21 -0.00025 0.00374 0.00195
O22 -0.00559 0.00017 -0.00015
O23 -0.00041 0.00007 0.00024
O24 -0.00112 0.00089 -0.00012
O25 0.00003 -0.00036 -0.00032
O26 0.00036 -0.00038 0.00782
O27 -0.04406 0.00017 -0.00984
O28 0.02392 0.00024 -0.00028
O29 0.00002 -0.00221 -0.00028
O30 0.01155 0.00031 -0.00017
O31 0.00028 -0.00002 -0.00027
O32 -0.00027 -0.01113 -0.00203
O33 -0.00017 -0.00404 0.00172
O34 0.02383 -0.00016 -0.00029
O35 0.00005 0.00225 -0.00100
O36 0.01157 0.00094 -0.00023
Ti1 -0.01014 -0.00005 -0.00068
Ti2 0.00043 0.00039 0.00309
Ti3 0.27933 0.00049 -0.00484
Ti4 -0.00194 -0.04205 0.03081
Ti5 -0.01011 -0.00089 -0.00042
Ti6 -0.00121 0.04207 0.03160
Ti7 0.01515 -0.00091 -0.00022
Ti8 -0.00053 0.00070 -0.00438
Ti9 -0.15050 -0.00043 0.00177
Ti10 -0.00196 0.04171 -0.02941
Ti11 0.01518 -0.00142 -0.00111
Ti12 -0.00195 -0.03983 -0.03049
Xe1 0.00007 -0.00005 -0.00004
Xe2 0.00003 0.00005 -0.00009
Xe3 -0.00005 0.00000 -0.00022
Xe4 0.00002 -0.00003 -0.00001
Xe5 -0.00003 -0.00004 -0.00003
Xe6 -0.00004 -0.00017 -0.00008
Xe7 -0.00002 0.00000 0.00003
Xe8 -0.00003 0.00006 -0.00005
Xe9 -0.00001 -0.00006 0.00007
Xe10 0.00001 -0.00002 -0.00013
Xe11 -0.00024 -0.00015 0.00023
Xe12 -0.00005 0.00003 0.00003

Ti3 moved by 0.00000 0.01500 0.00019; energy -115464.660971
O1 -0.00027 0.00169 -0.00069
O2 0.00272 -0.01281 0.00137
O3 0.01942 -0.01017 0.00919
O4 0.00022 -0.00837 0.00057
O5 -0.00046 -0.00162 -0.00061
O6 -0.00006 -0.01584 0.00001
O7 -0.00020 -0.00229 0.00079
O8 0.00003 0.02219 0.00038
O9 -0.00022 0.03140 0.00007
O10 0.00032 -0.00333 0.03847
O11 0.00032 -0.00161 0.00075
O12 0.00086 0.09933 0.12839
O13 0.00048 0.00156 0.00061
O14 -0.00290 -0.01350 -0.00124
O15 -0.01991 -0.00995 -0.00910
O16 -0.00005 -0.00052 -0.03749
O17 -0.00021 0.00037 0.00017
O18 0.00118 0.11361 -0.13494
O19 0.00008 0.00243 0.00051
O20 -0.00273 -0.01292 0.00126
O21 -0.01977 -0.01032 0.00909
O22 0.00034 -0.02366 -0.00056
O23 -0.00041 0.00007 0.00024
O24 -0.00020 -0.07988 -0.00138
O25 0.00003 -0.00037 -0.00033
O26 -0.00001 0.02232 0.00038
O27 -0.00056 0.03131 -0.00026
O28 0.00018 0.00540 -0.00443
O29 0.00002 -0.00220 -0.00027
O30 0.00004 0.00699 0.00198
O31 0.00029 -0.00001 -0.00027
O32 0.00289 -0.01337 -0.00132
O33 0.01938 -0.00968 -0.00957
O34 0.00034 0.00516 0.00437
O35 0.00004 0.00221 -0.00095
O36 -0.00016 0.00834 -0.00223
Ti1 0.00016 0.01232 0.00627
Ti2 0.00063 0.02951 -0.00027
Ti3 -0.00092 -0.48884 0.00248
Ti4 0.04150 -0.01176 -0.02492
Ti5 0.00033 0.01119 -0.00717
Ti6 -0.04159 -0.01277 0.02522
Ti7 0.00024 0.17493 -0.03245
Ti8 -0.00071 0.02965 0.00004
Ti9 -0.00004 -0.01894 0.00082
Ti10 -0.04172 -0.01213 -0.02472
Ti11 -0.00067 0.17735 0.03709
Ti12 0.04187 -0.01231 0.02488
Xe1 0.00007 -0.00004 -0.00003
Xe2 0.00006 0.00006 -0.00012
Xe3 -0.00006 0.00002 -0.00003
Xe4 0.00004 -0.00002 -0.00006
Xe5 0.00006 0.00006 0.00008
Xe6 -0.00005 -0.00017 -0.00008
Xe7 -0.00003 0.00000 0.00002
Xe8 -0.00004 0.00007 -0.00005
Xe9 0.00006 0.00002 0.00004
Xe10 0.00001 -0.00003 -0.00010
Xe11 -0.00014 -0.00021 0.00011
Xe12 -0.00005 0.00003 0.00003

Ti3 moved by 0.00000 -0.01500 -0.00019; energy -115464.660982
O1 -0.00027 0.00169 -0.00070
O2 -0.00278 0.01238 -0.00097
O3 -0.01964 0.00996 -0.00884
O4 0.00027 0.00778 0.00080
O5 -0.00036 -0.00113 -0.00050
O6 -0.00002 0.01685 0.00032
O7 -0.00028 -0.00244 0.00086
O8 -0.00001 -0.02305 -0.00014
O9 0.00001 -0.03112 -0.00091
O10 0.00017 0.00189 -0.03808
O11 0.00032 -0.00161 0.00075
O12 -0.00098 -0.10971 -0.13828
O13 0.00038 0.00116 0.00050
O14 0.00280 0.01169 0.00177
O15 0.01912 0.00982 0.00945
O16 0.00036 0.00140 0.03809
O17 -0.00020 0.00034 0.00017
O18 -0.00112 -0.10061 0.12511
O19 0.00008 0.00243 0.00052
O20 0.00277 0.01227 -0.00115
O21 0.01903 0.00972 -0.00910
O22 0.00031 0.02379 -0.00025
O23 -0.00039 0.00007 0.00022
O24 0.00022 0.08088 0.00085
O25 0.00002 -0.00035 -0.00032
O26 0.00002 -0.02285 -0.00015
O27 -0.00009 -0.03129 -0.00097
O28 0.00035 -0.00515 0.00413
O29 0.00002 -0.00221 -0.00029
O30 0.00006 -0.00722 -0.00225
O31 0.00026 -0.00002 -0.00025
O32 -0.00276 0.01185 0.00175
O33 -0.01957 0.00987 0.00915
O34 0.00032 -0.00516 -0.00454
O35 0.00008 0.00238 -0.00105
O36 0.00017 -0.00595 0.00162
Ti1 0.00028 -0.01171 -0.00764
Ti2 0.00042 -0.02849 -0.00100
Ti3 0.00123 0.48785 0.01718
Ti4 -0.04153 0.01280 0.02575
Ti5 0.00021 -0.01339 0.00628
Ti6 0.04173 0.01313 -0.02501
Ti7 -0.00029 -0.17887 0.03308
Ti8 -0.00053 -0.02824 -0.00066
Ti9 -0.00008 0.01794 0.00137
Ti10 0.04163 0.01248 0.02520
Ti11 0.00050 -0.17534 -0.03721
Ti12 -0.04201 0.01365 -0.02460
Xe1 0.00005 -0.00006 -0.00001
Xe2 0.00005 0.00003 -0.00007
Xe3 0.00012 -0.00004 0.00011
Xe4 0.00004 -0.00004 0.00003
Xe5 -0.00013 -0.00001 0.00003
Xe6 -0.00004 -0.00017 -0.00008
Xe7 0.00000 0.00000 0.00003
Xe8 -0.00004 0.00004 -0.00004
Xe9 -0.00009 -0.00015 0.00013
Xe10 0.00001 -0.00001 -0.00015
Xe11 -0.00004 0.00013 -0.00009
Xe12 -0.00004 0.00003 0.00003

Ti3 moved by 0.00112 0.00082 0.01494; energy -115464.662013
O1 -0.00026 0.00168 -0.00072
O2 -0.00080 0.01242 0.00045
O3 0.01223 0.00249 0.01519
O4 -0.00012 -0.00090 0.00545
O5 -0.00041 -0.00135 -0.00059
O6 -0.00016 -0.00074 0.00491
O7 -0.00025 -0.00232 0.00080
O8 0.00413 0.00113 -0.00059
O9 -0.02394 0.00174 0.03700
O10 0.00265 0.01411 0.02812
O11 0.00032 -0.00159 0.00072
O12 0.00296 0.07308 0.14286
O13 0.00041 0.00135 0.00052
O14 -0.00126 -0.01526 -0.00004
O15 0.00928 -0.00437 0.01393
O16 0.00236 -0.01428 0.02390
O17 -0.00021 0.00038 0.00015
O18 0.00119 -0.06207 0.12468
O19 0.00012 0.00245 0.00052
O20 0.00083 0.01077 0.00057
O21 -0.01253 0.00177 0.01484
O22 0.00082 -0.00179 0.01792
O23 -0.00038 0.00007 0.00021
O24 0.00008 -0.00491 0.00181
O25 0.00004 -0.00039 -0.00038
O26 -0.00416 0.00132 -0.00170
O27 0.03131 0.00158 0.03812
O28 -0.00143 0.00449 0.00547
O29 -0.00002 -0.00222 -0.00029
O30 -0.00079 0.01087 0.00865
O31 0.00027 -0.00002 -0.00026
O32 0.00130 -0.01359 0.00022
O33 -0.00965 -0.00375 0.01334
O34 -0.00140 -0.00381 0.00608
O35 0.00005 0.00224 -0.00101
O36 -0.00069 -0.00897 0.00787
Ti1 0.00096 -0.00565 -0.00737
Ti2 -0.00356 0.00267 -0.01645
Ti3 -0.02217 -0.02870 -0.34768
Ti4 -0.02777 -0.02272 0.00799
Ti5 0.00098 0.00671 -0.00785
Ti6 -0.03327 0.02144 0.01181
Ti7 -0.00132 0.04725 -0.07228
Ti8 0.00334 0.00288 -0.01553
Ti9 0.01071 -0.00153 -0.02168
Ti10 0.02802 -0.02922 0.01196
Ti11 -0.00122 -0.02249 -0.06920
Ti12 0.03368 0.02793 0.01611
Xe1 0.00007 -0.00004 -0.00003
Xe2 0.00005 0.00006 -0.00007
Xe3 0.00049 -0.00007 0.00057
Xe4 0.00004 -0.00002 -0.00003
Xe5 0.00015 0.00019 0.00028
Xe6 -0.00003 -0.00015 -0.00007
Xe7 -0.00001 -0.00002 0.00007
Xe8 -0.00004 0.00004 -0.00005
Xe9 -0.00010 -0.00006 0.00009
Xe10 0.00000 0.00000 -0.00008
Xe11 -0.00073 -0.00019 0.00068
Xe12 -0.00005 0.00002 0.00005

Ti3 moved by -0.00112 -0.00082 -0.01494; energy -115464.661977
O1 -0.00028 0.00167 -0.00066
O2 0.00073 -0.01255 -0.00004
O3 -0.01225 -0.00265 -0.01458
O4 0.00061 0.00031 -0.00400
O5 -0.00042 -0.00141 -0.00052
O6 0.00009 0.00175 -0.00452
O7 -0.00023 -0.00242 0.00085
O8 -0.00403 -0.00197 0.00082
O9 0.02272 -0.00153 -0.03765
O10 -0.00209 -0.01484 -0.02715
O11 0.00032 -0.00162 0.00078
O12 -0.00291 -0.08048 -0.14767
O13 0.00046 0.00141 0.00061
O14 0.00114 0.01313 0.00058
O15 -0.00987 0.00419 -0.01329
O16 -0.00198 0.01474 -0.02232
O17 -0.00020 0.00032 0.00019
O18 -0.00102 0.06950 -0.12784
O19 0.00004 0.00241 0.00051
O20 -0.00079 -0.01117 -0.00044
O21 0.01159 -0.00232 -0.01461
O22 -0.00016 0.00191 -0.01830
O23 -0.00040 0.00006 0.00023
O24 -0.00006 0.00595 -0.00228
O25 0.00001 -0.00032 -0.00028
O26 0.00410 -0.00182 0.00190
O27 -0.03033 -0.00165 -0.03901
O28 0.00191 -0.00416 -0.00565
O29 0.00005 -0.00219 -0.00027
O30 0.00088 -0.01088 -0.00889
O31 0.00030 -0.00001 -0.00028
O32 -0.00116 0.01180 0.00022
O33 0.00925 0.00390 -0.01347
O34 0.00200 0.00371 -0.00614
O35 0.00007 0.00236 -0.00098
O36 0.00069 0.01116 -0.00845
Ti1 -0.00051 0.00610 0.00596
Ti2 0.00442 -0.00163 0.01481
Ti3 0.02126 0.03033 0.35389
Ti4 0.02727 0.02313 -0.00720
Ti5 -0.00043 -0.00877 0.00690
Ti6 0.03282 -0.02046 -0.01156
Ti7 0.00127 -0.04825 0.07222
Ti8 -0.00439 -0.00145 0.01455
Ti9 -0.01059 0.00053 0.02371
Ti10 -0.02760 0.02873 -0.01138
Ti11 0.00104 0.02132 0.06802
Ti12 -0.03318 -0.02576 -0.01562
Xe1 0.00004 -0.00006 -0.00001
Xe2 0.00006 0.00003 -0.00012
Xe3 -0.00044 0.00005 -0.00051
Xe4 0.00003 -0.00004 0.00000
Xe5 -0.00023 -0.00014 -0.00017
Xe6 -0.00006 -0.00019 -0.00010
Xe7 -0.00003 0.00001 -0.00001
Xe8 -0.00003 0.00008 -0.00005
Xe9 0.00007 -0.00006 0.00007
Xe10 0.00002 -0.00005 -0.00018
Xe11 0.00056 0.00011 -0.00065
Xe12 -0.00004 0.00005 0.00001

Ti4 moved by 0.01500 0.00000 -0.00007; energy -115464.662541
O1 -0.00029 0.00175 -0.00071
O2 -0.01159 0.00010 0.00020
O3 -0.02366 -0.00003 0.00036
O4 -0.00016 -0.00425 0.00234
O5 -0.00041 -0.00137 -0.00055
O6 0.00024 -0.00954 -0.00199
O7 -0.00024 -0.00237 0.00082
O8 0.02137 -0.00205 -0.00128
O9 0.02992 -0.00049 0.00011
O10 0.05468 0.00018 -0.01252
O11 0.00033 -0.00168 0.00077
O12 -0.00021 0.00046 0.00788
O13 0.00043 0.00136 0.00056
O14 -0.00111 -0.00098 0.00020
O15 -0.00604 -0.00005 0.00021
O16 0.00010 -0.00444 -0.00195
O17 -0.00019 0.00030 0.00014
O18 0.00008 -0.00968 0.00175
O19 0.00008 0.00243 0.00052
O20 0.02164 0.00133 -0.00111
O21 0.02985 0.00032 0.00036
O22 0.00026 0.00421 -0.00216
O23 -0.00040 0.00007 0.00022
O24 0.00026 0.01078 0.00206
O25 0.00002 -0.00031 -0.00031
O26 -0.01151 -0.00047 0.00008
O27 -0.02383 -0.00007 -0.00018
O28 0.04468 0.00005 0.00956
O29 0.00002 -0.00220 -0.00028
O30 -0.00022 0.00015 -0.00785
O31 0.00027 -0.00002 -0.00026
O32 0.00119 -0.00081 0.00014
O33 0.00577 0.00011 -0.00033
O34 -0.00011 0.00386 0.00163
O35 0.00006 0.00230 -0.00100
O36 0.00010 0.01114 -0.00219
Ti1 0.00196 0.04115 0.03009
Ti2 0.01083 0.00029 -0.00071
Ti3 0.00213 0.04208 -0.03015
Ti4 -0.27998 0.00044 0.00562
Ti5 0.00032 -0.00097 -0.00426
Ti6 -0.01506 -0.00021 0.00094
Ti7 0.00167 -0.04239 -0.03123
Ti8 -0.01577 0.00114 0.00036
Ti9 0.00199 -0.04215 0.03060
Ti10 0.15041 -0.00006 -0.00060
Ti11 -0.00010 -0.00029 0.00382
Ti12 0.01024 0.00106 0.00020
Xe1 0.00006 -0.00005 -0.00002
Xe2 0.00006 0.00005 -0.00009
Xe3 0.00000 -0.00001 0.00003
Xe4 0.00020 -0.00004 -0.00018
Xe5 -0.00004 0.00002 0.00006
Xe6 -0.00004 -0.00017 -0.00009
Xe7 -0.00002 0.00000 0.00002
Xe8 -0.00001 -0.00002 0.00014
Xe9 0.00000 -0.00007 0.00008
Xe10 0.00004 0.00005 0.00007
Xe11 -0.00008 -0.00004 0.00000
Xe12 -0.00005 0.00004 0.00004

Ti4 moved by -0.01500 0.00000 0.00007; energy -115464.662540
O1 -0.00024 0.00163 -0.00068
O2 0.01155 -0.00022 0.00015
O3 0.02354 -0.00003 0.00010
O4 0.00026 0.00372 -0.00122
O5 -0.00041 -0.00137 -0.00055
O6 -0.00030 0.01083 0.00236
O7 -0.00024 -0.00237 0.00082
O8 -0.02132 0.00096 -0.00009
O9 -0.03061 -0.00016 0.00005
O10 -0.04339 -0.00006 0.00939
O11 0.00031 -0.00154 0.00073
O12 0.00019 0.00066 -0.00792
O13 0.00043 0.00136 0.00055
O14 0.00102 -0.00100 0.00025
O15 0.00534 -0.00006 0.00016
O16 0.00060 0.00371 0.00171
O17 -0.00023 0.00041 0.00019
O18 -0.00009 0.01074 -0.00222
O19 0.00008 0.00243 0.00051
O20 -0.02155 -0.00156 -0.00032
O21 -0.03067 0.00000 0.00018
O22 0.00078 -0.00402 0.00129
O23 -0.00041 0.00007 0.00024
O24 -0.00025 -0.00951 -0.00243
O25 0.00003 -0.00041 -0.00034
O26 0.01155 -0.00020 0.00006
O27 0.02369 -0.00008 -0.00047
O28 -0.05492 0.00036 -0.01290
O29 0.00002 -0.00221 -0.00028
O30 0.00029 -0.00007 0.00781
O31 0.00028 -0.00001 -0.00026
O32 -0.00107 -0.00088 0.00026
O33 -0.00606 0.00010 -0.00029
O34 0.00037 -0.00402 -0.00211
O35 0.00006 0.00229 -0.00099
O36 -0.00008 -0.00933 0.00163
Ti1 -0.00152 -0.04161 -0.03202
Ti2 -0.00991 0.00044 -0.00067
Ti3 -0.00186 -0.04196 0.03008
Ti4 0.27996 0.00011 0.00397
Ti5 0.00034 -0.00106 0.00371
Ti6 0.01534 -0.00034 0.00056
Ti7 -0.00173 0.04003 0.03111
Ti8 0.01466 0.00153 0.00008
Ti9 -0.00211 0.04208 -0.02927
Ti10 -0.15066 0.00002 0.00112
Ti11 -0.00019 -0.00018 -0.00387
Ti12 -0.01052 0.00095 0.00024
Xe1 0.00006 -0.00005 -0.00003
Xe2 0.00006 0.00005 -0.00010
Xe3 0.00006 -0.00001 0.00003
Xe4 -0.00012 -0.00001 0.00012
Xe5 -0.00002 0.00003 0.00006
Xe6 -0.00005 -0.00017 -0.00007
Xe7 -0.00002 -0.00001 0.00003
Xe8 -0.00006 0.00014 -0.00023
Xe9 -0.00003 -0.00007 0.00008
Xe10 -0.00002 -0.00010 -0.00032
Xe11 -0.00008 -0.00004 0.00000
Xe12 -0.00004 0.00002 0.00002

Ti4 moved by 0.00000 0.01500 0.00019; energy -115464.660983
O1 -0.00022 0.00164 -0.00065
O2 -0.00014 0.00690 -0.00171
O3 0.00002 0.00499 0.00463
O4 -0.01926 -0.01017 -0.00855
O5 -0.00041 -0.00139 -0.00055
O6 -0.00286 -0.01214 -0.00134
O7 -0.00023 -0.00237 0.00082
O8 -0.00076 0.10943 0.13808
O9 -0.00022 -0.00194 0.03801
O10 0.00004 0.03128 0.00067
O11 0.00031 -0.00154 0.00070
O12 -0.00002 0.02322 0.00014
O13 0.00044 0.00138 0.00056
O14 -0.00005 -0.01732 0.00007
O15 -0.00035 -0.00814 0.00010
O16 -0.01933 -0.01031 0.00912
O17 -0.00028 0.00057 0.00024
O18 -0.00274 -0.01180 0.00097
O19 0.00008 0.00241 0.00050
O20 0.00062 0.10158 -0.12556
O21 -0.00053 -0.00227 -0.03818
O22 0.01974 -0.00970 -0.00958
O23 -0.00041 0.00007 0.00023
O24 0.00281 -0.01216 -0.00174
O25 0.00009 -0.00054 -0.00039
O26 0.00017 0.00699 0.00223
O27 -0.00014 0.00531 -0.00466
O28 0.00053 0.03146 0.00055
O29 0.00002 -0.00219 -0.00028
O30 0.00006 0.02264 0.00014
O31 0.00028 -0.00002 -0.00026
O32 0.00005 -0.08123 -0.00079
O33 -0.00015 -0.02359 -0.00024
O34 0.01988 -0.01018 0.00895
O35 0.00006 0.00230 -0.00099
O36 0.00275 -0.01141 0.00089
Ti1 0.04201 -0.01260 0.02419
Ti2 0.00058 0.01283 -0.00736
Ti3 0.04163 -0.01287 -0.02508
Ti4 -0.00001 -0.48771 -0.01602
Ti5 0.00030 0.02797 -0.00015
Ti6 0.00108 0.17862 -0.03265
Ti7 -0.04161 -0.01348 0.02547
Ti8 -0.00134 0.17567 0.03651
Ti9 -0.04177 -0.01297 -0.02399
Ti10 -0.00014 -0.01845 -0.00006
Ti11 -0.00009 0.02867 0.00010
Ti12 -0.00025 0.01283 0.00720
Xe1 0.00005 -0.00005 -0.00002
Xe2 0.00004 0.00015 -0.00009
Xe3 0.00003 0.00001 0.00001
Xe4 0.00005 -0.00025 -0.00005
Xe5 -0.00004 0.00002 0.00008
Xe6 -0.00005 -0.00018 -0.00007
Xe7 -0.00002 -0.00001 0.00003
Xe8 -0.00012 0.00008 -0.00007
Xe9 -0.00002 -0.00006 0.00004
Xe10 0.00010 0.00000 -0.00010
Xe11 -0.00008 -0.00005 -0.00006
Xe12 -0.00008 0.00004 0.00003

Ti4 moved by 0.00000 -0.01500 -0.00019; energy -115464.660973
O1 -0.00032 0.00174 -0.00074
O2 0.00010 -0.00747 0.00215
O3 -0.00014 -0.00532 -0.00424
O4 0.01985 0.00960 0.01002
O5 -0.00041 -0.00135 -0.00055
O6 0.00279 0.01297 0.00170
O7 -0.00024 -0.00237 0.00083
O8 0.00072 -0.09884 -0.12822
O9 -0.00048 0.00374 -0.03878
O10 -0.00003 -0.03120 -0.00020
O11 0.00033 -0.00167 0.00080
O12 -0.00005 -0.02211 -0.00039
O13 0.00043 0.00134 0.00055
O14 -0.00004 0.01535 0.00050
O15 -0.00035 0.00803 0.00035
O16 0.01955 0.00962 -0.00901
O17 -0.00014 0.00014 0.00010
O18 0.00273 0.01332 -0.00145
O19 0.00008 0.00245 0.00053
O20 -0.00062 -0.11378 0.13505
O21 -0.00031 0.00012 0.03768
O22 -0.01918 0.00984 0.00905
O23 -0.00040 0.00007 0.00023
O24 -0.00280 0.01298 0.00136
O25 -0.00004 -0.00017 -0.00026
O26 -0.00012 -0.00722 -0.00199
O27 0.00000 -0.00519 0.00393
O28 0.00051 -0.03111 -0.00034
O29 0.00002 -0.00221 -0.00029
O30 0.00006 -0.02257 -0.00039
O31 0.00027 -0.00001 -0.00026
O32 0.00007 0.07956 0.00136
O33 -0.00013 0.02379 0.00010
O34 -0.01913 0.01005 -0.00910
O35 0.00006 0.00229 -0.00100
O36 -0.00272 0.01367 -0.00146
Ti1 -0.04173 0.01342 -0.02541
Ti2 0.00034 -0.01163 0.00597
Ti3 -0.04120 0.01170 0.02568
Ti4 0.00015 0.48866 -0.00224
Ti5 0.00011 -0.03000 -0.00086
Ti6 -0.00079 -0.17541 0.03280
Ti7 0.04171 0.01240 -0.02489
Ti8 0.00023 -0.17674 -0.03751
Ti9 0.04148 0.01160 0.02599
Ti10 -0.00012 0.01841 0.00034
Ti11 0.00005 -0.02913 -0.00061
Ti12 -0.00003 -0.01129 -0.00679
Xe1 0.00006 -0.00005 -0.00002
Xe2 0.00007 -0.00005 -0.00011
Xe3 0.00003 -0.00002 0.00006
Xe4 0.00004 0.00020 -0.00001
Xe5 -0.00003 0.00003 0.00003
Xe6 -0.00004 -0.00016 -0.00009
Xe7 -0.00001 0.00000 0.00003
Xe8 0.00004 0.00004 -0.00003
Xe9 -0.00002 -0.00007 0.00012
Xe10 -0.00007 -0.00005 -0.00016
Xe11 -0.00008 -0.00003 0.00006
Xe12 -0.00001 0.00002 0.00003

Ti4 moved by 0.00112 0.00082 0.01494; energy -115464.661988
O1 -0.00024 0.00158 -0.00070
O2 -0.00077 -0.01025 0.00843
O3 -0.00174 -0.00387 0.00621
O4 0.00977 -0.00452 0.01418
O5 -0.00041 -0.00137 -0.00057
O6 -0.00121 -0.01361 -0.00013
O7 -0.00025 -0.00240 0.00080
O8 0.00137 0.08047 0.14783
O9 0.00192 0.01514 0.02689
O10 -0.02278 0.00172 0.03749
O11 0.00030 -0.00149 0.00069
O12 0.00407 0.00210 -0.00082
O13 0.00043 0.00137 0.00053
O14 -0.00020 -0.00217 0.00494
O15 -0.00070 -0.00065 0.00489
O16 -0.01180 0.00174 0.01462
O17 -0.00023 0.00042 0.00019
O18 0.00079 0.01152 0.00025
O19 0.00011 0.00245 0.00052
O20 0.00164 -0.06943 0.12757
O21 0.00184 -0.01563 0.02219
O22 -0.00901 -0.00372 0.01300
O23 -0.00039 0.00007 0.00022
O24 0.00122 -0.01208 -0.00019
O25 0.00005 -0.00043 -0.00039
O26 -0.00069 0.01059 0.00886
O27 -0.00177 0.00432 0.00511
O28 0.03080 0.00183 0.03859
O29 -0.00001 -0.00222 -0.00029
O30 -0.00408 0.00158 -0.00192
O31 0.00027 -0.00002 -0.00026
O32 0.00015 -0.00636 0.00232
O33 0.00033 -0.00172 0.01780
O34 0.01247 0.00241 0.01470
O35 0.00006 0.00233 -0.00103
O36 -0.00075 0.01342 -0.00006
Ti1 0.03320 0.02691 0.01522
Ti2 0.00119 0.00820 -0.00806
Ti3 -0.02703 -0.02315 0.00789
Ti4 -0.02099 -0.02985 -0.35313
Ti5 -0.00361 0.00115 -0.01596
Ti6 -0.00083 0.04785 -0.07189
Ti7 -0.03267 0.02009 0.01194
Ti8 -0.00169 -0.02087 -0.06852
Ti9 0.02740 -0.02925 0.01266
Ti10 0.01047 -0.00098 -0.02252
Ti11 0.00369 0.00192 -0.01508
Ti12 0.00057 -0.00499 -0.00637
Xe1 0.00005 -0.00004 -0.00001
Xe2 -0.00005 0.00006 -0.00009
Xe3 0.00004 -0.00003 0.00007
Xe4 -0.00057 -0.00003 0.00057
Xe5 -0.00004 0.00005 0.00007
Xe6 -0.00002 -0.00015 -0.00005
Xe7 -0.00001 -0.00002 0.00004
Xe8 0.00027 -0.00012 0.00036
Xe9 -0.00001 -0.00004 0.00008
Xe10 0.00033 0.00015 0.00030
Xe11 -0.00007 -0.00004 -0.00003
Xe12 -0.00005 0.00000 0.00003

Ti4 moved by -0.00112 -0.00082 -0.01494; energy -115464.662003
O1 -0.00030 0.00177 -0.00067
O2 0.00074 0.00991 -0.00802
O3 0.00167 0.00363 -0.00594
O4 -0.00939 0.00400 -0.01301
O5 -0.00041 -0.00138 -0.00053
O6 0.00116 0.01477 0.00047
O7 -0.00023 -0.00234 0.00085
O8 -0.00156 -0.07284 -0.14303
O9 -0.00267 -0.01406 -0.02822
O10 0.02380 -0.00156 -0.03721
O11 0.00033 -0.00172 0.00081
O12 -0.00422 -0.00100 0.00057
O13 0.00045 0.00140 0.00061
O14 0.00011 0.00018 -0.00444
O15 0.00001 0.00054 -0.00451
O16 0.01221 -0.00247 -0.01476
O17 -0.00019 0.00029 0.00015
O18 -0.00081 -0.01027 -0.00075
O19 0.00005 0.00242 0.00051
O20 -0.00176 0.06287 -0.12479
O21 -0.00274 0.01390 -0.02365
O22 0.00978 0.00391 -0.01381
O23 -0.00039 0.00007 0.00022
O24 -0.00122 0.01320 -0.00021
O25 0.00000 -0.00029 -0.00026
O26 0.00074 -0.01105 -0.00864
O27 0.00168 -0.00428 -0.00595
O28 -0.03141 -0.00139 -0.03872
O29 0.00005 -0.00219 -0.00027
O30 0.00427 -0.00153 0.00170
O31 0.00030 -0.00001 -0.00027
O32 -0.00002 0.00462 -0.00180
O33 -0.00063 0.00193 -0.01836
O34 -0.01191 -0.00260 -0.01510
O35 0.00006 0.00225 -0.00096
O36 0.00079 -0.01148 -0.00052
Ti1 -0.03354 -0.02693 -0.01666
Ti2 -0.00028 -0.00716 0.00671
Ti3 0.02792 0.02261 -0.00727
Ti4 0.02236 0.02809 0.34833
Ti5 0.00420 -0.00320 0.01532
Ti6 0.00111 -0.04757 0.07274
Ti7 0.03336 -0.02181 -0.01141
Ti8 0.00059 0.02299 0.06856
Ti9 -0.02819 0.02871 -0.01078
Ti10 -0.01096 0.00094 0.02296
Ti11 -0.00391 -0.00240 0.01493
Ti12 -0.00086 0.00670 0.00682
Xe1 0.00006 -0.00007 -0.00004
Xe2 0.00016 0.00003 -0.00010
Xe3 0.00002 0.00002 0.00000
Xe4 0.00065 -0.00002 -0.00064
Xe5 -0.00003 0.00000 0.00004
Xe6 -0.00007 -0.00019 -0.00011
Xe7 -0.00002 0.00001 0.00001
Xe8 -0.00034 0.00024 -0.00045
Xe9 -0.00002 -0.00009 0.00008
Xe10 -0.00031 -0.00019 -0.00054
Xe11 -0.00009 -0.00004 0.00003
Xe12 -0.00004 0.00006 0.00003

Ti5 moved by 0.01500 0.00000 -0.00007; energy -115464.662556
O1 -0.00027 0.00169 -0.00070
O2 0.00030 0.00989 0.00238
O3 -0.00038 0.00389 -0.00145
O4 0.03051 -0.00096 -0.00011
O5 -0.00040 -0.00135 -0.00054
O6 0.02139 0.00031 -0.00017
O7 -0.00026 -0.00241 0.00083
O8 0.00029 0.00994 -0.00186
O9 -0.00027 0.00419 0.00188
O10 -0.00543 0.00000 0.00001
O11 0.00032 -0.00160 0.00075
O12 -0.00109 0.00047 -0.00005
O13 0.00043 0.00134 0.00055
O14 -0.00035 -0.00107 0.00797
O15 0.04328 -0.00001 -0.00945
O16 -0.02333 -0.00023 0.00005
O17 -0.00021 0.00035 0.00017
O18 -0.01154 0.00068 -0.00007
O19 0.00008 0.00243 0.00051
O20 0.00024 -0.01055 -0.00216
O21 -0.00058 -0.00438 0.00185
O22 -0.02317 0.00001 -0.00018
O23 -0.00042 0.00007 0.00024
O24 -0.01153 0.00029 -0.00019
O25 0.00002 -0.00036 -0.00032
O26 0.00030 -0.01035 0.00202
O27 -0.00064 -0.00395 -0.00200
O28 0.00618 0.00005 -0.00006
O29 0.00002 -0.00220 -0.00028
O30 0.00118 -0.00046 -0.00009
O31 0.00029 -0.00002 -0.00027
O32 -0.00028 -0.00073 -0.00768
O33 0.05405 -0.00014 0.01183
O34 0.03058 0.00029 -0.00016
O35 0.00006 0.00235 -0.00102
O36 0.02160 0.00193 0.00166
Ti1 -0.01499 0.00051 -0.00093
Ti2 0.00175 -0.04036 -0.03146
Ti3 0.01052 -0.00047 0.00018
Ti4 -0.00001 0.00047 -0.00355
Ti5 -0.27817 -0.00205 -0.00340
Ti6 0.00175 -0.04217 0.03045
Ti7 0.01035 -0.00047 0.00015
Ti8 0.00146 0.04220 0.03091
Ti9 -0.01531 0.00098 0.00012
Ti10 -0.00005 0.00003 0.00404
Ti11 0.15013 -0.00031 -0.00074
Ti12 0.00152 0.04225 -0.02943
Xe1 0.00006 -0.00005 -0.00002
Xe2 0.00006 0.00005 -0.00010
Xe3 0.00012 0.00004 -0.00022
Xe4 0.00003 -0.00003 -0.00001
Xe5 -0.00005 0.00006 0.00001
Xe6 -0.00004 -0.00017 -0.00008
Xe7 -0.00003 -0.00001 0.00003
Xe8 -0.00001 0.00006 -0.00005
Xe9 0.00012 0.00002 0.00032
Xe10 0.00004 -0.00002 -0.00013
Xe11 -0.00009 -0.00003 0.00000
Xe12 -0.00004 0.00003 0.00002

Ti5 moved by -0.01500 0.00000 0.00007; energy -115464.662548
O1 -0.00027 0.00169 -0.00069
O2 -0.00033 -0.01045 -0.00200
O3 -0.00013 -0.00418 0.00215
O4 -0.03001 -0.00055 0.00102
O5 -0.00042 -0.00139 -0.00057
O6 -0.02147 0.00041 0.00208
O7 -0.00022 -0.00233 0.00082
O8 -0.00030 -0.01051 0.00205
O9 -0.00003 -0.00386 -0.00190
O10 0.00592 0.00009 -0.00004
O11 0.00032 -0.00161 0.00075
O12 0.00104 0.00065 -0.00007
O13 0.00043 0.00138 0.00056
O14 0.00023 -0.00090 -0.00762
O15 -0.05468 -0.00012 0.01293
O16 0.02364 -0.00028 -0.00005
O17 -0.00021 0.00036 0.00017
O18 0.01154 0.00082 -0.00035
O19 0.00008 0.00243 0.00051
O20 -0.00022 0.00978 0.00226
O21 0.00014 0.00371 -0.00152
O22 0.02382 -0.00004 -0.00046
O23 -0.00039 0.00007 0.00022
O24 0.01154 0.00054 -0.00014
O25 0.00002 -0.00036 -0.00033
O26 -0.00025 0.01011 -0.00184
O27 0.00010 0.00401 0.00159
O28 -0.00565 0.00031 0.00000
O29 0.00002 -0.00221 -0.00028
O30 -0.00108 0.00054 -0.00010
O31 0.00026 -0.00001 -0.00026
O32 0.00044 -0.00095 0.00793
O33 -0.04360 0.00029 -0.00923
O34 -0.02993 0.00053 -0.00052
O35 0.00005 0.00225 -0.00098
O36 -0.02153 0.00039 -0.00067
Ti1 0.01542 -0.00132 -0.00163
Ti2 -0.00083 0.04229 0.03063
Ti3 -0.01025 -0.00063 0.00027
Ti4 0.00001 0.00020 0.00417
Ti5 0.27863 0.00013 -0.00605
Ti6 -0.00147 0.04198 -0.02955
Ti7 -0.01040 -0.00068 0.00028
Ti8 -0.00257 -0.03987 -0.03109
Ti9 0.01517 -0.00070 0.00059
Ti10 -0.00008 -0.00006 -0.00377
Ti11 -0.15031 -0.00015 0.00044
Ti12 -0.00179 -0.04146 0.03039
Xe1 0.00005 -0.00005 -0.00003
Xe2 0.00005 0.00005 -0.00010
Xe3 -0.00007 -0.00005 0.00029
Xe4 0.00004 -0.00003 -0.00001
Xe5 -0.00003 -0.00001 0.00010
Xe6 -0.00005 -0.00017 -0.00009
Xe7 -0.00001 0.00000 0.00003
Xe8 -0.00006 0.00006 -0.00005
Xe9 -0.00015 -0.00016 -0.00015
Xe10 -0.00002 -0.00002 -0.00013
Xe11 -0.00007 -0.00005 0.00000
Xe12 -0.00004 0.00003 0.00003

Ti5 moved by 0.00000 0.01500 0.00019; energy -115464.660957
O1 -0.00027 0.00170 -0.00070
O2 0.00279 -0.01267 -0.00132
O3 0.01943 -0.00994 -0.00924
O4 -0.00002 -0.00065 -0.03701
O5 -0.00039 -0.00126 -0.00054
O6 0.00035 0.11428 -0.13507
O7 -0.00026 -0.00227 0.00083
O8 0.00281 -0.01319 0.00127
O9 0.01914 -0.00988 0.00876
O10 0.00022 -0.00803 -0.00016
O11 0.00032 -0.00162 0.00076
O12 -0.00005 -0.01582 -0.00036
O13 0.00040 0.00127 0.00054
O14 -0.00003 0.02160 0.00057
O15 -0.00036 0.03127 0.00043
O16 0.00011 0.00489 -0.00428
O17 -0.00020 0.00034 0.00016
O18 -0.00014 0.00759 0.00188
O19 0.00008 0.00245 0.00052
O20 -0.00282 -0.01277 -0.00144
O21 -0.01992 -0.01014 -0.00920
O22 0.00029 0.00529 0.00416
O23 -0.00039 0.00007 0.00022
O24 -0.00007 0.00778 -0.00218
O25 0.00002 -0.00035 -0.00032
O26 -0.00279 -0.01300 0.00129
O27 -0.01941 -0.01009 0.00877
O28 0.00029 -0.02359 -0.00061
O29 0.00002 -0.00222 -0.00029
O30 -0.00024 -0.08026 -0.00119
O31 0.00026 -0.00001 -0.00025
O32 0.00005 0.02176 0.00053
O33 -0.00057 0.03143 -0.00012
O34 0.00042 -0.00288 0.03802
O35 0.00005 0.00219 -0.00101
O36 0.00218 0.09924 0.12779
Ti1 0.00042 0.17762 0.03666
Ti2 -0.04118 -0.01264 0.02426
Ti3 0.00020 0.01180 0.00725
Ti4 0.00013 0.02932 0.00093
Ti5 -0.00099 -0.49011 0.00326
Ti6 -0.04160 -0.01174 -0.02491
Ti7 -0.00010 0.01143 -0.00643
Ti8 0.04138 -0.01242 0.02422
Ti9 -0.00071 0.17544 -0.03160
Ti10 -0.00018 0.02898 0.00074
Ti11 -0.00005 -0.01872 -0.00023
Ti12 0.04144 -0.01126 -0.02523
Xe1 0.00007 -0.00006 -0.00001
Xe2 0.00006 0.00003 -0.00010
Xe3 -0.00007 -0.00004 0.00014
Xe4 0.00004 -0.00002 -0.00001
Xe5 0.00010 0.00004 0.00001
Xe6 -0.00004 -0.00017 -0.00008
Xe7 0.00003 0.00002 0.00003
Xe8 -0.00004 0.00008 -0.00004
Xe9 -0.00010 -0.00017 -0.00003
Xe10 0.00001 0.00000 -0.00014
Xe11 0.00005 0.00002 0.00008
Xe12 -0.00004 0.00003 0.00003

Ti5 moved by 0.00000 -0.01500 -0.00019; energy -115464.660988
O1 -0.00026 0.00168 -0.00069
O2 -0.00282 0.01257 0.00172
O3 -0.01946 0.00970 0.00959
O4 0.00052 0.00159 0.03895
O5 -0.00043 -0.00148 -0.00056
O6 -0.00039 -0.10156 0.12604
O7 -0.00022 -0.00247 0.00082
O8 -0.00283 0.01216 -0.00108
O9 -0.01992 0.01017 -0.00912
O10 0.00027 0.00812 0.00005
O11 0.00032 -0.00160 0.00075
O12 0.00001 0.01693 0.00011
O13 0.00046 0.00146 0.00058
O14 -0.00003 -0.02357 -0.00001
O15 0.00015 -0.03138 -0.00056
O16 0.00020 -0.00567 0.00435
O17 -0.00021 0.00037 0.00017
O18 0.00014 -0.00654 -0.00240
O19 0.00008 0.00241 0.00051
O20 0.00283 0.01244 0.00156
O21 0.01899 0.00951 0.00919
O22 0.00036 -0.00505 -0.00472
O23 -0.00042 0.00007 0.00024
O24 0.00009 -0.00649 0.00176
O25 0.00003 -0.00037 -0.00033
O26 0.00285 0.01230 -0.00110
O27 0.01935 0.01012 -0.00952
O28 0.00024 0.02395 0.00007
O29 0.00002 -0.00218 -0.00027
O30 0.00033 0.08033 0.00083
O31 0.00029 -0.00001 -0.00027
O32 0.00004 -0.02344 -0.00007
O33 -0.00020 -0.03121 -0.00076
O34 0.00023 0.00121 -0.03772
O35 0.00007 0.00241 -0.00099
O36 -0.00232 -0.10856 -0.13802
Ti1 0.00002 -0.17469 -0.03777
Ti2 0.04195 0.01330 -0.02579
Ti3 0.00008 -0.01243 -0.00677
Ti4 0.00013 -0.02865 0.00015
Ti5 0.00165 0.48779 0.01503
Ti6 0.04204 0.01284 0.02512
Ti7 0.00005 -0.01306 0.00687
Ti8 -0.04233 0.01347 -0.02511
Ti9 0.00058 -0.17892 0.03366
Ti10 -0.00020 -0.02902 -0.00001
Ti11 -0.00012 0.01825 0.00017
Ti12 -0.04188 0.01334 0.02552
Xe1 0.00005 -0.00005 -0.00003
Xe2 0.00006 0.00006 -0.00009
Xe3 0.00013 0.00002 -0.00006
Xe4 0.00004 -0.00004 -0.00002
Xe5 -0.00017 0.00001 0.00011
Xe6 -0.00005 -0.00017 -0.00008
Xe7 -0.00006 -0.00002 0.00002
Xe8 -0.00004 0.00004 -0.00006
Xe9 0.00008 0.00003 0.00021
Xe10 0.00001 -0.00004 -0.00012
Xe11 -0.00021 -0.00010 -0.00007
Xe12 -0.00005 0.00003 0.00003

Ti5 moved by 0.00112 0.00082 0.01494; energy -115464.661998
O1 -0.00026 0.00169 -0.00072
O2 0.00120 -0.01296 0.00023
O3 -0.00966 -0.00390 0.01373
O4 0.00238 -0.01459 0.02415
O5 -0.00038 -0.00125 -0.00052
O6 0.00114 -0.06223 0.12490
O7 -0.00029 -0.00249 0.00082
O8 -0.00081 0.01211 0.00035
O9 0.01196 0.00284 0.01484
O10 -0.00015 -0.00057 0.00472
O11 0.00032 -0.00161 0.00072
O12 -0.00005 -0.00059 0.00464
O13 0.00040 0.00125 0.00049
O14 0.00407 0.00056 -0.00044
O15 -0.02403 0.00154 0.03737
O16 -0.00146 0.00398 0.00569
O17 -0.00020 0.00035 0.00014
O18 -0.00091 0.01149 0.00844
O19 0.00011 0.00243 0.00052
O20 -0.00119 -0.01450 -0.00022
O21 0.00921 -0.00464 0.01373
O22 -0.00135 -0.00370 0.00586
O23 -0.00039 0.00007 0.00021
O24 -0.00068 -0.00962 0.00797
O25 0.00003 -0.00036 -0.00036
O26 0.00088 0.01083 0.00061
O27 -0.01226 0.00203 0.01453
O28 0.00077 -0.00166 0.01810
O29 -0.00002 -0.00220 -0.00029
O30 0.00012 -0.00545 0.00186
O31 0.00027 -0.00002 -0.00026
O32 -0.00411 0.00073 -0.00155
O33 0.03085 0.00166 0.03833
O34 0.00272 0.01334 0.02880
O35 0.00007 0.00245 -0.00107
O36 0.00364 0.07306 0.14335
Ti1 -0.00110 -0.02224 -0.06963
Ti2 -0.03298 0.02166 0.01092
Ti3 0.00086 -0.00633 -0.00641
Ti4 -0.00400 0.00249 -0.01527
Ti5 -0.02143 -0.02785 -0.34900
Ti6 0.02825 -0.02873 0.01183
Ti7 0.00065 0.00702 -0.00721
Ti8 0.03334 0.02771 0.01536
Ti9 -0.00174 0.04762 -0.07177
Ti10 0.00380 0.00216 -0.01496
Ti11 0.01048 -0.00116 -0.02274
Ti12 -0.02794 -0.02223 0.00784
Xe1 0.00004 -0.00004 0.00001
Xe2 0.00005 0.00005 -0.00003
Xe3 -0.00046 -0.00006 0.00059
Xe4 0.00004 -0.00003 -0.00004
Xe5 -0.00016 -0.00008 0.00018
Xe6 -0.00004 -0.00015 -0.00007
Xe7 0.00000 -0.00002 0.00003
Xe8 -0.00004 0.00005 -0.00002
Xe9 0.00056 0.00004 0.00071
Xe10 0.00000 -0.00001 -0.00010
Xe11 0.00005 0.00001 0.00006
Xe12 -0.00005 0.00002 0.00005

Ti5 moved by -0.00112 -0.00082 -0.01494; energy -115464.661984
O1 -0.00027 0.00166 -0.00066
O2 -0.00123 0.01258 0.00018
O3 0.00943 0.00361 -0.01309
O4 -0.00182 0.01511 -0.02123
O5 -0.00045 -0.00151 -0.00059
O6 -0.00105 0.06929 -0.12721
O7 -0.00019 -0.00224 0.00082
O8 0.00078 -0.01283 -0.00014
O9 -0.01255 -0.00249 -0.01494
O10 0.00063 0.00065 -0.00475
O11 0.00032 -0.00159 0.00078
O12 0.00000 0.00171 -0.00482
O13 0.00048 0.00151 0.00063
O14 -0.00406 -0.00251 0.00100
O15 0.02280 -0.00172 -0.03730
O16 0.00171 -0.00468 -0.00550
O17 -0.00022 0.00036 0.00020
O18 0.00090 -0.01023 -0.00894
O19 0.00005 0.00243 0.00051
O20 0.00119 0.01386 0.00034
O21 -0.00993 0.00396 -0.01346
O22 0.00194 0.00384 -0.00630
O23 -0.00039 0.00006 0.00022
O24 0.00069 0.01071 -0.00836
O25 0.00002 -0.00035 -0.00029
O26 -0.00082 -0.01126 -0.00040
O27 0.01202 -0.00196 -0.01504
O28 -0.00023 0.00201 -0.01821
O29 0.00005 -0.00221 -0.00027
O30 -0.00002 0.00558 -0.00216
O31 0.00030 -0.00001 -0.00028
O32 0.00414 -0.00238 0.00199
O33 -0.03002 -0.00154 -0.03888
O34 -0.00200 -0.01430 -0.02796
O35 0.00005 0.00214 -0.00092
O36 -0.00356 -0.07949 -0.14857
Ti1 0.00152 0.02198 0.06747
Ti2 0.03316 -0.02037 -0.01240
Ti3 -0.00057 0.00553 0.00684
Ti4 0.00407 -0.00181 0.01598
Ti5 0.02083 0.02834 0.35387
Ti6 -0.02730 0.02901 -0.01150
Ti7 -0.00068 -0.00849 0.00759
Ti8 -0.03366 -0.02583 -0.01604
Ti9 0.00161 -0.04818 0.07313
Ti10 -0.00399 -0.00219 0.01533
Ti11 -0.01041 0.00070 0.02252
Ti12 0.02704 0.02369 -0.00758
Xe1 0.00007 -0.00006 -0.00006
Xe2 0.00006 0.00004 -0.00016
Xe3 0.00052 0.00005 -0.00052
Xe4 0.00004 -0.00003 0.00001
Xe5 0.00010 0.00013 -0.00007
Xe6 -0.00005 -0.00019 -0.00010
Xe7 -0.00004 0.00002 0.00003
Xe8 -0.00004 0.00007 -0.00007
Xe9 -0.00059 -0.00018 -0.00053
Xe10 0.00002 -0.00003 -0.00016
Xe11 -0.00021 -0.00009 -0.00006
Xe12 -0.00004 0.00005 0.00001

Ti6 moved by 0.01500 0.00000 -0.00007; energy -115464.662552
O1 -0.00027 0.00167 -0.00068
O2 -0.00109 -0.00023 0.00018
O3 -0.00574 -0.00016 0.00021
O4 -0.00007 0.00371 0.00244
O5 -0.00041 -0.00137 -0.00055
O6 0.00026 0.01059 -0.00179
O7 -0.00024 -0.00237 0.00082
O8 0.02134 -0.00040 -0.00202
O9 0.02993 0.00040 -0.00049
O10 0.00034 0.00411 -0.00200
O11 0.00031 -0.00158 0.00076
O12 0.00025 0.01090 0.00209
O13 0.00043 0.00136 0.00056
O14 -0.01157 -0.00109 0.00038
O15 -0.02387 -0.00011 0.00026
O16 0.05454 -0.00025 -0.01275
O17 -0.00022 0.00040 0.00017
O18 -0.00027 0.00058 0.00762
O19 0.00008 0.00243 0.00051
O20 0.00114 -0.00077 0.00007
O21 0.00550 -0.00044 -0.00016
O22 0.00016 -0.00393 -0.00224
O23 -0.00040 0.00007 0.00022
O24 0.00026 -0.00989 0.00173
O25 0.00005 -0.00039 -0.00035
O26 -0.01150 -0.00038 0.00004
O27 -0.02362 0.00011 -0.00017
O28 -0.00031 -0.00384 0.00136
O29 0.00002 -0.00221 -0.00028
O30 0.00025 -0.00999 -0.00233
O31 0.00027 -0.00001 -0.00026
O32 0.02159 -0.00005 0.00050
O33 0.03012 -0.00052 0.00026
O34 0.04392 -0.00025 0.00901
O35 0.00006 0.00230 -0.00100
O36 -0.00037 0.00116 -0.00802
Ti1 0.00026 0.00036 -0.00435
Ti2 0.01083 0.00073 -0.00073
Ti3 0.00149 -0.04223 -0.03113
Ti4 -0.01514 0.00199 0.00149
Ti5 0.00188 -0.04265 0.02931
Ti6 -0.27848 -0.00084 0.00606
Ti7 -0.00008 -0.00068 0.00432
Ti8 -0.01579 0.00088 -0.00001
Ti9 0.00204 0.04009 0.03168
Ti10 0.01025 -0.00003 0.00024
Ti11 0.00163 0.04207 -0.03035
Ti12 0.15014 0.00076 -0.00041
Xe1 0.00006 -0.00005 -0.00002
Xe2 0.00014 0.00007 -0.00036
Xe3 0.00003 -0.00001 0.00004
Xe4 0.00003 0.00001 -0.00006
Xe5 -0.00004 0.00003 0.00006
Xe6 -0.00004 -0.00017 -0.00008
Xe7 -0.00001 0.00000 0.00002
Xe8 -0.00005 0.00005 -0.00005
Xe9 0.00001 -0.00006 0.00008
Xe10 0.00015 0.00009 0.00011
Xe11 -0.00005 -0.00004 0.00000
Xe12 -0.00005 0.00003 0.00002

Ti6 moved by -0.01500 0.00000 0.00007; energy -115464.662548
O1 -0.00026 0.00171 -0.00071
O2 0.00104 -0.00003 0.00013
O3 0.00562 -0.00006 0.00017
O4 0.00017 -0.00436 -0.00132
O5 -0.00041 -0.00137 -0.00055
O6 -0.00033 -0.00988 0.00215
O7 -0.00024 -0.00237 0.00083
O8 -0.02135 -0.00019 0.00067
O9 -0.03063 0.00080 0.00069
O10 0.00055 -0.00396 0.00164
O11 0.00032 -0.00163 0.00075
O12 -0.00031 -0.00949 -0.00229
O13 0.00043 0.00136 0.00056
O14 0.01149 -0.00104 0.00009
O15 0.02317 -0.00016 0.00019
O16 -0.04351 -0.00040 0.00972
O17 -0.00020 0.00031 0.00017
O18 0.00030 0.00077 -0.00793
O19 0.00008 0.00243 0.00052
O20 -0.00112 0.00029 0.00002
O21 -0.00633 -0.00017 -0.00006
O22 0.00088 0.00401 0.00136
O23 -0.00041 0.00007 0.00024
O24 -0.00025 0.01059 -0.00211
O25 0.00000 -0.00033 -0.00030
O26 0.01154 0.00001 0.00010
O27 0.02347 0.00006 -0.00047
O28 0.00045 0.00426 -0.00197
O29 0.00002 -0.00220 -0.00028
O30 -0.00014 0.01035 0.00213
O31 0.00028 -0.00002 -0.00027
O32 -0.02153 -0.00186 -0.00163
O33 -0.03039 -0.00021 -0.00014
O34 -0.05402 0.00019 -0.01218
O35 0.00006 0.00229 -0.00099
O36 0.00035 0.00093 0.00762
Ti1 0.00029 0.00009 0.00332
Ti2 -0.00992 0.00060 -0.00064
Ti3 -0.00123 0.04052 0.03103
Ti4 0.01526 -0.00007 0.00066
Ti5 -0.00133 0.04154 -0.03075
Ti6 0.27886 0.00146 0.00287
Ti7 -0.00008 -0.00078 -0.00354
Ti8 0.01470 -0.00075 0.00042
Ti9 -0.00216 -0.04199 -0.03038
Ti10 -0.01049 -0.00031 0.00037
Ti11 -0.00182 -0.04162 0.02943
Ti12 -0.15042 0.00095 0.00075
Xe1 0.00006 -0.00005 -0.00003
Xe2 -0.00003 0.00001 0.00017
Xe3 0.00003 -0.00001 0.00003
Xe4 0.00005 -0.00006 0.00003
Xe5 -0.00003 0.00002 0.00006
Xe6 -0.00005 -0.00017 -0.00009
Xe7 -0.00002 0.00000 0.00003
Xe8 -0.00003 0.00006 -0.00004
Xe9 -0.00005 -0.00007 0.00008
Xe10 -0.00013 -0.00013 -0.00038
Xe11 -0.00011 -0.00004 0.00000
Xe12 -0.00003 0.00003 0.00004

Ti6 moved by 0.00000 0.01500 0.00019; energy -115464.660981
O1 -0.00032 0.00183 -0.00073
O2 -0.00005 -0.01648 -0.00002
O3 -0.00009 -0.00819 0.00012
O4 0.01984 -0.01032 0.00967
O5 -0.00041 -0.00138 -0.00056
O6 0.00278 -0.01207 0.00135
O7 -0.00024 -0.00235 0.00082
O8 0.00051 0.10154 -0.12569
O9 -0.00059 -0.00189 -0.03851
O10 0.01967 -0.00976 -0.00942
O11 0.00035 -0.00178 0.00078
O12 0.00276 -0.01214 -0.00163
O13 0.00043 0.00137 0.00056
O14 -0.00018 0.00625 0.00240
O15 -0.00040 0.00528 -0.00413
O16 -0.00037 0.03098 0.00079
O17 -0.00015 0.00018 0.00009
O18 -0.00002 0.02325 0.00003
O19 0.00008 0.00242 0.00052
O20 -0.00024 -0.08061 -0.00087
O21 -0.00039 -0.02405 -0.00022
O22 -0.01912 -0.01006 0.00889
O23 -0.00041 0.00007 0.00023
O24 -0.00281 -0.01204 0.00100
O25 -0.00002 -0.00020 -0.00027
O26 -0.00010 0.00672 -0.00183
O27 -0.00011 0.00511 0.00407
O28 -0.01915 -0.00965 -0.00935
O29 0.00002 -0.00219 -0.00029
O30 -0.00275 -0.01263 -0.00161
O31 0.00028 -0.00002 -0.00027
O32 0.00245 0.10870 0.13786
O33 -0.00007 -0.00120 0.03745
O34 0.00038 0.03122 0.00048
O35 0.00006 0.00228 -0.00099
O36 0.00003 0.02363 0.00000
Ti1 0.00013 0.02921 -0.00034
Ti2 0.00054 0.01251 0.00632
Ti3 -0.04133 -0.01316 0.02532
Ti4 0.00034 0.17521 0.03766
Ti5 -0.04160 -0.01350 -0.02539
Ti6 -0.00128 -0.48808 -0.01524
Ti7 0.00007 0.02828 0.00053
Ti8 -0.00139 0.17915 -0.03311
Ti9 0.04165 -0.01325 0.02566
Ti10 -0.00021 0.01230 -0.00635
Ti11 0.04165 -0.01272 -0.02548
Ti12 -0.00011 -0.01760 -0.00015
Xe1 0.00006 -0.00005 -0.00002
Xe2 -0.00002 0.00004 -0.00002
Xe3 0.00003 -0.00002 0.00003
Xe4 0.00015 0.00001 -0.00006
Xe5 -0.00003 0.00004 0.00006
Xe6 -0.00006 -0.00017 -0.00008
Xe7 -0.00002 0.00000 0.00003
Xe8 0.00008 0.00014 0.00002
Xe9 -0.00002 -0.00005 0.00009
Xe10 -0.00006 -0.00015 -0.00026
Xe11 -0.00008 -0.00002 0.00003
Xe12 -0.00003 0.00004 0.00003

Ti6 moved by 0.00000 -0.01500 -0.00019; energy -115464.660970
O1 -0.00022 0.00155 -0.00066
O2 0.00001 0.01622 0.00045
O3 -0.00003 0.00796 0.00033
O4 -0.01925 0.00971 -0.00820
O5 -0.00041 -0.00136 -0.00055
O6 -0.00285 0.01324 -0.00100
O7 -0.00024 -0.00238 0.00083
O8 -0.00055 -0.11412 0.13527
O9 -0.00010 0.00064 0.03768
O10 -0.01926 0.00987 0.00941
O11 0.00029 -0.00144 0.00072
O12 -0.00282 0.01309 0.00142
O13 0.00043 0.00136 0.00056
O14 0.00009 -0.00792 -0.00182
O15 -0.00030 -0.00528 0.00451
O16 0.00019 -0.03165 -0.00021
O17 -0.00027 0.00053 0.00024
O18 -0.00001 -0.02190 -0.00055
O19 0.00008 0.00244 0.00051
O20 0.00026 0.08012 0.00114
O21 -0.00044 0.02343 0.00049
O22 0.01967 0.01018 -0.00942
O23 -0.00040 0.00007 0.00023
O24 0.00282 0.01320 -0.00138
O25 0.00006 -0.00051 -0.00038
O26 0.00014 -0.00754 0.00207
O27 -0.00004 -0.00522 -0.00479
O28 0.01977 0.01002 0.00908
O29 0.00002 -0.00221 -0.00028
O30 0.00286 0.01254 0.00139
O31 0.00027 -0.00001 -0.00026
O32 -0.00217 -0.09896 -0.12779
O33 -0.00021 0.00295 -0.03831
O34 0.00077 -0.03135 -0.00015
O35 0.00006 0.00231 -0.00100
O36 0.00001 -0.02153 -0.00061
Ti1 0.00017 -0.02876 -0.00115
Ti2 0.00037 -0.01166 -0.00772
Ti3 0.04176 0.01274 -0.02471
Ti4 -0.00022 -0.17701 -0.03696
Ti5 0.04199 0.01109 0.02463
Ti6 0.00147 0.48908 -0.00359
Ti7 0.00002 -0.02973 -0.00021
Ti8 0.00029 -0.17525 0.03218
Ti9 -0.04193 0.01263 -0.02365
Ti10 -0.00003 -0.01216 0.00695
Ti11 -0.04167 0.01188 0.02523
Ti12 -0.00017 0.01931 0.00024
Xe1 0.00005 -0.00005 -0.00002
Xe2 0.00014 0.00005 -0.00018
Xe3 0.00003 0.00001 0.00004
Xe4 -0.00008 -0.00007 0.00002
Xe5 -0.00003 0.00001 0.00005
Xe6 -0.00003 -0.00017 -0.00009
Xe7 -0.00002 -0.00001 0.00002
Xe8 -0.00015 -0.00002 -0.00012
Xe9 -0.00002 -0.00008 0.00007
Xe10 0.00007 0.00011 -0.00002
Xe11 -0.00008 -0.00006 -0.00002
Xe12 -0.00006 0.00002 0.00002

Ti6 moved by 0.00112 0.00082 0.01494; energy -115464.661984
O1 -0.00026 0.00171 -0.00072
O2 -0.00003 -0.00128 0.00490
O3 -0.00045 -0.00072 0.00492
O4 0.01242 0.00235 0.01549
O5 -0.00040 -0.00133 -0.00057
O6 -0.00082 0.01291 0.00041
O7 -0.00026 -0.00241 0.00081
O8 0.00076 -0.06937 0.12719
O9 0.00173 -0.01544 0.02155
O10 -0.00922 -0.00368 0.01325
O11 0.00032 -0.00164 0.00070
O12 0.00117 -0.01216 -0.00011
O13 0.00041 0.00132 0.00051
O14 -0.00094 0.00990 0.00898
O15 -0.00189 0.00429 0.00573
O16 -0.02302 0.00133 0.03746
O17 -0.00023 0.00043 0.00016
O18 0.00401 0.00217 -0.00098
O19 0.00012 0.00242 0.00051
O20 0.00009 -0.00578 0.00215
O21 0.00007 -0.00213 0.01802
O22 -0.01175 0.00202 0.01439
O23 -0.00039 0.00008 0.00022
O24 0.00084 0.01151 0.00030
O25 0.00007 -0.00043 -0.00038
O26 -0.00065 -0.01047 0.00830
O27 -0.00168 -0.00377 0.00565
O28 0.00973 -0.00409 0.01330
O29 -0.00002 -0.00220 -0.00029
O30 -0.00112 -0.01405 -0.00041
O31 0.00027 -0.00002 -0.00026
O32 0.00352 0.07987 0.14839
O33 0.00219 0.01437 0.02766
O34 0.03030 0.00158 0.03862
O35 0.00006 0.00234 -0.00103
O36 -0.00407 0.00257 -0.00206
Ti1 -0.00380 0.00236 -0.01613
Ti2 0.00116 -0.00541 -0.00730
Ti3 -0.03260 0.02051 0.01196
Ti4 -0.00119 -0.02129 -0.06760
Ti5 0.02768 -0.02967 0.01123
Ti6 -0.02016 -0.02894 -0.35354
Ti7 0.00386 0.00144 -0.01479
Ti8 -0.00226 0.04826 -0.07256
Ti9 0.03305 0.02605 0.01661
Ti10 0.00055 0.00772 -0.00707
Ti11 -0.02725 -0.02306 0.00760
Ti12 0.01017 -0.00005 -0.02253
Xe1 0.00005 -0.00004 -0.00001
Xe2 -0.00044 0.00003 0.00044
Xe3 0.00004 -0.00003 0.00010
Xe4 -0.00010 -0.00014 0.00013
Xe5 -0.00004 0.00004 0.00002
Xe6 -0.00004 -0.00015 -0.00004
Xe7 0.00000 -0.00002 0.00005
Xe8 0.00006 0.00008 -0.00001
Xe9 -0.00001 -0.00006 0.00011
Xe10 0.00064 0.00012 0.00052
Xe11 -0.00007 -0.00005 0.00002
Xe12 -0.00007 0.00002 0.00003

Ti6 moved by -0.00112 -0.00082 -0.01494; energy -115464.662007
O1 -0.00028 0.00164 -0.00066
O2 -0.00001 0.00101 -0.00454
O3 0.00034 0.00049 -0.00455
O4 -0.01203 -0.00301 -0.01427
O5 -0.00042 -0.00142 -0.00054
O6 0.00076 -0.01203 -0.00006
O7 -0.00022 -0.00233 0.00084
O8 -0.00094 0.06244 -0.12435
O9 -0.00248 0.01462 -0.02337
O10 0.00984 0.00382 -0.01354
O11 0.00031 -0.00158 0.00080
O12 -0.00124 0.01339 -0.00012
O13 0.00046 0.00143 0.00061
O14 0.00087 -0.01179 -0.00842
O15 0.00125 -0.00436 -0.00546
O16 0.02386 -0.00193 -0.03708
O17 -0.00019 0.00028 0.00017
O18 -0.00412 -0.00085 0.00047
O19 0.00004 0.00243 0.00052
O20 -0.00006 0.00524 -0.00194
O21 -0.00092 0.00152 -0.01819
O22 0.01250 -0.00195 -0.01516
O23 -0.00039 0.00006 0.00022
O24 -0.00084 -0.01061 -0.00070
O25 -0.00002 -0.00029 -0.00027
O26 0.00070 0.00984 -0.00810
O27 0.00159 0.00377 -0.00649
O28 -0.00932 0.00451 -0.01386
O29 0.00005 -0.00221 -0.00027
O30 0.00125 0.01427 0.00018
O31 0.00030 -0.00001 -0.00028
O32 -0.00346 -0.07302 -0.14332
O33 -0.00253 -0.01332 -0.02906
O34 -0.03077 -0.00162 -0.03863
O35 0.00006 0.00225 -0.00096
O36 0.00418 -0.00051 0.00148
Ti1 0.00428 -0.00192 0.01501
Ti2 -0.00026 0.00644 0.00594
Ti3 0.03361 -0.02156 -0.01140
Ti4 0.00132 0.02267 0.06935
Ti5 -0.02780 0.02808 -0.01210
Ti6 0.02161 0.02712 0.34814
Ti7 -0.00395 -0.00290 0.01545
Ti8 0.00116 -0.04728 0.07231
Ti9 -0.03395 -0.02751 -0.01481
Ti10 -0.00081 -0.00774 0.00773
Ti11 0.02770 0.02284 -0.00782
Ti12 -0.01070 0.00176 0.02278
Xe1 0.00006 -0.00006 -0.00004
Xe2 0.00055 0.00006 -0.00063
Xe3 0.00002 0.00002 -0.00003
Xe4 0.00017 0.00008 -0.00015
Xe5 -0.00003 0.00001 0.00009
Xe6 -0.00005 -0.00019 -0.00012
Xe7 -0.00003 0.00001 0.00001
Xe8 -0.00014 0.00003 -0.00009
Xe9 -0.00002 -0.00007 0.00005
Xe10 -0.00062 -0.00015 -0.00081
Xe11 -0.00009 -0.00002 -0.00002
Xe12 -0.00002 0.00004 0.00003

Ti7 moved by 0.01500 0.00000 -0.00007; energy -115464.662545
O1 -0.00027 0.00169 -0.00069
O2 -0.00034 -0.00003 -0.00777
O3 0.05432 -0.00033 0.01224
O4 -0.02326 -0.00021 0.00075
O5 -0.00044 -0.00146 -0.00059
O6 -0.01160 0.00071 0.00031
O7 -0.00021 -0.00235 0.00080
O8 0.00015 0.00964 0.00227
O9 -0.00074 0.00411 -0.00180
O10 0.03055 -0.00053 -0.00061
O11 0.00032 -0.00160 0.00075
O12 0.02118 -0.00081 0.00041
O13 0.00045 0.00144 0.00057
O14 0.00026 0.00935 -0.00172
O15 -0.00040 0.00403 0.00217
O16 0.00607 -0.00036 0.00010
O17 -0.00021 0.00036 0.00016
O18 0.00113 0.00059 -0.00015
O19 0.00008 0.00242 0.00051
O20 -0.00025 -0.00035 0.00778
O21 0.04361 -0.00016 -0.00998
O22 0.03058 0.00060 -0.00077
O23 -0.00040 0.00007 0.00023
O24 0.02160 0.00186 0.00075
O25 0.00002 -0.00036 -0.00033
O26 0.00012 -0.01056 -0.00217
O27 -0.00016 -0.00411 0.00150
O28 -0.02343 0.00011 -0.00010
O29 0.00002 -0.00219 -0.00028
O30 -0.01144 -0.00023 -0.00003
O31 0.00027 -0.00001 -0.00026
O32 0.00039 -0.01092 0.00211
O33 -0.00057 -0.00382 -0.00191
O34 -0.00536 -0.00006 -0.00007
O35 0.00005 0.00227 -0.00098
O36 -0.00106 0.00103 -0.00019
Ti1 0.15076 0.00017 -0.00114
Ti2 0.00220 -0.04192 0.02963
Ti3 -0.01504 -0.00066 -0.00023
Ti4 0.00176 -0.04058 -0.03032
Ti5 0.01064 -0.00122 -0.00054
Ti6 0.00020 0.00033 0.00399
Ti7 -0.27937 -0.00075 -0.00213
Ti8 0.00089 0.04227 -0.03001
Ti9 0.01029 -0.00025 0.00085
Ti10 0.00207 0.04164 0.03174
Ti11 -0.01533 0.00035 -0.00075
Ti12 -0.00019 0.00091 -0.00377
Xe1 0.00005 -0.00004 -0.00004
Xe2 0.00008 0.00005 -0.00009
Xe3 0.00003 -0.00001 0.00002
Xe4 0.00005 -0.00003 -0.00001
Xe5 0.00013 0.00007 0.00024
Xe6 -0.00005 -0.00017 -0.00009
Xe7 -0.00001 0.00000 0.00004
Xe8 -0.00003 0.00006 -0.00005
Xe9 0.00001 -0.00012 -0.00012
Xe10 0.00000 -0.00002 -0.00013
Xe11 -0.00007 0.00004 -0.00015
Xe12 -0.00004 0.00003 0.00003

Ti7 moved by -0.01500 0.00000 0.00007; energy -115464.662546
O1 -0.00027 0.00169 -0.00070
O2 0.00033 -0.00023 0.00800
O3 -0.04364 0.00006 -0.00886
O4 0.02375 -0.00022 0.00061
O5 -0.00038 -0.00128 -0.00052
O6 0.01152 0.00043 0.00011
O7 -0.00027 -0.00239 0.00084
O8 -0.00015 -0.01078 -0.00209
O9 -0.00034 -0.00389 0.00178
O10 -0.03005 -0.00030 0.00005
O11 0.00032 -0.00161 0.00075
O12 -0.02117 0.00166 0.00093
O13 0.00042 0.00128 0.00054
O14 -0.00036 -0.01105 0.00225
O15 0.00009 -0.00409 -0.00148
O16 -0.00576 -0.00032 0.00022
O17 -0.00021 0.00035 0.00017
O18 -0.00113 0.00075 -0.00030
O19 0.00008 0.00243 0.00052
O20 0.00025 -0.00014 -0.00784
O21 -0.05518 -0.00049 0.01312
O22 -0.02993 0.00047 -0.00031
O23 -0.00041 0.00007 0.00023
O24 -0.02152 -0.00066 0.00042
O25 0.00002 -0.00036 -0.00032
O26 -0.00008 0.00976 0.00235
O27 0.00041 0.00406 -0.00191
O28 0.02396 0.00009 -0.00028
O29 0.00002 -0.00221 -0.00029
O30 0.01153 0.00017 -0.00014
O31 0.00028 -0.00002 -0.00027
O32 -0.00026 0.00952 -0.00169
O33 -0.00011 0.00408 0.00184
O34 0.00602 -0.00005 -0.00010
O35 0.00007 0.00232 -0.00102
O36 0.00107 0.00106 -0.00029
Ti1 -0.15033 0.00028 -0.00015
Ti2 -0.00130 0.04203 -0.03049
Ti3 0.01530 -0.00139 -0.00049
Ti4 -0.00164 0.04216 0.03184
Ti5 -0.01010 -0.00111 -0.00038
Ti6 0.00020 0.00041 -0.00398
Ti7 0.27915 -0.00060 -0.00603
Ti8 -0.00198 -0.04177 0.02980
Ti9 -0.01042 -0.00044 0.00100
Ti10 -0.00232 -0.04077 -0.03058
Ti11 0.01514 0.00047 -0.00079
Ti12 -0.00021 0.00080 0.00385
Xe1 0.00007 -0.00006 -0.00001
Xe2 0.00003 0.00005 -0.00010
Xe3 0.00003 0.00000 0.00004
Xe4 0.00003 -0.00003 -0.00001
Xe5 -0.00019 -0.00002 -0.00010
Xe6 -0.00004 -0.00017 -0.00008
Xe7 -0.00002 -0.00001 0.00002
Xe8 -0.00004 0.00006 -0.00005
Xe9 -0.00005 -0.00001 0.00027
Xe10 0.00003 -0.00002 -0.00013
Xe11 -0.00009 -0.00012 0.00015
Xe12 -0.00004 0.00003 0.00002

Ti7 moved by 0.00000 0.01500 0.00019; energy -115464.660967
O1 -0.00026 0.00168 -0.00069
O2 -0.00001 0.02249 0.00054
O3 -0.00027 0.03112 0.00031
O4 0.00026 0.00493 -0.00360
O5 -0.00037 -0.00124 -0.00049
O6 -0.00012 0.00748 0.00224
O7 -0.00027 -0.00254 0.00087
O8 0.00274 -0.01290 -0.00142
O9 0.01914 -0.00973 -0.00964
O10 0.00005 -0.00088 -0.03814
O11 0.00032 -0.00159 0.00075
O12 -0.00127 0.11426 -0.13537
O13 0.00042 0.00125 0.00051
O14 0.00279 -0.01371 0.00146
O15 0.01916 -0.01007 0.00910
O16 0.00015 -0.02406 -0.00054
O17 -0.00021 0.00037 0.00018
O18 -0.00010 -0.07972 -0.00127
O19 0.00008 0.00241 0.00052
O20 0.00001 0.02236 0.00039
O21 -0.00024 0.03099 0.00014
O22 0.00049 -0.00267 0.03772
O23 -0.00041 0.00007 0.00023
O24 0.00160 0.09850 0.12772
O25 0.00003 -0.00037 -0.00033
O26 -0.00274 -0.01273 -0.00140
O27 -0.01961 -0.00977 -0.00954
O28 0.00025 0.00539 0.00427
O29 0.00002 -0.00218 -0.00028
O30 0.00009 0.00735 -0.00204
O31 0.00027 -0.00002 -0.00026
O32 -0.00277 -0.01355 0.00142
O33 -0.01956 -0.01001 0.00900
O34 0.00033 -0.00814 -0.00021
O35 0.00008 0.00248 -0.00104
O36 -0.00001 -0.01528 -0.00055
Ti1 0.00019 -0.01819 -0.00075
Ti2 -0.04139 -0.01160 -0.02586
Ti3 0.00117 0.17683 0.03767
Ti4 -0.04152 -0.01279 0.02542
Ti5 0.00041 0.01113 0.00658
Ti6 0.00018 0.02937 0.00062
Ti7 -0.00025 -0.48904 0.00460
Ti8 0.04109 -0.01145 -0.02588
Ti9 -0.00022 0.01161 -0.00573
Ti10 0.04165 -0.01314 0.02487
Ti11 -0.00106 0.17570 -0.03268
Ti12 -0.00017 0.02979 0.00066
Xe1 0.00003 -0.00004 -0.00002
Xe2 0.00005 0.00006 -0.00006
Xe3 0.00005 0.00010 0.00005
Xe4 0.00004 -0.00002 0.00003
Xe5 -0.00003 -0.00020 0.00003
Xe6 -0.00004 -0.00017 -0.00008
Xe7 -0.00002 -0.00001 0.00002
Xe8 -0.00004 0.00005 -0.00007
Xe9 -0.00008 -0.00003 0.00011
Xe10 0.00001 0.00000 -0.00012
Xe11 0.00001 -0.00001 -0.00002
Xe12 -0.00004 0.00003 0.00002

Ti7 moved by 0.00000 -0.01500 -0.00019; energy -115464.660989
O1 -0.00028 0.00170 -0.00070
O2 -0.00006 -0.02276 -0.00010
O3 -0.00034 -0.03134 -0.00043
O4 0.00024 -0.00563 0.00503
O5 -0.00045 -0.00150 -0.00061
O6 0.00004 -0.00677 -0.00194
O7 -0.00021 -0.00220 0.00078
O8 -0.00274 0.01221 0.00161
O9 -0.01974 0.00999 0.00928
O10 0.00045 0.00247 0.03857
O11 0.00032 -0.00163 0.00075
O12 0.00115 -0.10142 0.12577
O13 0.00044 0.00148 0.00060
O14 -0.00289 0.01157 -0.00093
O15 -0.01995 0.00998 -0.00876
O16 0.00016 0.02339 0.00037
O17 -0.00020 0.00033 0.00016
O18 0.00010 0.08108 0.00064
O19 0.00008 0.00245 0.00051
O20 0.00004 -0.02285 -0.00024
O21 -0.00009 -0.03160 -0.00064
O22 0.00016 0.00124 -0.03780
O23 -0.00040 0.00007 0.00023
O24 -0.00169 -0.10893 -0.13775
O25 0.00002 -0.00034 -0.00032
O26 0.00277 0.01237 0.00159
O27 0.01938 0.00976 0.00879
O28 0.00028 -0.00492 -0.00457
O29 0.00002 -0.00222 -0.00028
O30 0.00001 -0.00698 0.00178
O31 0.00027 -0.00001 -0.00026
O32 0.00290 0.01170 -0.00100
O33 0.01937 0.01023 -0.00941
O34 0.00033 0.00802 -0.00003
O35 0.00004 0.00212 -0.00095
O36 0.00002 0.01737 -0.00005
Ti1 0.00024 0.01864 -0.00029
Ti2 0.04245 0.01300 0.02434
Ti3 -0.00089 -0.17516 -0.03694
Ti4 0.04148 0.01309 -0.02460
Ti5 0.00013 -0.01300 -0.00747
Ti6 -0.00003 -0.02864 -0.00015
Ti7 0.00035 0.48733 0.01503
Ti8 -0.04235 0.01324 0.02501
Ti9 0.00009 -0.01277 0.00760
Ti10 -0.04174 0.01274 -0.02441
Ti11 0.00088 -0.17866 0.03249
Ti12 0.00003 -0.02809 -0.00012
Xe1 0.00009 -0.00006 -0.00003
Xe2 0.00006 0.00003 -0.00013
Xe3 0.00001 -0.00011 0.00003
Xe4 0.00004 -0.00003 -0.00006
Xe5 -0.00002 0.00025 0.00011
Xe6 -0.00005 -0.00017 -0.00008
Xe7 -0.00001 0.00000 0.00004
Xe8 -0.00004 0.00007 -0.00003
Xe9 0.00004 -0.00010 0.00006
Xe10 0.00001 -0.00004 -0.00014
Xe11 -0.00017 -0.00007 0.00002
Xe12 -0.00004 0.00003 0.00003

Ti7 moved by 0.00112 0.00082 0.01494; energy -115464.662017
O1 -0.00026 0.00167 -0.00072
O2 -0.00421 0.00141 -0.00156
O3 0.03104 0.00143 0.03871
O4 -0.00134 0.00400 0.00640
O5 -0.00043 -0.00147 -0.00060
O6 -0.00088 0.01127 0.00893
O7 -0.00024 -0.00240 0.00080
O8 0.00117 -0.01324 0.00011
O9 -0.00991 -0.00357 0.01337
O10 0.00246 -0.01487 0.02274
O11 0.00032 -0.00159 0.00072
O12 0.00194 -0.06259 0.12415
O13 0.00045 0.00143 0.00054
O14 -0.00087 0.01151 0.00048
O15 0.01185 0.00268 0.01519
O16 0.00066 -0.00217 0.01821
O17 -0.00020 0.00034 0.00014
O18 0.00009 -0.00476 0.00181
O19 0.00011 0.00243 0.00052
O20 0.00415 0.00128 -0.00066
O21 -0.02429 0.00128 0.03703
O22 0.00259 0.01331 0.02879
O23 -0.00038 0.00007 0.00021
O24 0.00261 0.07307 0.14320
O25 0.00003 -0.00036 -0.00036
O26 -0.00114 -0.01444 -0.00019
O27 0.00947 -0.00438 0.01332
O28 -0.00135 -0.00358 0.00595
O29 -0.00002 -0.00219 -0.00029
O30 -0.00073 -0.01003 0.00813
O31 0.00027 -0.00002 -0.00026
O32 0.00093 0.01029 0.00070
O33 -0.01231 0.00214 0.01469
O34 -0.00008 -0.00067 0.00465
O35 0.00006 0.00233 -0.00099
O36 0.00004 -0.00006 0.00443
Ti1 0.01069 -0.00068 -0.02334
Ti2 0.02854 -0.02855 0.01099
Ti3 -0.00141 -0.02283 -0.06857
Ti4 -0.03340 0.02157 0.01210
Ti5 0.00096 -0.00690 -0.00712
Ti6 0.00402 0.00251 -0.01506
Ti7 -0.02112 -0.02676 -0.34725
Ti8 -0.02832 -0.02243 0.00737
Ti9 0.00061 0.00716 -0.00649
Ti10 0.03376 0.02700 0.01597
Ti11 -0.00178 0.04754 -0.07283
Ti12 -0.00416 0.00301 -0.01544
Xe1 0.00004 -0.00002 -0.00003
Xe2 0.00005 0.00004 -0.00007
Xe3 0.00013 -0.00001 0.00005
Xe4 0.00004 -0.00004 -0.00003
Xe5 0.00066 0.00007 0.00075
Xe6 -0.00003 -0.00015 -0.00007
Xe7 -0.00002 -0.00002 0.00006
Xe8 -0.00004 0.00003 -0.00001
Xe9 -0.00034 0.00005 0.00047
Xe10 0.00000 0.00000 -0.00012
Xe11 -0.00033 -0.00021 0.00033
Xe12 -0.00005 0.00002 0.00005

Ti7 moved by -0.00112 -0.00082 -0.01494; energy -115464.661983
O1 -0.00027 0.00168 -0.00066
O2 0.00407 -0.00165 0.00197
O3 -0.03004 -0.00174 -0.03850
O4 0.00178 -0.00462 -0.00484
O5 -0.00039 -0.00129 -0.00050
O6 0.00079 -0.01034 -0.00861
O7 -0.00024 -0.00233 0.00085
O8 -0.00115 0.01226 0.00010
O9 0.00910 0.00378 -0.01344
O10 -0.00190 0.01603 -0.02132
O11 0.00032 -0.00162 0.00078
O12 -0.00185 0.06977 -0.12700
O13 0.00043 0.00132 0.00059
O14 0.00076 -0.01334 0.00006
O15 -0.01245 -0.00271 -0.01459
O16 -0.00034 0.00149 -0.01795
O17 -0.00022 0.00037 0.00020
O18 -0.00009 0.00616 -0.00238
O19 0.00005 0.00243 0.00051
O20 -0.00402 -0.00174 0.00081
O21 0.02293 -0.00196 -0.03733
O22 -0.00189 -0.01404 -0.02833
O23 -0.00039 0.00007 0.00023
O24 -0.00248 -0.08059 -0.14822
O25 0.00002 -0.00035 -0.00029
O26 0.00116 0.01375 0.00039
O27 -0.00950 0.00432 -0.01378
O28 0.00182 0.00395 -0.00613
O29 0.00005 -0.00221 -0.00028
O30 0.00081 0.01018 -0.00836
O31 0.00030 -0.00001 -0.00028
O32 -0.00079 -0.01186 -0.00026
O33 0.01191 -0.00187 -0.01486
O34 0.00073 0.00056 -0.00481
O35 0.00006 0.00226 -0.00100
O36 -0.00003 0.00216 -0.00497
Ti1 -0.01001 0.00113 0.02214
Ti2 -0.02696 0.02912 -0.01240
Ti3 0.00166 0.02132 0.06825
Ti4 0.03279 -0.02064 -0.01124
Ti5 -0.00041 0.00485 0.00620
Ti6 -0.00369 -0.00178 0.01517
Ti7 0.01990 0.02788 0.35342
Ti8 0.02659 0.02359 -0.00828
Ti9 -0.00073 -0.00817 0.00831
Ti10 -0.03323 -0.02657 -0.01531
Ti11 0.00159 -0.04757 0.07195
Ti12 0.00383 -0.00129 0.01561
Xe1 0.00007 -0.00008 -0.00001
Xe2 0.00006 0.00005 -0.00012
Xe3 -0.00007 0.00000 0.00003
Xe4 0.00004 -0.00002 0.00000
Xe5 -0.00071 -0.00002 -0.00059
Xe6 -0.00006 -0.00019 -0.00009
Xe7 -0.00001 0.00002 0.00000
Xe8 -0.00003 0.00008 -0.00009
Xe9 0.00031 -0.00017 -0.00032
Xe10 0.00002 -0.00004 -0.00013
Xe11 0.00017 0.00013 -0.00033
Xe12 -0.00004 0.00005 0.00001

Ti8 moved by 0.01500 0.00000 -0.00007; energy -115464.662532
O1 -0.00029 0.00170 -0.00071
O2 -0.01159 0.00000 0.00016
O3 -0.02369 -0.00021 0.00037
O4 0.04418 -0.00038 0.00990
O5 -0.00041 -0.00137 -0.00055
O6 -0.00029 0.00059 -0.00759
O7 -0.00024 -0.00237 0.00082
O8 0.00113 0.00007 0.00013
O9 0.00557 0.00027 -0.00033
O10 0.00034 -0.00397 -0.00210
O11 0.00033 -0.00162 0.00077
O12 0.00023 -0.00984 0.00182
O13 0.00043 0.00136 0.00056
O14 -0.01159 -0.00091 0.00038
O15 -0.02412 0.00001 0.00026
O16 0.00000 0.00371 -0.00183
O17 -0.00018 0.00027 0.00014
O18 0.00008 0.01102 0.00195
O19 0.00008 0.00244 0.00052
O20 0.02160 -0.00007 -0.00196
O21 0.02981 -0.00058 -0.00033
O22 0.05517 0.00029 -0.01324
O23 -0.00040 0.00007 0.00023
O24 -0.00014 0.00039 0.00769
O25 0.00001 -0.00030 -0.00031
O26 -0.00104 -0.00017 0.00009
O27 -0.00577 0.00005 -0.00035
O28 -0.00030 0.00418 0.00147
O29 0.00002 -0.00221 -0.00028
O30 0.00024 0.01012 -0.00208
O31 0.00027 -0.00001 -0.00026
O32 0.02160 -0.00177 0.00044
O33 0.03009 0.00067 0.00023
O34 0.00000 -0.00413 0.00153
O35 0.00006 0.00230 -0.00100
O36 0.00010 -0.00899 -0.00252
Ti1 0.00234 -0.04122 0.02906
Ti2 0.15085 0.00052 -0.00129
Ti3 0.00011 -0.00055 0.00435
Ti4 -0.01515 -0.00130 0.00142
Ti5 0.00229 0.03988 0.03042
Ti6 -0.01510 0.00025 0.00054
Ti7 0.00140 0.04196 -0.03007
Ti8 -0.28047 0.00188 0.00563
Ti9 0.00001 -0.00053 -0.00275
Ti10 0.01025 -0.00001 0.00024
Ti11 0.00194 -0.04182 -0.03146
Ti12 0.01024 0.00065 0.00016
Xe1 0.00006 -0.00005 -0.00002
Xe2 0.00014 0.00004 -0.00035
Xe3 0.00000 -0.00001 0.00003
Xe4 0.00003 -0.00007 -0.00007
Xe5 -0.00005 0.00003 0.00006
Xe6 -0.00004 -0.00017 -0.00008
Xe7 -0.00002 0.00000 0.00002
Xe8 0.00010 -0.00006 0.00017
Xe9 -0.00002 -0.00006 0.00008
Xe10 0.00000 -0.00002 -0.00013
Xe11 -0.00007 -0.00004 0.00000
Xe12 -0.00005 0.00003 0.00004

Ti8 moved by -0.01500 0.00000 0.00007; energy -115464.662548
O1 -0.00025 0.00168 -0.00068
O2 0.01155 -0.00042 0.00019
O3 0.02357 -0.00018 0.00009
O4 -0.05448 -0.00018 -0.01148
O5 -0.00041 -0.00137 -0.00055
O6 0.00018 0.00040 0.00812
O7 -0.00024 -0.00236 0.00083
O8 -0.00113 -0.00092 0.00004
O9 -0.00627 0.00001 -0.00024
O10 0.00055 0.00400 0.00175
O11 0.00031 -0.00160 0.00073
O12 -0.00029 0.01068 -0.00203
O13 0.00043 0.00136 0.00055
O14 0.01150 -0.00092 0.00010
O15 0.02342 0.00004 0.00020
O16 0.00070 -0.00432 0.00159
O17 -0.00024 0.00043 0.00020
O18 -0.00009 -0.00939 -0.00242
O19 0.00008 0.00242 0.00051
O20 -0.02158 -0.00063 0.00053
O21 -0.03066 -0.00097 0.00084
O22 -0.04378 -0.00011 0.00956
O23 -0.00041 0.00007 0.00023
O24 0.00019 0.00060 -0.00790
O25 0.00004 -0.00042 -0.00034
O26 0.00108 -0.00036 0.00002
O27 0.00562 -0.00004 -0.00039
O28 0.00043 -0.00387 -0.00208
O29 0.00002 -0.00219 -0.00028
O30 -0.00013 -0.01032 0.00187
O31 0.00028 -0.00002 -0.00027
O32 -0.02154 0.00035 -0.00156
O33 -0.03037 0.00045 -0.00010
O34 0.00027 0.00407 -0.00201
O35 0.00006 0.00229 -0.00099
O36 -0.00008 0.01137 0.00196
Ti1 -0.00190 0.04259 -0.03096
Ti2 -0.14993 0.00051 -0.00018
Ti3 0.00005 -0.00025 -0.00355
Ti4 0.01528 0.00069 0.00069
Ti5 -0.00175 -0.04282 -0.03188
Ti6 0.01540 0.00173 0.00100
Ti7 -0.00146 -0.04249 0.02998
Ti8 0.27948 -0.00057 0.00226
Ti9 -0.00003 -0.00048 0.00495
Ti10 -0.01049 0.00028 0.00038
Ti11 -0.00211 0.04045 0.03052
Ti12 -0.01053 0.00076 0.00027
Xe1 0.00006 -0.00005 -0.00003
Xe2 -0.00002 0.00005 0.00016
Xe3 0.00006 -0.00001 0.00003
Xe4 0.00004 0.00002 0.00005
Xe5 -0.00002 0.00002 0.00006
Xe6 -0.00005 -0.00018 -0.00008
Xe7 -0.00002 0.00000 0.00003
Xe8 -0.00018 0.00017 -0.00028
Xe9 -0.00001 -0.00006 0.00008
Xe10 0.00002 -0.00002 -0.00012
Xe11 -0.00009 -0.00004 0.00000
Xe12 -0.00004 0.00003 0.00002

Ti8 moved by 0.00000 0.01500 0.00019; energy -115464.660988
O1 -0.00027 0.00159 -0.00071
O2 0.00008 0.00711 0.00237
O3 -0.00001 0.00521 -0.00410
O4 0.00070 0.03098 0.00142
O5 -0.00040 -0.00134 -0.00054
O6 -0.00001 0.02310 0.00047
O7 -0.00025 -0.00238 0.00083
O8 0.00018 -0.08088 -0.00085
O9 -0.00038 -0.02352 -0.00044
O10 -0.01931 -0.01002 0.00915
O11 0.00030 -0.00150 0.00077
O12 -0.00282 -0.01194 0.00113
O13 0.00043 0.00134 0.00055
O14 0.00010 0.00600 -0.00164
O15 -0.00030 0.00503 0.00463
O16 0.01950 -0.01020 -0.00935
O17 -0.00020 0.00031 0.00018
O18 0.00272 -0.01189 -0.00177
O19 0.00008 0.00245 0.00052
O20 -0.00026 0.10999 0.13799
O21 -0.00017 -0.00191 0.03786
O22 0.00035 0.03136 0.00024
O23 -0.00039 0.00007 0.00023
O24 0.00001 0.02307 0.00011
O25 0.00000 -0.00033 -0.00032
O26 0.00004 -0.01660 -0.00007
O27 -0.00005 -0.00808 -0.00041
O28 0.01981 -0.00989 0.00880
O29 0.00002 -0.00222 -0.00029
O30 0.00285 -0.01244 0.00111
O31 0.00027 -0.00001 -0.00026
O32 -0.00213 0.10073 -0.12536
O33 -0.00022 -0.00249 -0.03890
O34 -0.01917 -0.00979 -0.00925
O35 0.00006 0.00231 -0.00100
O36 -0.00274 -0.01153 -0.00180
Ti1 -0.04164 -0.01224 -0.02573
Ti2 0.00040 -0.01794 -0.00117
Ti3 0.00028 0.02855 0.00057
Ti4 -0.00024 0.17868 -0.03221
Ti5 0.04173 -0.01378 0.02430
Ti6 0.00117 0.17542 0.03734
Ti7 0.04157 -0.01326 -0.02517
Ti8 0.00040 -0.48747 -0.01598
Ti9 -0.00018 0.02841 0.00124
Ti10 -0.00001 0.01195 0.00724
Ti11 -0.04143 -0.01295 0.02490
Ti12 -0.00023 0.01320 -0.00649
Xe1 0.00006 -0.00005 -0.00002
Xe2 0.00014 0.00005 -0.00017
Xe3 0.00003 0.00000 0.00006
Xe4 -0.00008 0.00001 0.00003
Xe5 -0.00003 0.00001 0.00003
Xe6 -0.00003 -0.00017 -0.00009
Xe7 -0.00001 0.00000 0.00002
Xe8 0.00002 -0.00008 0.00005
Xe9 -0.00002 -0.00008 0.00011
Xe10 -0.00011 0.00006 -0.00020
Xe11 -0.00008 -0.00005 0.00004
Xe12 -0.00003 0.00001 0.00002

Ti8 moved by 0.00000 -0.01500 -0.00019; energy -115464.660967
O1 -0.00027 0.00178 -0.00068
O2 -0.00013 -0.00708 -0.00192
O3 -0.00011 -0.00532 0.00448
O4 0.00028 -0.03157 0.00053
O5 -0.00042 -0.00140 -0.00056
O6 -0.00003 -0.02210 -0.00015
O7 -0.00023 -0.00236 0.00081
O8 -0.00019 0.08001 0.00120
O9 -0.00031 0.02379 0.00035
O10 0.01971 0.01009 -0.00916
O11 0.00034 -0.00172 0.00073
O12 0.00277 0.01322 -0.00134
O13 0.00044 0.00138 0.00056
O14 -0.00019 -0.00827 0.00221
O15 -0.00040 -0.00525 -0.00426
O16 -0.01928 0.00955 0.00945
O17 -0.00022 0.00039 0.00016
O18 -0.00274 0.01308 0.00129
O19 0.00009 0.00240 0.00051
O20 0.00026 -0.09900 -0.12820
O21 -0.00066 0.00284 -0.03831
O22 -0.00019 -0.03125 -0.00029
O23 -0.00041 0.00008 0.00023
O24 -0.00001 -0.02207 -0.00053
O25 0.00005 -0.00039 -0.00033
O26 0.00000 0.01607 0.00029
O27 -0.00010 0.00809 -0.00025
O28 -0.01919 0.01024 -0.00907
O29 0.00002 -0.00218 -0.00028
O30 -0.00274 0.01268 -0.00132
O31 0.00029 -0.00002 -0.00027
O32 0.00240 -0.11409 0.13514
O33 -0.00006 0.00119 0.03804
O34 0.01992 0.00969 0.00910
O35 0.00006 0.00229 -0.00099
O36 0.00276 0.01346 0.00123
Ti1 0.04192 0.01231 0.02449
Ti2 0.00051 0.01897 -0.00054
Ti3 0.00013 -0.02934 -0.00022
Ti4 0.00035 -0.17552 0.03297
Ti5 -0.04134 0.01211 -0.02505
Ti6 -0.00088 -0.17717 -0.03725
Ti7 -0.04146 0.01143 0.02574
Ti8 -0.00161 0.48906 -0.00397
Ti9 -0.00009 -0.02940 0.00051
Ti10 -0.00023 -0.01215 -0.00664
Ti11 0.04141 0.01285 -0.02514
Ti12 -0.00005 -0.01133 0.00691
Xe1 0.00006 -0.00005 -0.00002
Xe2 -0.00003 0.00004 -0.00003
Xe3 0.00003 -0.00001 0.00001
Xe4 0.00015 -0.00006 -0.00006
Xe5 -0.00004 0.00004 0.00008
Xe6 -0.00006 -0.00018 -0.00007
Xe7 -0.00002 0.00000 0.00003
Xe8 -0.00011 0.00020 -0.00018
Xe9 -0.00002 -0.00005 0.00005
Xe10 0.00013 -0.00010 -0.00006
Xe11 -0.00008 -0.00003 -0.00004
Xe12 -0.00006 0.00005 0.00004

Ti8 moved by 0.00112 0.00082 0.01494; energy -115464.661978
O1 -0.00030 0.00172 -0.00077
O2 -0.00069 0.01081 0.00896
O3 -0.00166 0.00420 0.00570
O4 0.03046 0.00132 0.03953
O5 -0.00041 -0.00135 -0.00057
O6 -0.00418 0.00204 -0.00160
O7 -0.00025 -0.00242 0.00081
O8 0.00010 -0.00579 0.00221
O9 0.00014 -0.00170 0.01777
O10 -0.01180 0.00206 0.01457
O11 0.00033 -0.00165 0.00074
O12 0.00081 0.01154 0.00037
O13 0.00042 0.00134 0.00052
O14 -0.00092 -0.01114 0.00842
O15 -0.00190 -0.00380 0.00613
O16 -0.00923 -0.00397 0.01331
O17 -0.00016 0.00021 0.00010
O18 0.00115 -0.01195 -0.00025
O19 0.00011 0.00244 0.00053
O20 0.00089 0.08100 0.14792
O21 0.00169 0.01429 0.02757
O22 -0.02303 0.00173 0.03721
O23 -0.00040 0.00007 0.00022
O24 0.00410 0.00202 -0.00092
O25 0.00000 -0.00025 -0.00032
O26 0.00002 -0.00144 0.00479
O27 -0.00046 -0.00061 0.00431
O28 0.01231 0.00275 0.01460
O29 -0.00001 -0.00220 -0.00030
O30 -0.00075 0.01238 0.00010
O31 0.00027 -0.00002 -0.00026
O32 0.00311 -0.06976 0.12780
O33 0.00215 -0.01596 0.02116
O34 0.00978 -0.00440 0.01331
O35 0.00006 0.00236 -0.00103
O36 -0.00113 -0.01294 -0.00059
Ti1 0.02760 -0.02841 0.01105
Ti2 0.01075 -0.00048 -0.02344
Ti3 0.00387 0.00171 -0.01468
Ti4 -0.00126 0.04745 -0.07159
Ti5 0.03321 0.02553 0.01523
Ti6 -0.00147 -0.02131 -0.06805
Ti7 -0.02707 -0.02358 0.00811
Ti8 -0.02070 -0.02856 -0.35370
Ti9 -0.00393 0.00165 -0.01442
Ti10 0.00056 -0.00592 -0.00631
Ti11 -0.03267 0.02065 0.01151
Ti12 0.00055 0.00859 -0.00707
Xe1 0.00005 -0.00004 -0.00001
Xe2 -0.00040 0.00004 0.00041
Xe3 0.00004 -0.00002 0.00008
Xe4 -0.00013 0.00010 0.00017
Xe5 -0.00004 0.00004 0.00006
Xe6 -0.00003 -0.00015 -0.00005
Xe7 -0.00001 -0.00002 0.00004
Xe8 0.00060 -0.00011 0.00061
Xe9 -0.00001 -0.00006 0.00006
Xe10 0.00009 -0.00003 -0.00010
Xe11 -0.00007 -0.00006 -0.00003
Xe12 -0.00004 0.00002 0.00004

Ti8 moved by -0.00112 -0.00082 -0.01494; energy -115464.662019
O1 -0.00023 0.00163 -0.00062
O2 0.00065 -0.01100 -0.00853
O3 0.00159 -0.00440 -0.00542
O4 -0.03109 -0.00184 -0.03792
O5 -0.00042 -0.00141 -0.00054
O6 0.00420 -0.00107 0.00194
O7 -0.00023 -0.00231 0.00084
O8 -0.00010 0.00488 -0.00192
O9 -0.00085 0.00198 -0.01828
O10 0.01240 -0.00204 -0.01482
O11 0.00031 -0.00157 0.00076
O12 -0.00087 -0.01053 -0.00060
O13 0.00045 0.00141 0.00061
O14 0.00085 0.00909 -0.00788
O15 0.00126 0.00368 -0.00587
O16 0.00966 0.00336 -0.01349
O17 -0.00026 0.00049 0.00023
O18 -0.00117 0.01342 -0.00025
O19 0.00005 0.00242 0.00050
O20 -0.00107 -0.07299 -0.14320
O21 -0.00258 -0.01407 -0.02855
O22 0.02421 -0.00152 -0.03746
O23 -0.00038 0.00006 0.00022
O24 -0.00418 -0.00106 0.00050
O25 0.00005 -0.00046 -0.00033
O26 0.00002 0.00090 -0.00463
O27 0.00032 0.00061 -0.00504
O28 -0.01188 -0.00247 -0.01513
O29 0.00005 -0.00220 -0.00027
O30 0.00086 -0.01244 -0.00033
O31 0.00030 -0.00001 -0.00028
O32 -0.00308 0.06202 -0.12470
O33 -0.00250 0.01510 -0.02300
O34 -0.00923 0.00435 -0.01374
O35 0.00006 0.00223 -0.00096
O36 0.00117 0.01519 0.00001
Ti1 -0.02782 0.02931 -0.01241
Ti2 -0.01008 0.00150 0.02187
Ti3 -0.00365 -0.00251 0.01538
Ti4 0.00138 -0.04722 0.07304
Ti5 -0.03345 -0.02804 -0.01619
Ti6 0.00177 0.02273 0.06918
Ti7 0.02764 0.02237 -0.00752
Ti8 0.02082 0.02747 0.34718
Ti9 0.00386 -0.00266 0.01653
Ti10 -0.00081 0.00589 0.00694
Ti11 0.03323 -0.02138 -0.01180
Ti12 -0.00085 -0.00686 0.00753
Xe1 0.00007 -0.00007 -0.00004
Xe2 0.00051 0.00006 -0.00060
Xe3 0.00002 0.00001 -0.00001
Xe4 0.00020 -0.00015 -0.00019
Xe5 -0.00003 0.00001 0.00005
Xe6 -0.00006 -0.00019 -0.00011
Xe7 -0.00002 0.00002 0.00001
Xe8 -0.00068 0.00021 -0.00074
Xe9 -0.00002 -0.00007 0.00010
Xe10 -0.00007 -0.00001 -0.00016
Xe11 -0.00009 -0.00002 0.00003
Xe12 -0.00005 0.00004 0.00002

Ti9 moved by 0.01500 0.00000 -0.00007; energy -115464.662541
O1 -0.00027 0.00169 -0.00070
O2 0.00027 -0.01023 0.00211
O3 -0.00039 -0.00405 -0.00156
O4 0.00616 -0.00020 0.00080
O5 -0.00041 -0.00139 -0.00055
O6 0.00109 0.00088 0.00024
O7 -0.00025 -0.00232 0.00081
O8 -0.00023 -0.00033 -0.00785
O9 0.05419 0.00001 0.01196
O10 -0.02334 0.00011 0.00007
O11 0.00032 -0.00161 0.00075
O12 -0.01159 0.00085 -0.00007
O13 0.00044 0.00137 0.00057
O14 0.00004 0.00906 0.00244
O15 -0.00088 0.00393 -0.00137
O16 -0.02363 -0.00042 0.00004
O17 -0.00021 0.00035 0.00017
O18 -0.01154 0.00057 -0.00008
O19 0.00008 0.00244 0.00051
O20 0.00023 0.01011 -0.00192
O21 -0.00056 0.00375 0.00195
O22 -0.00537 0.00010 -0.00026
O23 -0.00041 0.00007 0.00024
O24 -0.00105 0.00057 -0.00011
O25 0.00003 -0.00036 -0.00032
O26 -0.00015 -0.00038 0.00782
O27 0.04403 0.00018 -0.01030
O28 0.03049 0.00085 -0.00094
O29 0.00002 -0.00221 -0.00028
O30 0.02164 0.00087 -0.00015
O31 0.00029 -0.00002 -0.00027
O32 0.00013 -0.01115 -0.00204
O33 -0.00011 -0.00404 0.00172
O34 0.03055 -0.00049 -0.00032
O35 0.00005 0.00224 -0.00101
O36 0.02153 -0.00035 0.00141
Ti1 -0.01498 0.00006 -0.00101
Ti2 0.00054 0.00038 0.00309
Ti3 0.15058 -0.00041 -0.00025
Ti4 0.00211 -0.04203 0.03075
Ti5 -0.01498 -0.00219 -0.00124
Ti6 0.00224 0.04210 0.03160
Ti7 0.01033 -0.00101 0.00014
Ti8 -0.00059 0.00071 -0.00438
Ti9 -0.27987 0.00051 -0.00173
Ti10 0.00127 0.04171 -0.02940
Ti11 0.01030 -0.00011 -0.00025
Ti12 0.00183 -0.03987 -0.03053
Xe1 0.00007 -0.00005 -0.00003
Xe2 0.00003 0.00005 -0.00009
Xe3 0.00010 0.00000 -0.00022
Xe4 0.00002 -0.00003 -0.00001
Xe5 -0.00004 -0.00004 -0.00003
Xe6 -0.00004 -0.00017 -0.00008
Xe7 -0.00002 0.00000 0.00003
Xe8 -0.00003 0.00006 -0.00005
Xe9 -0.00002 -0.00006 0.00007
Xe10 0.00000 -0.00002 -0.00013
Xe11 0.00007 -0.00015 0.00022
Xe12 -0.00005 0.00003 0.00003

Ti9 moved by -0.01500 0.00000 0.00007; energy -115464.662543
O1 -0.00027 0.00169 -0.00069
O2 -0.00031 0.01025 -0.00172
O3 -0.00012 0.00387 0.00227
O4 -0.00567 -0.00040 0.00088
O5 -0.00041 -0.00135 -0.00055
O6 -0.00117 0.00011 0.00014
O7 -0.00023 -0.00242 0.00084
O8 0.00025 -0.00052 0.00787
O9 -0.04410 0.00024 -0.00928
O10 0.02383 0.00014 -0.00018
O11 0.00032 -0.00161 0.00075
O12 0.01154 0.00042 -0.00009
O13 0.00042 0.00135 0.00054
O14 -0.00011 -0.01133 -0.00192
O15 -0.00021 -0.00410 0.00206
O16 0.02394 -0.00041 -0.00005
O17 -0.00021 0.00035 0.00017
O18 0.01153 0.00064 -0.00035
O19 0.00008 0.00242 0.00052
O20 -0.00022 -0.01032 0.00203
O21 0.00012 -0.00431 -0.00163
O22 0.00601 0.00003 -0.00029
O23 -0.00040 0.00007 0.00022
O24 0.00107 0.00042 -0.00018
O25 0.00002 -0.00036 -0.00033
O26 0.00016 -0.00014 -0.00780
O27 -0.05491 -0.00022 0.01270
O28 -0.02995 0.00045 0.00014
O29 0.00002 -0.00219 -0.00028
O30 -0.02152 -0.00057 0.00148
O31 0.00027 -0.00001 -0.00026
O32 -0.00002 0.00918 0.00245
O33 0.00022 0.00418 -0.00180
O34 -0.02989 -0.00053 -0.00037
O35 0.00007 0.00235 -0.00099
O36 -0.02144 0.00217 -0.00043
Ti1 0.01541 0.00167 -0.00152
Ti2 0.00048 0.00065 -0.00482
Ti3 -0.15031 -0.00039 0.00080
Ti4 -0.00199 0.04178 -0.02926
Ti5 0.01551 -0.00110 -0.00084
Ti6 -0.00196 -0.04047 -0.03069
Ti7 -0.01038 -0.00075 0.00028
Ti8 -0.00063 0.00072 0.00330
Ti9 0.27960 -0.00140 -0.00503
Ti10 -0.00151 -0.04266 0.03054
Ti11 -0.01048 -0.00006 -0.00014
Ti12 -0.00211 0.04249 0.03151
Xe1 0.00005 -0.00005 -0.00001
Xe2 0.00009 0.00005 -0.00009
Xe3 -0.00005 -0.00002 0.00029
Xe4 0.00005 -0.00003 -0.00001
Xe5 -0.00003 0.00009 0.00014
Xe6 -0.00005 -0.00017 -0.00009
Xe7 -0.00001 0.00000 0.00003
Xe8 -0.00005 0.00006 -0.00005
Xe9 -0.00001 -0.00007 0.00009
Xe10 0.00002 -0.00002 -0.00013
Xe11 -0.00023 0.00008 -0.00020
Xe12 -0.00004 0.00003 0.00003

Ti9 moved by 0.00000 0.01500 0.00019; energy -115464.660970
O1 -0.00027 0.00170 -0.00069
O2 -0.00284 -0.01281 0.00143
O3 -0.01950 -0.01018 0.00934
O4 0.00022 -0.02397 0.00016
O5 -0.00046 -0.00159 -0.00062
O6 0.00013 -0.07995 -0.00095
O7 -0.00018 -0.00231 0.00078
O8 0.00000 0.02219 0.00042
O9 -0.00044 0.03141 -0.00001
O10 0.00029 0.00525 -0.00432
O11 0.00032 -0.00162 0.00075
O12 0.00001 0.00753 0.00199
O13 0.00048 0.00156 0.00061
O14 0.00268 -0.01340 -0.00127
O15 0.01909 -0.00993 -0.00925
O16 0.00018 0.00486 0.00448
O17 -0.00021 0.00035 0.00016
O18 0.00015 0.00795 -0.00219
O19 0.00008 0.00242 0.00051
O20 0.00283 -0.01292 0.00126
O21 0.01904 -0.01035 0.00889
O22 0.00034 -0.00802 -0.00039
O23 -0.00041 0.00007 0.00024
O24 0.00002 -0.01584 -0.00036
O25 0.00003 -0.00036 -0.00032
O26 0.00003 0.02233 0.00043
O27 0.00039 0.03133 -0.00033
O28 0.00053 -0.00286 0.03806
O29 0.00002 -0.00220 -0.00027
O30 0.00043 0.09889 0.12816
O31 0.00029 -0.00001 -0.00027
O32 -0.00269 -0.01326 -0.00131
O33 -0.01972 -0.00965 -0.00938
O34 0.00020 -0.00120 -0.03836
O35 0.00004 0.00223 -0.00096
O36 -0.00233 0.11422 -0.13521
Ti1 -0.00031 0.17607 -0.03307
Ti2 0.00048 0.02947 -0.00023
Ti3 0.00010 -0.01884 0.00008
Ti4 -0.04170 -0.01176 -0.02470
Ti5 0.00132 0.17650 0.03711
Ti6 0.04176 -0.01276 0.02479
Ti7 0.00011 0.01137 0.00716
Ti8 -0.00055 0.02961 0.00007
Ti9 0.00074 -0.48886 0.00455
Ti10 0.04135 -0.01218 -0.02525
Ti11 -0.00019 0.01196 -0.00689
Ti12 -0.04160 -0.01224 0.02519
Xe1 0.00006 -0.00005 -0.00002
Xe2 0.00006 0.00005 -0.00007
Xe3 0.00012 0.00002 -0.00003
Xe4 0.00004 -0.00004 -0.00004
Xe5 -0.00014 0.00006 0.00009
Xe6 -0.00005 -0.00017 -0.00009
Xe7 -0.00005 0.00000 0.00004
Xe8 -0.00004 0.00005 0.00000
Xe9 -0.00012 0.00003 0.00003
Xe10 0.00001 -0.00004 -0.00008
Xe11 -0.00003 -0.00022 0.00011
Xe12 -0.00005 0.00004 0.00003

Ti9 moved by 0.00000 -0.01500 -0.00019; energy -115464.660984
O1 -0.00027 0.00168 -0.00070
O2 0.00280 0.01237 -0.00103
O3 0.01947 0.00997 -0.00899
O4 0.00028 0.02338 0.00103
O5 -0.00036 -0.00115 -0.00049
O6 -0.00021 0.08096 0.00115
O7 -0.00030 -0.00242 0.00087
O8 -0.00004 -0.02305 -0.00019
O9 -0.00074 -0.03113 -0.00083
O10 0.00020 -0.00528 0.00428
O11 0.00032 -0.00159 0.00075
O12 -0.00006 -0.00672 -0.00226
O13 0.00038 0.00117 0.00050
O14 -0.00276 0.01159 0.00180
O15 -0.01970 0.00981 0.00960
O16 0.00013 -0.00542 -0.00440
O17 -0.00021 0.00035 0.00017
O18 -0.00015 -0.00630 0.00167
O19 0.00008 0.00243 0.00052
O20 -0.00282 0.01226 -0.00115
O21 -0.01996 0.00975 -0.00890
O22 0.00031 0.00815 -0.00024
O23 -0.00039 0.00007 0.00022
O24 0.00000 0.01683 -0.00005
O25 0.00002 -0.00036 -0.00033
O26 0.00004 -0.02286 -0.00020
O27 -0.00004 -0.03131 -0.00090
O28 0.00000 0.00167 -0.03789
O29 0.00002 -0.00221 -0.00029
O30 -0.00035 -0.11030 -0.13805
O31 0.00026 -0.00002 -0.00025
O32 0.00280 0.01175 0.00173
O33 0.01934 0.00984 0.00897
O34 0.00046 0.00259 0.03866
O35 0.00008 0.00237 -0.00103
O36 0.00220 -0.10045 0.12528
Ti1 0.00075 -0.17811 0.03189
Ti2 0.00030 -0.02844 -0.00104
Ti3 0.00017 0.01804 0.00071
Ti4 0.04197 0.01280 0.02552
Ti5 -0.00078 -0.17605 -0.03775
Ti6 -0.04132 0.01312 -0.02458
Ti7 -0.00015 -0.01266 -0.00671
Ti8 -0.00042 -0.02820 -0.00070
Ti9 -0.00072 0.48771 0.01652
Ti10 -0.04175 0.01253 0.02572
Ti11 0.00002 -0.01260 0.00651
Ti12 0.04117 0.01358 -0.02491
Xe1 0.00006 -0.00005 -0.00002
Xe2 0.00005 0.00004 -0.00012
Xe3 -0.00007 -0.00004 0.00011
Xe4 0.00003 -0.00002 0.00001
Xe5 0.00007 -0.00001 0.00002
Xe6 -0.00004 -0.00017 -0.00008
Xe7 0.00002 -0.00001 0.00002
Xe8 -0.00004 0.00006 -0.00009
Xe9 0.00008 -0.00016 0.00014
Xe10 0.00001 -0.00001 -0.00018
Xe11 -0.00012 0.00014 -0.00008
Xe12 -0.00004 0.00003 0.00002

Ti9 moved by 0.00112 0.00082 0.01494; energy -115464.662027
O1 -0.00026 0.00168 -0.00072
O2 0.00084 0.01095 0.00069
O3 -0.01220 0.00196 0.01501
O4 0.00075 -0.00214 0.01884
O5 -0.00040 -0.00135 -0.00057
O6 0.00007 -0.00478 0.00222
O7 -0.00024 -0.00232 0.00078
O8 -0.00426 0.00113 -0.00167
O9 0.03087 0.00168 0.03843
O10 -0.00139 0.00432 0.00559
O11 0.00032 -0.00159 0.00071
O12 -0.00073 0.01143 0.00865
O13 0.00041 0.00135 0.00053
O14 0.00112 -0.01372 0.00026
O15 -0.00983 -0.00375 0.01371
O16 -0.00146 -0.00407 0.00608
O17 -0.00021 0.00038 0.00015
O18 -0.00088 -0.00937 0.00792
O19 0.00012 0.00245 0.00052
O20 -0.00081 0.01223 0.00028
O21 0.01172 0.00236 0.01497
O22 -0.00008 -0.00055 0.00440
O23 -0.00039 0.00007 0.00022
O24 0.00002 -0.00070 0.00453
O25 0.00004 -0.00039 -0.00037
O26 0.00424 0.00127 -0.00062
O27 -0.02399 0.00159 0.03681
O28 0.00244 0.01382 0.02861
O29 -0.00002 -0.00222 -0.00029
O30 0.00162 0.07292 0.14321
O31 0.00027 -0.00002 -0.00027
O32 -0.00110 -0.01496 -0.00009
O33 0.00939 -0.00431 0.01345
O34 0.00264 -0.01510 0.02264
O35 0.00004 0.00224 -0.00105
O36 0.00309 -0.06188 0.12447
Ti1 -0.00127 0.04779 -0.07324
Ti2 0.00424 0.00262 -0.01584
Ti3 0.01064 -0.00138 -0.02236
Ti4 0.02809 -0.02873 0.01220
Ti5 -0.00138 -0.02336 -0.06946
Ti6 0.03390 0.02736 0.01593
Ti7 0.00066 -0.00662 -0.00645
Ti8 -0.00448 0.00285 -0.01597
Ti9 -0.02145 -0.02725 -0.34666
Ti10 -0.02779 -0.02315 0.00806
Ti11 0.00062 0.00746 -0.00751
Ti12 -0.03348 0.02204 0.01188
Xe1 0.00006 -0.00004 0.00001
Xe2 0.00005 0.00006 -0.00005
Xe3 -0.00040 -0.00006 0.00055
Xe4 0.00004 -0.00003 -0.00001
Xe5 -0.00023 0.00019 0.00028
Xe6 -0.00004 -0.00015 -0.00007
Xe7 0.00000 -0.00002 0.00004
Xe8 -0.00004 0.00004 -0.00007
Xe9 0.00006 -0.00006 0.00010
Xe10 0.00000 -0.00002 -0.00014
Xe11 0.00060 -0.00020 0.00068
Xe12 -0.00005 0.00002 0.00005

Ti9 moved by -0.00112 -0.00082 -0.01494; energy -115464.661970
O1 -0.00028 0.00167 -0.00066
O2 -0.00086 -0.01112 -0.00028
O3 0.01197 -0.00212 -0.01441
O4 -0.00025 0.00154 -0.01722
O5 -0.00042 -0.00140 -0.00054
O6 -0.00014 0.00584 -0.00196
O7 -0.00024 -0.00242 0.00086
O8 0.00415 -0.00196 0.00188
O9 -0.03044 -0.00148 -0.03893
O10 0.00183 -0.00427 -0.00552
O11 0.00032 -0.00162 0.00079
O12 0.00068 -0.01040 -0.00890
O13 0.00046 0.00141 0.00060
O14 -0.00118 0.01163 0.00029
O15 0.00902 0.00359 -0.01308
O16 0.00171 0.00341 -0.00589
O17 -0.00021 0.00033 0.00019
O18 0.00086 0.01081 -0.00841
O19 0.00005 0.00240 0.00051
O20 0.00081 -0.01258 -0.00015
O21 -0.01246 -0.00290 -0.01473
O22 0.00071 0.00068 -0.00495
O23 -0.00039 0.00006 0.00022
O24 0.00000 0.00170 -0.00488
O25 0.00001 -0.00033 -0.00028
O26 -0.00409 -0.00178 0.00085
O27 0.02331 -0.00166 -0.03784
O28 -0.00186 -0.01430 -0.02790
O29 0.00005 -0.00219 -0.00027
O30 -0.00135 -0.08137 -0.14804
O31 0.00029 -0.00001 -0.00027
O32 0.00120 0.01313 0.00052
O33 -0.00956 0.00444 -0.01358
O34 -0.00191 0.01606 -0.02136
O35 0.00008 0.00236 -0.00095
O36 -0.00299 0.07005 -0.12771
Ti1 0.00170 -0.04689 0.07137
Ti2 -0.00328 -0.00159 0.01422
Ti3 -0.01012 0.00059 0.02299
Ti4 -0.02731 0.02895 -0.01126
Ti5 0.00190 0.02062 0.06778
Ti6 -0.03284 -0.02616 -0.01552
Ti7 -0.00069 0.00516 0.00686
Ti8 0.00332 -0.00143 0.01498
Ti9 0.02014 0.02878 0.35429
Ti10 0.02692 0.02286 -0.00762
Ti11 -0.00078 -0.00795 0.00707
Ti12 0.03247 -0.02007 -0.01156
Xe1 0.00006 -0.00006 -0.00006
Xe2 0.00006 0.00004 -0.00014
Xe3 0.00046 0.00004 -0.00048
Xe4 0.00004 -0.00002 -0.00002
Xe5 0.00016 -0.00014 -0.00017
Xe6 -0.00005 -0.00019 -0.00010
Xe7 -0.00003 0.00001 0.00002
Xe8 -0.00004 0.00008 -0.00003
Xe9 -0.00009 -0.00007 0.00007
Xe10 0.00002 -0.00002 -0.00011
Xe11 -0.00075 0.00013 -0.00065
Xe12 -0.00004 0.00005 0.00001

Ti10 moved by 0.01500 0.00000 -0.00007; energy -115464.662544
O1 -0.00025 0.00163 -0.00069
O2 0.02123 -0.00148 -0.00032
O3 0.03022 0.00016 0.00010
O4 0.00020 0.00372 -0.00121
O5 -0.00041 -0.00137 -0.00055
O6 0.00011 0.01083 0.00236
O7 -0.00024 -0.00237 0.00083
O8 -0.01157 -0.00035 0.00016
O9 -0.02387 0.00005 -0.00006
O10 0.04371 -0.00012 0.00895
O11 0.00031 -0.00154 0.00073
O12 -0.00035 0.00066 -0.00791
O13 0.00043 0.00136 0.00055
O14 0.00109 -0.00102 0.00030
O15 0.00556 -0.00006 0.00004
O16 -0.00027 0.00371 0.00172
O17 -0.00023 0.00041 0.00020
O18 0.00029 0.01072 -0.00221
O19 0.00008 0.00243 0.00051
O20 -0.01149 -0.00033 0.00011
O21 -0.02411 -0.00021 0.00013
O22 -0.00012 -0.00401 0.00129
O23 -0.00041 0.00007 0.00024
O24 0.00013 -0.00951 -0.00243
O25 0.00003 -0.00042 -0.00035
O26 0.02155 0.00114 -0.00024
O27 0.03016 -0.00031 -0.00041
O28 0.05515 0.00037 -0.01334
O29 0.00002 -0.00221 -0.00028
O30 -0.00016 -0.00007 0.00781
O31 0.00028 -0.00001 -0.00026
O32 -0.00100 -0.00085 0.00020
O33 -0.00582 0.00010 -0.00017
O34 0.00028 -0.00402 -0.00211
O35 0.00006 0.00229 -0.00099
O36 0.00033 -0.00931 0.00162
Ti1 0.00188 -0.04160 -0.03204
Ti2 -0.01472 0.00133 -0.00012
Ti3 0.00198 -0.04189 0.03001
Ti4 0.15060 0.00029 -0.00003
Ti5 0.00023 -0.00107 0.00370
Ti6 0.01051 0.00045 0.00012
Ti7 0.00217 0.04001 0.03108
Ti8 0.00982 0.00063 -0.00043
Ti9 0.00132 0.04202 -0.02925
Ti10 -0.27935 -0.00006 0.00622
Ti11 -0.00002 -0.00018 -0.00386
Ti12 -0.01536 0.00014 0.00073
Xe1 0.00006 -0.00005 -0.00003
Xe2 0.00006 0.00005 -0.00010
Xe3 0.00006 -0.00001 0.00003
Xe4 0.00017 -0.00002 0.00012
Xe5 -0.00003 0.00003 0.00006
Xe6 -0.00005 -0.00017 -0.00007
Xe7 -0.00002 0.00000 0.00003
Xe8 -0.00001 0.00014 -0.00023
Xe9 -0.00004 -0.00006 0.00008
Xe10 0.00004 -0.00010 -0.00032
Xe11 -0.00008 -0.00004 0.00000
Xe12 -0.00004 0.00002 0.00002

Ti10 moved by -0.01500 0.00000 0.00007; energy -115464.662547
O1 -0.00029 0.00175 -0.00071
O2 -0.02134 0.00149 -0.00083
O3 -0.03035 0.00053 0.00081
O4 0.00069 -0.00425 0.00234
O5 -0.00041 -0.00137 -0.00055
O6 -0.00020 -0.00955 -0.00199
O7 -0.00024 -0.00237 0.00082
O8 0.01156 -0.00065 -0.00002
O9 0.02317 0.00006 -0.00020
O10 -0.05401 0.00025 -0.01197
O11 0.00033 -0.00167 0.00077
O12 0.00028 0.00046 0.00787
O13 0.00043 0.00136 0.00056
O14 -0.00117 -0.00096 0.00020
O15 -0.00626 -0.00004 0.00009
O16 0.00018 -0.00443 -0.00195
O17 -0.00019 0.00030 0.00014
O18 -0.00028 -0.00965 0.00174
O19 0.00008 0.00242 0.00052
O20 0.01152 -0.00001 -0.00004
O21 0.02327 -0.00024 -0.00003
O22 0.00038 0.00421 -0.00216
O23 -0.00040 0.00007 0.00023
O24 -0.00010 0.01078 0.00206
O25 0.00002 -0.00030 -0.00030
O26 -0.02159 -0.00188 -0.00112
O27 -0.03031 -0.00062 0.00020
O28 -0.04389 0.00003 0.00991
O29 0.00002 -0.00220 -0.00028
O30 0.00028 0.00015 -0.00785
O31 0.00027 -0.00002 -0.00026
O32 0.00112 -0.00084 0.00013
O33 0.00554 0.00010 -0.00022
O34 0.00078 0.00385 0.00162
O35 0.00006 0.00230 -0.00100
O36 -0.00032 0.01111 -0.00218
Ti1 -0.00145 0.04114 0.03011
Ti2 0.01565 0.00095 -0.00008
Ti3 -0.00170 0.04201 -0.03008
Ti4 -0.15047 0.00037 0.00090
Ti5 0.00020 -0.00097 -0.00425
Ti6 -0.01023 0.00058 0.00025
Ti7 -0.00222 -0.04237 -0.03120
Ti8 -0.01092 0.00048 -0.00030
Ti9 -0.00146 -0.04210 0.03057
Ti10 0.27931 -0.00008 0.00299
Ti11 -0.00003 -0.00029 0.00382
Ti12 0.01509 0.00028 0.00085
Xe1 0.00006 -0.00005 -0.00002
Xe2 0.00005 0.00005 -0.00009
Xe3 0.00000 -0.00001 0.00003
Xe4 -0.00010 -0.00004 -0.00017
Xe5 -0.00004 0.00002 0.00006
Xe6 -0.00004 -0.00017 -0.00009
Xe7 -0.00002 0.00000 0.00002
Xe8 -0.00006 -0.00002 0.00014
Xe9 0.00000 -0.00007 0.00008
Xe10 -0.00002 0.00005 0.00007
Xe11 -0.00008 -0.00004 0.00000
Xe12 -0.00005 0.00004 0.00004

Ti10 moved by 0.00000 0.01500 0.00019; energy -115464.660976
O1 -0.00024 0.00165 -0.00066
O2 -0.00173 0.10173 -0.12564
O3 -0.00028 -0.00252 -0.03837
O4 0.01963 -0.01016 -0.00873
O5 -0.00041 -0.00138 -0.00055
O6 0.00270 -0.01214 -0.00135
O7 -0.00024 -0.00238 0.00083
O8 -0.00012 0.00685 0.00223
O9 -0.00031 0.00547 -0.00447
O10 0.00050 0.03129 0.00060
O11 0.00031 -0.00155 0.00071
O12 0.00001 0.02322 0.00019
O13 0.00043 0.00137 0.00056
O14 -0.00008 -0.08136 -0.00066
O15 -0.00035 -0.02378 -0.00013
O16 0.01973 -0.01035 0.00894
O17 -0.00027 0.00057 0.00022
O18 0.00284 -0.01187 0.00095
O19 0.00008 0.00241 0.00050
O20 0.00012 0.00676 -0.00185
O21 -0.00045 0.00479 0.00443
O22 -0.01914 -0.00967 -0.00942
O23 -0.00041 0.00007 0.00023
O24 -0.00275 -0.01215 -0.00170
O25 0.00009 -0.00053 -0.00039
O26 0.00209 0.10951 0.13784
O27 0.00014 -0.00125 0.03719
O28 -0.00001 0.03147 0.00049
O29 0.00002 -0.00219 -0.00028
O30 0.00003 0.02265 0.00019
O31 0.00028 -0.00002 -0.00026
O32 0.00006 -0.01718 0.00002
O33 -0.00015 -0.00798 -0.00024
O34 -0.01917 -0.01020 0.00913
O35 0.00006 0.00231 -0.00100
O36 -0.00283 -0.01148 0.00092
Ti1 -0.04119 -0.01253 0.02443
Ti2 0.00170 0.17534 0.03645
Ti3 -0.04185 -0.01289 -0.02481
Ti4 0.00005 -0.01809 0.00007
Ti5 0.00044 0.02798 -0.00012
Ti6 0.00032 0.01233 0.00717
Ti7 0.04161 -0.01348 0.02497
Ti8 -0.00072 0.01302 -0.00704
Ti9 0.04169 -0.01304 -0.02447
Ti10 -0.00043 -0.48834 -0.01485
Ti11 -0.00023 0.02868 0.00014
Ti12 -0.00133 0.17923 -0.03235
Xe1 0.00005 -0.00005 -0.00002
Xe2 0.00007 0.00015 -0.00009
Xe3 0.00003 0.00000 0.00007
Xe4 0.00002 -0.00025 -0.00005
Xe5 -0.00003 0.00003 0.00012
Xe6 -0.00005 -0.00019 -0.00007
Xe7 -0.00002 -0.00001 0.00003
Xe8 0.00005 0.00008 -0.00007
Xe9 -0.00002 -0.00005 0.00009
Xe10 -0.00009 0.00000 -0.00010
Xe11 -0.00008 -0.00005 -0.00003
Xe12 -0.00006 0.00004 0.00004

Ti10 moved by 0.00000 -0.01500 -0.00019; energy -115464.660976
O1 -0.00030 0.00173 -0.00073
O2 0.00179 -0.11372 0.13541
O3 0.00016 0.00078 0.03828
O4 -0.01922 0.00959 0.01020
O5 -0.00041 -0.00136 -0.00055
O6 -0.00279 0.01297 0.00170
O7 -0.00024 -0.00235 0.00082
O8 0.00011 -0.00741 -0.00199
O9 -0.00038 -0.00508 0.00414
O10 0.00047 -0.03121 -0.00013
O11 0.00033 -0.00166 0.00079
O12 -0.00003 -0.02211 -0.00044
O13 0.00043 0.00136 0.00056
O14 -0.00001 0.07939 0.00134
O15 -0.00034 0.02367 0.00075
O16 -0.01933 0.00966 -0.00884
O17 -0.00015 0.00013 0.00011
O18 -0.00283 0.01339 -0.00143
O19 0.00008 0.00245 0.00053
O20 -0.00010 -0.00756 0.00201
O21 -0.00038 -0.00551 -0.00442
O22 0.01988 0.00982 0.00889
O23 -0.00040 0.00007 0.00023
O24 0.00278 0.01298 0.00132
O25 -0.00004 -0.00018 -0.00027
O26 -0.00192 -0.09860 -0.12799
O27 -0.00028 0.00282 -0.03840
O28 0.00004 -0.03112 -0.00027
O29 0.00002 -0.00221 -0.00029
O30 0.00004 -0.02258 -0.00044
O31 0.00027 -0.00001 -0.00026
O32 0.00007 0.01549 0.00044
O33 -0.00014 0.00818 -0.00007
O34 0.01974 0.01006 -0.00928
O35 0.00006 0.00228 -0.00100
O36 0.00284 0.01374 -0.00149
Ti1 0.04179 0.01335 -0.02566
Ti2 -0.00079 -0.17679 -0.03810
Ti3 0.04197 0.01172 0.02541
Ti4 0.00008 0.01877 0.00056
Ti5 0.00023 -0.03002 -0.00090
Ti6 -0.00004 -0.01177 -0.00682
Ti7 -0.04181 0.01240 -0.02439
Ti8 -0.00038 -0.01144 0.00630
Ti9 -0.04167 0.01167 0.02647
Ti10 -0.00001 0.48854 -0.00375
Ti11 -0.00008 -0.02915 -0.00064
Ti12 0.00104 -0.17504 0.03258
Xe1 0.00006 -0.00005 -0.00003
Xe2 0.00004 -0.00006 -0.00011
Xe3 0.00003 -0.00002 0.00000
Xe4 0.00004 0.00019 -0.00001
Xe5 -0.00003 0.00002 0.00000
Xe6 -0.00004 -0.00015 -0.00010
Xe7 -0.00001 0.00000 0.00003
Xe8 -0.00013 0.00003 -0.00003
Xe9 -0.00002 -0.00008 0.00007
Xe10 0.00011 -0.00005 -0.00016
Xe11 -0.00008 -0.00003 0.00003
Xe12 -0.00003 0.00003 0.00002

Ti10 moved by 0.00112 0.00082 0.01494; energy -115464.661986
O1 -0.00023 0.00159 -0.00069
O2 0.00237 -0.06925 0.12740
O3 0.00208 -0.01603 0.02162
O4 -0.00920 -0.00393 0.01401
O5 -0.00041 -0.00137 -0.00057
O6 0.00112 -0.01218 0.00018
O7 -0.00025 -0.00240 0.00080
O8 -0.00083 0.01044 0.00888
O9 -0.00187 0.00446 0.00538
O10 0.03010 0.00166 0.03863
O11 0.00030 -0.00151 0.00071
O12 -0.00413 0.00210 -0.00188
O13 0.00042 0.00136 0.00053
O14 0.00004 -0.00643 0.00238
O15 0.00016 -0.00188 0.01820
O16 0.01224 0.00233 0.01480
O17 -0.00024 0.00045 0.00018
O18 -0.00080 0.01298 -0.00002
O19 0.00011 0.00245 0.00052
O20 -0.00078 -0.01040 0.00829
O21 -0.00197 -0.00407 0.00598
O22 0.00976 -0.00427 0.01314
O23 -0.00038 0.00007 0.00022
O24 -0.00114 -0.01348 -0.00048
O25 0.00003 -0.00046 -0.00042
O26 0.00290 0.08087 0.14827
O27 0.00212 0.01419 0.02764
O28 -0.02318 0.00184 0.03728
O29 -0.00001 -0.00222 -0.00029
O30 0.00411 0.00156 -0.00087
O31 0.00027 -0.00002 -0.00026
O32 0.00011 -0.00199 0.00489
O33 -0.00054 -0.00051 0.00452
O34 -0.01175 0.00190 0.01458
O35 0.00006 0.00233 -0.00103
O36 0.00085 0.01205 0.00020
Ti1 -0.03252 0.02120 0.01108
Ti2 -0.00116 -0.02128 -0.06881
Ti3 0.02754 -0.02898 0.01191
Ti4 0.01026 -0.00059 -0.02231
Ti5 0.00407 0.00113 -0.01547
Ti6 0.00082 -0.00551 -0.00646
Ti7 0.03310 0.02579 0.01583
Ti8 0.00011 0.00839 -0.00772
Ti9 -0.02716 -0.02341 0.00885
Ti10 -0.02041 -0.02896 -0.35341
Ti11 -0.00404 0.00191 -0.01561
Ti12 -0.00194 0.04826 -0.07193
Xe1 0.00005 -0.00004 -0.00001
Xe2 0.00014 0.00006 -0.00009
Xe3 0.00004 -0.00004 0.00007
Xe4 0.00064 -0.00003 0.00055
Xe5 -0.00004 0.00003 0.00004
Xe6 -0.00003 -0.00015 -0.00008
Xe7 -0.00001 -0.00002 0.00004
Xe8 -0.00034 -0.00011 0.00034
Xe9 -0.00002 -0.00004 0.00010
Xe10 -0.00033 0.00014 0.00028
Xe11 -0.00007 -0.00007 0.00003
Xe12 -0.00004 0.00001 0.00006

Ti10 moved by -0.00112 -0.00082 -0.01494; energy -115464.662006
O1 -0.00031 0.00176 -0.00069
O2 -0.00253 0.06292 -0.12434
O3 -0.00226 0.01472 -0.02269
O4 0.00981 0.00340 -0.01283
O5 -0.00041 -0.00139 -0.00053
O6 -0.00121 0.01331 0.00016
O7 -0.00023 -0.00234 0.00085
O8 0.00083 -0.01122 -0.00865
O9 0.00124 -0.00416 -0.00583
O10 -0.03072 -0.00150 -0.03850
O11 0.00034 -0.00170 0.00079
O12 0.00418 -0.00101 0.00166
O13 0.00045 0.00141 0.00061
O14 -0.00013 0.00440 -0.00176
O15 -0.00087 0.00178 -0.01800
O16 -0.01204 -0.00308 -0.01495
O17 -0.00018 0.00026 0.00015
O18 0.00082 -0.01178 -0.00047
O19 0.00005 0.00242 0.00052
O20 0.00082 0.00982 -0.00816
O21 0.00119 0.00344 -0.00608
O22 -0.00923 0.00447 -0.01396
O23 -0.00040 0.00007 0.00023
O24 0.00119 0.01464 0.00008
O25 0.00001 -0.00026 -0.00023
O26 -0.00296 -0.07287 -0.14343
O27 -0.00232 -0.01333 -0.02938
O28 0.02424 -0.00141 -0.03726
O29 0.00005 -0.00219 -0.00027
O30 -0.00411 -0.00151 0.00061
O31 0.00031 -0.00002 -0.00028
O32 0.00002 0.00030 -0.00450
O33 0.00027 0.00071 -0.00491
O34 0.01252 -0.00207 -0.01497
O35 0.00006 0.00226 -0.00096
O36 -0.00086 -0.01007 -0.00078
Ti1 0.03369 -0.02102 -0.01236
Ti2 0.00210 0.02301 0.06821
Ti3 -0.02793 0.02864 -0.01142
Ti4 -0.01039 0.00125 0.02310
Ti5 -0.00358 -0.00317 0.01481
Ti6 -0.00055 0.00624 0.00683
Ti7 -0.03393 -0.02771 -0.01545
Ti8 -0.00122 -0.00695 0.00701
Ti9 0.02766 0.02266 -0.00684
Ti10 0.02129 0.02636 0.34823
Ti11 0.00391 -0.00239 0.01548
Ti12 0.00167 -0.04699 0.07285
Xe1 0.00006 -0.00007 -0.00004
Xe2 -0.00003 0.00003 -0.00010
Xe3 0.00002 0.00002 0.00000
Xe4 -0.00058 -0.00002 -0.00062
Xe5 -0.00003 0.00002 0.00007
Xe6 -0.00006 -0.00019 -0.00009
Xe7 -0.00002 0.00001 0.00001
Xe8 0.00026 0.00022 -0.00043
Xe9 -0.00002 -0.00009 0.00006
Xe10 0.00035 -0.00018 -0.00053
Xe11 -0.00009 -0.00001 -0.00003
Xe12 -0.00005 0.00005 0.00000

Ti11 moved by 0.01500 0.00000 -0.00007; energy -115464.662536
O1 -0.00027 0.00169 -0.00069
O2 0.00011 -0.01049 -0.00201
O3 0.00002 -0.00419 0.00215
O4 -0.02349 -0.00039 0.00074
O5 -0.00042 -0.00139 -0.00057
O6 -0.01161 0.00057 0.00034
O7 -0.00022 -0.00233 0.00082
O8 0.00014 -0.01055 0.00205
O9 -0.00068 -0.00387 -0.00191
O10 0.00617 0.00016 0.00007
O11 0.00032 -0.00161 0.00075
O12 0.00111 0.00103 -0.00011
O13 0.00043 0.00138 0.00057
O14 -0.00022 -0.00090 -0.00762
O15 0.05485 -0.00015 0.01265
O16 0.03037 0.00022 -0.00063
O17 -0.00021 0.00036 0.00017
O18 0.02173 0.00001 -0.00081
O19 0.00008 0.00243 0.00051
O20 0.00013 0.00982 0.00226
O21 -0.00097 0.00372 -0.00152
O22 0.03055 -0.00021 -0.00026
O23 -0.00039 0.00007 0.00022
O24 0.02171 0.00044 0.00142
O25 0.00002 -0.00036 -0.00033
O26 0.00010 0.01014 -0.00184
O27 -0.00022 0.00402 0.00160
O28 -0.00544 0.00023 -0.00012
O29 0.00002 -0.00220 -0.00028
O30 -0.00101 0.00013 -0.00007
O31 0.00026 -0.00001 -0.00026
O32 -0.00010 -0.00095 0.00794
O33 0.04387 0.00026 -0.00976
O34 -0.02343 0.00002 0.00003
O35 0.00005 0.00225 -0.00098
O36 -0.01157 0.00120 -0.00030
Ti1 0.01060 0.00026 -0.00072
Ti2 0.00236 0.04239 0.03068
Ti3 -0.01512 -0.00056 0.00003
Ti4 0.00016 0.00021 0.00419
Ti5 0.15049 -0.00101 -0.00113
Ti6 0.00187 0.04208 -0.02962
Ti7 -0.01526 -0.00222 -0.00057
Ti8 0.00148 -0.03997 -0.03114
Ti9 0.01033 -0.00074 0.00088
Ti10 -0.00018 -0.00005 -0.00379
Ti11 -0.28055 0.00099 -0.00337
Ti12 0.00211 -0.04157 0.03043
Xe1 0.00005 -0.00005 -0.00003
Xe2 0.00005 0.00005 -0.00010
Xe3 0.00012 -0.00005 0.00029
Xe4 0.00004 -0.00003 -0.00001
Xe5 -0.00005 -0.00001 0.00010
Xe6 -0.00005 -0.00017 -0.00009
Xe7 -0.00001 0.00000 0.00003
Xe8 -0.00006 0.00006 -0.00005
Xe9 0.00008 -0.00016 -0.00013
Xe10 -0.00002 -0.00002 -0.00013
Xe11 -0.00009 -0.00004 0.00000
Xe12 -0.00004 0.00003 0.00003

Ti11 moved by -0.01500 0.00000 0.00007; energy -115464.662538
O1 -0.00027 0.00169 -0.00070
O2 -0.00016 0.00994 0.00239
O3 0.00025 0.00390 -0.00146
O4 0.02399 -0.00036 0.00062
O5 -0.00040 -0.00135 -0.00053
O6 0.01154 0.00027 0.00007
O7 -0.00026 -0.00241 0.00083
O8 -0.00014 0.00998 -0.00186
O9 -0.00041 0.00421 0.00188
O10 -0.00567 -0.00008 0.00013
O11 0.00032 -0.00161 0.00075
O12 -0.00116 0.00009 -0.00008
O13 0.00043 0.00134 0.00055
O14 0.00017 -0.00108 0.00798
O15 -0.04476 0.00002 -0.00924
O16 -0.03006 0.00004 0.00021
O17 -0.00021 0.00035 0.00017
O18 -0.02177 0.00156 0.00188
O19 0.00008 0.00242 0.00051
O20 -0.00010 -0.01059 -0.00216
O21 -0.00025 -0.00439 0.00185
O22 -0.02991 -0.00058 -0.00081
O23 -0.00042 0.00007 0.00024
O24 -0.02168 0.00028 -0.00025
O25 0.00002 -0.00036 -0.00032
O26 -0.00007 -0.01038 0.00203
O27 0.00046 -0.00396 -0.00201
O28 0.00597 0.00013 -0.00017
O29 0.00002 -0.00220 -0.00028
O30 0.00111 -0.00005 -0.00006
O31 0.00029 -0.00002 -0.00027
O32 0.00019 -0.00073 -0.00769
O33 -0.05491 -0.00010 0.01249
O34 0.02409 0.00003 -0.00028
O35 0.00006 0.00235 -0.00101
O36 0.01159 0.00105 -0.00022
Ti1 -0.01016 0.00049 -0.00066
Ti2 -0.00145 -0.04046 -0.03151
Ti3 0.01540 0.00104 -0.00071
Ti4 0.00007 0.00046 -0.00357
Ti5 -0.14995 -0.00102 0.00032
Ti6 -0.00158 -0.04227 0.03051
Ti7 0.01521 -0.00048 -0.00018
Ti8 -0.00257 0.04229 0.03096
Ti9 -0.01045 -0.00057 0.00097
Ti10 -0.00018 0.00002 0.00406
Ti11 0.28038 -0.00135 -0.00565
Ti12 -0.00239 0.04236 -0.02947
Xe1 0.00006 -0.00005 -0.00002
Xe2 0.00006 0.00005 -0.00009
Xe3 -0.00006 0.00004 -0.00022
Xe4 0.00003 -0.00003 -0.00002
Xe5 -0.00002 0.00006 0.00001
Xe6 -0.00004 -0.00017 -0.00008
Xe7 -0.00002 -0.00001 0.00003
Xe8 -0.00001 0.00006 -0.00005
Xe9 -0.00012 0.00002 0.00030
Xe10 0.00004 -0.00002 -0.00013
Xe11 -0.00007 -0.00004 0.00000
Xe12 -0.00004 0.00003 0.00002

Ti11 moved by 0.00000 0.01500 0.00019; energy -115464.660972
O1 -0.00028 0.00170 -0.00070
O2 -0.00279 -0.01255 -0.00133
O3 -0.01966 -0.00993 -0.00904
O4 0.00033 0.00490 0.00515
O5 -0.00040 -0.00126 -0.00056
O6 0.00003 0.00778 -0.00181
O7 -0.00025 -0.00227 0.00082
O8 -0.00275 -0.01305 0.00133
O9 -0.01978 -0.00986 0.00890
O10 0.00021 -0.02358 -0.00044
O11 0.00032 -0.00163 0.00076
O12 0.00022 -0.07988 -0.00121
O13 0.00039 0.00128 0.00054
O14 -0.00005 0.02157 0.00057
O15 -0.00035 0.03125 0.00042
O16 0.00039 -0.00385 0.03861
O17 -0.00020 0.00032 0.00016
O18 -0.00096 0.09919 0.12795
O19 0.00008 0.00245 0.00052
O20 0.00276 -0.01265 -0.00150
O21 0.01903 -0.01015 -0.00934
O22 0.00025 -0.00091 -0.03846
O23 -0.00039 0.00007 0.00022
O24 -0.00138 0.11437 -0.13537
O25 0.00001 -0.00033 -0.00032
O26 0.00276 -0.01286 0.00130
O27 0.01936 -0.01009 0.00857
O28 0.00029 -0.00791 -0.00030
O29 0.00002 -0.00222 -0.00029
O30 0.00007 -0.01631 -0.00036
O31 0.00026 -0.00001 -0.00026
O32 0.00009 0.02172 0.00053
O33 0.00030 0.03140 -0.00012
O34 0.00034 0.00514 -0.00440
O35 0.00006 0.00220 -0.00100
O36 0.00017 0.00796 0.00184
Ti1 0.00025 0.01239 -0.00731
Ti2 0.04210 -0.01263 0.02396
Ti3 0.00060 0.17560 -0.03230
Ti4 0.00000 0.02923 0.00093
Ti5 0.00022 -0.01951 -0.00049
Ti6 0.04141 -0.01175 -0.02529
Ti7 0.00012 0.17680 0.03750
Ti8 -0.04205 -0.01238 0.02463
Ti9 -0.00005 0.01169 0.00792
Ti10 -0.00004 0.02890 0.00073
Ti11 0.00088 -0.48887 0.00334
Ti12 -0.04170 -0.01121 -0.02489
Xe1 0.00008 -0.00007 -0.00002
Xe2 0.00006 0.00002 -0.00010
Xe3 0.00013 -0.00004 0.00014
Xe4 0.00004 -0.00005 -0.00002
Xe5 -0.00016 0.00005 0.00001
Xe6 -0.00004 -0.00017 -0.00008
Xe7 0.00000 0.00000 0.00004
Xe8 -0.00004 0.00005 -0.00002
Xe9 0.00004 -0.00016 -0.00002
Xe10 0.00001 -0.00003 -0.00016
Xe11 -0.00022 0.00001 0.00008
Xe12 -0.00004 0.00003 0.00003

Ti11 moved by 0.00000 -0.01500 -0.00019; energy -115464.660979
O1 -0.00026 0.00168 -0.00069
O2 0.00273 0.01244 0.00173
O3 0.01944 0.00968 0.00940
O4 0.00017 -0.00538 -0.00371
O5 -0.00042 -0.00148 -0.00054
O6 -0.00011 -0.00648 0.00213
O7 -0.00023 -0.00246 0.00083
O8 0.00275 0.01202 -0.00114
O9 0.01917 0.01015 -0.00927
O10 0.00028 0.02366 0.00016
O11 0.00032 -0.00159 0.00074
O12 -0.00026 0.08098 0.00085
O13 0.00047 0.00145 0.00057
O14 -0.00007 -0.02354 0.00000
O15 -0.00085 -0.03136 -0.00055
O16 -0.00008 0.00165 -0.03809
O17 -0.00022 0.00039 0.00018
O18 0.00102 -0.10928 -0.13809
O19 0.00008 0.00241 0.00051
O20 -0.00273 0.01233 0.00161
O21 -0.01977 0.00952 0.00933
O22 0.00040 0.00256 0.03838
O23 -0.00042 0.00007 0.00024
O24 0.00131 -0.10165 0.12561
O25 0.00003 -0.00039 -0.00034
O26 -0.00273 0.01217 -0.00111
O27 -0.01959 0.01011 -0.00932
O28 0.00024 0.00827 -0.00007
O29 0.00002 -0.00218 -0.00027
O30 0.00003 0.01639 0.00011
O31 0.00029 -0.00001 -0.00027
O32 0.00007 -0.02340 -0.00006
O33 -0.00010 -0.03119 -0.00078
O34 0.00032 -0.00537 0.00422
O35 0.00006 0.00239 -0.00099
O36 -0.00016 -0.00617 -0.00246
Ti1 0.00019 -0.01211 0.00594
Ti2 -0.04103 0.01328 -0.02549
Ti3 -0.00033 -0.17889 0.03296
Ti4 -0.00002 -0.02857 0.00015
Ti5 0.00032 0.01747 -0.00008
Ti6 -0.04127 0.01285 0.02550
Ti7 -0.00017 -0.17576 -0.03681
Ti8 0.04080 0.01342 -0.02551
Ti9 -0.00008 -0.01252 -0.00605
Ti10 -0.00007 -0.02894 -0.00001
Ti11 -0.00100 0.48813 0.01552
Ti12 0.04157 0.01329 0.02518
Xe1 0.00004 -0.00004 -0.00003
Xe2 0.00006 0.00007 -0.00009
Xe3 -0.00006 0.00003 -0.00006
Xe4 0.00004 -0.00001 -0.00001
Xe5 0.00009 0.00000 0.00010
Xe6 -0.00005 -0.00017 -0.00008
Xe7 -0.00004 -0.00001 0.00001
Xe8 -0.00004 0.00006 -0.00008
Xe9 -0.00008 0.00003 0.00020
Xe10 0.00001 -0.00001 -0.00009
Xe11 0.00005 -0.00009 -0.00007
Xe12 -0.00005 0.00003 0.00003

Ti11 moved by 0.00112 0.00082 0.01494; energy -115464.662007
O1 -0.00026 0.00168 -0.00072
O2 -0.00119 -0.01433 -0.00008
O3 0.00956 -0.00446 0.01387
O4 -0.00142 -0.00403 0.00678
O5 -0.00038 -0.00124 -0.00054
O6 -0.00093 -0.00962 0.00834
O7 -0.00029 -0.00247 0.00084
O8 0.00081 0.01056 0.00061
O9 -0.01247 0.00225 0.01462
O10 0.00074 -0.00177 0.01809
O11 0.00032 -0.00161 0.00072
O12 0.00008 -0.00485 0.00187
O13 0.00041 0.00125 0.00048
O14 -0.00430 0.00057 -0.00151
O15 0.03127 0.00151 0.03892
O16 0.00236 0.01378 0.02824
O17 -0.00020 0.00035 0.00014
O18 0.00089 0.07297 0.14339
O19 0.00011 0.00243 0.00052
O20 0.00120 -0.01295 0.00008
O21 -0.00990 -0.00404 0.01353
O22 0.00271 -0.01486 0.02262
O23 -0.00038 0.00007 0.00021
O24 0.00296 -0.06247 0.12495
O25 0.00003 -0.00036 -0.00036
O26 -0.00077 0.01222 0.00034
O27 0.01212 0.00258 0.01463
O28 -0.00012 -0.00042 0.00452
O29 -0.00002 -0.00220 -0.00029
O30 -0.00003 -0.00109 0.00461
O31 0.00026 -0.00002 -0.00025
O32 0.00428 0.00070 -0.00047
O33 -0.02392 0.00171 0.03713
O34 -0.00140 0.00421 0.00549
O35 0.00007 0.00241 -0.00105
O36 -0.00064 0.01189 0.00837
Ti1 0.00096 0.00794 -0.00803
Ti2 0.03411 0.02758 0.01516
Ti3 -0.00096 0.04732 -0.07243
Ti4 0.00385 0.00246 -0.01463
Ti5 0.01096 -0.00194 -0.02301
Ti6 -0.02749 -0.02264 0.00779
Ti7 -0.00146 -0.02304 -0.06877
Ti8 -0.03381 0.02180 0.01124
Ti9 0.00064 -0.00643 -0.00563
Ti10 -0.00404 0.00215 -0.01537
Ti11 -0.02205 -0.02712 -0.34809
Ti12 0.02790 -0.02825 0.01193
Xe1 0.00005 -0.00004 -0.00002
Xe2 0.00005 0.00005 -0.00011
Xe3 0.00055 -0.00007 0.00062
Xe4 0.00004 -0.00003 -0.00006
Xe5 0.00010 -0.00008 0.00019
Xe6 -0.00004 -0.00015 -0.00007
Xe7 -0.00001 -0.00002 0.00006
Xe8 -0.00004 0.00004 -0.00002
Xe9 -0.00051 0.00003 0.00060
Xe10 0.00000 -0.00001 -0.00010
Xe11 -0.00019 0.00001 0.00006
Xe12 -0.00005 0.00002 0.00005

Ti11 moved by -0.00112 -0.00082 -0.01494; energy -115464.661984
O1 -0.00027 0.00166 -0.00066
O2 0.00112 0.01391 0.00049
O3 -0.00957 0.00416 -0.01322
O4 0.00186 0.00345 -0.00522
O5 -0.00044 -0.00151 -0.00057
O6 0.00084 0.01072 -0.00799
O7 -0.00019 -0.00227 0.00081
O8 -0.00080 -0.01133 -0.00040
O9 0.01167 -0.00191 -0.01474
O10 -0.00024 0.00185 -0.01796
O11 0.00032 -0.00160 0.00078
O12 -0.00013 0.00601 -0.00217
O13 0.00047 0.00151 0.00065
O14 0.00411 -0.00252 0.00205
O15 -0.03082 -0.00170 -0.03871
O16 -0.00199 -0.01526 -0.02717
O17 -0.00022 0.00036 0.00020
O18 -0.00068 -0.08011 -0.14850
O19 0.00005 0.00243 0.00051
O20 -0.00115 0.01235 0.00005
O21 0.00896 0.00337 -0.01326
O22 -0.00199 0.01606 -0.02173
O23 -0.00039 0.00006 0.00023
O24 -0.00284 0.06953 -0.12800
O25 0.00002 -0.00035 -0.00029
O26 0.00079 -0.01262 -0.00013
O27 -0.01216 -0.00249 -0.01512
O28 0.00063 0.00078 -0.00481
O29 0.00005 -0.00220 -0.00027
O30 0.00013 0.00117 -0.00480
O31 0.00031 -0.00001 -0.00028
O32 -0.00406 -0.00236 0.00093
O33 0.02310 -0.00158 -0.03783
O34 0.00200 -0.00436 -0.00555
O35 0.00005 0.00218 -0.00094
O36 0.00065 -0.00988 -0.00896
Ti1 -0.00051 -0.00751 0.00661
Ti2 -0.03242 -0.02609 -0.01648
Ti3 0.00123 -0.04768 0.07240
Ti4 -0.00368 -0.00178 0.01536
Ti5 -0.01018 -0.00009 0.02228
Ti6 0.02715 0.02313 -0.00761
Ti7 0.00140 0.02090 0.06843
Ti8 0.03198 -0.02012 -0.01208
Ti9 -0.00075 0.00543 0.00746
Ti10 0.00374 -0.00218 0.01572
Ti11 0.02064 0.02912 0.35350
Ti12 -0.02752 0.02951 -0.01153
Xe1 0.00007 -0.00006 -0.00003
Xe2 0.00006 0.00004 -0.00008
Xe3 -0.00049 0.00006 -0.00054
Xe4 0.00003 -0.00003 0.00003
Xe5 -0.00017 0.00013 -0.00008
Xe6 -0.00005 -0.00019 -0.00010
Xe7 -0.00003 0.00001 -0.00001
Xe8 -0.00003 0.00007 -0.00008
Xe9 0.00047 -0.00017 -0.00042
Xe10 0.00003 -0.00003 -0.00016
Xe11 0.00003 -0.00009 -0.00006
Xe12 -0.00004 0.00005 0.00001

Ti12 moved by 0.01500 0.00000 -0.00007; energy -115464.662538
O1 -0.00027 0.00171 -0.00070
O2 0.00111 0.00043 0.00015
O3 0.00586 0.00003 0.00007
O4 0.00031 -0.00437 -0.00132
O5 -0.00041 -0.00137 -0.00055
O6 0.00010 -0.00990 0.00215
O7 -0.00024 -0.00236 0.00083
O8 -0.01157 -0.00016 0.00020
O9 -0.02405 0.00020 -0.00007
O10 -0.00003 -0.00396 0.00165
O11 0.00032 -0.00163 0.00075
O12 0.00016 -0.00951 -0.00229
O13 0.00043 0.00136 0.00056
O14 0.02161 -0.00207 -0.00185
O15 0.02986 -0.00036 -0.00006
O16 0.04434 -0.00040 0.00944
O17 -0.00020 0.00030 0.00017
O18 -0.00022 0.00076 -0.00793
O19 0.00008 0.00243 0.00052
O20 -0.00105 -0.00014 0.00000
O21 -0.00611 -0.00025 0.00004
O22 -0.00022 0.00402 0.00137
O23 -0.00041 0.00007 0.00024
O24 0.00012 0.01063 -0.00211
O25 0.00000 -0.00032 -0.00030
O26 0.02159 -0.00006 0.00053
O27 0.03016 0.00066 0.00025
O28 0.00006 0.00427 -0.00197
O29 0.00002 -0.00220 -0.00028
O30 0.00019 0.01038 0.00213
O31 0.00028 -0.00002 -0.00027
O32 -0.01149 -0.00090 0.00015
O33 -0.02388 0.00001 0.00002
O34 0.05501 0.00017 -0.01278
O35 0.00006 0.00229 -0.00099
O36 -0.00012 0.00093 0.00763
Ti1 0.00022 0.00008 0.00333
Ti2 -0.01479 -0.00100 0.00025
Ti3 0.00195 0.04059 0.03104
Ti4 0.01044 0.00003 0.00046
Ti5 0.00192 0.04161 -0.03079
Ti6 0.15043 0.00037 -0.00060
Ti7 0.00004 -0.00079 -0.00355
Ti8 0.00984 0.00080 -0.00041
Ti9 0.00190 -0.04204 -0.03042
Ti10 -0.01534 -0.00047 0.00060
Ti11 0.00216 -0.04169 0.02945
Ti12 -0.28016 0.00220 0.00540
Xe1 0.00006 -0.00005 -0.00003
Xe2 0.00015 0.00001 0.00017
Xe3 0.00002 -0.00001 0.00003
Xe4 0.00003 -0.00006 0.00003
Xe5 -0.00004 0.00003 0.00006
Xe6 -0.00005 -0.00017 -0.00009
Xe7 -0.00002 0.00000 0.00003
Xe8 -0.00004 0.00006 -0.00004
Xe9 -0.00005 -0.00006 0.00008
Xe10 0.00016 -0.00013 -0.00038
Xe11 -0.00011 -0.00004 0.00000
Xe12 -0.00004 0.00003 0.00003

Ti12 moved by -0.01500 0.00000 0.00007; energy -115464.662542
O1 -0.00027 0.00167 -0.00068
O2 -0.00115 -0.00070 0.00022
O3 -0.00598 -0.00026 0.00008
O4 0.00058 0.00372 0.00245
O5 -0.00041 -0.00137 -0.00055
O6 -0.00019 0.01061 -0.00179
O7 -0.00024 -0.00237 0.00082
O8 0.01156 -0.00055 -0.00006
O9 0.02335 0.00023 -0.00019
O10 0.00013 0.00411 -0.00200
O11 0.00031 -0.00158 0.00075
O12 -0.00019 0.01092 0.00209
O13 0.00043 0.00136 0.00056
O14 -0.02165 -0.00014 0.00083
O15 -0.03057 -0.00067 0.00093
O16 -0.05480 -0.00024 -0.01240
O17 -0.00022 0.00040 0.00017
O18 0.00019 0.00059 0.00762
O19 0.00008 0.00243 0.00051
O20 0.00107 -0.00035 0.00003
O21 0.00528 -0.00036 -0.00003
O22 0.00048 -0.00394 -0.00224
O23 -0.00040 0.00007 0.00022
O24 -0.00009 -0.00992 0.00173
O25 0.00005 -0.00040 -0.00035
O26 -0.02157 -0.00020 -0.00188
O27 -0.03029 0.00027 -0.00046
O28 0.00086 -0.00385 0.00136
O29 0.00002 -0.00220 -0.00028
O30 -0.00010 -0.01001 -0.00233
O31 0.00027 -0.00001 -0.00026
O32 0.01161 -0.00094 0.00022
O33 0.02360 0.00004 -0.00033
O34 -0.04359 -0.00023 0.00950
O35 0.00006 0.00230 -0.00100
O36 0.00016 0.00116 -0.00802
Ti1 0.00010 0.00036 -0.00436
Ti2 0.01570 0.00074 -0.00049
Ti3 -0.00167 -0.04229 -0.03113
Ti4 -0.01032 0.00033 0.00051
Ti5 -0.00138 -0.04273 0.02935
Ti6 -0.15014 0.00036 0.00087
Ti7 0.00003 -0.00067 0.00433
Ti8 -0.01094 0.00093 -0.00032
Ti9 -0.00204 0.04014 0.03173
Ti10 0.01511 0.00169 0.00119
Ti11 -0.00233 0.04214 -0.03037
Ti12 0.27986 -0.00060 0.00366
Xe1 0.00006 -0.00005 -0.00002
Xe2 -0.00004 0.00007 -0.00037
Xe3 0.00003 -0.00001 0.00003
Xe4 0.00005 0.00001 -0.00006
Xe5 -0.00003 0.00003 0.00006
Xe6 -0.00004 -0.00017 -0.00008
Xe7 -0.00001 0.00000 0.00002
Xe8 -0.00003 0.00005 -0.00005
Xe9 0.00001 -0.00006 0.00008
Xe10 -0.00014 0.00009 0.00011
Xe11 -0.00005 -0.00004 0.00000
Xe12 -0.00005 0.00003 0.00002

Ti12 moved by 0.00000 0.01500 0.00019; energy -115464.660991
O1 -0.00031 0.00183 -0.00073
O2 0.00017 -0.08061 -0.00077
O3 -0.00010 -0.02377 0.00002
O4 -0.01927 -0.01030 0.00982
O5 -0.00041 -0.00139 -0.00056
O6 -0.00280 -0.01196 0.00141
O7 -0.00023 -0.00234 0.00082
O8 0.00010 0.00656 -0.00184
O9 -0.00026 0.00522 0.00426
O10 -0.01928 -0.00975 -0.00923
O11 0.00035 -0.00177 0.00079
O12 -0.00280 -0.01205 -0.00165
O13 0.00043 0.00137 0.00056
O14 -0.00125 0.10873 0.13798
O15 -0.00008 -0.00199 0.03827
O16 0.00070 0.03098 0.00081
O17 -0.00015 0.00017 0.00010
O18 0.00003 0.02325 0.00002
O19 0.00008 0.00242 0.00052
O20 0.00003 -0.01658 -0.00016
O21 -0.00039 -0.00839 -0.00008
O22 0.01985 -0.01006 0.00870
O23 -0.00041 0.00008 0.00023
O24 0.00279 -0.01195 0.00101
O25 0.00000 -0.00021 -0.00027
O26 -0.00160 0.10171 -0.12558
O27 -0.00016 -0.00234 -0.03890
O28 0.01962 -0.00966 -0.00950
O29 0.00002 -0.00219 -0.00029
O30 0.00281 -0.01255 -0.00167
O31 0.00028 -0.00002 -0.00027
O32 0.00022 0.00639 0.00235
O33 -0.00012 0.00541 -0.00451
O34 0.00035 0.03122 0.00048
O35 0.00006 0.00227 -0.00099
O36 0.00000 0.02363 -0.00001
Ti1 0.00028 0.02914 -0.00035
Ti2 0.00113 0.17897 -0.03347
Ti3 0.04170 -0.01319 0.02505
Ti4 0.00009 0.01265 -0.00615
Ti5 0.04169 -0.01350 -0.02578
Ti6 0.00007 -0.01809 -0.00017
Ti7 -0.00007 0.02821 0.00053
Ti8 -0.00057 0.01271 0.00663
Ti9 -0.04146 -0.01323 0.02612
Ti10 0.00001 0.17497 0.03740
Ti11 -0.04185 -0.01267 -0.02515
Ti12 0.00100 -0.48713 -0.01558
Xe1 0.00006 -0.00005 -0.00003
Xe2 0.00016 0.00004 -0.00001
Xe3 0.00003 -0.00003 0.00003
Xe4 -0.00007 0.00001 -0.00005
Xe5 -0.00003 0.00000 0.00004
Xe6 -0.00008 -0.00017 -0.00010
Xe7 -0.00002 0.00000 0.00003
Xe8 -0.00016 0.00014 0.00002
Xe9 -0.00002 -0.00007 0.00005
Xe10 0.00008 -0.00016 -0.00026
Xe11 -0.00008 -0.00005 0.00003
Xe12 -0.00004 0.00003 0.00002

Ti12 moved by 0.00000 -0.01500 -0.00019; energy -115464.660966
O1 -0.00023 0.00155 -0.00066
O2 -0.00021 0.08034 0.00131
O3 -0.00002 0.02354 0.00061
O4 0.01967 0.00969 -0.00835
O5 -0.00041 -0.00136 -0.00054
O6 0.00271 0.01313 -0.00105
O7 -0.00025 -0.00240 0.00083
O8 -0.00011 -0.00772 0.00208
O9 -0.00043 -0.00506 -0.00460
O10 0.01987 0.00985 0.00922
O11 0.00029 -0.00145 0.00071
O12 0.00276 0.01300 0.00143
O13 0.00043 0.00135 0.00055
O14 0.00110 -0.09926 -0.12780
O15 -0.00062 0.00341 -0.03834
O16 0.00010 -0.03165 -0.00023
O17 -0.00027 0.00053 0.00024
O18 0.00000 -0.02190 -0.00053
O19 0.00008 0.00244 0.00051
O20 -0.00001 0.01610 0.00031
O21 -0.00045 0.00777 0.00016
O22 -0.01911 0.01017 -0.00923
O23 -0.00040 0.00007 0.00023
O24 -0.00276 0.01311 -0.00139
O25 0.00005 -0.00051 -0.00039
O26 0.00176 -0.11396 0.13514
O27 0.00001 0.00082 0.03768
O28 -0.01918 0.01003 0.00923
O29 0.00002 -0.00221 -0.00028
O30 -0.00272 0.01246 0.00145
O31 0.00027 -0.00001 -0.00026
O32 -0.00010 -0.00777 -0.00188
O33 -0.00017 -0.00509 0.00412
O34 -0.00017 -0.03135 -0.00015
O35 0.00006 0.00233 -0.00100
O36 -0.00001 -0.02153 -0.00059
Ti1 0.00029 -0.02869 -0.00114
Ti2 -0.00022 -0.17545 0.03189
Ti3 -0.04158 0.01276 -0.02444
Ti4 0.00002 -0.01181 0.00711
Ti5 -0.04100 0.01109 0.02502
Ti6 0.00021 0.01882 0.00020
Ti7 -0.00011 -0.02967 -0.00021
Ti8 -0.00053 -0.01146 -0.00738
Ti9 0.04148 0.01260 -0.02411
Ti10 -0.00026 -0.17749 -0.03705
Ti11 0.04152 0.01183 0.02490
Ti12 -0.00134 0.48912 -0.00320
Xe1 0.00005 -0.00005 -0.00002
Xe2 -0.00005 0.00005 -0.00019
Xe3 0.00003 0.00001 0.00004
Xe4 0.00014 -0.00007 0.00002
Xe5 -0.00003 0.00005 0.00007
Xe6 -0.00001 -0.00018 -0.00006
Xe7 -0.00002 -0.00001 0.00002
Xe8 0.00008 -0.00003 -0.00012
Xe9 -0.00001 -0.00006 0.00011
Xe10 -0.00005 0.00012 -0.00002
Xe11 -0.00008 -0.00003 -0.00003
Xe12 -0.00005 0.00003 0.00003

Ti12 moved by 0.00112 0.00082 0.01494; energy -115464.661987
O1 -0.00026 0.00173 -0.00071
O2 0.00008 -0.00560 0.00232
O3 0.00043 -0.00191 0.01813
O4 -0.01173 0.00178 0.01528
O5 -0.00040 -0.00133 -0.00056
O6 0.00076 0.01142 0.00067
O7 -0.00026 -0.00241 0.00081
O8 -0.00088 -0.01063 0.00831
O9 -0.00197 -0.00361 0.00579
O10 0.00974 -0.00424 0.01338
O11 0.00032 -0.00165 0.00072
O12 -0.00118 -0.01352 -0.00042
O13 0.00041 0.00132 0.00051
O14 0.00063 0.07979 0.14819
O15 0.00178 0.01481 0.02747
O16 0.03052 0.00132 0.03883
O17 -0.00022 0.00045 0.00014
O18 -0.00416 0.00219 -0.00203
O19 0.00012 0.00242 0.00051
O20 -0.00008 -0.00138 0.00475
O21 -0.00078 -0.00090 0.00466
O22 0.01241 0.00255 0.01448
O23 -0.00039 0.00007 0.00021
O24 -0.00077 0.01288 0.00003
O25 0.00006 -0.00044 -0.00040
O26 0.00326 -0.06943 0.12754
O27 0.00226 -0.01582 0.02128
O28 -0.00907 -0.00351 0.01312
O29 -0.00002 -0.00220 -0.00029
O30 0.00123 -0.01257 -0.00013
O31 0.00026 -0.00002 -0.00026
O32 -0.00058 0.01007 0.00891
O33 -0.00183 0.00440 0.00528
O34 -0.02289 0.00162 0.03753
O35 0.00006 0.00234 -0.00103
O36 0.00413 0.00256 -0.00101
Ti1 0.00393 0.00233 -0.01553
Ti2 -0.00058 0.04776 -0.07285
Ti3 0.03305 0.02623 0.01607
Ti4 0.00078 0.00805 -0.00684
Ti5 -0.02677 -0.02380 0.00733
Ti6 0.01060 -0.00055 -0.02258
Ti7 -0.00386 0.00143 -0.01519
Ti8 0.00013 -0.00522 -0.00691
Ti9 -0.03262 0.02036 0.01270
Ti10 -0.00163 -0.02154 -0.06791
Ti11 0.02732 -0.02888 0.01155
Ti12 -0.02110 -0.02856 -0.35316
Xe1 0.00005 -0.00004 -0.00001
Xe2 0.00058 0.00002 0.00051
Xe3 0.00004 -0.00003 0.00003
Xe4 0.00018 -0.00014 0.00012
Xe5 -0.00004 0.00004 0.00000
Xe6 -0.00005 -0.00015 -0.00008
Xe7 -0.00001 -0.00002 0.00005
Xe8 -0.00014 0.00009 -0.00001
Xe9 -0.00001 -0.00005 0.00011
Xe10 -0.00063 0.00009 0.00051
Xe11 -0.00007 -0.00006 0.00003
Xe12 -0.00005 0.00002 0.00007

Ti12 moved by -0.00112 -0.00082 -0.01494; energy -115464.662009
O1 -0.00028 0.00162 -0.00067
O2 -0.00012 0.00529 -0.00183
O3 -0.00056 0.00169 -0.01793
O4 0.01233 -0.00243 -0.01406
O5 -0.00042 -0.00142 -0.00054
O6 -0.00086 -0.01051 -0.00033
O7 -0.00022 -0.00233 0.00084
O8 0.00089 0.00968 -0.00810
O9 0.00133 0.00387 -0.00624
O10 -0.00936 0.00440 -0.01368
O11 0.00032 -0.00156 0.00078
O12 0.00115 0.01478 0.00020
O13 0.00046 0.00143 0.00061
O14 -0.00093 -0.07326 -0.14304
O15 -0.00253 -0.01410 -0.02808
O16 -0.03135 -0.00191 -0.03859
O17 -0.00020 0.00026 0.00019
O18 0.00426 -0.00087 0.00154
O19 0.00004 0.00243 0.00052
O20 0.00011 0.00089 -0.00466
O21 -0.00004 0.00029 -0.00466
O22 -0.01186 -0.00249 -0.01527
O23 -0.00039 0.00006 0.00023
O24 0.00081 -0.01202 -0.00042
O25 -0.00002 -0.00028 -0.00025
O26 -0.00330 0.06282 -0.12469
O27 -0.00248 0.01474 -0.02347
O28 0.00971 0.00393 -0.01367
O29 0.00005 -0.00221 -0.00027
O30 -0.00115 0.01275 -0.00011
O31 0.00030 -0.00001 -0.00028
O32 0.00072 -0.01167 -0.00846
O33 0.00160 -0.00417 -0.00577
O34 0.02409 -0.00166 -0.03739
O35 0.00006 0.00225 -0.00096
O36 -0.00422 -0.00049 0.00040
Ti1 -0.00354 -0.00189 0.01439
Ti2 0.00149 -0.04718 0.07196
Ti3 -0.03356 -0.02749 -0.01567
Ti4 -0.00068 -0.00737 0.00785
Ti5 0.02793 0.02201 -0.00806
Ti6 -0.01056 0.00127 0.02276
Ti7 0.00386 -0.00290 0.01588
Ti8 -0.00125 0.00663 0.00620
Ti9 0.03323 -0.02162 -0.01074
Ti10 0.00140 0.02221 0.06929
Ti11 -0.02816 0.02887 -0.01191
Ti12 0.02203 0.02780 0.34781
Xe1 0.00006 -0.00007 -0.00004
Xe2 -0.00047 0.00006 -0.00070
Xe3 0.00002 0.00001 0.00005
Xe4 -0.00010 0.00009 -0.00015
Xe5 -0.00003 0.00001 0.00011
Xe6 -0.00004 -0.00019 -0.00008
Xe7 -0.00003 0.00001 0.00001
Xe8 0.00006 0.00003 -0.00009
Xe9 -0.00002 -0.00008 0.00005
Xe10 0.00066 -0.00012 -0.00079
Xe11 -0.00009 -0.00002 -0.00003
Xe12 -0.00003 0.00005 -0.00001

Xe1 moved by 0.01500 0.00000 -0.00007; energy -115464.664601
O1 -0.00027 0.00169 -0.00069
O2 -0.00002 -0.00013 0.00019
O3 -0.00006 -0.00011 0.00022
O4 0.00025 -0.00030 0.00070
O5 -0.00036 -0.00138 -0.00056
O6 -0.00004 0.00050 0.00020
O7 -0.00025 -0.00237 0.00084
O8 0.00000 -0.00043 0.00009
O9 -0.00034 0.00014 -0.00014
O10 0.00025 0.00004 -0.00005
O11 0.00032 -0.00160 0.00075
O12 -0.00001 0.00058 -0.00012
O13 0.00048 0.00138 0.00057
O14 -0.00004 -0.00099 0.00026
O15 -0.00035 -0.00006 0.00022
O16 0.00016 -0.00034 0.00001
O17 -0.00019 0.00038 0.00014
O18 0.00001 0.00065 -0.00023
O19 0.00102 0.00174 -0.00027
O20 0.00001 -0.00024 0.00005
O21 -0.00041 -0.00030 0.00004
O22 0.00032 0.00007 -0.00031
O23 -0.00028 0.00037 0.00041
O24 0.00002 0.00049 -0.00016
O25 0.00005 -0.00039 -0.00034
O26 0.00002 -0.00026 0.00009
O27 -0.00008 0.00000 -0.00034
O28 0.00026 0.00018 -0.00017
O29 0.00004 -0.00276 -0.00033
O30 0.00004 0.00005 -0.00009
O31 0.00043 0.00015 -0.00020
O32 0.00006 -0.00084 0.00021
O33 -0.00014 0.00010 -0.00016
O34 0.00033 -0.00006 -0.00011
O35 0.00194 0.00231 -0.00104
O36 0.00000 0.00104 -0.00027
Ti1 0.00023 0.00021 -0.00069
Ti2 0.00046 0.00051 -0.00072
Ti3 0.00012 -0.00039 0.00027
Ti4 0.00006 0.00033 0.00046
Ti5 0.00027 -0.00101 -0.00045
Ti6 0.00014 0.00037 0.00015
Ti7 -0.00003 -0.00076 0.00022
Ti8 -0.00055 0.00071 -0.00039
Ti9 -0.00005 -0.00050 0.00094
Ti10 -0.00012 -0.00002 0.00028
Ti11 -0.00009 -0.00021 -0.00019
Ti12 -0.00014 0.00086 0.00019
Xe1 -0.00509 0.00115 0.00084
Xe2 0.00006 0.00005 -0.00010
Xe3 0.00015 0.00019 0.00030
Xe4 0.00004 -0.00003 -0.00002
Xe5 0.00016 -0.00029 0.00062
Xe6 -0.00009 0.00007 -0.00035
Xe7 0.00080 -0.00037 0.00003
Xe8 -0.00004 0.00006 -0.00005
Xe9 -0.00004 -0.00009 0.00012
Xe10 0.00001 -0.00002 -0.00012
Xe11 0.00058 -0.00018 -0.00115
Xe12 0.00011 0.00003 0.00038

Xe1 moved by -0.01500 0.00000 0.00007; energy -115464.664599
O1 -0.00027 0.00169 -0.00069
O2 -0.00002 -0.00013 0.00019
O3 -0.00006 -0.00012 0.00022
O4 0.00025 -0.00030 0.00069
O5 -0.00046 -0.00136 -0.00054
O6 -0.00003 0.00050 0.00017
O7 -0.00023 -0.00239 0.00082
O8 0.00000 -0.00043 0.00008
O9 -0.00035 0.00014 -0.00014
O10 0.00025 0.00004 -0.00005
O11 0.00032 -0.00161 0.00075
O12 -0.00004 0.00054 -0.00008
O13 0.00038 0.00135 0.00054
O14 -0.00004 -0.00099 0.00025
O15 -0.00035 -0.00005 0.00021
O16 0.00015 -0.00033 0.00001
O17 -0.00023 0.00033 0.00019
O18 -0.00001 0.00070 -0.00022
O19 -0.00083 0.00309 0.00127
O20 0.00001 -0.00025 0.00004
O21 -0.00042 -0.00031 0.00003
O22 0.00032 0.00006 -0.00031
O23 -0.00054 -0.00024 0.00004
O24 0.00000 0.00049 -0.00020
O25 -0.00001 -0.00032 -0.00031
O26 0.00002 -0.00026 0.00008
O27 -0.00007 0.00000 -0.00033
O28 0.00026 0.00018 -0.00018
O29 0.00000 -0.00166 -0.00024
O30 0.00005 0.00003 -0.00010
O31 0.00012 -0.00018 -0.00032
O32 0.00006 -0.00084 0.00020
O33 -0.00014 0.00010 -0.00017
O34 0.00033 -0.00006 -0.00012
O35 -0.00184 0.00227 -0.00094
O36 0.00001 0.00105 -0.00028
Ti1 0.00021 0.00024 -0.00065
Ti2 0.00046 0.00052 -0.00070
Ti3 0.00015 -0.00041 0.00023
Ti4 0.00006 0.00034 0.00047
Ti5 0.00027 -0.00103 -0.00042
Ti6 0.00014 0.00036 0.00017
Ti7 -0.00001 -0.00070 0.00025
Ti8 -0.00055 0.00071 -0.00038
Ti9 -0.00007 -0.00050 0.00095
Ti10 -0.00012 -0.00001 0.00029
Ti11 -0.00008 -0.00025 -0.00017
Ti12 -0.00014 0.00085 0.00020
Xe1 0.00526 -0.00120 -0.00090
Xe2 0.00006 0.00005 -0.00009
Xe3 -0.00009 -0.00020 -0.00022
Xe4 0.00004 -0.00003 -0.00001
Xe5 -0.00023 0.00034 -0.00051
Xe6 -0.00001 -0.00042 0.00020
Xe7 -0.00085 0.00040 0.00003
Xe8 -0.00004 0.00006 -0.00005
Xe9 0.00000 -0.00004 0.00004
Xe10 0.00001 -0.00002 -0.00013
Xe11 -0.00076 0.00010 0.00118
Xe12 -0.00021 0.00004 -0.00033

Xe1 moved by 0.00000 0.01500 0.00019; energy -115464.664596
O1 -0.00027 0.00168 -0.00069
O2 -0.00002 -0.00013 0.00018
O3 -0.00006 -0.00011 0.00021
O4 0.00025 -0.00030 0.00069
O5 -0.00041 -0.00086 -0.00052
O6 -0.00003 0.00050 0.00018
O7 -0.00022 -0.00227 0.00080
O8 0.00000 -0.00043 0.00008
O9 -0.00035 0.00014 -0.00015
O10 0.00025 0.00004 -0.00005
O11 0.00032 -0.00161 0.00075
O12 -0.00003 0.00055 -0.00010
O13 0.00039 0.00160 0.00051
O14 -0.00004 -0.00099 0.00025
O15 -0.00035 -0.00005 0.00021
O16 0.00015 -0.00033 0.00000
O17 -0.00018 0.00031 0.00024
O18 0.00000 0.00067 -0.00023
O19 -0.00108 0.00297 0.00137
O20 0.00001 -0.00024 0.00004
O21 -0.00042 -0.00031 0.00002
O22 0.00032 0.00007 -0.00032
O23 -0.00025 0.00057 0.00058
O24 0.00000 0.00051 -0.00020
O25 -0.00002 -0.00023 -0.00029
O26 0.00002 -0.00026 0.00008
O27 -0.00007 0.00000 -0.00034
O28 0.00026 0.00018 -0.00018
O29 0.00002 -0.00151 -0.00022
O30 0.00005 0.00004 -0.00010
O31 0.00057 0.00038 -0.00013
O32 0.00006 -0.00084 0.00019
O33 -0.00014 0.00010 -0.00017
O34 0.00033 -0.00006 -0.00012
O35 0.00015 0.00237 -0.00101
O36 0.00001 0.00104 -0.00028
Ti1 0.00021 0.00023 -0.00065
Ti2 0.00046 0.00052 -0.00069
Ti3 0.00014 -0.00039 0.00026
Ti4 0.00006 0.00033 0.00048
Ti5 0.00027 -0.00102 -0.00042
Ti6 0.00014 0.00037 0.00017
Ti7 -0.00001 -0.00072 0.00026
Ti8 -0.00055 0.00071 -0.00037
Ti9 -0.00006 -0.00050 0.00096
Ti10 -0.00012 -0.00002 0.00030
Ti11 -0.00009 -0.00025 -0.00017
Ti12 -0.00014 0.00085 0.00021
Xe1 0.00122 -0.00567 0.00011
Xe2 0.00006 0.00005 -0.00009
Xe3 0.00021 0.00036 0.00050
Xe4 0.00004 -0.00003 -0.00002
Xe5 -0.00034 0.00044 -0.00073
Xe6 0.00017 0.00103 -0.00162
Xe7 -0.00046 0.00051 0.00003
Xe8 -0.00003 0.00006 -0.00006
Xe9 -0.00004 -0.00016 0.00012
Xe10 0.00001 -0.00002 -0.00012
Xe11 -0.00023 -0.00004 0.00020
Xe12 -0.00004 0.00011 0.00004

Xe1 moved by 0.00000 -0.01500 -0.00019; energy -115464.664598
O1 -0.00027 0.00170 -0.00070
O2 -0.00002 -0.00013 0.00020
O3 -0.00006 -0.00011 0.00023
O4 0.00025 -0.00030 0.00070
O5 -0.00041 -0.00186 -0.00059
O6 -0.00004 0.00049 0.00020
O7 -0.00026 -0.00246 0.00085
O8 0.00000 -0.00043 0.00009
O9 -0.00035 0.00014 -0.00013
O10 0.00025 0.00004 -0.00004
O11 0.00032 -0.00161 0.00075
O12 -0.00002 0.00057 -0.00009
O13 0.00048 0.00111 0.00061
O14 -0.00004 -0.00099 0.00026
O15 -0.00035 -0.00005 0.00022
O16 0.00016 -0.00034 0.00002
O17 -0.00024 0.00040 0.00009
O18 0.00000 0.00068 -0.00023
O19 0.00129 0.00187 -0.00037
O20 0.00001 -0.00024 0.00006
O21 -0.00042 -0.00031 0.00005
O22 0.00032 0.00006 -0.00030
O23 -0.00057 -0.00046 -0.00014
O24 0.00002 0.00048 -0.00016
O25 0.00006 -0.00049 -0.00036
O26 0.00002 -0.00026 0.00009
O27 -0.00007 0.00000 -0.00033
O28 0.00026 0.00018 -0.00017
O29 0.00002 -0.00292 -0.00035
O30 0.00005 0.00004 -0.00009
O31 -0.00004 -0.00044 -0.00040
O32 0.00006 -0.00084 0.00021
O33 -0.00014 0.00010 -0.00016
O34 0.00033 -0.00006 -0.00011
O35 -0.00003 0.00222 -0.00098
O36 0.00001 0.00105 -0.00026
Ti1 0.00023 0.00022 -0.00069
Ti2 0.00046 0.00051 -0.00073
Ti3 0.00013 -0.00041 0.00024
Ti4 0.00006 0.00033 0.00045
Ti5 0.00027 -0.00101 -0.00044
Ti6 0.00014 0.00036 0.00015
Ti7 -0.00003 -0.00073 0.00021
Ti8 -0.00055 0.00071 -0.00040
Ti9 -0.00006 -0.00050 0.00093
Ti10 -0.00012 -0.00002 0.00027
Ti11 -0.00009 -0.00022 -0.00019
Ti12 -0.00014 0.00085 0.00018
Xe1 -0.00114 0.00558 -0.00007
Xe2 0.00005 0.00005 -0.00010
Xe3 -0.00015 -0.00036 -0.00041
Xe4 0.00004 -0.00003 -0.00001
Xe5 0.00028 -0.00040 0.00086
Xe6 -0.00026 -0.00134 0.00140
Xe7 0.00042 -0.00050 0.00002
Xe8 -0.00004 0.00006 -0.00004
Xe9 0.00000 0.00003 0.00004
Xe10 0.00001 -0.00002 -0.00013
Xe11 0.00007 -0.00004 -0.00021
Xe12 -0.00005 -0.00005 0.00001

Xe1 moved by 0.00112 0.00082 0.01494; energy -115464.664585
O1 -0.00027 0.00168 -0.00070
O2 -0.00002 -0.00013 0.00018
O3 -0.00005 -0.00011 0.00021
O4 0.00025 -0.00030 0.00068
O5 -0.00042 -0.00134 -0.00051
O6 -0.00005 0.00049 0.00017
O7 -0.00026 -0.00238 0.00089
O8 0.00000 -0.00043 0.00007
O9 -0.00036 0.00014 -0.00015
O10 0.00025 0.00004 -0.00005
O11 0.00032 -0.00160 0.00075
O12 -0.00003 0.00055 -0.00009
O13 0.00046 0.00138 0.00063
O14 -0.00004 -0.00099 0.00025
O15 -0.00034 -0.00005 0.00021
O16 0.00016 -0.00034 0.00001
O17 -0.00013 0.00014 0.00055
O18 0.00000 0.00068 -0.00024
O19 -0.00071 0.00291 0.00099
O20 0.00001 -0.00024 0.00004
O21 -0.00043 -0.00031 0.00003
O22 0.00032 0.00006 -0.00031
O23 -0.00032 0.00036 0.00045
O24 0.00003 0.00048 -0.00018
O25 -0.00009 -0.00005 -0.00022
O26 0.00002 -0.00026 0.00007
O27 -0.00006 0.00000 -0.00034
O28 0.00026 0.00018 -0.00019
O29 0.00003 -0.00177 -0.00021
O30 0.00005 0.00005 -0.00014
O31 0.00047 0.00025 -0.00014
O32 0.00006 -0.00084 0.00019
O33 -0.00015 0.00010 -0.00017
O34 0.00033 -0.00006 -0.00013
O35 0.00020 0.00228 -0.00096
O36 0.00001 0.00104 -0.00031
Ti1 0.00023 0.00021 -0.00064
Ti2 0.00045 0.00051 -0.00069
Ti3 0.00015 -0.00041 0.00024
Ti4 0.00006 0.00033 0.00048
Ti5 0.00028 -0.00101 -0.00040
Ti6 0.00015 0.00036 0.00018
Ti7 -0.00004 -0.00072 0.00022
Ti8 -0.00055 0.00071 -0.00037
Ti9 -0.00007 -0.00050 0.00098
Ti10 -0.00013 -0.00001 0.00030
Ti11 -0.00009 -0.00023 -0.00017
Ti12 -0.00015 0.00085 0.00021
Xe1 0.00057 -0.00008 -0.00729
Xe2 0.00005 0.00005 -0.00011
Xe3 0.00028 0.00048 0.00075
Xe4 0.00003 -0.00003 -0.00003
Xe5 0.00052 -0.00078 0.00154
Xe6 -0.00028 -0.00158 0.00155
Xe7 0.00002 -0.00002 0.00014
Xe8 -0.00004 0.00005 -0.00005
Xe9 0.00001 -0.00004 0.00004
Xe10 0.00002 -0.00002 -0.00014
Xe11 -0.00119 0.00015 0.00165
Xe12 0.00031 0.00002 0.00028

Xe1 moved by -0.00112 -0.00082 -0.01494; energy -115464.664586
O1 -0.00027 0.00169 -0.00069
O2 -0.00002 -0.00013 0.00020
O3 -0.00007 -0.00011 0.00023
O4 0.00025 -0.00030 0.00070
O5 -0.00040 -0.00140 -0.00059
O6 -0.00003 0.00050 0.00021
O7 -0.00022 -0.00235 0.00075
O8 0.00000 -0.00043 0.00010
O9 -0.00034 0.00014 -0.00013
O10 0.00025 0.00004 -0.00004
O11 0.00032 -0.00161 0.00075
O12 -0.00001 0.00057 -0.00010
O13 0.00040 0.00134 0.00048
O14 -0.00004 -0.00099 0.00026
O15 -0.00036 -0.00005 0.00023
O16 0.00016 -0.00034 0.00002
O17 -0.00029 0.00056 -0.00025
O18 0.00000 0.00067 -0.00022
O19 0.00089 0.00194 0.00003
O20 0.00001 -0.00024 0.00006
O21 -0.00041 -0.00031 0.00004
O22 0.00032 0.00006 -0.00030
O23 -0.00049 -0.00022 0.00001
O24 -0.00001 0.00051 -0.00018
O25 0.00014 -0.00068 -0.00043
O26 0.00002 -0.00026 0.00010
O27 -0.00008 0.00000 -0.00033
O28 0.00026 0.00018 -0.00016
O29 0.00001 -0.00264 -0.00035
O30 0.00005 0.00004 -0.00005
O31 0.00008 -0.00030 -0.00039
O32 0.00006 -0.00084 0.00021
O33 -0.00013 0.00010 -0.00016
O34 0.00033 -0.00006 -0.00010
O35 -0.00007 0.00231 -0.00103
O36 0.00001 0.00105 -0.00024
Ti1 0.00021 0.00023 -0.00070
Ti2 0.00046 0.00052 -0.00072
Ti3 0.00013 -0.00039 0.00026
Ti4 0.00006 0.00033 0.00045
Ti5 0.00026 -0.00103 -0.00046
Ti6 0.00014 0.00036 0.00014
Ti7 -0.00001 -0.00073 0.00024
Ti8 -0.00055 0.00071 -0.00040
Ti9 -0.00006 -0.00050 0.00091
Ti10 -0.00012 -0.00002 0.00027
Ti11 -0.00008 -0.00024 -0.00018
Ti12 -0.00014 0.00086 0.00018
Xe1 -0.00046 -0.00002 0.00721
Xe2 0.00006 0.00004 -0.00008
Xe3 -0.00021 -0.00046 -0.00065
Xe4 0.00004 -0.00003 0.00000
Xe5 -0.00057 0.00078 -0.00136
Xe6 0.00020 0.00129 -0.00177
Xe7 -0.00005 0.00001 -0.00008
Xe8 -0.00004 0.00006 -0.00005
Xe9 -0.00005 -0.00009 0.00012
Xe10 0.00001 -0.00002 -0.00011
Xe11 0.00097 -0.00023 -0.00158
Xe12 -0.00042 0.00004 -0.00024

Xe2 moved by 0.01500 0.00000 -0.00007; energy -115464.664558
O1 -0.00018 0.00157 -0.00081
O2 -0.00005 -0.00003 0.00003
O3 -0.00006 -0.00011 0.00019
O4 0.00032 -0.00029 0.00069
O5 -0.00041 -0.00137 -0.00055
O6 -0.00004 0.00050 0.00019
O7 -0.00024 -0.00237 0.00082
O8 -0.00003 -0.00031 0.00029
O9 -0.00034 0.00014 -0.00010
O10 0.00018 0.00004 -0.00004
O11 0.00051 -0.00189 0.00011
O12 -0.00003 0.00056 -0.00009
O13 0.00043 0.00136 0.00056
O14 0.00086 -0.00104 0.00166
O15 -0.00037 -0.00005 0.00022
O16 0.00011 -0.00034 0.00001
O17 -0.00022 0.00038 0.00014
O18 0.00000 0.00067 -0.00023
O19 0.00008 0.00243 0.00051
O20 -0.00001 -0.00034 0.00022
O21 -0.00041 -0.00031 0.00008
O22 0.00029 0.00007 -0.00030
O23 -0.00040 0.00007 0.00023
O24 0.00001 0.00049 -0.00018
O25 0.00001 -0.00036 -0.00033
O26 -0.00001 -0.00039 -0.00010
O27 -0.00007 0.00000 -0.00037
O28 0.00033 0.00018 -0.00017
O29 0.00002 -0.00221 -0.00028
O30 0.00005 0.00004 -0.00009
O31 0.00027 -0.00002 -0.00026
O32 0.00095 -0.00079 -0.00118
O33 -0.00016 0.00010 -0.00016
O34 0.00041 -0.00006 -0.00011
O35 0.00006 0.00230 -0.00100
O36 0.00001 0.00104 -0.00027
Ti1 0.00019 0.00022 -0.00068
Ti2 0.00054 0.00040 -0.00024
Ti3 0.00017 -0.00040 0.00024
Ti4 0.00006 0.00032 0.00036
Ti5 0.00027 -0.00102 -0.00044
Ti6 0.00023 0.00029 -0.00035
Ti7 0.00000 -0.00073 0.00023
Ti8 -0.00047 0.00080 -0.00086
Ti9 -0.00009 -0.00050 0.00094
Ti10 -0.00012 0.00000 0.00037
Ti11 -0.00009 -0.00023 -0.00018
Ti12 -0.00004 0.00095 0.00070
Xe1 0.00006 -0.00005 -0.00002
Xe2 -0.01090 0.00013 -0.00051
Xe3 0.00003 -0.00001 0.00003
Xe4 0.00014 -0.00003 -0.00002
Xe5 -0.00003 0.00003 0.00006
Xe6 0.00086 -0.00011 0.00136
Xe7 -0.00001 0.00000 0.00003
Xe8 0.00327 -0.00003 -0.00004
Xe9 -0.00002 -0.00006 0.00008
Xe10 0.00418 0.00008 -0.00013
Xe11 -0.00008 -0.00004 0.00000
Xe12 0.00008 0.00024 -0.00025

Xe2 moved by -0.01500 0.00000 0.00007; energy -115464.664556
O1 -0.00036 0.00181 -0.00058
O2 0.00001 -0.00024 0.00035
O3 -0.00006 -0.00012 0.00026
O4 0.00017 -0.00030 0.00069
O5 -0.00041 -0.00137 -0.00055
O6 -0.00004 0.00050 0.00019
O7 -0.00024 -0.00237 0.00082
O8 0.00002 -0.00054 -0.00011
O9 -0.00035 0.00014 -0.00018
O10 0.00032 0.00004 -0.00005
O11 0.00013 -0.00132 0.00140
O12 -0.00002 0.00056 -0.00010
O13 0.00043 0.00136 0.00056
O14 -0.00096 -0.00094 -0.00118
O15 -0.00033 -0.00006 0.00021
O16 0.00020 -0.00033 0.00001
O17 -0.00019 0.00033 0.00020
O18 0.00000 0.00068 -0.00023
O19 0.00008 0.00242 0.00052
O20 0.00004 -0.00015 -0.00013
O21 -0.00042 -0.00031 -0.00001
O22 0.00036 0.00006 -0.00031
O23 -0.00041 0.00007 0.00024
O24 0.00001 0.00049 -0.00018
O25 0.00003 -0.00036 -0.00032
O26 0.00005 -0.00013 0.00027
O27 -0.00007 0.00001 -0.00030
O28 0.00020 0.00018 -0.00018
O29 0.00002 -0.00220 -0.00028
O30 0.00004 0.00004 -0.00010
O31 0.00028 -0.00001 -0.00026
O32 -0.00082 -0.00089 0.00155
O33 -0.00013 0.00010 -0.00017
O34 0.00025 -0.00006 -0.00011
O35 0.00006 0.00230 -0.00100
O36 0.00001 0.00105 -0.00028
Ti1 0.00025 0.00023 -0.00066
Ti2 0.00037 0.00063 -0.00119
Ti3 0.00011 -0.00040 0.00026
Ti4 0.00006 0.00035 0.00057
Ti5 0.00027 -0.00102 -0.00043
Ti6 0.00006 0.00044 0.00066
Ti7 -0.00005 -0.00073 0.00024
Ti8 -0.00063 0.00062 0.00008
Ti9 -0.00003 -0.00050 0.00095
Ti10 -0.00013 -0.00003 0.00021
Ti11 -0.00008 -0.00023 -0.00017
Ti12 -0.00024 0.00076 -0.00032
Xe1 0.00006 -0.00005 -0.00002
Xe2 0.01100 -0.00003 0.00038
Xe3 0.00003 -0.00001 0.00003
Xe4 -0.00006 -0.00003 -0.00001
Xe5 -0.00003 0.00003 0.00006
Xe6 -0.00093 -0.00024 -0.00148
Xe7 -0.00002 0.00000 0.00002
Xe8 -0.00335 0.00025 -0.00006
Xe9 -0.00002 -0.00006 0.00008
Xe10 -0.00417 -0.00025 -0.00014
Xe11 -0.00008 -0.00004 0.00000
Xe12 -0.00017 -0.00018 0.00030

Xe2 moved by 0.00000 0.01500 0.00019; energy -115464.664605
O1 -0.00040 0.00176 -0.00040
O2 0.00002 -0.00026 0.00030
O3 -0.00006 -0.00012 0.00023
O4 0.00025 -0.00030 0.00071
O5 -0.00041 -0.00137 -0.00055
O6 -0.00004 0.00050 0.00019
O7 -0.00024 -0.00237 0.00082
O8 0.00004 -0.00053 -0.00004
O9 -0.00035 0.00013 -0.00015
O10 0.00025 0.00003 -0.00005
O11 0.00002 -0.00116 0.00142
O12 -0.00002 0.00055 -0.00010
O13 0.00043 0.00136 0.00056
O14 -0.00008 -0.00126 0.00019
O15 -0.00035 -0.00003 0.00021
O16 0.00015 -0.00033 -0.00001
O17 -0.00018 0.00031 0.00021
O18 0.00000 0.00068 -0.00023
O19 0.00008 0.00242 0.00051
O20 -0.00003 -0.00036 0.00016
O21 -0.00042 -0.00031 0.00004
O22 0.00032 0.00007 -0.00029
O23 -0.00041 0.00007 0.00023
O24 0.00001 0.00050 -0.00018
O25 0.00002 -0.00039 -0.00033
O26 -0.00002 -0.00037 -0.00004
O27 -0.00007 0.00000 -0.00035
O28 0.00026 0.00017 -0.00018
O29 0.00002 -0.00220 -0.00028
O30 0.00005 0.00003 -0.00010
O31 0.00028 -0.00002 -0.00027
O32 0.00010 -0.00109 0.00014
O33 -0.00014 0.00012 -0.00017
O34 0.00033 -0.00005 -0.00013
O35 0.00006 0.00229 -0.00100
O36 0.00001 0.00105 -0.00028
Ti1 0.00022 0.00023 -0.00067
Ti2 0.00046 0.00052 -0.00072
Ti3 0.00014 -0.00038 0.00027
Ti4 0.00006 0.00043 0.00047
Ti5 0.00027 -0.00103 -0.00043
Ti6 0.00017 0.00036 0.00016
Ti7 -0.00002 -0.00072 0.00023
Ti8 -0.00056 0.00071 -0.00039
Ti9 -0.00006 -0.00049 0.00096
Ti10 -0.00012 0.00008 0.00030
Ti11 -0.00009 -0.00026 -0.00017
Ti12 -0.00017 0.00085 0.00019
Xe1 0.00006 -0.00005 -0.00002
Xe2 0.00014 -0.00452 -0.00055
Xe3 0.00003 -0.00001 0.00003
Xe4 0.00004 0.00209 0.00002
Xe5 -0.00003 0.00003 0.00006
Xe6 0.00004 -0.00023 0.00002
Xe7 -0.00002 0.00000 0.00003
Xe8 -0.00015 0.00120 -0.00007
Xe9 -0.00002 -0.00006 0.00008
Xe10 0.00013 0.00124 -0.00006
Xe11 -0.00008 -0.00004 0.00000
Xe12 0.00018 0.00046 -0.00053

Xe2 moved by 0.00000 -0.01500 -0.00019; energy -115464.664604
O1 -0.00015 0.00161 -0.00097
O2 -0.00007 -0.00001 0.00007
O3 -0.00006 -0.00011 0.00022
O4 0.00025 -0.00029 0.00067
O5 -0.00041 -0.00137 -0.00055
O6 -0.00004 0.00049 0.00019
O7 -0.00024 -0.00237 0.00082
O8 -0.00004 -0.00033 0.00021
O9 -0.00035 0.00014 -0.00013
O10 0.00025 0.00005 -0.00004
O11 0.00062 -0.00204 0.00009
O12 -0.00002 0.00057 -0.00009
O13 0.00043 0.00136 0.00056
O14 0.00000 -0.00072 0.00033
O15 -0.00035 -0.00007 0.00022
O16 0.00016 -0.00034 0.00003
O17 -0.00024 0.00040 0.00012
O18 0.00000 0.00067 -0.00022
O19 0.00008 0.00243 0.00052
O20 0.00006 -0.00012 -0.00007
O21 -0.00042 -0.00030 0.00003
O22 0.00032 0.00006 -0.00033
O23 -0.00040 0.00007 0.00023
O24 0.00001 0.00049 -0.00018
O25 0.00003 -0.00033 -0.00032
O26 0.00006 -0.00016 0.00021
O27 -0.00007 0.00001 -0.00032
O28 0.00026 0.00019 -0.00017
O29 0.00002 -0.00221 -0.00028
O30 0.00005 0.00005 -0.00009
O31 0.00027 -0.00001 -0.00025
O32 0.00002 -0.00060 0.00027
O33 -0.00014 0.00008 -0.00016
O34 0.00033 -0.00006 -0.00010
O35 0.00006 0.00230 -0.00100
O36 0.00001 0.00104 -0.00027
Ti1 0.00022 0.00021 -0.00067
Ti2 0.00045 0.00051 -0.00070
Ti3 0.00014 -0.00041 0.00023
Ti4 0.00006 0.00023 0.00046
Ti5 0.00027 -0.00100 -0.00044
Ti6 0.00011 0.00037 0.00017
Ti7 -0.00002 -0.00074 0.00024
Ti8 -0.00054 0.00070 -0.00038
Ti9 -0.00006 -0.00051 0.00094
Ti10 -0.00012 -0.00012 0.00028
Ti11 -0.00009 -0.00021 -0.00018
Ti12 -0.00011 0.00085 0.00021
Xe1 0.00006 -0.00005 -0.00003
Xe2 0.00000 0.00463 0.00029
Xe3 0.00003 -0.00001 0.00003
Xe4 0.00004 -0.00215 -0.00005
Xe5 -0.00003 0.00003 0.00006
Xe6 -0.00014 -0.00011 -0.00020
Xe7 -0.00002 -0.00001 0.00003
Xe8 0.00007 -0.00107 -0.00003
Xe9 -0.00002 -0.00006 0.00008
Xe10 -0.00011 -0.00130 -0.00019
Xe11 -0.00008 -0.00004 0.00000
Xe12 -0.00028 -0.00041 0.00061

Xe2 moved by 0.00112 0.00082 0.01494; energy -115464.664559
O1 -0.00044 0.00198 -0.00038
O2 -0.00008 -0.00002 0.00002
O3 -0.00008 -0.00011 0.00019
O4 0.00025 -0.00020 0.00053
O5 -0.00041 -0.00138 -0.00056
O6 -0.00004 0.00049 0.00016
O7 -0.00024 -0.00237 0.00082
O8 0.00005 -0.00055 -0.00008
O9 -0.00033 0.00014 -0.00017
O10 0.00024 0.00004 -0.00007
O11 -0.00028 -0.00094 0.00225
O12 -0.00002 0.00056 -0.00011
O13 0.00043 0.00137 0.00056
O14 0.00184 -0.00112 0.00285
O15 -0.00040 -0.00005 0.00023
O16 0.00015 -0.00029 -0.00001
O17 -0.00023 0.00039 0.00014
O18 0.00000 0.00069 -0.00025
O19 0.00008 0.00245 0.00052
O20 0.00006 -0.00015 -0.00010
O21 -0.00040 -0.00031 0.00001
O22 0.00032 0.00002 -0.00032
O23 -0.00041 0.00007 0.00023
O24 0.00001 0.00048 -0.00020
O25 0.00001 -0.00036 -0.00033
O26 -0.00004 -0.00041 -0.00011
O27 -0.00009 0.00000 -0.00037
O28 0.00027 0.00018 -0.00018
O29 0.00002 -0.00222 -0.00029
O30 0.00005 0.00004 -0.00012
O31 0.00028 -0.00002 -0.00028
O32 -0.00159 -0.00095 0.00248
O33 -0.00010 0.00011 -0.00015
O34 0.00034 -0.00015 -0.00029
O35 0.00006 0.00230 -0.00100
O36 0.00001 0.00105 -0.00030
Ti1 0.00022 0.00020 -0.00063
Ti2 0.00072 0.00042 -0.00013
Ti3 0.00014 -0.00043 0.00028
Ti4 0.00007 0.00035 0.00046
Ti5 0.00027 -0.00102 -0.00037
Ti6 -0.00010 0.00043 0.00066
Ti7 -0.00002 -0.00069 0.00026
Ti8 -0.00079 0.00064 0.00010
Ti9 -0.00007 -0.00047 0.00099
Ti10 -0.00013 0.00000 0.00030
Ti11 -0.00009 -0.00024 -0.00019
Ti12 0.00013 0.00094 0.00080
Xe1 0.00005 -0.00005 -0.00004
Xe2 -0.00125 -0.00050 -0.01053
Xe3 0.00003 -0.00001 0.00003
Xe4 0.00003 0.00012 0.00004
Xe5 -0.00003 0.00003 0.00005
Xe6 0.00153 -0.00010 0.00203
Xe7 -0.00001 0.00000 0.00001
Xe8 0.00019 0.00005 -0.00010
Xe9 -0.00002 -0.00006 0.00008
Xe10 0.00033 0.00015 -0.00023
Xe11 -0.00008 -0.00004 0.00000
Xe12 -0.00033 -0.00052 0.00082

Xe2 moved by -0.00112 -0.00082 -0.01494; energy -115464.664561
O1 -0.00011 0.00142 -0.00099
O2 0.00003 -0.00025 0.00037
O3 -0.00004 -0.00011 0.00026
O4 0.00024 -0.00039 0.00086
O5 -0.00041 -0.00136 -0.00055
O6 -0.00004 0.00050 0.00022
O7 -0.00024 -0.00236 0.00082
O8 -0.00006 -0.00030 0.00025
O9 -0.00036 0.00014 -0.00011
O10 0.00025 0.00004 -0.00002
O11 0.00088 -0.00224 -0.00068
O12 -0.00002 0.00056 -0.00008
O13 0.00043 0.00135 0.00056
O14 -0.00202 -0.00085 -0.00247
O15 -0.00030 -0.00006 0.00020
O16 0.00016 -0.00039 0.00003
O17 -0.00018 0.00032 0.00019
O18 0.00000 0.00066 -0.00021
O19 0.00009 0.00241 0.00051
O20 -0.00004 -0.00034 0.00019
O21 -0.00043 -0.00031 0.00006
O22 0.00033 0.00012 -0.00029
O23 -0.00040 0.00007 0.00023
O24 0.00001 0.00051 -0.00017
O25 0.00003 -0.00036 -0.00032
O26 0.00008 -0.00011 0.00029
O27 -0.00006 0.00001 -0.00030
O28 0.00026 0.00018 -0.00017
O29 0.00002 -0.00218 -0.00028
O30 0.00005 0.00004 -0.00008
O31 0.00027 0.00000 -0.00024
O32 0.00180 -0.00073 -0.00218
O33 -0.00019 0.00010 -0.00018
O34 0.00032 0.00003 0.00007
O35 0.00006 0.00229 -0.00099
O36 0.00001 0.00104 -0.00024
Ti1 0.00022 0.00025 -0.00071
Ti2 0.00018 0.00061 -0.00131
Ti3 0.00013 -0.00037 0.00022
Ti4 0.00005 0.00032 0.00046
Ti5 0.00027 -0.00101 -0.00050
Ti6 0.00040 0.00030 -0.00036
Ti7 -0.00003 -0.00076 0.00021
Ti8 -0.00030 0.00078 -0.00089
Ti9 -0.00006 -0.00053 0.00091
Ti10 -0.00011 -0.00004 0.00027
Ti11 -0.00008 -0.00023 -0.00016
Ti12 -0.00043 0.00077 -0.00044
Xe1 0.00006 -0.00006 -0.00001
Xe2 0.00136 0.00055 0.01043
Xe3 0.00003 -0.00001 0.00004
Xe4 0.00004 -0.00018 -0.00007
Xe5 -0.00003 0.00002 0.00006
Xe6 -0.00155 -0.00025 -0.00210
Xe7 -0.00002 0.00000 0.00005
Xe8 -0.00027 0.00006 0.00000
Xe9 -0.00002 -0.00007 0.00008
Xe10 -0.00031 -0.00019 -0.00002
Xe11 -0.00008 -0.00004 0.00000
Xe12 0.00023 0.00055 -0.00073

Xe3 moved by 0.01500 0.00000 -0.00007; energy -115464.664561
O1 -0.00027 0.00169 -0.00070
O2 -0.00003 -0.00013 0.00018
O3 -0.00013 -0.00011 0.00022
O4 0.00025 -0.00029 0.00073
O5 -0.00023 -0.00174 0.00006
O6 -0.00006 0.00063 0.00037
O7 -0.00024 -0.00237 0.00083
O8 0.00000 -0.00043 0.00008
O9 -0.00027 0.00014 -0.00015
O10 0.00025 0.00004 -0.00009
O11 0.00032 -0.00161 0.00075
O12 -0.00005 0.00065 -0.00027
O13 0.00054 0.00122 0.00081
O14 -0.00005 -0.00099 0.00025
O15 -0.00040 -0.00005 0.00021
O16 0.00014 -0.00033 0.00001
O17 -0.00021 0.00035 0.00017
O18 0.00088 0.00058 0.00113
O19 0.00008 0.00243 0.00051
O20 0.00002 -0.00024 0.00004
O21 -0.00035 -0.00031 0.00003
O22 0.00033 0.00006 -0.00035
O23 -0.00040 0.00007 0.00023
O24 -0.00001 0.00036 -0.00038
O25 0.00002 -0.00036 -0.00033
O26 0.00002 -0.00026 0.00008
O27 -0.00011 0.00000 -0.00034
O28 0.00027 0.00018 -0.00014
O29 0.00002 -0.00220 -0.00028
O30 0.00002 -0.00005 0.00006
O31 0.00027 -0.00001 -0.00026
O32 0.00006 -0.00084 0.00020
O33 -0.00006 0.00010 -0.00017
O34 0.00031 -0.00006 -0.00012
O35 0.00004 0.00232 -0.00097
O36 0.00087 0.00113 -0.00162
Ti1 0.00022 0.00020 -0.00075
Ti2 0.00049 0.00051 -0.00070
Ti3 0.00021 -0.00049 0.00072
Ti4 0.00003 0.00033 0.00047
Ti5 0.00036 -0.00111 -0.00092
Ti6 0.00014 0.00037 0.00017
Ti7 -0.00002 -0.00071 0.00033
Ti8 -0.00058 0.00071 -0.00038
Ti9 0.00001 -0.00040 0.00051
Ti10 -0.00009 -0.00002 0.00030
Ti11 0.00001 -0.00014 0.00033
Ti12 -0.00015 0.00085 0.00021
Xe1 0.00018 0.00012 0.00020
Xe2 0.00006 0.00005 -0.00009
Xe3 -0.01038 0.00051 0.00016
Xe4 0.00004 -0.00003 -0.00001
Xe5 0.00007 0.00003 0.00006
Xe6 -0.00004 -0.00017 -0.00008
Xe7 0.00076 0.00008 -0.00120
Xe8 -0.00004 0.00006 -0.00005
Xe9 0.00306 -0.00025 0.00004
Xe10 0.00001 -0.00002 -0.00013
Xe11 0.00395 -0.00014 -0.00002
Xe12 -0.00005 0.00003 0.00003

Xe3 moved by -0.01500 0.00000 0.00007; energy -115464.664561
O1 -0.00027 0.00168 -0.00069
O2 -0.00002 -0.00013 0.00019
O3 0.00001 -0.00011 0.00023
O4 0.00025 -0.00030 0.00066
O5 -0.00059 -0.00099 -0.00117
O6 -0.00002 0.00036 0.00000
O7 -0.00024 -0.00237 0.00082
O8 -0.00001 -0.00043 0.00009
O9 -0.00042 0.00014 -0.00014
O10 0.00024 0.00004 -0.00001
O11 0.00032 -0.00160 0.00075
O12 0.00000 0.00048 0.00007
O13 0.00032 0.00150 0.00030
O14 -0.00004 -0.00099 0.00026
O15 -0.00030 -0.00005 0.00022
O16 0.00017 -0.00034 0.00001
O17 -0.00021 0.00035 0.00017
O18 -0.00087 0.00077 -0.00156
O19 0.00008 0.00243 0.00051
O20 0.00001 -0.00024 0.00005
O21 -0.00048 -0.00031 0.00004
O22 0.00032 0.00007 -0.00026
O23 -0.00041 0.00007 0.00023
O24 0.00003 0.00062 0.00002
O25 0.00002 -0.00036 -0.00033
O26 0.00002 -0.00026 0.00009
O27 -0.00004 0.00000 -0.00033
O28 0.00026 0.00018 -0.00021
O29 0.00002 -0.00220 -0.00029
O30 0.00007 0.00013 -0.00026
O31 0.00028 -0.00002 -0.00027
O32 0.00006 -0.00084 0.00021
O33 -0.00022 0.00010 -0.00016
O34 0.00035 -0.00006 -0.00011
O35 0.00008 0.00228 -0.00102
O36 -0.00086 0.00096 0.00111
Ti1 0.00022 0.00024 -0.00059
Ti2 0.00043 0.00052 -0.00072
Ti3 0.00006 -0.00031 -0.00021
Ti4 0.00009 0.00033 0.00045
Ti5 0.00018 -0.00092 0.00007
Ti6 0.00014 0.00036 0.00015
Ti7 -0.00002 -0.00074 0.00013
Ti8 -0.00052 0.00071 -0.00039
Ti9 -0.00014 -0.00060 0.00140
Ti10 -0.00015 -0.00002 0.00028
Ti11 -0.00018 -0.00032 -0.00068
Ti12 -0.00014 0.00085 0.00019
Xe1 -0.00006 -0.00023 -0.00025
Xe2 0.00006 0.00005 -0.00009
Xe3 0.01042 -0.00051 -0.00015
Xe4 0.00004 -0.00003 -0.00001
Xe5 -0.00013 0.00002 0.00005
Xe6 -0.00005 -0.00017 -0.00008
Xe7 -0.00077 -0.00009 0.00122
Xe8 -0.00004 0.00006 -0.00005
Xe9 -0.00311 0.00022 0.00012
Xe10 0.00001 -0.00002 -0.00013
Xe11 -0.00411 -0.00006 0.00003
Xe12 -0.00004 0.00003 0.00003

Xe3 moved by 0.00000 0.01500 0.00019; energy -115464.664604
O1 -0.00027 0.00169 -0.00069
O2 -0.00002 -0.00014 0.00020
O3 -0.00006 -0.00012 0.00023
O4 0.00025 -0.00030 0.00069
O5 -0.00062 -0.00082 -0.00113
O6 -0.00001 0.00041 0.00007
O7 -0.00024 -0.00240 0.00083
O8 0.00000 -0.00042 0.00010
O9 -0.00035 0.00013 -0.00010
O10 0.00025 0.00003 -0.00003
O11 0.00032 -0.00161 0.00075
O12 0.00003 0.00042 0.00002
O13 0.00012 0.00158 -0.00010
O14 -0.00004 -0.00099 0.00026
O15 -0.00035 -0.00005 0.00020
O16 0.00016 -0.00032 0.00002
O17 -0.00021 0.00035 0.00017
O18 -0.00007 0.00044 -0.00030
O19 0.00008 0.00243 0.00052
O20 0.00001 -0.00025 0.00006
O21 -0.00042 -0.00032 0.00004
O22 0.00033 0.00006 -0.00030
O23 -0.00041 0.00007 0.00024
O24 -0.00002 0.00041 -0.00030
O25 0.00002 -0.00036 -0.00032
O26 0.00002 -0.00026 0.00010
O27 -0.00007 0.00001 -0.00031
O28 0.00026 0.00017 -0.00016
O29 0.00002 -0.00221 -0.00028
O30 0.00000 -0.00010 0.00002
O31 0.00028 -0.00001 -0.00027
O32 0.00006 -0.00084 0.00021
O33 -0.00014 0.00011 -0.00016
O34 0.00033 -0.00004 -0.00011
O35 0.00009 0.00225 -0.00104
O36 0.00007 0.00080 -0.00036
Ti1 0.00022 0.00033 -0.00068
Ti2 0.00046 0.00053 -0.00072
Ti3 0.00013 -0.00037 0.00019
Ti4 0.00006 0.00035 0.00044
Ti5 0.00031 -0.00105 -0.00048
Ti6 0.00014 0.00035 0.00014
Ti7 -0.00003 -0.00062 0.00022
Ti8 -0.00055 0.00071 -0.00040
Ti9 -0.00005 -0.00047 0.00090
Ti10 -0.00012 0.00000 0.00026
Ti11 -0.00013 -0.00027 -0.00023
Ti12 -0.00014 0.00083 0.00018
Xe1 0.00026 0.00030 0.00042
Xe2 0.00006 0.00005 -0.00010
Xe3 0.00056 -0.00472 0.00127
Xe4 0.00004 -0.00003 -0.00001
Xe5 -0.00004 0.00211 0.00010
Xe6 -0.00005 -0.00017 -0.00008
Xe7 0.00004 -0.00004 -0.00004
Xe8 -0.00004 0.00006 -0.00005
Xe9 -0.00021 0.00105 0.00009
Xe10 0.00001 -0.00002 -0.00013
Xe11 -0.00017 0.00119 -0.00006
Xe12 -0.00004 0.00003 0.00003

Xe3 moved by 0.00000 -0.01500 -0.00019; energy -115464.664604
O1 -0.00027 0.00169 -0.00069
O2 -0.00002 -0.00012 0.00018
O3 -0.00006 -0.00010 0.00021
O4 0.00025 -0.00029 0.00069
O5 -0.00020 -0.00192 0.00002
O6 -0.00007 0.00058 0.00031
O7 -0.00024 -0.00234 0.00082
O8 0.00000 -0.00043 0.00007
O9 -0.00034 0.00014 -0.00018
O10 0.00024 0.00005 -0.00006
O11 0.00032 -0.00161 0.00075
O12 -0.00007 0.00070 -0.00022
O13 0.00073 0.00115 0.00119
O14 -0.00004 -0.00099 0.00025
O15 -0.00035 -0.00006 0.00023
O16 0.00015 -0.00035 0.00000
O17 -0.00021 0.00035 0.00017
O18 0.00006 0.00091 -0.00016
O19 0.00008 0.00243 0.00051
O20 0.00001 -0.00023 0.00004
O21 -0.00042 -0.00030 0.00003
O22 0.00032 0.00007 -0.00031
O23 -0.00040 0.00007 0.00022
O24 0.00004 0.00058 -0.00006
O25 0.00002 -0.00036 -0.00033
O26 0.00002 -0.00027 0.00007
O27 -0.00007 0.00000 -0.00036
O28 0.00027 0.00019 -0.00019
O29 0.00002 -0.00220 -0.00029
O30 0.00010 0.00018 -0.00022
O31 0.00027 -0.00001 -0.00026
O32 0.00006 -0.00085 0.00019
O33 -0.00014 0.00009 -0.00017
O34 0.00033 -0.00008 -0.00012
O35 0.00003 0.00235 -0.00095
O36 -0.00005 0.00129 -0.00020
Ti1 0.00022 0.00012 -0.00066
Ti2 0.00046 0.00050 -0.00070
Ti3 0.00015 -0.00043 0.00030
Ti4 0.00006 0.00032 0.00049
Ti5 0.00023 -0.00099 -0.00039
Ti6 0.00014 0.00038 0.00019
Ti7 -0.00002 -0.00083 0.00024
Ti8 -0.00055 0.00071 -0.00037
Ti9 -0.00007 -0.00053 0.00099
Ti10 -0.00012 -0.00003 0.00032
Ti11 -0.00004 -0.00020 -0.00013
Ti12 -0.00014 0.00088 0.00022
Xe1 -0.00015 -0.00041 -0.00048
Xe2 0.00006 0.00005 -0.00009
Xe3 -0.00047 0.00469 -0.00113
Xe4 0.00004 -0.00003 -0.00001
Xe5 -0.00003 -0.00206 0.00002
Xe6 -0.00004 -0.00018 -0.00008
Xe7 -0.00008 0.00003 0.00010
Xe8 -0.00004 0.00006 -0.00005
Xe9 0.00017 -0.00116 0.00007
Xe10 0.00001 -0.00002 -0.00013
Xe11 0.00001 -0.00129 0.00006
Xe12 -0.00004 0.00003 0.00003

Xe3 moved by 0.00112 0.00082 0.01494; energy -115464.664565
O1 -0.00027 0.00168 -0.00069
O2 -0.00002 -0.00014 0.00017
O3 -0.00007 -0.00011 0.00020
O4 0.00026 -0.00030 0.00066
O5 0.00012 -0.00225 0.00078
O6 0.00001 0.00036 0.00003
O7 -0.00023 -0.00236 0.00082
O8 0.00000 -0.00043 0.00006
O9 -0.00034 0.00023 -0.00031
O10 0.00023 0.00004 -0.00008
O11 0.00032 -0.00160 0.00075
O12 -0.00008 0.00066 -0.00027
O13 0.00074 0.00102 0.00125
O14 -0.00004 -0.00097 0.00024
O15 -0.00035 0.00000 0.00019
O16 0.00011 -0.00033 0.00002
O17 -0.00021 0.00035 0.00017
O18 0.00187 0.00046 0.00233
O19 0.00008 0.00242 0.00051
O20 0.00001 -0.00025 0.00003
O21 -0.00041 -0.00031 0.00003
O22 0.00031 0.00006 -0.00035
O23 -0.00040 0.00007 0.00023
O24 -0.00004 0.00034 -0.00037
O25 0.00002 -0.00035 -0.00033
O26 0.00002 -0.00027 0.00007
O27 -0.00008 -0.00004 -0.00035
O28 0.00028 0.00018 -0.00021
O29 0.00002 -0.00219 -0.00030
O30 0.00010 0.00013 -0.00025
O31 0.00027 -0.00001 -0.00026
O32 0.00006 -0.00084 0.00017
O33 -0.00014 0.00001 -0.00034
O34 0.00038 -0.00005 -0.00010
O35 0.00009 0.00225 -0.00102
O36 -0.00173 0.00085 0.00212
Ti1 0.00023 0.00024 -0.00067
Ti2 0.00046 0.00049 -0.00067
Ti3 0.00040 -0.00048 0.00082
Ti4 0.00006 0.00031 0.00050
Ti5 0.00002 -0.00093 0.00010
Ti6 0.00014 0.00036 0.00023
Ti7 -0.00003 -0.00071 0.00025
Ti8 -0.00055 0.00074 -0.00034
Ti9 -0.00031 -0.00057 0.00146
Ti10 -0.00012 0.00002 0.00032
Ti11 0.00018 -0.00014 0.00042
Ti12 -0.00014 0.00085 0.00019
Xe1 0.00033 0.00041 0.00065
Xe2 0.00006 0.00005 -0.00010
Xe3 -0.00062 0.00109 -0.01002
Xe4 0.00004 -0.00003 -0.00002
Xe5 -0.00002 0.00016 0.00011
Xe6 -0.00005 -0.00017 -0.00011
Xe7 -0.00118 -0.00010 0.00154
Xe8 -0.00004 0.00006 -0.00005
Xe9 0.00019 0.00003 0.00003
Xe10 0.00001 -0.00002 -0.00013
Xe11 0.00019 -0.00004 -0.00010
Xe12 -0.00004 0.00003 0.00002

Xe3 moved by -0.00112 -0.00082 -0.01494; energy -115464.664564
O1 -0.00027 0.00170 -0.00070
O2 -0.00002 -0.00013 0.00021
O3 -0.00006 -0.00011 0.00025
O4 0.00023 -0.00029 0.00073
O5 -0.00097 -0.00045 -0.00195
O6 -0.00009 0.00063 0.00035
O7 -0.00025 -0.00238 0.00083
O8 0.00000 -0.00042 0.00012
O9 -0.00035 0.00005 0.00002
O10 0.00026 0.00004 -0.00001
O11 0.00032 -0.00162 0.00075
O12 0.00003 0.00046 0.00008
O13 0.00011 0.00172 -0.00016
O14 -0.00004 -0.00101 0.00027
O15 -0.00035 -0.00010 0.00024
O16 0.00020 -0.00034 0.00000
O17 -0.00021 0.00036 0.00017
O18 -0.00178 0.00088 -0.00267
O19 0.00008 0.00244 0.00052
O20 0.00001 -0.00024 0.00007
O21 -0.00042 -0.00030 0.00004
O22 0.00034 0.00007 -0.00027
O23 -0.00041 0.00007 0.00023
O24 0.00006 0.00065 0.00001
O25 0.00003 -0.00036 -0.00032
O26 0.00002 -0.00025 0.00010
O27 -0.00007 0.00005 -0.00032
O28 0.00025 0.00018 -0.00015
O29 0.00002 -0.00222 -0.00027
O30 0.00000 -0.00005 0.00005
O31 0.00028 -0.00002 -0.00026
O32 0.00006 -0.00085 0.00023
O33 -0.00015 0.00019 0.00001
O34 0.00029 -0.00006 -0.00013
O35 0.00003 0.00234 -0.00097
O36 0.00166 0.00123 -0.00256
Ti1 0.00021 0.00021 -0.00067
Ti2 0.00046 0.00054 -0.00074
Ti3 -0.00012 -0.00032 -0.00030
Ti4 0.00006 0.00036 0.00043
Ti5 0.00051 -0.00110 -0.00095
Ti6 0.00014 0.00037 0.00010
Ti7 -0.00001 -0.00075 0.00022
Ti8 -0.00055 0.00068 -0.00043
Ti9 0.00017 -0.00043 0.00045
Ti10 -0.00012 -0.00005 0.00026
Ti11 -0.00034 -0.00033 -0.00075
Ti12 -0.00014 0.00086 0.00021
Xe1 -0.00023 -0.00054 -0.00074
Xe2 0.00006 0.00005 -0.00009
Xe3 0.00066 -0.00113 0.01000
Xe4 0.00004 -0.00003 -0.00001
Xe5 -0.00005 -0.00010 0.00000
Xe6 -0.00004 -0.00017 -0.00006
Xe7 0.00121 0.00010 -0.00155
Xe8 -0.00004 0.00006 -0.00005
Xe9 -0.00022 -0.00017 0.00013
Xe10 0.00001 -0.00002 -0.00012
Xe11 -0.00035 -0.00003 0.00010
Xe12 -0.00005 0.00003 0.00004

Xe4 moved by 0.01500 0.00000 -0.00007; energy -115464.664579
O1 -0.00005 0.00184 -0.00109
O2 0.00048 0.00012 0.00077
O3 -0.00007 -0.00012 0.00020
O4 0.00027 -0.00029 0.00069
O5 -0.00041 -0.00137 -0.00055
O6 -0.00004 0.00050 0.00019
O7 -0.00024 -0.00237 0.00082
O8 0.00042 -0.00021 -0.00041
O9 -0.00035 0.00013 -0.00012
O10 0.00016 0.00004 -0.00005
O11 0.00032 -0.00143 0.00069
O12 -0.00003 0.00056 -0.00010
O13 0.00043 0.00136 0.00056
O14 -0.00003 -0.00099 0.00019
O15 -0.00034 -0.00005 0.00021
O16 0.00016 -0.00034 0.00001
O17 -0.00001 0.00038 0.00038
O18 0.00000 0.00067 -0.00023
O19 0.00008 0.00243 0.00052
O20 0.00052 -0.00051 -0.00059
O21 -0.00042 -0.00029 0.00006
O22 0.00033 0.00007 -0.00031
O23 -0.00039 0.00007 0.00022
O24 0.00001 0.00049 -0.00018
O25 0.00067 -0.00034 0.00039
O26 0.00045 -0.00048 0.00054
O27 -0.00008 0.00002 -0.00036
O28 0.00033 0.00018 -0.00017
O29 0.00002 -0.00221 -0.00028
O30 0.00005 0.00004 -0.00010
O31 0.00027 -0.00001 -0.00027
O32 0.00007 -0.00085 0.00026
O33 -0.00013 0.00010 -0.00016
O34 0.00036 -0.00006 -0.00011
O35 0.00006 0.00230 -0.00100
O36 0.00001 0.00104 -0.00027
Ti1 0.00020 0.00022 -0.00067
Ti2 0.00045 0.00061 -0.00055
Ti3 0.00015 -0.00040 0.00025
Ti4 0.00022 0.00035 -0.00017
Ti5 0.00027 -0.00102 -0.00043
Ti6 0.00013 0.00049 0.00002
Ti7 -0.00001 -0.00073 0.00023
Ti8 -0.00056 0.00059 -0.00055
Ti9 -0.00008 -0.00050 0.00095
Ti10 0.00002 -0.00003 0.00088
Ti11 -0.00008 -0.00023 -0.00018
Ti12 -0.00015 0.00075 0.00034
Xe1 0.00006 -0.00005 -0.00002
Xe2 0.00016 0.00004 -0.00010
Xe3 0.00003 -0.00001 0.00003
Xe4 -0.00808 -0.00009 0.00026
Xe5 -0.00003 0.00003 0.00006
Xe6 -0.00006 -0.00016 -0.00010
Xe7 -0.00002 -0.00001 0.00003
Xe8 0.00242 -0.00002 -0.00005
Xe9 -0.00002 -0.00006 0.00008
Xe10 0.00216 0.00005 -0.00013
Xe11 -0.00008 -0.00004 0.00000
Xe12 0.00013 -0.00027 -0.00052

Xe4 moved by -0.01500 0.00000 0.00007; energy -115464.664578
O1 -0.00048 0.00153 -0.00029
O2 -0.00053 -0.00039 -0.00041
O3 -0.00005 -0.00010 0.00024
O4 0.00022 -0.00030 0.00069
O5 -0.00041 -0.00137 -0.00055
O6 -0.00004 0.00050 0.00019
O7 -0.00024 -0.00237 0.00082
O8 -0.00043 -0.00064 0.00056
O9 -0.00034 0.00015 -0.00016
O10 0.00033 0.00004 -0.00005
O11 0.00032 -0.00178 0.00081
O12 -0.00002 0.00056 -0.00010
O13 0.00043 0.00136 0.00056
O14 -0.00006 -0.00099 0.00032
O15 -0.00036 -0.00005 0.00022
O16 0.00015 -0.00033 0.00001
O17 -0.00040 0.00033 -0.00003
O18 0.00000 0.00067 -0.00023
O19 0.00009 0.00242 0.00051
O20 -0.00048 0.00002 0.00066
O21 -0.00041 -0.00032 0.00001
O22 0.00031 0.00006 -0.00031
O23 -0.00042 0.00007 0.00024
O24 0.00001 0.00049 -0.00018
O25 -0.00059 -0.00037 -0.00101
O26 -0.00042 -0.00004 -0.00038
O27 -0.00007 -0.00001 -0.00031
O28 0.00020 0.00018 -0.00018
O29 0.00002 -0.00220 -0.00028
O30 0.00005 0.00004 -0.00010
O31 0.00028 -0.00002 -0.00025
O32 0.00005 -0.00084 0.00015
O33 -0.00015 0.00010 -0.00017
O34 0.00030 -0.00006 -0.00011
O35 0.00006 0.00230 -0.00100
O36 0.00000 0.00105 -0.00027
Ti1 0.00023 0.00023 -0.00067
Ti2 0.00046 0.00042 -0.00087
Ti3 0.00012 -0.00040 0.00025
Ti4 -0.00009 0.00032 0.00108
Ti5 0.00027 -0.00102 -0.00043
Ti6 0.00015 0.00025 0.00030
Ti7 -0.00004 -0.00073 0.00023
Ti8 -0.00054 0.00082 -0.00022
Ti9 -0.00005 -0.00050 0.00095
Ti10 -0.00026 0.00000 -0.00032
Ti11 -0.00009 -0.00023 -0.00018
Ti12 -0.00013 0.00096 0.00005
Xe1 0.00006 -0.00005 -0.00002
Xe2 -0.00004 0.00005 -0.00008
Xe3 0.00003 -0.00001 0.00003
Xe4 0.00812 0.00005 -0.00024
Xe5 -0.00003 0.00003 0.00006
Xe6 -0.00003 -0.00018 -0.00006
Xe7 -0.00002 0.00000 0.00003
Xe8 -0.00249 0.00004 -0.00005
Xe9 -0.00002 -0.00006 0.00008
Xe10 -0.00214 -0.00001 -0.00012
Xe11 -0.00008 -0.00004 0.00000
Xe12 -0.00022 0.00034 0.00058

Xe4 moved by 0.00000 0.01500 0.00019; energy -115464.664594
O1 0.00011 0.00178 -0.00122
O2 0.00040 0.00023 0.00069
O3 -0.00007 -0.00011 0.00023
O4 0.00025 -0.00032 0.00065
O5 -0.00041 -0.00137 -0.00055
O6 -0.00004 0.00050 0.00019
O7 -0.00024 -0.00237 0.00082
O8 0.00040 -0.00002 -0.00038
O9 -0.00035 0.00014 -0.00015
O10 0.00025 0.00003 -0.00005
O11 0.00029 -0.00125 0.00064
O12 -0.00002 0.00055 -0.00010
O13 0.00043 0.00136 0.00056
O14 -0.00005 -0.00102 0.00025
O15 -0.00035 -0.00006 0.00021
O16 0.00016 -0.00033 0.00001
O17 -0.00013 0.00033 0.00021
O18 0.00000 0.00068 -0.00023
O19 0.00008 0.00243 0.00051
O20 -0.00042 0.00013 0.00058
O21 -0.00041 -0.00031 0.00004
O22 0.00032 0.00007 -0.00031
O23 -0.00040 0.00007 0.00023
O24 0.00001 0.00050 -0.00018
O25 -0.00002 -0.00030 -0.00030
O26 -0.00037 0.00013 -0.00036
O27 -0.00007 0.00000 -0.00034
O28 0.00026 0.00024 -0.00018
O29 0.00002 -0.00220 -0.00028
O30 0.00005 0.00004 -0.00010
O31 0.00028 -0.00001 -0.00023
O32 0.00006 -0.00087 0.00020
O33 -0.00014 0.00010 -0.00017
O34 0.00033 -0.00008 -0.00008
O35 0.00006 0.00230 -0.00100
O36 0.00001 0.00105 -0.00027
Ti1 0.00022 0.00022 -0.00066
Ti2 0.00050 0.00055 -0.00059
Ti3 0.00014 -0.00039 0.00026
Ti4 0.00005 0.00011 0.00048
Ti5 0.00027 -0.00100 -0.00043
Ti6 0.00018 0.00040 0.00004
Ti7 -0.00002 -0.00072 0.00023
Ti8 -0.00060 0.00074 -0.00026
Ti9 -0.00006 -0.00051 0.00094
Ti10 -0.00011 -0.00024 0.00030
Ti11 -0.00009 -0.00025 -0.00018
Ti12 -0.00018 0.00089 0.00008
Xe1 0.00006 -0.00005 -0.00003
Xe2 0.00006 0.00218 -0.00006
Xe3 0.00003 -0.00001 0.00003
Xe4 -0.00003 -0.00602 -0.00057
Xe5 -0.00003 0.00003 0.00006
Xe6 -0.00003 -0.00024 -0.00007
Xe7 -0.00002 0.00000 0.00003
Xe8 -0.00012 0.00099 -0.00004
Xe9 -0.00002 -0.00006 0.00008
Xe10 0.00008 0.00086 -0.00010
Xe11 -0.00008 -0.00004 0.00000
Xe12 -0.00036 0.00047 0.00087

Xe4 moved by 0.00000 -0.01500 -0.00019; energy -115464.664595
O1 -0.00066 0.00159 -0.00015
O2 -0.00045 -0.00050 -0.00032
O3 -0.00005 -0.00011 0.00021
O4 0.00025 -0.00027 0.00074
O5 -0.00041 -0.00137 -0.00055
O6 -0.00004 0.00049 0.00019
O7 -0.00024 -0.00237 0.00082
O8 -0.00040 -0.00083 0.00055
O9 -0.00034 0.00014 -0.00013
O10 0.00025 0.00006 -0.00005
O11 0.00035 -0.00197 0.00086
O12 -0.00002 0.00057 -0.00010
O13 0.00043 0.00136 0.00056
O14 -0.00004 -0.00096 0.00026
O15 -0.00035 -0.00005 0.00022
O16 0.00015 -0.00034 0.00001
O17 -0.00028 0.00038 0.00012
O18 0.00000 0.00067 -0.00023
O19 0.00008 0.00243 0.00052
O20 0.00045 -0.00062 -0.00050
O21 -0.00043 -0.00031 0.00003
O22 0.00032 0.00006 -0.00030
O23 -0.00041 0.00007 0.00023
O24 0.00001 0.00049 -0.00018
O25 0.00006 -0.00042 -0.00036
O26 0.00041 -0.00065 0.00052
O27 -0.00008 0.00001 -0.00033
O28 0.00026 0.00012 -0.00017
O29 0.00002 -0.00220 -0.00029
O30 0.00005 0.00004 -0.00010
O31 0.00028 -0.00002 -0.00029
O32 0.00006 -0.00082 0.00021
O33 -0.00014 0.00010 -0.00016
O34 0.00033 -0.00003 -0.00015
O35 0.00006 0.00229 -0.00099
O36 0.00001 0.00104 -0.00027
Ti1 0.00022 0.00023 -0.00068
Ti2 0.00041 0.00048 -0.00084
Ti3 0.00014 -0.00041 0.00024
Ti4 0.00008 0.00056 0.00045
Ti5 0.00027 -0.00103 -0.00044
Ti6 0.00011 0.00033 0.00028
Ti7 -0.00002 -0.00073 0.00024
Ti8 -0.00051 0.00067 -0.00052
Ti9 -0.00006 -0.00049 0.00095
Ti10 -0.00014 0.00020 0.00027
Ti11 -0.00009 -0.00022 -0.00018
Ti12 -0.00011 0.00082 0.00031
Xe1 0.00006 -0.00005 -0.00002
Xe2 0.00005 -0.00207 -0.00012
Xe3 0.00003 -0.00001 0.00003
Xe4 0.00012 0.00596 0.00054
Xe5 -0.00003 0.00003 0.00006
Xe6 -0.00006 -0.00010 -0.00010
Xe7 -0.00002 0.00000 0.00002
Xe8 0.00005 -0.00090 -0.00006
Xe9 -0.00002 -0.00006 0.00008
Xe10 -0.00005 -0.00088 -0.00015
Xe11 -0.00008 -0.00004 0.00000
Xe12 0.00026 -0.00040 -0.00079

Xe4 moved by 0.00112 0.00082 0.01494; energy -115464.664570
O1 -0.00082 0.00147 0.00009
O2 0.00101 0.00055 0.00138
O3 -0.00008 -0.00015 0.00021
O4 0.00025 -0.00034 0.00066
O5 -0.00041 -0.00138 -0.00056
O6 -0.00004 0.00048 0.00019
O7 -0.00024 -0.00238 0.00082
O8 -0.00081 -0.00099 0.00100
O9 -0.00033 0.00018 -0.00015
O10 0.00024 0.00004 -0.00010
O11 0.00036 -0.00205 0.00091
O12 -0.00002 0.00056 -0.00010
O13 0.00043 0.00136 0.00056
O14 -0.00004 -0.00099 0.00013
O15 -0.00035 -0.00005 0.00023
O16 0.00016 -0.00035 0.00003
O17 0.00006 0.00033 0.00046
O18 0.00000 0.00070 -0.00022
O19 0.00008 0.00245 0.00051
O20 -0.00098 0.00043 0.00123
O21 -0.00040 -0.00035 0.00002
O22 0.00032 0.00008 -0.00029
O23 -0.00042 0.00007 0.00022
O24 0.00001 0.00047 -0.00017
O25 0.00085 -0.00024 0.00050
O26 0.00087 -0.00083 0.00102
O27 -0.00009 0.00004 -0.00035
O28 0.00027 0.00019 -0.00019
O29 0.00002 -0.00222 -0.00029
O30 0.00005 0.00004 -0.00010
O31 0.00026 0.00001 -0.00037
O32 0.00006 -0.00084 0.00008
O33 -0.00014 0.00010 -0.00015
O34 0.00033 -0.00002 -0.00013
O35 0.00006 0.00231 -0.00100
O36 0.00001 0.00106 -0.00027
Ti1 0.00022 0.00025 -0.00066
Ti2 0.00052 0.00056 -0.00052
Ti3 0.00014 -0.00044 0.00024
Ti4 -0.00007 0.00029 0.00103
Ti5 0.00027 -0.00101 -0.00046
Ti6 0.00010 0.00033 0.00029
Ti7 -0.00002 -0.00068 0.00022
Ti8 -0.00061 0.00074 -0.00021
Ti9 -0.00007 -0.00053 0.00096
Ti10 0.00003 -0.00006 0.00090
Ti11 -0.00009 -0.00024 -0.00022
Ti12 -0.00010 0.00081 0.00034
Xe1 0.00006 -0.00005 -0.00004
Xe2 0.00005 0.00020 -0.00004
Xe3 0.00003 -0.00001 0.00003
Xe4 -0.00036 -0.00080 -0.00913
Xe5 -0.00003 0.00003 0.00005
Xe6 -0.00007 -0.00015 -0.00012
Xe7 -0.00002 0.00000 0.00003
Xe8 0.00014 0.00011 -0.00004
Xe9 -0.00002 -0.00006 0.00008
Xe10 0.00017 0.00005 -0.00010
Xe11 -0.00008 -0.00004 0.00000
Xe12 -0.00061 0.00089 0.00161

Xe4 moved by -0.00112 -0.00082 -0.01494; energy -115464.664570
O1 0.00026 0.00189 -0.00144
O2 -0.00111 -0.00085 -0.00107
O3 -0.00004 -0.00007 0.00023
O4 0.00025 -0.00025 0.00072
O5 -0.00041 -0.00137 -0.00055
O6 -0.00004 0.00052 0.00019
O7 -0.00024 -0.00236 0.00082
O8 0.00084 0.00016 -0.00087
O9 -0.00036 0.00010 -0.00012
O10 0.00025 0.00005 0.00000
O11 0.00028 -0.00118 0.00060
O12 -0.00002 0.00056 -0.00010
O13 0.00043 0.00136 0.00056
O14 -0.00005 -0.00099 0.00039
O15 -0.00035 -0.00005 0.00020
O16 0.00016 -0.00032 -0.00001
O17 -0.00046 0.00038 -0.00011
O18 0.00000 0.00065 -0.00024
O19 0.00008 0.00241 0.00052
O20 0.00106 -0.00096 -0.00119
O21 -0.00044 -0.00027 0.00005
O22 0.00032 0.00005 -0.00033
O23 -0.00039 0.00007 0.00024
O24 0.00001 0.00052 -0.00019
O25 -0.00076 -0.00046 -0.00112
O26 -0.00087 0.00034 -0.00090
O27 -0.00006 -0.00004 -0.00032
O28 0.00026 0.00017 -0.00016
O29 0.00002 -0.00219 -0.00027
O30 0.00005 0.00004 -0.00009
O31 0.00029 -0.00004 -0.00016
O32 0.00006 -0.00084 0.00033
O33 -0.00015 0.00010 -0.00018
O34 0.00033 -0.00010 -0.00010
O35 0.00006 0.00229 -0.00099
O36 0.00001 0.00103 -0.00028
Ti1 0.00022 0.00020 -0.00068
Ti2 0.00039 0.00047 -0.00090
Ti3 0.00014 -0.00035 0.00026
Ti4 0.00020 0.00038 -0.00012
Ti5 0.00027 -0.00102 -0.00041
Ti6 0.00018 0.00040 0.00003
Ti7 -0.00002 -0.00078 0.00025
Ti8 -0.00049 0.00068 -0.00056
Ti9 -0.00006 -0.00047 0.00094
Ti10 -0.00028 0.00003 -0.00035
Ti11 -0.00009 -0.00023 -0.00013
Ti12 -0.00018 0.00089 0.00005
Xe1 0.00006 -0.00005 -0.00001
Xe2 0.00006 -0.00011 -0.00015
Xe3 0.00003 -0.00001 0.00004
Xe4 0.00044 0.00073 0.00921
Xe5 -0.00003 0.00003 0.00006
Xe6 -0.00002 -0.00019 -0.00004
Xe7 -0.00002 -0.00001 0.00003
Xe8 -0.00021 0.00001 -0.00005
Xe9 -0.00002 -0.00006 0.00008
Xe10 -0.00015 -0.00010 -0.00015
Xe11 -0.00008 -0.00004 0.00000
Xe12 0.00049 -0.00079 -0.00148

Xe5 moved by 0.01500 0.00000 -0.00007; energy -115464.664570
O1 -0.00027 0.00169 -0.00069
O2 -0.00003 -0.00013 0.00019
O3 -0.00015 -0.00011 0.00022
O4 0.00024 -0.00031 0.00072
O5 -0.00036 -0.00124 -0.00050
O6 0.00040 0.00071 -0.00026
O7 0.00086 -0.00272 -0.00048
O8 0.00000 -0.00043 0.00009
O9 -0.00033 0.00014 -0.00014
O10 0.00024 0.00003 -0.00006
O11 0.00032 -0.00161 0.00075
O12 0.00064 0.00094 0.00079
O13 0.00050 0.00148 0.00087
O14 -0.00004 -0.00099 0.00026
O15 -0.00034 -0.00005 0.00022
O16 0.00017 -0.00033 0.00001
O17 -0.00021 0.00035 0.00017
O18 0.00001 0.00069 -0.00030
O19 0.00009 0.00243 0.00052
O20 0.00001 -0.00024 0.00005
O21 -0.00034 -0.00031 0.00004
O22 0.00032 0.00008 -0.00033
O23 -0.00040 0.00007 0.00022
O24 0.00046 0.00027 0.00027
O25 0.00002 -0.00036 -0.00032
O26 0.00002 -0.00026 0.00009
O27 -0.00004 0.00000 -0.00033
O28 0.00025 0.00020 -0.00016
O29 0.00002 -0.00221 -0.00028
O30 0.00071 -0.00034 -0.00100
O31 0.00027 -0.00001 -0.00026
O32 0.00006 -0.00084 0.00020
O33 -0.00011 0.00010 -0.00016
O34 0.00034 -0.00006 -0.00011
O35 0.00016 0.00264 -0.00120
O36 0.00002 0.00103 -0.00021
Ti1 0.00038 0.00025 -0.00137
Ti2 0.00047 0.00051 -0.00071
Ti3 0.00013 -0.00030 0.00043
Ti4 0.00005 0.00033 0.00046
Ti5 0.00026 -0.00089 -0.00057
Ti6 0.00014 0.00036 0.00016
Ti7 0.00014 -0.00074 0.00092
Ti8 -0.00057 0.00071 -0.00039
Ti9 -0.00007 -0.00060 0.00076
Ti10 -0.00012 -0.00002 0.00029
Ti11 -0.00010 -0.00036 -0.00003
Ti12 -0.00014 0.00085 0.00020
Xe1 0.00025 -0.00036 0.00052
Xe2 0.00006 0.00005 -0.00009
Xe3 0.00013 -0.00001 0.00004
Xe4 0.00004 -0.00003 -0.00001
Xe5 -0.00914 -0.00017 0.00068
Xe6 -0.00004 -0.00017 -0.00008
Xe7 -0.00003 0.00000 0.00005
Xe8 -0.00004 0.00006 -0.00005
Xe9 0.00290 0.00017 0.00007
Xe10 0.00001 -0.00002 -0.00013
Xe11 0.00192 0.00000 -0.00001
Xe12 -0.00005 0.00003 0.00003

Xe5 moved by -0.01500 0.00000 0.00007; energy -115464.664571
O1 -0.00027 0.00169 -0.00069
O2 -0.00002 -0.00013 0.00019
O3 0.00003 -0.00011 0.00022
O4 0.00025 -0.00028 0.00066
O5 -0.00046 -0.00151 -0.00060
O6 -0.00049 0.00028 0.00066
O7 -0.00131 -0.00203 0.00208
O8 -0.00001 -0.00043 0.00009
O9 -0.00037 0.00014 -0.00014
O10 0.00026 0.00006 -0.00003
O11 0.00032 -0.00161 0.00075
O12 -0.00068 0.00018 -0.00096
O13 0.00037 0.00125 0.00024
O14 -0.00004 -0.00099 0.00025
O15 -0.00035 -0.00005 0.00022
O16 0.00015 -0.00034 0.00001
O17 -0.00021 0.00035 0.00017
O18 -0.00001 0.00066 -0.00016
O19 0.00008 0.00242 0.00051
O20 0.00001 -0.00024 0.00005
O21 -0.00049 -0.00031 0.00003
O22 0.00033 0.00005 -0.00028
O23 -0.00040 0.00007 0.00024
O24 -0.00043 0.00072 -0.00062
O25 0.00002 -0.00036 -0.00033
O26 0.00002 -0.00026 0.00008
O27 -0.00010 0.00000 -0.00034
O28 0.00027 0.00016 -0.00020
O29 0.00002 -0.00220 -0.00028
O30 -0.00062 0.00043 0.00083
O31 0.00028 -0.00001 -0.00027
O32 0.00006 -0.00084 0.00020
O33 -0.00017 0.00010 -0.00017
O34 0.00032 -0.00006 -0.00012
O35 -0.00004 0.00196 -0.00080
O36 0.00000 0.00106 -0.00034
Ti1 0.00005 0.00020 0.00005
Ti2 0.00044 0.00051 -0.00071
Ti3 0.00014 -0.00049 0.00007
Ti4 0.00007 0.00033 0.00047
Ti5 0.00028 -0.00115 -0.00029
Ti6 0.00014 0.00037 0.00016
Ti7 -0.00019 -0.00071 -0.00043
Ti8 -0.00053 0.00071 -0.00038
Ti9 -0.00006 -0.00039 0.00114
Ti10 -0.00013 -0.00002 0.00029
Ti11 -0.00007 -0.00011 -0.00032
Ti12 -0.00014 0.00085 0.00020
Xe1 -0.00013 0.00026 -0.00057
Xe2 0.00006 0.00005 -0.00009
Xe3 -0.00007 0.00000 0.00003
Xe4 0.00004 -0.00003 -0.00001
Xe5 0.00904 0.00024 -0.00061
Xe6 -0.00005 -0.00017 -0.00008
Xe7 0.00000 -0.00001 0.00001
Xe8 -0.00004 0.00006 -0.00005
Xe9 -0.00295 -0.00040 0.00009
Xe10 0.00001 -0.00002 -0.00013
Xe11 -0.00208 0.00000 0.00001
Xe12 -0.00004 0.00003 0.00003

Xe5 moved by 0.00000 0.01500 0.00019; energy -115464.664594
O1 -0.00027 0.00169 -0.00069
O2 -0.00002 -0.00014 0.00018
O3 -0.00006 -0.00013 0.00022
O4 0.00024 -0.00030 0.00068
O5 -0.00032 -0.00104 -0.00044
O6 0.00040 0.00097 -0.00032
O7 -0.00028 -0.00236 0.00081
O8 0.00000 -0.00042 0.00007
O9 -0.00035 0.00011 -0.00020
O10 0.00023 0.00004 -0.00004
O11 0.00032 -0.00161 0.00075
O12 0.00051 0.00094 0.00057
O13 0.00063 0.00153 0.00119
O14 -0.00004 -0.00099 0.00025
O15 -0.00035 -0.00005 0.00021
O16 0.00015 -0.00034 0.00000
O17 -0.00021 0.00035 0.00017
O18 -0.00001 0.00065 -0.00024
O19 0.00008 0.00242 0.00051
O20 0.00001 -0.00025 0.00004
O21 -0.00042 -0.00024 0.00000
O22 0.00033 0.00006 -0.00032
O23 -0.00040 0.00007 0.00023
O24 -0.00042 0.00094 -0.00066
O25 0.00002 -0.00036 -0.00033
O26 0.00002 -0.00025 0.00008
O27 -0.00007 0.00002 -0.00034
O28 0.00028 0.00018 -0.00017
O29 0.00002 -0.00219 -0.00029
O30 -0.00050 0.00043 0.00061
O31 0.00027 -0.00001 -0.00026
O32 0.00006 -0.00084 0.00019
O33 -0.00014 0.00008 -0.00014
O34 0.00033 -0.00006 -0.00012
O35 0.00007 0.00222 -0.00097
O36 0.00001 0.00102 -0.00029
Ti1 0.00017 0.00000 -0.00059
Ti2 0.00046 0.00053 -0.00068
Ti3 0.00020 -0.00036 0.00041
Ti4 0.00006 0.00033 0.00049
Ti5 0.00030 -0.00100 -0.00054
Ti6 0.00014 0.00038 0.00018
Ti7 0.00003 -0.00095 0.00030
Ti8 -0.00055 0.00070 -0.00037
Ti9 -0.00013 -0.00047 0.00112
Ti10 -0.00012 -0.00001 0.00029
Ti11 -0.00012 -0.00021 -0.00028
Ti12 -0.00014 0.00083 0.00021
Xe1 -0.00026 0.00037 -0.00080
Xe2 0.00006 0.00005 -0.00009
Xe3 0.00003 0.00207 0.00005
Xe4 0.00004 -0.00003 -0.00001
Xe5 -0.00022 -0.00605 -0.00053
Xe6 -0.00004 -0.00017 -0.00008
Xe7 -0.00001 -0.00006 0.00001
Xe8 -0.00004 0.00006 -0.00005
Xe9 0.00020 0.00097 0.00017
Xe10 0.00001 -0.00002 -0.00013
Xe11 -0.00006 0.00081 -0.00001
Xe12 -0.00004 0.00003 0.00003

Xe5 moved by 0.00000 -0.01500 -0.00019; energy -115464.664593
O1 -0.00027 0.00169 -0.00069
O2 -0.00002 -0.00012 0.00020
O3 -0.00006 -0.00010 0.00022
O4 0.00025 -0.00029 0.00071
O5 -0.00050 -0.00171 -0.00066
O6 -0.00049 0.00003 0.00071
O7 -0.00021 -0.00237 0.00085
O8 0.00000 -0.00043 0.00010
O9 -0.00035 0.00017 -0.00008
O10 0.00026 0.00004 -0.00005
O11 0.00032 -0.00161 0.00075
O12 -0.00055 0.00018 -0.00075
O13 0.00023 0.00120 -0.00010
O14 -0.00004 -0.00099 0.00026
O15 -0.00035 -0.00006 0.00022
O16 0.00016 -0.00033 0.00002
O17 -0.00021 0.00035 0.00017
O18 0.00001 0.00070 -0.00022
O19 0.00008 0.00243 0.00052
O20 0.00001 -0.00024 0.00006
O21 -0.00042 -0.00038 0.00007
O22 0.00032 0.00007 -0.00029
O23 -0.00041 0.00007 0.00024
O24 0.00045 0.00004 0.00031
O25 0.00002 -0.00036 -0.00032
O26 0.00002 -0.00027 0.00009
O27 -0.00007 -0.00001 -0.00033
O28 0.00025 0.00018 -0.00018
O29 0.00002 -0.00221 -0.00028
O30 0.00059 -0.00035 -0.00080
O31 0.00028 -0.00002 -0.00026
O32 0.00006 -0.00085 0.00021
O33 -0.00014 0.00012 -0.00019
O34 0.00033 -0.00006 -0.00010
O35 0.00005 0.00237 -0.00102
O36 0.00000 0.00107 -0.00026
Ti1 0.00027 0.00044 -0.00074
Ti2 0.00046 0.00050 -0.00074
Ti3 0.00008 -0.00044 0.00009
Ti4 0.00006 0.00034 0.00044
Ti5 0.00024 -0.00103 -0.00033
Ti6 0.00014 0.00035 0.00014
Ti7 -0.00007 -0.00050 0.00017
Ti8 -0.00055 0.00072 -0.00040
Ti9 0.00000 -0.00053 0.00078
Ti10 -0.00012 -0.00002 0.00029
Ti11 -0.00005 -0.00026 -0.00007
Ti12 -0.00014 0.00088 0.00018
Xe1 0.00037 -0.00047 0.00073
Xe2 0.00006 0.00005 -0.00009
Xe3 0.00002 -0.00210 0.00001
Xe4 0.00004 -0.00003 -0.00001
Xe5 0.00018 0.00611 0.00063
Xe6 -0.00005 -0.00017 -0.00008
Xe7 -0.00002 0.00005 0.00004
Xe8 -0.00004 0.00006 -0.00005
Xe9 -0.00024 -0.00111 -0.00001
Xe10 0.00001 -0.00002 -0.00013
Xe11 -0.00010 -0.00087 0.00001
Xe12 -0.00004 0.00003 0.00003

Xe5 moved by 0.00112 0.00082 0.01494; energy -115464.664558
O1 -0.00027 0.00168 -0.00069
O2 -0.00002 -0.00014 0.00019
O3 -0.00006 -0.00013 0.00017
O4 0.00026 -0.00025 0.00067
O5 -0.00028 -0.00090 -0.00037
O6 -0.00089 -0.00011 0.00111
O7 -0.00163 -0.00199 0.00217
O8 0.00000 -0.00045 0.00009
O9 -0.00034 0.00008 -0.00018
O10 0.00022 -0.00001 -0.00006
O11 0.00032 -0.00160 0.00075
O12 0.00141 0.00150 0.00158
O13 0.00075 0.00169 0.00156
O14 -0.00004 -0.00096 0.00026
O15 -0.00035 -0.00007 0.00024
O16 0.00015 -0.00033 0.00003
O17 -0.00021 0.00035 0.00016
O18 0.00000 0.00069 -0.00038
O19 0.00009 0.00240 0.00046
O20 0.00001 -0.00025 0.00004
O21 -0.00041 -0.00028 0.00005
O22 0.00031 0.00011 -0.00033
O23 -0.00040 0.00007 0.00021
O24 0.00091 -0.00013 0.00077
O25 0.00002 -0.00035 -0.00032
O26 0.00002 -0.00029 0.00010
O27 -0.00007 0.00003 -0.00031
O28 0.00029 0.00013 -0.00019
O29 0.00002 -0.00218 -0.00030
O30 -0.00132 0.00096 0.00152
O31 0.00027 -0.00002 -0.00026
O32 0.00006 -0.00082 0.00020
O33 -0.00014 0.00014 -0.00018
O34 0.00033 -0.00005 -0.00009
O35 -0.00001 0.00191 -0.00074
O36 0.00000 0.00105 -0.00042
Ti1 0.00005 0.00016 -0.00001
Ti2 0.00046 0.00046 -0.00072
Ti3 0.00023 -0.00037 0.00050
Ti4 0.00006 0.00036 0.00048
Ti5 0.00023 -0.00106 -0.00031
Ti6 0.00014 0.00037 0.00013
Ti7 0.00016 -0.00079 0.00096
Ti8 -0.00055 0.00068 -0.00038
Ti9 -0.00016 -0.00048 0.00118
Ti10 -0.00012 0.00004 0.00027
Ti11 -0.00005 -0.00029 -0.00004
Ti12 -0.00014 0.00084 0.00014
Xe1 0.00061 -0.00084 0.00140
Xe2 0.00006 0.00005 -0.00010
Xe3 0.00004 0.00014 0.00009
Xe4 0.00004 -0.00003 -0.00002
Xe5 -0.00014 -0.00077 -0.01093
Xe6 -0.00005 -0.00018 -0.00009
Xe7 0.00001 -0.00002 0.00000
Xe8 -0.00004 0.00006 -0.00005
Xe9 0.00023 0.00010 0.00007
Xe10 0.00001 -0.00002 -0.00013
Xe11 0.00005 -0.00001 0.00004
Xe12 -0.00004 0.00003 0.00002

Xe5 moved by -0.00112 -0.00082 -0.01494; energy -115464.664557
O1 -0.00027 0.00169 -0.00070
O2 -0.00002 -0.00013 0.00019
O3 -0.00006 -0.00010 0.00027
O4 0.00023 -0.00034 0.00071
O5 -0.00055 -0.00186 -0.00074
O6 0.00078 0.00107 -0.00070
O7 0.00121 -0.00275 -0.00057
O8 0.00000 -0.00041 0.00009
O9 -0.00035 0.00019 -0.00010
O10 0.00027 0.00009 -0.00004
O11 0.00032 -0.00161 0.00075
O12 -0.00138 -0.00033 -0.00169
O13 0.00009 0.00100 -0.00051
O14 -0.00004 -0.00102 0.00025
O15 -0.00035 -0.00004 0.00020
O16 0.00016 -0.00034 -0.00001
O17 -0.00021 0.00036 0.00017
O18 0.00000 0.00066 -0.00008
O19 0.00007 0.00246 0.00058
O20 0.00001 -0.00024 0.00005
O21 -0.00042 -0.00033 0.00003
O22 0.00034 0.00002 -0.00028
O23 -0.00041 0.00007 0.00025
O24 -0.00085 0.00108 -0.00109
O25 0.00003 -0.00037 -0.00033
O26 0.00002 -0.00024 0.00008
O27 -0.00007 -0.00002 -0.00036
O28 0.00024 0.00023 -0.00017
O29 0.00002 -0.00222 -0.00027
O30 0.00135 -0.00083 -0.00165
O31 0.00029 -0.00001 -0.00026
O32 0.00006 -0.00087 0.00020
O33 -0.00014 0.00006 -0.00015
O34 0.00033 -0.00006 -0.00014
O35 0.00013 0.00269 -0.00127
O36 0.00001 0.00104 -0.00014
Ti1 0.00038 0.00028 -0.00131
Ti2 0.00046 0.00056 -0.00070
Ti3 0.00005 -0.00043 0.00001
Ti4 0.00006 0.00031 0.00045
Ti5 0.00031 -0.00097 -0.00055
Ti6 0.00014 0.00036 0.00019
Ti7 -0.00020 -0.00067 -0.00046
Ti8 -0.00055 0.00074 -0.00040
Ti9 0.00002 -0.00052 0.00072
Ti10 -0.00012 -0.00008 0.00031
Ti11 -0.00012 -0.00018 -0.00031
Ti12 -0.00014 0.00087 0.00025
Xe1 -0.00052 0.00079 -0.00151
Xe2 0.00006 0.00005 -0.00009
Xe3 0.00001 -0.00016 -0.00002
Xe4 0.00004 -0.00003 -0.00001
Xe5 0.00005 0.00080 0.01093
Xe6 -0.00004 -0.00017 -0.00008
Xe7 -0.00004 0.00001 0.00006
Xe8 -0.00004 0.00006 -0.00005
Xe9 -0.00027 -0.00023 0.00010
Xe10 0.00001 -0.00002 -0.00012
Xe11 -0.00021 -0.00008 -0.00004
Xe12 -0.00005 0.00003 0.00004

Xe6 moved by 0.01500 0.00000 -0.00007; energy -115464.664606
O1 -0.00036 0.00172 -0.00072
O2 -0.00001 -0.00015 0.00017
O3 -0.00006 -0.00012 0.00022
O4 0.00024 -0.00030 0.00069
O5 -0.00038 -0.00137 -0.00068
O6 -0.00004 0.00050 0.00018
O7 -0.00024 -0.00237 0.00082
O8 -0.00001 -0.00042 0.00007
O9 -0.00035 0.00014 -0.00015
O10 0.00025 0.00004 -0.00006
O11 0.00149 -0.00156 0.00079
O12 -0.00002 0.00056 -0.00010
O13 0.00043 0.00131 0.00054
O14 -0.00002 -0.00099 0.00029
O15 -0.00035 -0.00005 0.00021
O16 0.00016 -0.00033 0.00001
O17 -0.00022 0.00044 0.00018
O18 0.00000 0.00068 -0.00023
O19 0.00007 0.00294 0.00056
O20 0.00000 -0.00025 0.00003
O21 -0.00042 -0.00031 0.00003
O22 0.00033 0.00006 -0.00031
O23 -0.00016 0.00007 0.00005
O24 0.00001 0.00049 -0.00019
O25 0.00007 -0.00039 -0.00034
O26 0.00003 -0.00024 0.00007
O27 -0.00007 0.00001 -0.00034
O28 0.00026 0.00018 -0.00018
O29 0.00076 -0.00135 0.00047
O30 0.00005 0.00004 -0.00010
O31 0.00029 -0.00061 -0.00033
O32 0.00005 -0.00085 0.00020
O33 -0.00014 0.00010 -0.00017
O34 0.00033 -0.00006 -0.00011
O35 0.00006 0.00230 -0.00100
O36 0.00001 0.00105 -0.00028
Ti1 0.00022 0.00023 -0.00066
Ti2 0.00045 0.00056 -0.00071
Ti3 0.00014 -0.00040 0.00026
Ti4 0.00006 0.00033 0.00048
Ti5 0.00027 -0.00102 -0.00043
Ti6 0.00015 0.00035 0.00017
Ti7 -0.00002 -0.00072 0.00025
Ti8 -0.00054 0.00073 -0.00037
Ti9 -0.00006 -0.00050 0.00096
Ti10 -0.00013 -0.00002 0.00031
Ti11 -0.00009 -0.00023 -0.00017
Ti12 -0.00015 0.00082 0.00020
Xe1 0.00002 0.00018 -0.00028
Xe2 0.00094 0.00012 0.00135
Xe3 0.00003 -0.00001 0.00003
Xe4 0.00002 -0.00002 -0.00004
Xe5 -0.00003 0.00003 0.00005
Xe6 -0.00435 -0.00153 -0.00104
Xe7 0.00006 0.00001 0.00028
Xe8 0.00013 0.00039 -0.00063
Xe9 -0.00002 -0.00006 0.00008
Xe10 0.00013 -0.00022 -0.00043
Xe11 -0.00008 -0.00004 0.00000
Xe12 0.00091 0.00007 0.00004

Xe6 moved by -0.01500 0.00000 0.00007; energy -115464.664607
O1 -0.00018 0.00167 -0.00068
O2 -0.00003 -0.00012 0.00021
O3 -0.00006 -0.00011 0.00023
O4 0.00025 -0.00029 0.00069
O5 -0.00044 -0.00137 -0.00042
O6 -0.00004 0.00050 0.00019
O7 -0.00024 -0.00237 0.00082
O8 0.00000 -0.00044 0.00010
O9 -0.00035 0.00014 -0.00013
O10 0.00025 0.00004 -0.00004
O11 -0.00085 -0.00164 0.00071
O12 -0.00002 0.00056 -0.00009
O13 0.00043 0.00141 0.00058
O14 -0.00006 -0.00098 0.00022
O15 -0.00035 -0.00005 0.00022
O16 0.00015 -0.00034 0.00001
O17 -0.00019 0.00027 0.00016
O18 0.00000 0.00067 -0.00022
O19 0.00009 0.00192 0.00047
O20 0.00002 -0.00024 0.00006
O21 -0.00042 -0.00031 0.00004
O22 0.00032 0.00007 -0.00030
O23 -0.00065 0.00007 0.00041
O24 0.00001 0.00049 -0.00017
O25 -0.00003 -0.00033 -0.00031
O26 0.00001 -0.00028 0.00010
O27 -0.00007 0.00000 -0.00033
O28 0.00026 0.00018 -0.00017
O29 -0.00071 -0.00303 -0.00102
O30 0.00005 0.00004 -0.00009
O31 0.00026 0.00060 -0.00019
O32 0.00007 -0.00084 0.00020
O33 -0.00014 0.00010 -0.00016
O34 0.00033 -0.00006 -0.00011
O35 0.00006 0.00229 -0.00099
O36 0.00001 0.00104 -0.00027
Ti1 0.00022 0.00022 -0.00068
Ti2 0.00047 0.00047 -0.00071
Ti3 0.00014 -0.00040 0.00024
Ti4 0.00006 0.00034 0.00044
Ti5 0.00027 -0.00102 -0.00044
Ti6 0.00013 0.00038 0.00015
Ti7 -0.00002 -0.00073 0.00022
Ti8 -0.00056 0.00069 -0.00040
Ti9 -0.00006 -0.00050 0.00094
Ti10 -0.00012 -0.00001 0.00027
Ti11 -0.00008 -0.00023 -0.00018
Ti12 -0.00013 0.00089 0.00020
Xe1 0.00010 -0.00027 0.00023
Xe2 -0.00085 -0.00003 -0.00158
Xe3 0.00003 -0.00001 0.00004
Xe4 0.00005 -0.00004 0.00001
Xe5 -0.00003 0.00002 0.00006
Xe6 0.00426 0.00114 0.00091
Xe7 -0.00008 -0.00001 -0.00021
Xe8 -0.00021 -0.00028 0.00053
Xe9 -0.00002 -0.00007 0.00008
Xe10 -0.00011 0.00017 0.00017
Xe11 -0.00008 -0.00004 0.00000
Xe12 -0.00100 -0.00005 0.00002

Xe6 moved by 0.00000 0.01500 0.00019; energy -115464.664579
O1 -0.00029 0.00186 -0.00076
O2 -0.00001 -0.00013 0.00016
O3 -0.00006 -0.00011 0.00021
O4 0.00025 -0.00030 0.00068
O5 -0.00051 -0.00143 -0.00028
O6 -0.00004 0.00050 0.00018
O7 -0.00024 -0.00238 0.00082
O8 0.00000 -0.00043 0.00008
O9 -0.00035 0.00014 -0.00015
O10 0.00025 0.00004 -0.00006
O11 0.00036 -0.00160 0.00080
O12 -0.00002 0.00056 -0.00011
O13 0.00050 0.00159 0.00063
O14 -0.00004 -0.00100 0.00025
O15 -0.00035 -0.00006 0.00021
O16 0.00016 -0.00034 0.00000
O17 0.00000 0.00168 0.00026
O18 0.00000 0.00067 -0.00024
O19 0.00001 0.00334 0.00062
O20 0.00001 -0.00024 0.00004
O21 -0.00042 -0.00031 0.00002
O22 0.00032 0.00006 -0.00032
O23 -0.00086 0.00008 0.00058
O24 0.00001 0.00049 -0.00019
O25 -0.00012 -0.00009 -0.00014
O26 0.00002 -0.00026 0.00009
O27 -0.00007 0.00001 -0.00034
O28 0.00027 0.00018 -0.00019
O29 0.00145 -0.00108 0.00093
O30 0.00005 0.00004 -0.00011
O31 0.00017 0.00120 -0.00007
O32 0.00006 -0.00084 0.00019
O33 -0.00014 0.00010 -0.00017
O34 0.00033 -0.00006 -0.00012
O35 0.00006 0.00229 -0.00099
O36 0.00001 0.00105 -0.00028
Ti1 0.00022 0.00022 -0.00065
Ti2 0.00045 0.00053 -0.00068
Ti3 0.00014 -0.00040 0.00027
Ti4 0.00006 0.00033 0.00048
Ti5 0.00027 -0.00102 -0.00041
Ti6 0.00014 0.00037 0.00018
Ti7 -0.00002 -0.00073 0.00026
Ti8 -0.00055 0.00071 -0.00036
Ti9 -0.00006 -0.00050 0.00097
Ti10 -0.00012 -0.00004 0.00031
Ti11 -0.00009 -0.00023 -0.00016
Ti12 -0.00014 0.00086 0.00021
Xe1 0.00028 0.00111 -0.00150
Xe2 0.00014 -0.00001 0.00001
Xe3 0.00003 0.00000 0.00003
Xe4 0.00005 -0.00010 0.00001
Xe5 -0.00004 0.00003 0.00005
Xe6 -0.00142 -0.00782 -0.00078
Xe7 -0.00002 0.00010 0.00003
Xe8 0.00029 0.00053 -0.00096
Xe9 -0.00002 -0.00006 0.00008
Xe10 -0.00015 0.00031 0.00035
Xe11 -0.00008 -0.00004 0.00000
Xe12 -0.00001 0.00055 0.00005

Xe6 moved by 0.00000 -0.01500 -0.00019; energy -115464.664584
O1 -0.00025 0.00152 -0.00063
O2 -0.00003 -0.00014 0.00022
O3 -0.00006 -0.00011 0.00023
O4 0.00025 -0.00029 0.00070
O5 -0.00031 -0.00131 -0.00082
O6 -0.00004 0.00050 0.00020
O7 -0.00024 -0.00236 0.00082
O8 -0.00001 -0.00043 0.00010
O9 -0.00035 0.00014 -0.00013
O10 0.00025 0.00004 -0.00004
O11 0.00027 -0.00161 0.00070
O12 -0.00002 0.00056 -0.00008
O13 0.00037 0.00114 0.00048
O14 -0.00005 -0.00098 0.00026
O15 -0.00035 -0.00005 0.00023
O16 0.00015 -0.00034 0.00002
O17 -0.00043 -0.00106 0.00007
O18 0.00000 0.00068 -0.00022
O19 0.00015 0.00155 0.00041
O20 0.00002 -0.00024 0.00006
O21 -0.00042 -0.00031 0.00005
O22 0.00032 0.00007 -0.00029
O23 0.00003 0.00006 -0.00010
O24 0.00001 0.00049 -0.00017
O25 0.00018 -0.00065 -0.00052
O26 0.00003 -0.00027 0.00008
O27 -0.00007 0.00000 -0.00033
O28 0.00026 0.00018 -0.00017
O29 -0.00135 -0.00328 -0.00144
O30 0.00005 0.00004 -0.00009
O31 0.00036 -0.00117 -0.00043
O32 0.00006 -0.00084 0.00021
O33 -0.00014 0.00010 -0.00016
O34 0.00033 -0.00006 -0.00011
O35 0.00006 0.00230 -0.00100
O36 0.00001 0.00105 -0.00026
Ti1 0.00022 0.00022 -0.00069
Ti2 0.00046 0.00050 -0.00074
Ti3 0.00014 -0.00040 0.00023
Ti4 0.00006 0.00034 0.00044
Ti5 0.00027 -0.00102 -0.00045
Ti6 0.00014 0.00036 0.00014
Ti7 -0.00003 -0.00073 0.00021
Ti8 -0.00056 0.00070 -0.00041
Ti9 -0.00006 -0.00050 0.00093
Ti10 -0.00012 0.00000 0.00027
Ti11 -0.00009 -0.00023 -0.00020
Ti12 -0.00014 0.00085 0.00018
Xe1 -0.00018 -0.00125 0.00151
Xe2 -0.00003 0.00011 -0.00019
Xe3 0.00003 -0.00001 0.00003
Xe4 0.00003 0.00004 -0.00003
Xe5 -0.00003 0.00003 0.00006
Xe6 0.00129 0.00750 0.00052
Xe7 -0.00001 -0.00010 0.00003
Xe8 -0.00035 -0.00041 0.00084
Xe9 -0.00002 -0.00006 0.00008
Xe10 0.00018 -0.00036 -0.00062
Xe11 -0.00008 -0.00004 0.00000
Xe12 -0.00008 -0.00050 0.00000

Xe6 moved by 0.00112 0.00082 0.01494; energy -115464.664575
O1 -0.00026 0.00168 -0.00064
O2 -0.00004 -0.00015 0.00019
O3 -0.00006 -0.00011 0.00022
O4 0.00024 -0.00029 0.00068
O5 -0.00068 -0.00149 0.00037
O6 -0.00004 0.00050 0.00018
O7 -0.00024 -0.00237 0.00082
O8 0.00000 -0.00043 0.00006
O9 -0.00035 0.00014 -0.00015
O10 0.00026 0.00004 -0.00005
O11 0.00036 -0.00159 0.00081
O12 -0.00002 0.00056 -0.00010
O13 0.00059 0.00188 0.00075
O14 -0.00002 -0.00099 0.00027
O15 -0.00035 -0.00005 0.00021
O16 0.00017 -0.00033 0.00000
O17 -0.00016 0.00063 0.00016
O18 0.00000 0.00068 -0.00024
O19 0.00003 0.00298 0.00060
O20 0.00002 -0.00024 0.00002
O21 -0.00042 -0.00031 0.00002
O22 0.00034 0.00006 -0.00031
O23 -0.00059 0.00006 0.00039
O24 0.00001 0.00049 -0.00019
O25 -0.00002 -0.00023 -0.00023
O26 0.00001 -0.00026 0.00007
O27 -0.00007 0.00000 -0.00034
O28 0.00025 0.00018 -0.00019
O29 0.00095 -0.00132 0.00036
O30 0.00005 0.00004 -0.00011
O31 0.00025 0.00047 -0.00022
O32 0.00006 -0.00084 0.00016
O33 -0.00014 0.00010 -0.00018
O34 0.00032 -0.00006 -0.00012
O35 0.00006 0.00230 -0.00100
O36 0.00001 0.00105 -0.00029
Ti1 0.00022 0.00023 -0.00066
Ti2 0.00046 0.00052 -0.00071
Ti3 0.00013 -0.00040 0.00026
Ti4 0.00005 0.00034 0.00050
Ti5 0.00028 -0.00102 -0.00042
Ti6 0.00015 0.00037 0.00020
Ti7 -0.00003 -0.00073 0.00025
Ti8 -0.00055 0.00070 -0.00035
Ti9 -0.00006 -0.00050 0.00096
Ti10 -0.00011 -0.00001 0.00030
Ti11 -0.00009 -0.00023 -0.00016
Ti12 -0.00015 0.00083 0.00020
Xe1 -0.00021 -0.00152 0.00167
Xe2 0.00151 0.00013 0.00193
Xe3 0.00003 -0.00001 0.00001
Xe4 0.00001 -0.00002 -0.00005
Xe5 -0.00003 0.00002 0.00005
Xe6 -0.00144 -0.00124 -0.00835
Xe7 0.00025 0.00001 0.00018
Xe8 -0.00052 -0.00072 0.00135
Xe9 -0.00001 -0.00007 0.00007
Xe10 -0.00023 0.00045 0.00067
Xe11 -0.00008 -0.00004 -0.00001
Xe12 0.00003 0.00006 0.00014

Xe6 moved by -0.00112 -0.00082 -0.01494; energy -115464.664577
O1 -0.00027 0.00170 -0.00075
O2 0.00000 -0.00012 0.00018
O3 -0.00006 -0.00011 0.00022
O4 0.00026 -0.00030 0.00070
O5 -0.00015 -0.00124 -0.00141
O6 -0.00004 0.00050 0.00020
O7 -0.00024 -0.00237 0.00083
O8 -0.00001 -0.00042 0.00012
O9 -0.00035 0.00014 -0.00013
O10 0.00024 0.00004 -0.00004
O11 0.00028 -0.00162 0.00069
O12 -0.00002 0.00056 -0.00009
O13 0.00028 0.00087 0.00038
O14 -0.00007 -0.00099 0.00024
O15 -0.00035 -0.00005 0.00022
O16 0.00014 -0.00034 0.00002
O17 -0.00025 0.00008 0.00017
O18 0.00000 0.00067 -0.00022
O19 0.00013 0.00189 0.00043
O20 0.00000 -0.00025 0.00007
O21 -0.00042 -0.00031 0.00005
O22 0.00031 0.00007 -0.00030
O23 -0.00022 0.00008 0.00007
O24 0.00001 0.00050 -0.00017
O25 0.00007 -0.00048 -0.00042
O26 0.00003 -0.00027 0.00010
O27 -0.00007 0.00000 -0.00033
O28 0.00027 0.00018 -0.00017
O29 -0.00089 -0.00306 -0.00092
O30 0.00005 0.00004 -0.00009
O31 0.00030 -0.00049 -0.00031
O32 0.00007 -0.00085 0.00025
O33 -0.00014 0.00010 -0.00015
O34 0.00034 -0.00006 -0.00011
O35 0.00006 0.00229 -0.00099
O36 0.00001 0.00104 -0.00026
Ti1 0.00021 0.00022 -0.00068
Ti2 0.00046 0.00051 -0.00070
Ti3 0.00014 -0.00040 0.00023
Ti4 0.00007 0.00033 0.00043
Ti5 0.00026 -0.00102 -0.00045
Ti6 0.00014 0.00036 0.00012
Ti7 -0.00002 -0.00073 0.00022
Ti8 -0.00055 0.00072 -0.00042
Ti9 -0.00007 -0.00050 0.00093
Ti10 -0.00013 -0.00003 0.00028
Ti11 -0.00008 -0.00023 -0.00019
Ti12 -0.00014 0.00087 0.00020
Xe1 0.00031 0.00136 -0.00166
Xe2 -0.00148 -0.00004 -0.00221
Xe3 0.00003 -0.00001 0.00006
Xe4 0.00006 -0.00004 0.00002
Xe5 -0.00004 0.00003 0.00006
Xe6 0.00137 0.00087 0.00823
Xe7 -0.00027 -0.00001 -0.00011
Xe8 0.00047 0.00087 -0.00150
Xe9 -0.00002 -0.00006 0.00009
Xe10 0.00027 -0.00052 -0.00097
Xe11 -0.00008 -0.00004 0.00001
Xe12 -0.00012 0.00000 -0.00008

Xe7 moved by 0.01500 0.00000 -0.00007; energy -115464.664606
O1 -0.00025 0.00173 -0.00071
O2 -0.00002 -0.00013 0.00018
O3 -0.00006 -0.00011 0.00022
O4 0.00025 -0.00030 0.00069
O5 0.00090 -0.00154 -0.00067
O6 -0.00003 0.00048 0.00020
O7 -0.00020 -0.00232 0.00080
O8 0.00000 -0.00042 0.00008
O9 -0.00035 0.00014 -0.00015
O10 0.00025 0.00004 -0.00005
O11 0.00031 -0.00161 0.00063
O12 -0.00003 0.00057 -0.00009
O13 0.00055 0.00179 0.00074
O14 -0.00004 -0.00099 0.00025
O15 -0.00035 -0.00006 0.00021
O16 0.00015 -0.00034 0.00001
O17 -0.00021 0.00035 0.00017
O18 -0.00001 0.00067 -0.00024
O19 0.00011 0.00191 0.00043
O20 0.00001 -0.00024 0.00004
O21 -0.00042 -0.00031 0.00003
O22 0.00032 0.00006 -0.00031
O23 -0.00034 0.00067 0.00016
O24 0.00000 0.00048 -0.00017
O25 0.00002 -0.00036 -0.00033
O26 0.00002 -0.00026 0.00008
O27 -0.00007 0.00001 -0.00034
O28 0.00026 0.00018 -0.00018
O29 0.00068 -0.00292 0.00058
O30 0.00005 0.00006 -0.00009
O31 0.00046 -0.00005 -0.00040
O32 0.00006 -0.00084 0.00020
O33 -0.00015 0.00010 -0.00017
O34 0.00033 -0.00006 -0.00012
O35 0.00004 0.00235 -0.00098
O36 0.00002 0.00105 -0.00032
Ti1 0.00021 0.00022 -0.00067
Ti2 0.00046 0.00052 -0.00070
Ti3 0.00014 -0.00042 0.00026
Ti4 0.00006 0.00033 0.00047
Ti5 0.00026 -0.00098 -0.00041
Ti6 0.00015 0.00036 0.00017
Ti7 -0.00002 -0.00073 0.00023
Ti8 -0.00055 0.00071 -0.00038
Ti9 -0.00007 -0.00054 0.00097
Ti10 -0.00012 -0.00002 0.00030
Ti11 -0.00008 -0.00021 -0.00017
Ti12 -0.00014 0.00085 0.00021
Xe1 0.00090 -0.00051 -0.00002
Xe2 0.00006 0.00005 -0.00009
Xe3 0.00079 0.00007 -0.00121
Xe4 0.00004 -0.00003 -0.00001
Xe5 -0.00005 0.00003 0.00008
Xe6 0.00002 -0.00018 0.00016
Xe7 -0.00432 0.00059 -0.00026
Xe8 -0.00004 0.00006 -0.00005
Xe9 0.00017 0.00033 0.00077
Xe10 0.00001 -0.00002 -0.00013
Xe11 0.00003 -0.00022 0.00026
Xe12 -0.00009 -0.00013 -0.00015

Xe7 moved by -0.01500 0.00000 0.00007; energy -115464.664607
O1 -0.00029 0.00164 -0.00068
O2 -0.00002 -0.00013 0.00019
O3 -0.00006 -0.00011 0.00022
O4 0.00025 -0.00029 0.00070
O5 -0.00169 -0.00118 -0.00043
O6 -0.00005 0.00051 0.00018
O7 -0.00028 -0.00241 0.00084
O8 0.00000 -0.00043 0.00009
O9 -0.00034 0.00014 -0.00013
O10 0.00025 0.00004 -0.00004
O11 0.00032 -0.00161 0.00087
O12 -0.00002 0.00055 -0.00010
O13 0.00031 0.00095 0.00038
O14 -0.00004 -0.00099 0.00026
O15 -0.00035 -0.00005 0.00022
O16 0.00016 -0.00034 0.00001
O17 -0.00020 0.00035 0.00017
O18 0.00001 0.00068 -0.00022
O19 0.00005 0.00296 0.00060
O20 0.00001 -0.00024 0.00005
O21 -0.00042 -0.00031 0.00004
O22 0.00032 0.00007 -0.00031
O23 -0.00047 -0.00052 0.00030
O24 0.00002 0.00050 -0.00019
O25 0.00003 -0.00036 -0.00032
O26 0.00002 -0.00026 0.00009
O27 -0.00008 0.00000 -0.00033
O28 0.00026 0.00018 -0.00017
O29 -0.00065 -0.00146 -0.00117
O30 0.00004 0.00002 -0.00010
O31 0.00009 0.00002 -0.00012
O32 0.00006 -0.00084 0.00021
O33 -0.00014 0.00010 -0.00016
O34 0.00033 -0.00006 -0.00011
O35 0.00008 0.00225 -0.00101
O36 -0.00001 0.00105 -0.00023
Ti1 0.00022 0.00023 -0.00067
Ti2 0.00046 0.00051 -0.00072
Ti3 0.00013 -0.00038 0.00024
Ti4 0.00006 0.00034 0.00046
Ti5 0.00028 -0.00106 -0.00045
Ti6 0.00014 0.00037 0.00015
Ti7 -0.00003 -0.00072 0.00024
Ti8 -0.00055 0.00070 -0.00039
Ti9 -0.00006 -0.00046 0.00093
Ti10 -0.00012 -0.00001 0.00028
Ti11 -0.00009 -0.00025 -0.00019
Ti12 -0.00014 0.00085 0.00019
Xe1 -0.00076 0.00037 -0.00002
Xe2 0.00005 0.00005 -0.00010
Xe3 -0.00075 -0.00008 0.00132
Xe4 0.00004 -0.00003 -0.00002
Xe5 -0.00002 0.00002 0.00003
Xe6 -0.00012 -0.00016 -0.00034
Xe7 0.00428 -0.00065 0.00028
Xe8 -0.00004 0.00006 -0.00005
Xe9 -0.00021 -0.00046 -0.00060
Xe10 0.00001 -0.00002 -0.00012
Xe11 -0.00019 0.00014 -0.00026
Xe12 0.00000 0.00020 0.00022

Xe7 moved by 0.00000 0.01500 0.00019; energy -115464.664581
O1 -0.00028 0.00192 -0.00077
O2 -0.00002 -0.00013 0.00020
O3 -0.00006 -0.00011 0.00023
O4 0.00025 -0.00030 0.00070
O5 -0.00025 -0.00135 -0.00058
O6 -0.00003 0.00050 0.00022
O7 -0.00020 -0.00207 0.00067
O8 0.00000 -0.00043 0.00010
O9 -0.00035 0.00014 -0.00013
O10 0.00025 0.00004 -0.00004
O11 0.00036 -0.00168 0.00042
O12 -0.00002 0.00056 -0.00009
O13 0.00045 0.00156 0.00062
O14 -0.00004 -0.00099 0.00026
O15 -0.00035 -0.00006 0.00023
O16 0.00016 -0.00034 0.00002
O17 -0.00021 0.00034 0.00016
O18 0.00000 0.00067 -0.00022
O19 0.00008 0.00329 0.00064
O20 0.00001 -0.00024 0.00006
O21 -0.00042 -0.00031 0.00004
O22 0.00032 0.00006 -0.00030
O23 -0.00027 0.00127 0.00009
O24 0.00000 0.00049 -0.00017
O25 0.00002 -0.00036 -0.00032
O26 0.00002 -0.00026 0.00010
O27 -0.00007 0.00000 -0.00033
O28 0.00026 0.00018 -0.00017
O29 -0.00121 -0.00125 -0.00165
O30 0.00004 0.00005 -0.00010
O31 0.00068 -0.00006 -0.00058
O32 0.00006 -0.00084 0.00021
O33 -0.00014 0.00010 -0.00016
O34 0.00033 -0.00006 -0.00011
O35 0.00009 0.00388 -0.00111
O36 0.00001 0.00104 -0.00027
Ti1 0.00022 0.00020 -0.00069
Ti2 0.00046 0.00051 -0.00073
Ti3 0.00014 -0.00040 0.00023
Ti4 0.00006 0.00033 0.00045
Ti5 0.00026 -0.00100 -0.00045
Ti6 0.00014 0.00037 0.00015
Ti7 -0.00002 -0.00074 0.00022
Ti8 -0.00055 0.00071 -0.00040
Ti9 -0.00006 -0.00050 0.00093
Ti10 -0.00012 -0.00002 0.00027
Ti11 -0.00008 -0.00023 -0.00019
Ti12 -0.00014 0.00086 0.00018
Xe1 -0.00032 0.00044 -0.00004
Xe2 0.00006 0.00005 -0.00010
Xe3 0.00010 -0.00004 -0.00006
Xe4 0.00003 -0.00003 -0.00001
Xe5 -0.00003 -0.00003 0.00004
Xe6 -0.00003 -0.00007 -0.00008
Xe7 0.00059 -0.00779 0.00031
Xe8 -0.00004 0.00006 -0.00005
Xe9 0.00039 0.00052 0.00122
Xe10 0.00001 -0.00002 -0.00013
Xe11 -0.00023 0.00029 -0.00044
Xe12 -0.00020 0.00119 0.00149

Xe7 moved by 0.00000 -0.01500 -0.00019; energy -115464.664580
O1 -0.00026 0.00146 -0.00062
O2 -0.00002 -0.00013 0.00018
O3 -0.00006 -0.00011 0.00021
O4 0.00025 -0.00030 0.00068
O5 -0.00057 -0.00139 -0.00052
O6 -0.00005 0.00050 0.00016
O7 -0.00027 -0.00269 0.00099
O8 0.00000 -0.00043 0.00008
O9 -0.00035 0.00014 -0.00015
O10 0.00025 0.00004 -0.00005
O11 0.00028 -0.00154 0.00107
O12 -0.00002 0.00056 -0.00011
O13 0.00041 0.00116 0.00049
O14 -0.00004 -0.00099 0.00025
O15 -0.00035 -0.00005 0.00021
O16 0.00016 -0.00033 0.00000
O17 -0.00021 0.00036 0.00018
O18 0.00000 0.00067 -0.00024
O19 0.00009 0.00160 0.00040
O20 0.00001 -0.00025 0.00004
O21 -0.00042 -0.00031 0.00003
O22 0.00032 0.00006 -0.00032
O23 -0.00052 -0.00107 0.00036
O24 0.00002 0.00050 -0.00019
O25 0.00002 -0.00036 -0.00033
O26 0.00002 -0.00026 0.00008
O27 -0.00007 0.00000 -0.00034
O28 0.00026 0.00018 -0.00018
O29 0.00119 -0.00312 0.00102
O30 0.00005 0.00003 -0.00010
O31 -0.00011 0.00004 0.00004
O32 0.00006 -0.00084 0.00019
O33 -0.00014 0.00010 -0.00017
O34 0.00033 -0.00006 -0.00012
O35 0.00003 0.00061 -0.00088
O36 0.00000 0.00105 -0.00028
Ti1 0.00022 0.00025 -0.00065
Ti2 0.00046 0.00052 -0.00069
Ti3 0.00014 -0.00040 0.00026
Ti4 0.00006 0.00033 0.00048
Ti5 0.00028 -0.00104 -0.00041
Ti6 0.00014 0.00036 0.00018
Ti7 -0.00003 -0.00072 0.00025
Ti8 -0.00055 0.00071 -0.00037
Ti9 -0.00006 -0.00050 0.00096
Ti10 -0.00012 -0.00002 0.00031
Ti11 -0.00009 -0.00024 -0.00016
Ti12 -0.00014 0.00085 0.00021
Xe1 0.00045 -0.00057 -0.00001
Xe2 0.00006 0.00004 -0.00009
Xe3 -0.00004 0.00002 0.00012
Xe4 0.00004 -0.00003 -0.00002
Xe5 -0.00004 0.00008 0.00007
Xe6 -0.00006 -0.00027 -0.00009
Xe7 -0.00064 0.00784 -0.00017
Xe8 -0.00004 0.00006 -0.00005
Xe9 -0.00041 -0.00064 -0.00103
Xe10 0.00001 -0.00002 -0.00012
Xe11 0.00007 -0.00037 0.00046
Xe12 0.00012 -0.00116 -0.00148

Xe7 moved by 0.00112 0.00082 0.01494; energy -115464.664577
O1 -0.00023 0.00115 -0.00051
O2 -0.00002 -0.00013 0.00018
O3 -0.00007 -0.00011 0.00022
O4 0.00025 -0.00030 0.00069
O5 -0.00025 -0.00139 -0.00053
O6 -0.00002 0.00050 0.00020
O7 -0.00023 -0.00246 0.00089
O8 0.00000 -0.00043 0.00008
O9 -0.00034 0.00014 -0.00015
O10 0.00025 0.00004 -0.00006
O11 0.00021 -0.00149 0.00179
O12 -0.00003 0.00057 -0.00012
O13 0.00044 0.00144 0.00064
O14 -0.00004 -0.00099 0.00024
O15 -0.00036 -0.00006 0.00021
O16 0.00016 -0.00034 0.00000
O17 -0.00021 0.00035 0.00016
O18 0.00000 0.00067 -0.00028
O19 0.00008 0.00197 0.00047
O20 0.00001 -0.00024 0.00004
O21 -0.00041 -0.00031 0.00002
O22 0.00032 0.00006 -0.00032
O23 -0.00043 -0.00026 0.00026
O24 0.00000 0.00049 -0.00020
O25 0.00002 -0.00036 -0.00033
O26 0.00002 -0.00026 0.00008
O27 -0.00008 0.00000 -0.00035
O28 0.00026 0.00018 -0.00018
O29 0.00073 -0.00289 0.00039
O30 0.00006 0.00004 -0.00011
O31 0.00018 0.00001 -0.00017
O32 0.00006 -0.00084 0.00019
O33 -0.00013 0.00010 -0.00017
O34 0.00033 -0.00006 -0.00012
O35 0.00006 0.00220 -0.00102
O36 -0.00001 0.00104 -0.00027
Ti1 0.00021 0.00020 -0.00067
Ti2 0.00046 0.00051 -0.00069
Ti3 0.00014 -0.00041 0.00029
Ti4 0.00006 0.00033 0.00048
Ti5 0.00027 -0.00101 -0.00044
Ti6 0.00014 0.00037 0.00018
Ti7 -0.00001 -0.00074 0.00026
Ti8 -0.00056 0.00071 -0.00037
Ti9 -0.00006 -0.00049 0.00096
Ti10 -0.00012 -0.00002 0.00030
Ti11 -0.00008 -0.00022 -0.00014
Ti12 -0.00014 0.00086 0.00021
Xe1 0.00010 -0.00005 0.00008
Xe2 0.00006 0.00005 -0.00011
Xe3 -0.00113 -0.00010 0.00160
Xe4 0.00003 -0.00002 -0.00002
Xe5 -0.00002 0.00001 0.00002
Xe6 0.00020 -0.00017 0.00006
Xe7 -0.00060 -0.00005 -0.00830
Xe8 -0.00004 0.00006 -0.00006
Xe9 0.00069 0.00107 0.00207
Xe10 0.00001 -0.00002 -0.00014
Xe11 0.00016 -0.00052 0.00079
Xe12 -0.00023 0.00151 0.00177

Xe7 moved by -0.00112 -0.00082 -0.01494; energy -115464.664576
O1 -0.00031 0.00225 -0.00089
O2 -0.00002 -0.00014 0.00020
O3 -0.00005 -0.00011 0.00023
O4 0.00025 -0.00030 0.00070
O5 -0.00057 -0.00135 -0.00057
O6 -0.00006 0.00049 0.00018
O7 -0.00025 -0.00227 0.00076
O8 0.00000 -0.00042 0.00010
O9 -0.00036 0.00014 -0.00013
O10 0.00025 0.00004 -0.00003
O11 0.00043 -0.00172 -0.00036
O12 -0.00002 0.00055 -0.00007
O13 0.00043 0.00128 0.00047
O14 -0.00004 -0.00099 0.00027
O15 -0.00034 -0.00005 0.00022
O16 0.00016 -0.00033 0.00002
O17 -0.00021 0.00036 0.00017
O18 0.00000 0.00068 -0.00018
O19 0.00008 0.00289 0.00056
O20 0.00001 -0.00025 0.00006
O21 -0.00043 -0.00031 0.00005
O22 0.00032 0.00006 -0.00029
O23 -0.00038 0.00040 0.00020
O24 0.00002 0.00050 -0.00016
O25 0.00002 -0.00036 -0.00032
O26 0.00002 -0.00026 0.00009
O27 -0.00006 0.00000 -0.00032
O28 0.00026 0.00018 -0.00017
O29 -0.00070 -0.00150 -0.00096
O30 0.00004 0.00004 -0.00008
O31 0.00037 -0.00004 -0.00036
O32 0.00006 -0.00084 0.00021
O33 -0.00015 0.00010 -0.00016
O34 0.00033 -0.00006 -0.00011
O35 0.00006 0.00240 -0.00097
O36 0.00002 0.00105 -0.00028
Ti1 0.00023 0.00024 -0.00067
Ti2 0.00045 0.00052 -0.00073
Ti3 0.00014 -0.00039 0.00021
Ti4 0.00006 0.00034 0.00045
Ti5 0.00027 -0.00103 -0.00043
Ti6 0.00015 0.00036 0.00014
Ti7 -0.00003 -0.00072 0.00021
Ti8 -0.00055 0.00071 -0.00040
Ti9 -0.00006 -0.00051 0.00094
Ti10 -0.00013 -0.00001 0.00027
Ti11 -0.00009 -0.00025 -0.00021
Ti12 -0.00015 0.00085 0.00018
Xe1 0.00002 -0.00005 -0.00013
Xe2 0.00005 0.00005 -0.00008
Xe3 0.00113 0.00008 -0.00147
Xe4 0.00004 -0.00003 -0.00001
Xe5 -0.00005 0.00004 0.00009
Xe6 -0.00030 -0.00017 -0.00024
Xe7 0.00058 0.00002 0.00833
Xe8 -0.00003 0.00005 -0.00003
Xe9 -0.00068 -0.00114 -0.00182
Xe10 0.00001 -0.00002 -0.00011
Xe11 -0.00030 0.00041 -0.00075
Xe12 0.00015 -0.00152 -0.00178

Xe8 moved by 0.01500 0.00000 -0.00007; energy -115464.664568
O1 0.00055 0.00201 0.00029
O2 0.00088 0.00032 -0.00121
O3 -0.00008 -0.00013 0.00022
O4 0.00017 -0.00029 0.00069
O5 -0.00041 -0.00137 -0.00055
O6 -0.00004 0.00050 0.00019
O7 -0.00024 -0.00237 0.00082
O8 -0.00001 -0.00045 -0.00001
O9 -0.00034 0.00013 -0.00015
O10 0.00028 0.00004 -0.00005
O11 0.00042 -0.00183 0.00091
O12 -0.00002 0.00056 -0.00010
O13 0.00043 0.00136 0.00056
O14 0.00006 -0.00088 0.00035
O15 -0.00035 -0.00005 0.00025
O16 0.00021 -0.00033 0.00001
O17 -0.00014 0.00020 0.00010
O18 0.00000 0.00068 -0.00023
O19 0.00008 0.00243 0.00051
O20 0.00093 -0.00069 0.00141
O21 -0.00043 -0.00029 0.00004
O22 0.00040 0.00007 -0.00030
O23 -0.00041 0.00007 0.00024
O24 0.00001 0.00049 -0.00018
O25 0.00010 -0.00063 -0.00076
O26 0.00002 -0.00024 0.00018
O27 -0.00007 0.00001 -0.00032
O28 0.00029 0.00018 -0.00018
O29 0.00003 -0.00221 -0.00029
O30 0.00005 0.00004 -0.00010
O31 0.00028 -0.00001 -0.00026
O32 0.00017 -0.00095 0.00011
O33 -0.00014 0.00010 -0.00020
O34 0.00029 -0.00006 -0.00011
O35 0.00006 0.00230 -0.00100
O36 0.00000 0.00105 -0.00027
Ti1 0.00021 0.00022 -0.00067
Ti2 0.00061 0.00045 -0.00136
Ti3 0.00013 -0.00040 0.00025
Ti4 0.00008 0.00025 0.00077
Ti5 0.00030 -0.00102 -0.00044
Ti6 0.00014 0.00048 0.00026
Ti7 -0.00002 -0.00073 0.00023
Ti8 -0.00041 0.00077 0.00024
Ti9 -0.00005 -0.00050 0.00095
Ti10 -0.00010 0.00008 -0.00003
Ti11 -0.00011 -0.00024 -0.00018
Ti12 -0.00015 0.00073 0.00010
Xe1 0.00006 -0.00005 -0.00002
Xe2 0.00337 -0.00012 -0.00010
Xe3 0.00003 -0.00001 0.00003
Xe4 0.00249 -0.00007 -0.00002
Xe5 -0.00003 0.00003 0.00006
Xe6 0.00013 0.00016 -0.00062
Xe7 -0.00002 0.00000 0.00003
Xe8 -0.00950 0.00024 -0.00004
Xe9 -0.00002 -0.00006 0.00008
Xe10 0.00008 -0.00001 -0.00013
Xe11 -0.00008 -0.00004 0.00000
Xe12 -0.00006 0.00002 0.00000

Xe8 moved by -0.01500 0.00000 0.00007; energy -115464.664569
O1 -0.00106 0.00138 -0.00164
O2 -0.00091 -0.00058 0.00156
O3 -0.00004 -0.00010 0.00022
O4 0.00032 -0.00030 0.00069
O5 -0.00041 -0.00137 -0.00055
O6 -0.00004 0.00050 0.00019
O7 -0.00024 -0.00237 0.00082
O8 0.00000 -0.00041 0.00018
O9 -0.00035 0.00014 -0.00012
O10 0.00022 0.00004 -0.00005
O11 0.00022 -0.00139 0.00060
O12 -0.00002 0.00056 -0.00010
O13 0.00043 0.00136 0.00056
O14 -0.00015 -0.00110 0.00016
O15 -0.00035 -0.00006 0.00018
O16 0.00011 -0.00034 0.00001
O17 -0.00028 0.00051 0.00023
O18 -0.00001 0.00067 -0.00023
O19 0.00008 0.00242 0.00051
O20 -0.00091 0.00021 -0.00135
O21 -0.00040 -0.00032 0.00003
O22 0.00025 0.00006 -0.00031
O23 -0.00040 0.00007 0.00022
O24 0.00001 0.00049 -0.00018
O25 -0.00005 -0.00009 0.00011
O26 0.00002 -0.00028 0.00000
O27 -0.00008 0.00000 -0.00035
O28 0.00024 0.00018 -0.00018
O29 0.00001 -0.00220 -0.00028
O30 0.00005 0.00004 -0.00010
O31 0.00027 -0.00002 -0.00026
O32 -0.00005 -0.00074 0.00029
O33 -0.00014 0.00011 -0.00013
O34 0.00037 -0.00006 -0.00011
O35 0.00006 0.00230 -0.00100
O36 0.00001 0.00105 -0.00027
Ti1 0.00023 0.00022 -0.00067
Ti2 0.00031 0.00057 -0.00008
Ti3 0.00015 -0.00040 0.00025
Ti4 0.00004 0.00042 0.00016
Ti5 0.00024 -0.00102 -0.00043
Ti6 0.00015 0.00025 0.00007
Ti7 -0.00003 -0.00073 0.00024
Ti8 -0.00070 0.00065 -0.00102
Ti9 -0.00007 -0.00050 0.00095
Ti10 -0.00015 -0.00011 0.00059
Ti11 -0.00006 -0.00023 -0.00018
Ti12 -0.00013 0.00097 0.00029
Xe1 0.00006 -0.00005 -0.00002
Xe2 -0.00325 0.00010 -0.00008
Xe3 0.00003 -0.00001 0.00003
Xe4 -0.00242 0.00010 -0.00001
Xe5 -0.00003 0.00003 0.00006
Xe6 -0.00022 -0.00050 0.00046
Xe7 -0.00002 0.00000 0.00003
Xe8 0.00939 -0.00014 0.00000
Xe9 -0.00002 -0.00006 0.00008
Xe10 -0.00006 -0.00002 -0.00012
Xe11 -0.00008 -0.00004 0.00000
Xe12 -0.00003 0.00004 0.00005

Xe8 moved by 0.00000 0.01500 0.00019; energy -115464.664592
O1 -0.00012 0.00177 -0.00059
O2 0.00044 -0.00006 -0.00046
O3 -0.00008 -0.00010 0.00021
O4 0.00025 -0.00031 0.00068
O5 -0.00041 -0.00137 -0.00055
O6 -0.00004 0.00049 0.00019
O7 -0.00024 -0.00237 0.00082
O8 0.00003 -0.00051 0.00017
O9 -0.00034 0.00013 -0.00012
O10 0.00025 0.00001 0.00003
O11 0.00031 -0.00170 0.00079
O12 -0.00002 0.00057 -0.00008
O13 0.00043 0.00136 0.00056
O14 -0.00018 -0.00079 0.00031
O15 -0.00035 -0.00006 0.00022
O16 0.00015 -0.00035 0.00001
O17 -0.00036 0.00078 0.00034
O18 0.00000 0.00067 -0.00022
O19 0.00008 0.00244 0.00051
O20 -0.00046 -0.00017 -0.00060
O21 -0.00040 -0.00030 0.00003
O22 0.00032 0.00011 -0.00025
O23 -0.00040 0.00007 0.00023
O24 0.00001 0.00049 -0.00017
O25 -0.00030 0.00010 0.00064
O26 -0.00002 -0.00035 0.00017
O27 -0.00008 0.00000 -0.00032
O28 0.00026 0.00019 -0.00016
O29 0.00002 -0.00221 -0.00029
O30 0.00005 0.00005 -0.00009
O31 0.00028 -0.00001 -0.00027
O32 0.00020 -0.00065 0.00026
O33 -0.00014 0.00010 -0.00016
O34 0.00033 -0.00006 -0.00011
O35 0.00006 0.00230 -0.00100
O36 0.00001 0.00104 -0.00027
Ti1 0.00022 0.00021 -0.00067
Ti2 0.00057 0.00037 -0.00085
Ti3 0.00014 -0.00038 0.00023
Ti4 -0.00002 0.00036 0.00029
Ti5 0.00027 -0.00100 -0.00044
Ti6 0.00014 0.00044 0.00018
Ti7 -0.00002 -0.00074 0.00021
Ti8 -0.00066 0.00057 -0.00053
Ti9 -0.00006 -0.00051 0.00093
Ti10 -0.00004 0.00001 0.00012
Ti11 -0.00009 -0.00024 -0.00019
Ti12 -0.00014 0.00094 0.00022
Xe1 0.00006 -0.00005 -0.00003
Xe2 -0.00008 0.00117 -0.00015
Xe3 0.00003 -0.00001 0.00003
Xe4 0.00001 0.00092 -0.00001
Xe5 -0.00003 0.00003 0.00006
Xe6 0.00028 0.00029 -0.00090
Xe7 -0.00002 0.00000 0.00003
Xe8 0.00017 -0.00632 0.00096
Xe9 -0.00002 -0.00006 0.00008
Xe10 0.00001 0.00269 -0.00003
Xe11 -0.00008 -0.00004 0.00000
Xe12 -0.00006 -0.00004 0.00001

Xe8 moved by 0.00000 -0.01500 -0.00019; energy -115464.664590
O1 -0.00042 0.00160 -0.00081
O2 -0.00049 -0.00021 0.00084
O3 -0.00004 -0.00012 0.00023
O4 0.00025 -0.00029 0.00070
O5 -0.00041 -0.00137 -0.00055
O6 -0.00004 0.00050 0.00018
O7 -0.00024 -0.00237 0.00082
O8 -0.00004 -0.00034 0.00000
O9 -0.00035 0.00014 -0.00016
O10 0.00025 0.00007 -0.00012
O11 0.00033 -0.00151 0.00071
O12 -0.00002 0.00056 -0.00011
O13 0.00043 0.00136 0.00056
O14 0.00009 -0.00119 0.00019
O15 -0.00034 -0.00005 0.00021
O16 0.00016 -0.00032 0.00001
O17 -0.00006 -0.00006 0.00000
O18 0.00000 0.00068 -0.00024
O19 0.00008 0.00242 0.00052
O20 0.00049 -0.00033 0.00070
O21 -0.00043 -0.00032 0.00004
O22 0.00032 0.00002 -0.00036
O23 -0.00041 0.00007 0.00023
O24 0.00001 0.00049 -0.00019
O25 0.00034 -0.00081 -0.00125
O26 0.00006 -0.00017 0.00000
O27 -0.00007 0.00001 -0.00035
O28 0.00026 0.00017 -0.00020
O29 0.00002 -0.00220 -0.00027
O30 0.00005 0.00003 -0.00011
O31 0.00028 -0.00002 -0.00026
O32 -0.00008 -0.00105 0.00014
O33 -0.00015 0.00011 -0.00017
O34 0.00033 -0.00005 -0.00012
O35 0.00006 0.00230 -0.00100
O36 0.00001 0.00105 -0.00028
Ti1 0.00022 0.00024 -0.00067
Ti2 0.00035 0.00066 -0.00057
Ti3 0.00014 -0.00041 0.00027
Ti4 0.00014 0.00031 0.00064
Ti5 0.00027 -0.00104 -0.00042
Ti6 0.00015 0.00029 0.00014
Ti7 -0.00002 -0.00072 0.00026
Ti8 -0.00044 0.00085 -0.00025
Ti9 -0.00006 -0.00049 0.00097
Ti10 -0.00020 -0.00005 0.00046
Ti11 -0.00009 -0.00023 -0.00016
Ti12 -0.00014 0.00077 0.00017
Xe1 0.00006 -0.00005 -0.00002
Xe2 0.00019 -0.00110 -0.00004
Xe3 0.00003 -0.00001 0.00003
Xe4 0.00007 -0.00096 -0.00002
Xe5 -0.00003 0.00003 0.00006
Xe6 -0.00037 -0.00064 0.00075
Xe7 -0.00002 0.00000 0.00003
Xe8 -0.00022 0.00655 -0.00111
Xe9 -0.00002 -0.00006 0.00008
Xe10 0.00001 -0.00284 -0.00022
Xe11 -0.00008 -0.00004 0.00000
Xe12 -0.00003 0.00010 0.00005

Xe8 moved by 0.00112 0.00082 0.01494; energy -115464.664561
O1 0.00096 0.00211 0.00056
O2 -0.00170 -0.00099 0.00233
O3 -0.00003 -0.00008 0.00023
O4 0.00024 -0.00025 0.00065
O5 -0.00041 -0.00138 -0.00056
O6 -0.00004 0.00052 0.00018
O7 -0.00024 -0.00237 0.00082
O8 -0.00002 -0.00044 -0.00006
O9 -0.00035 0.00013 -0.00014
O10 0.00025 0.00012 -0.00014
O11 0.00042 -0.00191 0.00100
O12 -0.00002 0.00057 -0.00011
O13 0.00043 0.00137 0.00056
O14 -0.00026 -0.00093 0.00038
O15 -0.00034 -0.00008 0.00018
O16 0.00016 -0.00035 0.00001
O17 -0.00038 0.00084 0.00038
O18 0.00000 0.00065 -0.00024
O19 0.00008 0.00245 0.00050
O20 0.00183 -0.00116 0.00236
O21 -0.00045 -0.00027 0.00004
O22 0.00033 0.00000 -0.00041
O23 -0.00041 0.00007 0.00022
O24 0.00001 0.00050 -0.00020
O25 -0.00041 0.00036 0.00085
O26 0.00004 -0.00027 -0.00005
O27 -0.00006 -0.00001 -0.00034
O28 0.00027 0.00014 -0.00016
O29 0.00001 -0.00224 -0.00037
O30 0.00005 0.00005 -0.00010
O31 0.00028 -0.00002 -0.00028
O32 0.00029 -0.00080 0.00031
O33 -0.00016 0.00008 -0.00020
O34 0.00033 -0.00006 -0.00012
O35 0.00006 0.00230 -0.00100
O36 0.00001 0.00102 -0.00028
Ti1 0.00022 0.00017 -0.00069
Ti2 0.00026 0.00061 -0.00012
Ti3 0.00014 -0.00040 0.00025
Ti4 0.00024 0.00030 0.00086
Ti5 0.00027 -0.00100 -0.00041
Ti6 0.00014 0.00044 0.00021
Ti7 -0.00002 -0.00075 0.00027
Ti8 -0.00033 0.00081 0.00029
Ti9 -0.00006 -0.00046 0.00093
Ti10 -0.00029 -0.00003 0.00065
Ti11 -0.00009 -0.00020 -0.00015
Ti12 -0.00013 0.00092 0.00023
Xe1 0.00006 -0.00006 -0.00002
Xe2 0.00031 0.00008 -0.00015
Xe3 0.00003 -0.00001 0.00003
Xe4 0.00022 0.00002 -0.00001
Xe5 -0.00003 0.00003 0.00005
Xe6 -0.00060 -0.00106 0.00138
Xe7 -0.00002 0.00000 0.00001
Xe8 -0.00080 0.00084 -0.01040
Xe9 -0.00002 -0.00006 0.00008
Xe10 0.00001 0.00010 -0.00010
Xe11 -0.00008 -0.00004 0.00000
Xe12 -0.00007 0.00001 -0.00001

Xe8 moved by -0.00112 -0.00082 -0.01494; energy -115464.664562
O1 -0.00144 0.00127 -0.00189
O2 0.00173 0.00076 -0.00204
O3 -0.00010 -0.00015 0.00021
O4 0.00025 -0.00034 0.00074
O5 -0.00041 -0.00136 -0.00054
O6 -0.00004 0.00048 0.00020
O7 -0.00024 -0.00236 0.00082
O8 0.00001 -0.00041 0.00024
O9 -0.00034 0.00015 -0.00014
O10 0.00025 -0.00004 0.00005
O11 0.00022 -0.00132 0.00051
O12 -0.00002 0.00055 -0.00008
O13 0.00043 0.00135 0.00056
O14 0.00019 -0.00106 0.00011
O15 -0.00036 -0.00003 0.00025
O16 0.00015 -0.00032 0.00001
O17 -0.00004 -0.00012 -0.00004
O18 0.00000 0.00070 -0.00022
O19 0.00008 0.00241 0.00053
O20 -0.00190 0.00072 -0.00237
O21 -0.00038 -0.00035 0.00003
O22 0.00032 0.00014 -0.00021
O23 -0.00040 0.00007 0.00024
O24 0.00001 0.00048 -0.00016
O25 0.00043 -0.00104 -0.00145
O26 0.00000 -0.00025 0.00023
O27 -0.00008 0.00001 -0.00034
O28 0.00026 0.00022 -0.00020
O29 0.00003 -0.00217 -0.00020
O30 0.00005 0.00003 -0.00010
O31 0.00027 -0.00001 -0.00024
O32 -0.00018 -0.00090 0.00008
O33 -0.00013 0.00012 -0.00013
O34 0.00033 -0.00006 -0.00011
O35 0.00006 0.00229 -0.00099
O36 0.00001 0.00107 -0.00027
Ti1 0.00022 0.00028 -0.00064
Ti2 0.00067 0.00041 -0.00132
Ti3 0.00014 -0.00039 0.00025
Ti4 -0.00013 0.00036 0.00005
Ti5 0.00027 -0.00103 -0.00046
Ti6 0.00015 0.00028 0.00011
Ti7 -0.00002 -0.00070 0.00020
Ti8 -0.00079 0.00060 -0.00109
Ti9 -0.00006 -0.00054 0.00097
Ti10 0.00006 0.00000 -0.00008
Ti11 -0.00008 -0.00027 -0.00020
Ti12 -0.00015 0.00079 0.00016
Xe1 0.00006 -0.00004 -0.00002
Xe2 -0.00019 0.00002 -0.00004
Xe3 0.00003 -0.00001 0.00004
Xe4 -0.00014 -0.00009 -0.00002
Xe5 -0.00003 0.00003 0.00006
Xe6 0.00048 0.00067 -0.00148
Xe7 -0.00001 -0.00001 0.00004
Xe8 0.00073 -0.00081 0.01041
Xe9 -0.00002 -0.00006 0.00008
Xe10 0.00001 -0.00014 -0.00015
Xe11 -0.00008 -0.00004 0.00000
Xe12 -0.00002 0.00005 0.00007

Xe9 moved by 0.01500 0.00000 -0.00007; energy -115464.664570
O1 -0.00027 0.00169 -0.00069
O2 -0.00002 -0.00013 0.00019
O3 -0.00001 -0.00012 0.00022
O4 0.00023 -0.00031 0.00069
O5 -0.00027 -0.00138 -0.00068
O6 0.00079 0.00077 0.00152
O7 0.00006 -0.00270 0.00135
O8 -0.00001 -0.00043 0.00008
O9 -0.00040 0.00014 -0.00014
O10 0.00025 0.00004 -0.00002
O11 0.00032 -0.00161 0.00075
O12 -0.00003 0.00056 0.00002
O13 0.00087 0.00137 0.00006
O14 -0.00004 -0.00099 0.00025
O15 -0.00027 -0.00005 0.00021
O16 0.00016 -0.00034 0.00005
O17 -0.00021 0.00035 0.00017
O18 0.00002 0.00053 -0.00005
O19 0.00008 0.00243 0.00051
O20 0.00001 -0.00024 0.00004
O21 -0.00042 -0.00031 0.00003
O22 0.00031 0.00007 -0.00031
O23 -0.00040 0.00007 0.00025
O24 0.00082 0.00023 -0.00139
O25 0.00002 -0.00036 -0.00033
O26 0.00002 -0.00026 0.00008
O27 -0.00002 0.00001 -0.00033
O28 0.00027 0.00018 -0.00020
O29 0.00002 -0.00220 -0.00029
O30 0.00004 0.00003 -0.00020
O31 0.00029 -0.00001 -0.00027
O32 0.00006 -0.00084 0.00020
O33 -0.00021 0.00010 -0.00017
O34 0.00033 -0.00005 -0.00015
O35 0.00006 0.00208 -0.00092
O36 0.00002 0.00123 -0.00046
Ti1 0.00027 0.00032 -0.00031
Ti2 0.00046 0.00052 -0.00070
Ti3 0.00013 -0.00032 0.00016
Ti4 0.00008 0.00033 0.00047
Ti5 0.00041 -0.00112 0.00015
Ti6 0.00017 0.00036 0.00017
Ti7 0.00001 -0.00078 -0.00009
Ti8 -0.00056 0.00071 -0.00038
Ti9 -0.00007 -0.00060 0.00103
Ti10 -0.00014 -0.00002 0.00029
Ti11 0.00001 -0.00017 -0.00068
Ti12 -0.00017 0.00085 0.00020
Xe1 0.00004 -0.00007 0.00001
Xe2 0.00006 0.00005 -0.00009
Xe3 0.00312 -0.00025 0.00002
Xe4 0.00004 -0.00003 -0.00001
Xe5 0.00290 0.00030 0.00008
Xe6 -0.00005 -0.00017 -0.00008
Xe7 0.00017 0.00038 0.00067
Xe8 -0.00004 0.00006 -0.00005
Xe9 -0.00920 0.00004 -0.00082
Xe10 0.00001 -0.00002 -0.00013
Xe11 0.00001 -0.00002 0.00001
Xe12 -0.00004 0.00003 0.00003

Xe9 moved by -0.01500 0.00000 0.00007; energy -115464.664571
O1 -0.00027 0.00169 -0.00069
O2 -0.00002 -0.00013 0.00019
O3 -0.00011 -0.00011 0.00022
O4 0.00026 -0.00029 0.00069
O5 -0.00055 -0.00136 -0.00043
O6 -0.00086 0.00023 -0.00111
O7 -0.00054 -0.00202 0.00028
O8 0.00000 -0.00043 0.00009
O9 -0.00029 0.00014 -0.00014
O10 0.00024 0.00005 -0.00007
O11 0.00032 -0.00161 0.00075
O12 -0.00002 0.00056 -0.00021
O13 0.00001 0.00135 0.00103
O14 -0.00005 -0.00099 0.00026
O15 -0.00043 -0.00006 0.00023
O16 0.00015 -0.00033 -0.00002
O17 -0.00021 0.00035 0.00017
O18 -0.00003 0.00082 -0.00041
O19 0.00008 0.00243 0.00052
O20 0.00001 -0.00024 0.00005
O21 -0.00042 -0.00030 0.00004
O22 0.00034 0.00006 -0.00031
O23 -0.00040 0.00007 0.00021
O24 -0.00081 0.00076 0.00107
O25 0.00002 -0.00036 -0.00033
O26 0.00002 -0.00026 0.00009
O27 -0.00013 0.00000 -0.00033
O28 0.00026 0.00018 -0.00015
O29 0.00002 -0.00220 -0.00028
O30 0.00006 0.00005 0.00000
O31 0.00026 -0.00001 -0.00026
O32 0.00006 -0.00084 0.00020
O33 -0.00008 0.00010 -0.00016
O34 0.00033 -0.00006 -0.00007
O35 0.00006 0.00251 -0.00108
O36 -0.00001 0.00087 -0.00009
Ti1 0.00017 0.00013 -0.00102
Ti2 0.00045 0.00051 -0.00072
Ti3 0.00014 -0.00048 0.00034
Ti4 0.00004 0.00033 0.00046
Ti5 0.00013 -0.00092 -0.00100
Ti6 0.00011 0.00037 0.00016
Ti7 -0.00006 -0.00067 0.00056
Ti8 -0.00055 0.00071 -0.00039
Ti9 -0.00006 -0.00040 0.00087
Ti10 -0.00010 -0.00002 0.00028
Ti11 -0.00019 -0.00030 0.00034
Ti12 -0.00011 0.00086 0.00019
Xe1 0.00008 -0.00003 -0.00006
Xe2 0.00006 0.00005 -0.00009
Xe3 -0.00305 0.00013 0.00005
Xe4 0.00004 -0.00003 -0.00001
Xe5 -0.00296 -0.00015 0.00004
Xe6 -0.00004 -0.00017 -0.00008
Xe7 -0.00020 -0.00039 -0.00062
Xe8 -0.00004 0.00006 -0.00005
Xe9 0.00911 -0.00019 0.00092
Xe10 0.00001 -0.00002 -0.00013
Xe11 -0.00017 -0.00005 -0.00001
Xe12 -0.00004 0.00003 0.00003

Xe9 moved by 0.00000 0.01500 0.00019; energy -115464.664595
O1 -0.00027 0.00168 -0.00069
O2 -0.00002 -0.00013 0.00018
O3 -0.00006 -0.00013 0.00015
O4 0.00023 -0.00028 0.00069
O5 -0.00044 -0.00138 -0.00053
O6 0.00027 0.00040 0.00061
O7 -0.00088 -0.00205 0.00001
O8 0.00000 -0.00044 0.00008
O9 -0.00035 0.00013 -0.00014
O10 0.00025 0.00003 -0.00006
O11 0.00032 -0.00160 0.00075
O12 0.00002 0.00045 -0.00018
O13 0.00049 0.00142 0.00054
O14 -0.00004 -0.00099 0.00024
O15 -0.00035 -0.00002 0.00018
O16 0.00016 -0.00034 0.00001
O17 -0.00021 0.00035 0.00017
O18 0.00003 0.00072 -0.00016
O19 0.00008 0.00243 0.00052
O20 0.00001 -0.00024 0.00004
O21 -0.00042 -0.00030 0.00001
O22 0.00034 0.00008 -0.00031
O23 -0.00041 0.00008 0.00027
O24 -0.00027 0.00041 0.00020
O25 0.00002 -0.00036 -0.00033
O26 0.00002 -0.00027 0.00008
O27 -0.00007 -0.00001 -0.00034
O28 0.00026 0.00017 -0.00019
O29 0.00002 -0.00220 -0.00028
O30 0.00000 -0.00008 -0.00019
O31 0.00027 -0.00001 -0.00026
O32 0.00006 -0.00084 0.00020
O33 -0.00014 0.00010 -0.00015
O34 0.00033 -0.00006 -0.00012
O35 0.00009 0.00279 -0.00117
O36 -0.00003 0.00110 -0.00020
Ti1 0.00028 0.00026 -0.00054
Ti2 0.00046 0.00050 -0.00068
Ti3 0.00013 -0.00031 0.00024
Ti4 0.00006 0.00034 0.00049
Ti5 0.00036 -0.00112 -0.00032
Ti6 0.00014 0.00038 0.00017
Ti7 -0.00008 -0.00069 0.00035
Ti8 -0.00055 0.00069 -0.00038
Ti9 -0.00006 -0.00040 0.00094
Ti10 -0.00012 0.00000 0.00031
Ti11 -0.00018 -0.00033 -0.00006
Ti12 -0.00014 0.00085 0.00021
Xe1 0.00003 -0.00014 0.00001
Xe2 0.00006 0.00005 -0.00009
Xe3 -0.00020 0.00108 0.00009
Xe4 0.00004 -0.00003 -0.00001
Xe5 0.00026 0.00108 0.00014
Xe6 -0.00004 -0.00017 -0.00008
Xe7 0.00039 0.00057 0.00109
Xe8 -0.00004 0.00006 -0.00005
Xe9 0.00008 -0.00572 -0.00131
Xe10 0.00001 -0.00002 -0.00013
Xe11 -0.00007 0.00238 -0.00005
Xe12 -0.00005 0.00003 0.00003

Xe9 moved by 0.00000 -0.01500 -0.00019; energy -115464.664597
O1 -0.00027 0.00169 -0.00070
O2 -0.00002 -0.00014 0.00020
O3 -0.00006 -0.00009 0.00029
O4 0.00026 -0.00031 0.00069
O5 -0.00038 -0.00137 -0.00057
O6 -0.00035 0.00058 -0.00024
O7 0.00038 -0.00268 0.00161
O8 0.00000 -0.00042 0.00009
O9 -0.00035 0.00015 -0.00014
O10 0.00024 0.00005 -0.00003
O11 0.00032 -0.00161 0.00075
O12 -0.00007 0.00067 -0.00001
O13 0.00037 0.00131 0.00057
O14 -0.00004 -0.00099 0.00027
O15 -0.00035 -0.00009 0.00025
O16 0.00015 -0.00033 0.00001
O17 -0.00021 0.00035 0.00017
O18 -0.00003 0.00062 -0.00030
O19 0.00008 0.00243 0.00051
O20 0.00001 -0.00025 0.00006
O21 -0.00042 -0.00032 0.00006
O22 0.00031 0.00005 -0.00031
O23 -0.00040 0.00006 0.00020
O24 0.00029 0.00057 -0.00057
O25 0.00002 -0.00036 -0.00033
O26 0.00002 -0.00025 0.00010
O27 -0.00007 0.00002 -0.00033
O28 0.00027 0.00019 -0.00016
O29 0.00002 -0.00221 -0.00028
O30 0.00009 0.00016 0.00000
O31 0.00028 -0.00002 -0.00027
O32 0.00006 -0.00084 0.00021
O33 -0.00014 0.00010 -0.00018
O34 0.00033 -0.00005 -0.00011
O35 0.00003 0.00181 -0.00083
O36 0.00005 0.00099 -0.00034
Ti1 0.00016 0.00019 -0.00081
Ti2 0.00046 0.00053 -0.00074
Ti3 0.00014 -0.00049 0.00025
Ti4 0.00006 0.00033 0.00044
Ti5 0.00017 -0.00091 -0.00055
Ti6 0.00014 0.00035 0.00015
Ti7 0.00003 -0.00076 0.00012
Ti8 -0.00055 0.00073 -0.00039
Ti9 -0.00007 -0.00060 0.00095
Ti10 -0.00012 -0.00003 0.00026
Ti11 0.00001 -0.00013 -0.00029
Ti12 -0.00014 0.00086 0.00018
Xe1 0.00008 0.00004 -0.00006
Xe2 0.00006 0.00005 -0.00009
Xe3 0.00026 -0.00112 -0.00002
Xe4 0.00004 -0.00003 -0.00001
Xe5 -0.00032 -0.00100 -0.00003
Xe6 -0.00005 -0.00017 -0.00008
Xe7 -0.00043 -0.00059 -0.00106
Xe8 -0.00004 0.00006 -0.00005
Xe9 -0.00010 0.00568 0.00153
Xe10 0.00001 -0.00002 -0.00013
Xe11 -0.00009 -0.00253 0.00005
Xe12 -0.00004 0.00003 0.00002

Xe9 moved by 0.00112 0.00082 0.01494; energy -115464.664569
O1 -0.00027 0.00168 -0.00069
O2 -0.00002 -0.00013 0.00017
O3 -0.00006 -0.00019 0.00009
O4 0.00020 -0.00032 0.00070
O5 -0.00054 -0.00139 -0.00038
O6 0.00183 0.00112 0.00273
O7 0.00049 -0.00289 0.00175
O8 0.00000 -0.00041 0.00008
O9 -0.00035 0.00014 -0.00016
O10 0.00026 0.00005 -0.00006
O11 0.00032 -0.00160 0.00074
O12 0.00001 0.00053 -0.00024
O13 -0.00007 0.00140 0.00106
O14 -0.00004 -0.00100 0.00023
O15 -0.00034 0.00003 0.00007
O16 0.00017 -0.00032 -0.00002
O17 -0.00021 0.00035 0.00016
O18 -0.00004 0.00076 -0.00028
O19 0.00008 0.00241 0.00050
O20 0.00001 -0.00024 0.00004
O21 -0.00041 -0.00026 0.00004
O22 0.00036 0.00004 -0.00030
O23 -0.00039 0.00010 0.00010
O24 -0.00158 0.00102 0.00194
O25 0.00002 -0.00035 -0.00033
O26 0.00002 -0.00025 0.00007
O27 -0.00007 0.00001 -0.00034
O28 0.00025 0.00019 -0.00019
O29 0.00001 -0.00218 -0.00029
O30 0.00001 0.00001 -0.00027
O31 0.00027 -0.00001 -0.00028
O32 0.00006 -0.00086 0.00019
O33 -0.00015 0.00006 -0.00020
O34 0.00032 -0.00004 -0.00015
O35 0.00003 0.00179 -0.00080
O36 0.00006 0.00117 -0.00035
Ti1 0.00043 0.00026 -0.00018
Ti2 0.00046 0.00053 -0.00066
Ti3 0.00015 -0.00043 0.00026
Ti4 0.00006 0.00029 0.00046
Ti5 0.00053 -0.00116 0.00024
Ti6 0.00015 0.00037 0.00019
Ti7 -0.00022 -0.00071 0.00063
Ti8 -0.00055 0.00074 -0.00041
Ti9 -0.00007 -0.00056 0.00097
Ti10 -0.00012 0.00000 0.00030
Ti11 -0.00030 -0.00035 0.00033
Ti12 -0.00014 0.00082 0.00023
Xe1 0.00009 -0.00002 -0.00006
Xe2 0.00006 0.00005 -0.00010
Xe3 0.00021 0.00005 -0.00001
Xe4 0.00004 -0.00003 -0.00002
Xe5 0.00019 0.00018 0.00004
Xe6 -0.00004 -0.00017 -0.00009
Xe7 0.00069 0.00112 0.00192
Xe8 -0.00004 0.00006 -0.00005
Xe9 -0.00160 -0.00168 -0.00927
Xe10 0.00001 -0.00002 -0.00013
Xe11 -0.00007 0.00014 0.00004
Xe12 -0.00005 0.00004 0.00003

Xe9 moved by -0.00112 -0.00082 -0.01494; energy -115464.664567
O1 -0.00027 0.00170 -0.00070
O2 -0.00002 -0.00013 0.00021
O3 -0.00006 -0.00004 0.00035
O4 0.00029 -0.00027 0.00068
O5 -0.00027 -0.00135 -0.00073
O6 -0.00181 -0.00009 -0.00223
O7 -0.00099 -0.00182 -0.00014
O8 0.00000 -0.00044 0.00010
O9 -0.00034 0.00014 -0.00012
O10 0.00023 0.00004 -0.00003
O11 0.00032 -0.00162 0.00076
O12 -0.00006 0.00059 0.00004
O13 0.00096 0.00132 0.00003
O14 -0.00004 -0.00098 0.00028
O15 -0.00036 -0.00014 0.00036
O16 0.00014 -0.00035 0.00004
O17 -0.00021 0.00036 0.00017
O18 0.00003 0.00058 -0.00018
O19 0.00008 0.00245 0.00052
O20 0.00001 -0.00025 0.00006
O21 -0.00042 -0.00035 0.00003
O22 0.00029 0.00009 -0.00032
O23 -0.00042 0.00004 0.00036
O24 0.00152 -0.00001 -0.00221
O25 0.00003 -0.00036 -0.00033
O26 0.00002 -0.00027 0.00010
O27 -0.00008 -0.00001 -0.00033
O28 0.00027 0.00017 -0.00016
O29 0.00003 -0.00223 -0.00027
O30 0.00009 0.00007 0.00007
O31 0.00028 -0.00002 -0.00024
O32 0.00006 -0.00083 0.00021
O33 -0.00014 0.00014 -0.00013
O34 0.00034 -0.00007 -0.00007
O35 0.00009 0.00282 -0.00119
O36 -0.00004 0.00092 -0.00019
Ti1 0.00002 0.00019 -0.00114
Ti2 0.00046 0.00050 -0.00076
Ti3 0.00013 -0.00037 0.00024
Ti4 0.00006 0.00037 0.00046
Ti5 0.00003 -0.00088 -0.00107
Ti6 0.00014 0.00036 0.00013
Ti7 0.00016 -0.00074 -0.00015
Ti8 -0.00055 0.00068 -0.00037
Ti9 -0.00005 -0.00044 0.00092
Ti10 -0.00012 -0.00003 0.00027
Ti11 0.00012 -0.00012 -0.00067
Ti12 -0.00014 0.00088 0.00017
Xe1 0.00002 -0.00008 0.00002
Xe2 0.00006 0.00005 -0.00009
Xe3 -0.00015 -0.00006 0.00008
Xe4 0.00004 -0.00003 -0.00001
Xe5 -0.00026 -0.00014 0.00007
Xe6 -0.00005 -0.00017 -0.00007
Xe7 -0.00076 -0.00119 -0.00196
Xe8 -0.00004 0.00006 -0.00005
Xe9 0.00157 0.00152 0.00931
Xe10 0.00001 -0.00002 -0.00012
Xe11 -0.00009 -0.00022 -0.00004
Xe12 -0.00004 0.00002 0.00003

Xe10 moved by 0.01500 0.00000 -0.00007; energy -115464.664565
O1 -0.00027 0.00169 -0.00070
O2 -0.00002 -0.00015 0.00028
O3 -0.00005 -0.00012 0.00025
O4 0.00020 -0.00030 0.00070
O5 -0.00041 -0.00137 -0.00055
O6 -0.00004 0.00050 0.00020
O7 -0.00024 -0.00237 0.00082
O8 0.00091 -0.00004 0.00146
O9 -0.00036 0.00013 -0.00014
O10 0.00028 0.00004 -0.00004
O11 0.00030 -0.00162 0.00073
O12 -0.00002 0.00056 -0.00009
O13 0.00043 0.00136 0.00056
O14 0.00004 -0.00113 0.00039
O15 -0.00035 -0.00006 0.00026
O16 0.00024 -0.00034 0.00002
O17 0.00000 0.00083 -0.00050
O18 0.00000 0.00068 -0.00022
O19 0.00008 0.00243 0.00051
O20 0.00001 -0.00023 -0.00004
O21 -0.00041 -0.00030 0.00002
O22 0.00038 0.00006 -0.00030
O23 -0.00041 0.00007 0.00023
O24 0.00001 0.00049 -0.00017
O25 0.00018 -0.00018 -0.00071
O26 0.00093 -0.00065 -0.00134
O27 -0.00009 0.00002 -0.00033
O28 0.00028 0.00018 -0.00017
O29 0.00002 -0.00220 -0.00028
O30 0.00005 0.00004 -0.00009
O31 0.00028 -0.00002 -0.00026
O32 0.00015 -0.00072 0.00008
O33 -0.00014 0.00011 -0.00020
O34 0.00025 -0.00006 -0.00011
O35 0.00006 0.00230 -0.00100
O36 0.00000 0.00105 -0.00027
Ti1 0.00023 0.00022 -0.00068
Ti2 0.00045 0.00065 -0.00082
Ti3 0.00014 -0.00040 0.00023
Ti4 0.00009 0.00041 0.00077
Ti5 0.00030 -0.00102 -0.00045
Ti6 0.00029 0.00029 0.00078
Ti7 -0.00004 -0.00073 0.00022
Ti8 -0.00056 0.00059 -0.00030
Ti9 -0.00007 -0.00050 0.00093
Ti10 -0.00009 -0.00011 -0.00005
Ti11 -0.00012 -0.00023 -0.00019
Ti12 0.00001 0.00093 -0.00047
Xe1 0.00006 -0.00005 -0.00002
Xe2 0.00423 0.00023 -0.00009
Xe3 0.00003 -0.00001 0.00003
Xe4 0.00219 0.00000 -0.00002
Xe5 -0.00003 0.00003 0.00006
Xe6 0.00008 -0.00034 -0.00034
Xe7 -0.00002 0.00000 0.00003
Xe8 0.00003 0.00005 -0.00006
Xe9 -0.00002 -0.00006 0.00008
Xe10 -0.00985 -0.00056 0.00033
Xe11 -0.00008 -0.00004 0.00000
Xe12 0.00057 -0.00009 0.00101

Xe10 moved by -0.01500 0.00000 0.00007; energy -115464.664565
O1 -0.00027 0.00169 -0.00069
O2 -0.00002 -0.00011 0.00009
O3 -0.00007 -0.00011 0.00020
O4 0.00029 -0.00029 0.00069
O5 -0.00041 -0.00137 -0.00055
O6 -0.00004 0.00050 0.00018
O7 -0.00024 -0.00237 0.00082
O8 -0.00093 -0.00082 -0.00133
O9 -0.00033 0.00015 -0.00014
O10 0.00021 0.00004 -0.00005
O11 0.00033 -0.00159 0.00077
O12 -0.00002 0.00056 -0.00010
O13 0.00043 0.00136 0.00056
O14 -0.00013 -0.00085 0.00012
O15 -0.00035 -0.00005 0.00017
O16 0.00007 -0.00034 0.00000
O17 -0.00041 -0.00013 0.00085
O18 0.00000 0.00067 -0.00024
O19 0.00008 0.00243 0.00052
O20 0.00002 -0.00026 0.00014
O21 -0.00042 -0.00031 0.00005
O22 0.00027 0.00007 -0.00031
O23 -0.00040 0.00007 0.00023
O24 0.00001 0.00049 -0.00019
O25 -0.00013 -0.00054 0.00006
O26 -0.00088 0.00012 0.00148
O27 -0.00006 -0.00001 -0.00034
O28 0.00024 0.00018 -0.00018
O29 0.00002 -0.00220 -0.00028
O30 0.00005 0.00004 -0.00010
O31 0.00027 -0.00001 -0.00026
O32 -0.00003 -0.00097 0.00032
O33 -0.00014 0.00010 -0.00013
O34 0.00041 -0.00006 -0.00012
O35 0.00006 0.00230 -0.00100
O36 0.00001 0.00105 -0.00028
Ti1 0.00020 0.00022 -0.00066
Ti2 0.00046 0.00038 -0.00060
Ti3 0.00013 -0.00040 0.00026
Ti4 0.00003 0.00025 0.00015
Ti5 0.00024 -0.00102 -0.00042
Ti6 0.00000 0.00044 -0.00047
Ti7 -0.00001 -0.00073 0.00025
Ti8 -0.00054 0.00083 -0.00047
Ti9 -0.00006 -0.00050 0.00096
Ti10 -0.00015 0.00007 0.00062
Ti11 -0.00006 -0.00023 -0.00016
Ti12 -0.00029 0.00078 0.00085
Xe1 0.00006 -0.00005 -0.00003
Xe2 -0.00412 -0.00001 -0.00009
Xe3 0.00003 -0.00001 0.00003
Xe4 -0.00212 -0.00013 -0.00001
Xe5 -0.00003 0.00003 0.00006
Xe6 -0.00017 0.00000 0.00018
Xe7 -0.00002 0.00000 0.00003
Xe8 -0.00011 0.00005 -0.00004
Xe9 -0.00002 -0.00006 0.00008
Xe10 0.00984 0.00051 -0.00052
Xe11 -0.00008 -0.00004 0.00000
Xe12 -0.00065 0.00015 -0.00092

Xe10 moved by 0.00000 0.01500 0.00019; energy -115464.664591
O1 -0.00027 0.00167 -0.00069
O2 0.00001 -0.00023 0.00010
O3 -0.00005 -0.00012 0.00021
O4 0.00025 -0.00030 0.00069
O5 -0.00041 -0.00137 -0.00055
O6 -0.00004 0.00049 0.00018
O7 -0.00024 -0.00237 0.00082
O8 0.00044 -0.00039 0.00071
O9 -0.00036 0.00015 -0.00013
O10 0.00025 0.00002 -0.00012
O11 0.00030 -0.00164 0.00072
O12 -0.00002 0.00057 -0.00011
O13 0.00043 0.00136 0.00056
O14 0.00007 -0.00081 0.00023
O15 -0.00034 -0.00006 0.00021
O16 0.00016 -0.00029 -0.00004
O17 0.00003 0.00093 -0.00046
O18 0.00000 0.00068 -0.00024
O19 0.00008 0.00242 0.00052
O20 -0.00002 -0.00033 -0.00004
O21 -0.00042 -0.00031 0.00002
O22 0.00032 0.00005 -0.00031
O23 -0.00041 0.00007 0.00023
O24 0.00001 0.00049 -0.00019
O25 0.00043 0.00001 -0.00117
O26 -0.00043 -0.00022 0.00072
O27 -0.00006 0.00002 -0.00033
O28 0.00026 0.00019 -0.00020
O29 0.00002 -0.00220 -0.00028
O30 0.00005 0.00005 -0.00011
O31 0.00028 -0.00002 -0.00026
O32 -0.00006 -0.00066 0.00017
O33 -0.00015 0.00010 -0.00017
O34 0.00033 -0.00007 -0.00010
O35 0.00006 0.00230 -0.00100
O36 0.00001 0.00104 -0.00028
Ti1 0.00022 0.00022 -0.00065
Ti2 0.00045 0.00060 -0.00073
Ti3 0.00014 -0.00041 0.00028
Ti4 0.00014 0.00036 0.00063
Ti5 0.00027 -0.00100 -0.00042
Ti6 0.00026 0.00023 0.00030
Ti7 -0.00002 -0.00071 0.00026
Ti8 -0.00055 0.00079 -0.00040
Ti9 -0.00006 -0.00051 0.00095
Ti10 -0.00020 0.00001 0.00046
Ti11 -0.00009 -0.00024 -0.00016
Ti12 -0.00025 0.00071 0.00033
Xe1 0.00006 -0.00005 -0.00002
Xe2 0.00022 0.00132 0.00000
Xe3 0.00003 -0.00001 0.00003
Xe4 0.00007 0.00083 0.00001
Xe5 -0.00003 0.00003 0.00006
Xe6 -0.00024 0.00017 0.00042
Xe7 -0.00002 0.00000 0.00003
Xe8 -0.00003 0.00288 -0.00008
Xe9 -0.00002 -0.00006 0.00008
Xe10 -0.00051 -0.00641 -0.00053
Xe11 -0.00008 -0.00004 0.00000
Xe12 -0.00016 0.00004 -0.00013

Xe10 moved by 0.00000 -0.01500 -0.00019; energy -115464.664592
O1 -0.00027 0.00171 -0.00070
O2 -0.00006 -0.00004 0.00028
O3 -0.00007 -0.00011 0.00024
O4 0.00025 -0.00029 0.00070
O5 -0.00041 -0.00137 -0.00055
O6 -0.00004 0.00050 0.00020
O7 -0.00024 -0.00237 0.00082
O8 -0.00045 -0.00045 -0.00053
O9 -0.00033 0.00013 -0.00015
O10 0.00025 0.00007 0.00003
O11 0.00034 -0.00157 0.00078
O12 -0.00002 0.00056 -0.00008
O13 0.00043 0.00136 0.00056
O14 -0.00016 -0.00116 0.00028
O15 -0.00035 -0.00005 0.00022
O16 0.00015 -0.00038 0.00006
O17 -0.00045 -0.00023 0.00080
O18 0.00000 0.00067 -0.00022
O19 0.00008 0.00244 0.00051
O20 0.00005 -0.00015 0.00013
O21 -0.00041 -0.00030 0.00005
O22 0.00032 0.00008 -0.00031
O23 -0.00040 0.00007 0.00023
O24 0.00001 0.00050 -0.00017
O25 -0.00040 -0.00074 0.00056
O26 0.00047 -0.00029 -0.00055
O27 -0.00009 -0.00001 -0.00034
O28 0.00027 0.00017 -0.00016
O29 0.00002 -0.00221 -0.00028
O30 0.00005 0.00003 -0.00009
O31 0.00027 -0.00001 -0.00026
O32 0.00017 -0.00101 0.00023
O33 -0.00014 0.00011 -0.00016
O34 0.00033 -0.00005 -0.00013
O35 0.00006 0.00230 -0.00100
O36 0.00001 0.00105 -0.00027
Ti1 0.00022 0.00023 -0.00069
Ti2 0.00046 0.00042 -0.00069
Ti3 0.00014 -0.00039 0.00022
Ti4 -0.00002 0.00031 0.00029
Ti5 0.00027 -0.00104 -0.00044
Ti6 0.00003 0.00050 0.00002
Ti7 -0.00002 -0.00074 0.00021
Ti8 -0.00056 0.00063 -0.00037
Ti9 -0.00007 -0.00048 0.00095
Ti10 -0.00004 -0.00004 0.00012
Ti11 -0.00009 -0.00023 -0.00019
Ti12 -0.00003 0.00099 0.00007
Xe1 0.00006 -0.00005 -0.00002
Xe2 -0.00011 -0.00121 -0.00018
Xe3 0.00003 -0.00001 0.00003
Xe4 0.00000 -0.00091 -0.00004
Xe5 -0.00003 0.00003 0.00006
Xe6 0.00015 -0.00050 -0.00056
Xe7 -0.00002 0.00000 0.00003
Xe8 -0.00004 -0.00266 -0.00002
Xe9 -0.00002 -0.00006 0.00008
Xe10 0.00056 0.00624 0.00023
Xe11 -0.00008 -0.00004 0.00000
Xe12 0.00007 0.00002 0.00018

Xe10 moved by 0.00112 0.00082 0.01494; energy -115464.664556
O1 -0.00028 0.00170 -0.00070
O2 0.00000 -0.00013 0.00004
O3 -0.00005 -0.00010 0.00022
O4 0.00025 -0.00029 0.00068
O5 -0.00041 -0.00138 -0.00055
O6 -0.00004 0.00052 0.00018
O7 -0.00024 -0.00237 0.00082
O8 0.00187 0.00038 0.00252
O9 -0.00039 0.00010 -0.00013
O10 0.00025 -0.00004 -0.00016
O11 0.00030 -0.00165 0.00073
O12 -0.00002 0.00056 -0.00011
O13 0.00043 0.00137 0.00056
O14 -0.00020 -0.00099 0.00033
O15 -0.00033 -0.00003 0.00018
O16 0.00016 -0.00026 -0.00011
O17 -0.00076 -0.00067 0.00147
O18 0.00000 0.00067 -0.00025
O19 0.00008 0.00244 0.00050
O20 -0.00001 -0.00024 -0.00011
O21 -0.00043 -0.00030 0.00003
O22 0.00033 0.00008 -0.00031
O23 -0.00041 0.00007 0.00023
O24 0.00001 0.00051 -0.00019
O25 -0.00044 -0.00078 0.00060
O26 -0.00173 0.00051 0.00237
O27 -0.00003 -0.00003 -0.00033
O28 0.00027 0.00022 -0.00016
O29 0.00002 -0.00221 -0.00029
O30 0.00005 0.00004 -0.00010
O31 0.00028 -0.00001 -0.00027
O32 0.00023 -0.00082 0.00026
O33 -0.00016 0.00012 -0.00021
O34 0.00033 -0.00010 -0.00016
O35 0.00006 0.00230 -0.00100
O36 0.00001 0.00103 -0.00029
Ti1 0.00022 0.00018 -0.00068
Ti2 0.00046 0.00045 -0.00068
Ti3 0.00014 -0.00038 0.00029
Ti4 0.00025 0.00036 0.00089
Ti5 0.00027 -0.00103 -0.00040
Ti6 0.00040 0.00023 0.00086
Ti7 -0.00002 -0.00072 0.00024
Ti8 -0.00056 0.00063 -0.00035
Ti9 -0.00006 -0.00045 0.00093
Ti10 -0.00031 0.00000 0.00068
Ti11 -0.00009 -0.00027 -0.00014
Ti12 -0.00037 0.00072 0.00082
Xe1 0.00006 -0.00005 -0.00004
Xe2 0.00038 0.00019 -0.00020
Xe3 0.00003 -0.00001 0.00003
Xe4 0.00019 0.00005 0.00001
Xe5 -0.00003 0.00003 0.00005
Xe6 -0.00035 0.00032 0.00076
Xe7 -0.00002 -0.00001 0.00001
Xe8 -0.00004 0.00029 -0.00003
Xe9 -0.00002 -0.00006 0.00008
Xe10 -0.00037 -0.00059 -0.01094
Xe11 -0.00008 -0.00004 0.00000
Xe12 0.00103 -0.00014 0.00152

Xe10 moved by -0.00112 -0.00082 -0.01494; energy -115464.664559
O1 -0.00026 0.00167 -0.00069
O2 -0.00005 -0.00013 0.00034
O3 -0.00007 -0.00012 0.00023
O4 0.00025 -0.00030 0.00070
O5 -0.00041 -0.00136 -0.00055
O6 -0.00004 0.00047 0.00019
O7 -0.00024 -0.00236 0.00082
O8 -0.00197 -0.00128 -0.00247
O9 -0.00030 0.00018 -0.00015
O10 0.00025 0.00012 0.00007
O11 0.00034 -0.00157 0.00077
O12 -0.00002 0.00057 -0.00008
O13 0.00043 0.00135 0.00056
O14 0.00013 -0.00098 0.00017
O15 -0.00036 -0.00008 0.00025
O16 0.00015 -0.00042 0.00013
O17 0.00031 0.00133 -0.00108
O18 0.00000 0.00068 -0.00021
O19 0.00008 0.00241 0.00053
O20 0.00004 -0.00025 0.00021
O21 -0.00041 -0.00032 0.00004
O22 0.00032 0.00005 -0.00030
O23 -0.00040 0.00007 0.00023
O24 0.00001 0.00047 -0.00017
O25 0.00047 0.00004 -0.00123
O26 0.00185 -0.00107 -0.00230
O27 -0.00011 0.00004 -0.00034
O28 0.00026 0.00013 -0.00019
O29 0.00002 -0.00220 -0.00028
O30 0.00005 0.00004 -0.00009
O31 0.00027 -0.00002 -0.00026
O32 -0.00012 -0.00085 0.00014
O33 -0.00013 0.00008 -0.00012
O34 0.00033 -0.00001 -0.00007
O35 0.00006 0.00229 -0.00099
O36 0.00001 0.00106 -0.00026
Ti1 0.00022 0.00027 -0.00066
Ti2 0.00045 0.00058 -0.00074
Ti3 0.00014 -0.00042 0.00020
Ti4 -0.00014 0.00031 0.00002
Ti5 0.00027 -0.00101 -0.00046
Ti6 -0.00013 0.00051 -0.00056
Ti7 -0.00002 -0.00074 0.00023
Ti8 -0.00055 0.00079 -0.00042
Ti9 -0.00006 -0.00055 0.00097
Ti10 0.00008 -0.00003 -0.00012
Ti11 -0.00008 -0.00020 -0.00021
Ti12 0.00010 0.00099 -0.00045
Xe1 0.00005 -0.00005 -0.00001
Xe2 -0.00027 -0.00010 0.00001
Xe3 0.00003 -0.00001 0.00004
Xe4 -0.00012 -0.00010 -0.00004
Xe5 -0.00003 0.00003 0.00006
Xe6 0.00024 -0.00063 -0.00088
Xe7 -0.00001 0.00000 0.00004
Xe8 -0.00004 -0.00019 -0.00007
Xe9 -0.00002 -0.00007 0.00008
Xe10 0.00041 0.00066 0.01080
Xe11 -0.00008 -0.00004 0.00000
Xe12 -0.00107 0.00020 -0.00139

Xe11 moved by 0.01500 0.00000 -0.00007; energy -115464.664566
O1 -0.00027 0.00169 -0.00069
O2 -0.00002 -0.00013 0.00018
O3 -0.00003 -0.00011 0.00022
O4 0.00026 -0.00030 0.00067
O5 -0.00042 -0.00139 -0.00053
O6 -0.00003 0.00047 0.00011
O7 -0.00012 -0.00224 0.00102
O8 -0.00001 -0.00043 0.00008
O9 -0.00044 0.00014 -0.00014
O10 0.00023 0.00003 -0.00004
O11 0.00032 -0.00161 0.00075
O12 0.00080 0.00101 -0.00134
O13 0.00043 0.00136 0.00056
O14 -0.00004 -0.00099 0.00025
O15 -0.00030 -0.00005 0.00021
O16 0.00015 -0.00033 0.00004
O17 -0.00021 0.00036 0.00017
O18 0.00018 0.00072 -0.00023
O19 0.00008 0.00243 0.00051
O20 0.00001 -0.00024 0.00004
O21 -0.00039 -0.00031 0.00003
O22 0.00033 0.00007 -0.00030
O23 -0.00041 0.00007 0.00024
O24 0.00001 0.00052 -0.00011
O25 0.00003 -0.00036 -0.00033
O26 0.00002 -0.00026 0.00008
O27 0.00001 0.00000 -0.00034
O28 0.00025 0.00019 -0.00019
O29 0.00002 -0.00221 -0.00028
O30 0.00089 -0.00042 0.00114
O31 0.00028 -0.00001 -0.00027
O32 0.00006 -0.00084 0.00020
O33 -0.00018 0.00010 -0.00017
O34 0.00033 -0.00006 -0.00016
O35 0.00029 0.00265 -0.00029
O36 0.00018 0.00100 -0.00028
Ti1 0.00023 0.00013 -0.00039
Ti2 0.00045 0.00051 -0.00070
Ti3 0.00029 -0.00044 -0.00040
Ti4 0.00006 0.00033 0.00047
Ti5 0.00026 -0.00088 -0.00031
Ti6 0.00017 0.00036 0.00017
Ti7 -0.00001 -0.00064 -0.00002
Ti8 -0.00054 0.00071 -0.00038
Ti9 0.00009 -0.00046 0.00162
Ti10 -0.00012 -0.00002 0.00030
Ti11 -0.00010 -0.00037 -0.00028
Ti12 -0.00017 0.00085 0.00021
Xe1 0.00074 -0.00019 -0.00117
Xe2 0.00006 0.00005 -0.00009
Xe3 0.00406 -0.00003 0.00000
Xe4 0.00004 -0.00003 -0.00001
Xe5 0.00197 0.00001 0.00004
Xe6 -0.00005 -0.00017 -0.00008
Xe7 0.00010 -0.00015 0.00025
Xe8 -0.00004 0.00006 -0.00005
Xe9 0.00007 -0.00006 0.00009
Xe10 0.00001 -0.00002 -0.00013
Xe11 -0.00971 -0.00017 0.00005
Xe12 -0.00004 0.00003 0.00003

Xe11 moved by -0.01500 0.00000 0.00007; energy -115464.664568
O1 -0.00027 0.00169 -0.00069
O2 -0.00002 -0.00013 0.00019
O3 -0.00009 -0.00011 0.00022
O4 0.00024 -0.00029 0.00071
O5 -0.00040 -0.00136 -0.00057
O6 -0.00004 0.00053 0.00027
O7 -0.00036 -0.00249 0.00062
O8 0.00000 -0.00043 0.00009
O9 -0.00026 0.00014 -0.00014
O10 0.00026 0.00006 -0.00005
O11 0.00032 -0.00161 0.00075
O12 -0.00086 0.00010 0.00118
O13 0.00044 0.00136 0.00055
O14 -0.00005 -0.00099 0.00026
O15 -0.00040 -0.00005 0.00022
O16 0.00016 -0.00034 -0.00002
O17 -0.00021 0.00035 0.00017
O18 -0.00018 0.00063 -0.00022
O19 0.00008 0.00243 0.00052
O20 0.00001 -0.00024 0.00005
O21 -0.00044 -0.00031 0.00004
O22 0.00032 0.00006 -0.00032
O23 -0.00040 0.00007 0.00023
O24 0.00001 0.00046 -0.00025
O25 0.00002 -0.00036 -0.00032
O26 0.00002 -0.00026 0.00009
O27 -0.00015 0.00000 -0.00033
O28 0.00028 0.00016 -0.00016
O29 0.00002 -0.00220 -0.00028
O30 -0.00079 0.00049 -0.00130
O31 0.00027 -0.00001 -0.00026
O32 0.00006 -0.00084 0.00021
O33 -0.00011 0.00010 -0.00016
O34 0.00033 -0.00005 -0.00007
O35 -0.00017 0.00194 -0.00171
O36 -0.00017 0.00109 -0.00026
Ti1 0.00020 0.00031 -0.00094
Ti2 0.00047 0.00051 -0.00072
Ti3 -0.00001 -0.00036 0.00092
Ti4 0.00006 0.00033 0.00046
Ti5 0.00028 -0.00115 -0.00055
Ti6 0.00012 0.00037 0.00015
Ti7 -0.00004 -0.00082 0.00050
Ti8 -0.00056 0.00071 -0.00039
Ti9 -0.00022 -0.00054 0.00029
Ti10 -0.00012 -0.00002 0.00028
Ti11 -0.00008 -0.00010 -0.00008
Ti12 -0.00011 0.00085 0.00019
Xe1 -0.00061 0.00008 0.00110
Xe2 0.00006 0.00005 -0.00009
Xe3 -0.00400 0.00014 0.00006
Xe4 0.00004 -0.00003 -0.00001
Xe5 -0.00204 -0.00003 0.00007
Xe6 -0.00004 -0.00017 -0.00008
Xe7 -0.00013 0.00015 -0.00020
Xe8 -0.00004 0.00006 -0.00005
Xe9 -0.00010 -0.00008 0.00007
Xe10 0.00001 -0.00002 -0.00013
Xe11 0.00954 0.00007 -0.00011
Xe12 -0.00005 0.00003 0.00003

Xe11 moved by 0.00000 0.01500 0.00019; energy -115464.664593
O1 -0.00027 0.00169 -0.00069
O2 -0.00002 -0.00013 0.00020
O3 -0.00006 -0.00014 0.00029
O4 0.00025 -0.00030 0.00071
O5 -0.00043 -0.00140 -0.00052
O6 -0.00001 0.00044 0.00025
O7 -0.00006 -0.00225 0.00121
O8 0.00000 -0.00043 0.00009
O9 -0.00035 0.00013 -0.00015
O10 0.00023 0.00005 -0.00005
O11 0.00032 -0.00161 0.00075
O12 0.00049 0.00075 -0.00081
O13 0.00043 0.00135 0.00055
O14 -0.00004 -0.00099 0.00026
O15 -0.00035 -0.00007 0.00021
O16 0.00015 -0.00034 0.00002
O17 -0.00021 0.00035 0.00017
O18 -0.00022 0.00098 -0.00005
O19 0.00008 0.00243 0.00051
O20 0.00001 -0.00023 0.00006
O21 -0.00042 -0.00029 0.00005
O22 0.00032 0.00006 -0.00029
O23 -0.00041 0.00006 0.00023
O24 -0.00002 0.00043 -0.00012
O25 0.00002 -0.00036 -0.00032
O26 0.00002 -0.00026 0.00010
O27 -0.00007 0.00006 -0.00028
O28 0.00028 0.00019 -0.00018
O29 0.00002 -0.00220 -0.00028
O30 -0.00046 0.00023 -0.00077
O31 0.00028 -0.00002 -0.00027
O32 0.00006 -0.00085 0.00021
O33 -0.00014 0.00010 -0.00016
O34 0.00033 -0.00006 -0.00011
O35 0.00037 0.00275 -0.00032
O36 0.00022 0.00134 -0.00011
Ti1 0.00014 0.00026 -0.00084
Ti2 0.00046 0.00053 -0.00073
Ti3 0.00025 -0.00057 0.00011
Ti4 0.00006 0.00033 0.00046
Ti5 0.00028 -0.00096 -0.00039
Ti6 0.00014 0.00038 0.00015
Ti7 0.00005 -0.00070 0.00006
Ti8 -0.00055 0.00070 -0.00041
Ti9 -0.00017 -0.00068 0.00081
Ti10 -0.00012 -0.00002 0.00026
Ti11 -0.00009 -0.00018 -0.00013
Ti12 -0.00014 0.00084 0.00018
Xe1 -0.00010 -0.00005 0.00020
Xe2 0.00006 0.00005 -0.00009
Xe3 -0.00001 0.00124 -0.00004
Xe4 0.00004 -0.00003 -0.00001
Xe5 -0.00004 0.00085 0.00005
Xe6 -0.00005 -0.00017 -0.00008
Xe7 -0.00020 0.00033 -0.00044
Xe8 -0.00004 0.00006 -0.00005
Xe9 0.00000 0.00243 0.00012
Xe10 0.00001 -0.00002 -0.00013
Xe11 -0.00019 -0.00614 0.00053
Xe12 -0.00004 0.00004 0.00003

Xe11 moved by 0.00000 -0.01500 -0.00019; energy -115464.664595
O1 -0.00027 0.00169 -0.00070
O2 -0.00002 -0.00014 0.00017
O3 -0.00006 -0.00008 0.00015
O4 0.00024 -0.00029 0.00068
O5 -0.00039 -0.00134 -0.00058
O6 -0.00007 0.00056 0.00013
O7 -0.00042 -0.00249 0.00042
O8 0.00000 -0.00042 0.00008
O9 -0.00035 0.00015 -0.00013
O10 0.00026 0.00004 -0.00004
O11 0.00032 -0.00161 0.00075
O12 -0.00054 0.00038 0.00062
O13 0.00043 0.00137 0.00056
O14 -0.00004 -0.00099 0.00025
O15 -0.00035 -0.00004 0.00022
O16 0.00016 -0.00033 0.00000
O17 -0.00021 0.00035 0.00017
O18 0.00022 0.00038 -0.00041
O19 0.00008 0.00243 0.00052
O20 0.00001 -0.00025 0.00004
O21 -0.00042 -0.00032 0.00002
O22 0.00033 0.00007 -0.00032
O23 -0.00040 0.00008 0.00023
O24 0.00004 0.00055 -0.00024
O25 0.00002 -0.00036 -0.00033
O26 0.00002 -0.00026 0.00007
O27 -0.00007 -0.00005 -0.00040
O28 0.00025 0.00017 -0.00017
O29 0.00002 -0.00220 -0.00028
O30 0.00055 -0.00014 0.00058
O31 0.00027 -0.00001 -0.00026
O32 0.00006 -0.00084 0.00019
O33 -0.00014 0.00010 -0.00017
O34 0.00033 -0.00005 -0.00012
O35 -0.00026 0.00183 -0.00168
O36 -0.00020 0.00076 -0.00043
Ti1 0.00030 0.00019 -0.00050
Ti2 0.00046 0.00050 -0.00069
Ti3 0.00003 -0.00024 0.00039
Ti4 0.00006 0.00034 0.00046
Ti5 0.00027 -0.00107 -0.00048
Ti6 0.00014 0.00035 0.00018
Ti7 -0.00010 -0.00076 0.00041
Ti8 -0.00055 0.00072 -0.00037
Ti9 0.00005 -0.00033 0.00109
Ti10 -0.00012 -0.00001 0.00032
Ti11 -0.00008 -0.00029 -0.00022
Ti12 -0.00014 0.00086 0.00021
Xe1 0.00021 -0.00005 -0.00024
Xe2 0.00006 0.00005 -0.00009
Xe3 0.00007 -0.00124 0.00010
Xe4 0.00004 -0.00003 -0.00001
Xe5 -0.00003 -0.00082 0.00006
Xe6 -0.00004 -0.00017 -0.00008
Xe7 0.00016 -0.00033 0.00048
Xe8 -0.00004 0.00006 -0.00005
Xe9 -0.00003 -0.00248 0.00003
Xe10 0.00001 -0.00002 -0.00013
Xe11 0.00005 0.00596 -0.00051
Xe12 -0.00004 0.00003 0.00003

Xe11 moved by 0.00112 0.00082 0.01494; energy -115464.664559
O1 -0.00027 0.00168 -0.00069
O2 -0.00002 -0.00012 0.00018
O3 -0.00006 -0.00004 0.00014
O4 0.00024 -0.00031 0.00070
O5 -0.00039 -0.00134 -0.00057
O6 -0.00005 0.00048 0.00005
O7 0.00000 -0.00210 0.00130
O8 0.00000 -0.00041 0.00008
O9 -0.00035 0.00017 -0.00019
O10 0.00028 0.00009 -0.00004
O11 0.00032 -0.00160 0.00075
O12 -0.00165 -0.00038 0.00195
O13 0.00044 0.00136 0.00055
O14 -0.00004 -0.00101 0.00025
O15 -0.00035 -0.00008 0.00021
O16 0.00017 -0.00036 -0.00002
O17 -0.00020 0.00035 0.00016
O18 -0.00038 0.00088 0.00010
O19 0.00008 0.00241 0.00051
O20 0.00001 -0.00023 0.00005
O21 -0.00042 -0.00035 0.00006
O22 0.00033 0.00006 -0.00030
O23 -0.00040 0.00006 0.00022
O24 0.00002 0.00048 -0.00031
O25 0.00002 -0.00035 -0.00032
O26 0.00002 -0.00025 0.00007
O27 -0.00007 -0.00005 -0.00040
O28 0.00023 0.00022 -0.00017
O29 0.00002 -0.00218 -0.00028
O30 0.00178 -0.00095 0.00205
O31 0.00027 -0.00002 -0.00026
O32 0.00006 -0.00087 0.00020
O33 -0.00015 0.00010 -0.00016
O34 0.00032 -0.00009 -0.00015
O35 0.00074 0.00310 0.00062
O36 0.00040 0.00123 0.00003
Ti1 0.00037 0.00020 -0.00032
Ti2 0.00046 0.00051 -0.00072
Ti3 -0.00006 -0.00032 0.00088
Ti4 0.00006 0.00028 0.00044
Ti5 0.00027 -0.00093 -0.00036
Ti6 0.00014 0.00039 0.00018
Ti7 -0.00017 -0.00074 0.00055
Ti8 -0.00055 0.00075 -0.00042
Ti9 0.00016 -0.00042 0.00165
Ti10 -0.00012 -0.00004 0.00032
Ti11 -0.00009 -0.00017 -0.00012
Ti12 -0.00014 0.00089 0.00022
Xe1 -0.00103 0.00012 0.00156
Xe2 0.00006 0.00005 -0.00010
Xe3 0.00030 -0.00001 -0.00007
Xe4 0.00004 -0.00003 -0.00002
Xe5 0.00010 0.00007 0.00009
Xe6 -0.00004 -0.00017 -0.00009
Xe7 0.00024 -0.00044 0.00077
Xe8 -0.00004 0.00006 -0.00005
Xe9 0.00000 0.00002 0.00012
Xe10 0.00001 -0.00002 -0.00013
Xe11 -0.00077 0.00033 -0.01074
Xe12 -0.00005 0.00003 0.00001

Xe11 moved by -0.00112 -0.00082 -0.01494; energy -115464.664559
O1 -0.00027 0.00170 -0.00070
O2 -0.00002 -0.00014 0.00020
O3 -0.00006 -0.00018 0.00030
O4 0.00025 -0.00029 0.00069
O5 -0.00043 -0.00140 -0.00053
O6 -0.00003 0.00052 0.00033
O7 -0.00049 -0.00266 0.00032
O8 0.00000 -0.00044 0.00009
O9 -0.00034 0.00010 -0.00009
O10 0.00022 0.00000 -0.00005
O11 0.00032 -0.00161 0.00075
O12 0.00153 0.00146 -0.00206
O13 0.00043 0.00136 0.00056
O14 -0.00004 -0.00097 0.00026
O15 -0.00035 -0.00003 0.00022
O16 0.00014 -0.00031 0.00004
O17 -0.00021 0.00036 0.00017
O18 0.00035 0.00049 -0.00053
O19 0.00008 0.00245 0.00052
O20 0.00001 -0.00025 0.00005
O21 -0.00042 -0.00027 0.00001
O22 0.00032 0.00007 -0.00031
O23 -0.00041 0.00008 0.00025
O24 0.00000 0.00051 -0.00005
O25 0.00003 -0.00037 -0.00033
O26 0.00002 -0.00027 0.00010
O27 -0.00008 0.00006 -0.00026
O28 0.00030 0.00014 -0.00018
O29 0.00002 -0.00222 -0.00028
O30 -0.00160 0.00098 -0.00215
O31 0.00028 -0.00001 -0.00026
O32 0.00006 -0.00081 0.00020
O33 -0.00014 0.00010 -0.00017
O34 0.00034 -0.00003 -0.00008
O35 -0.00067 0.00144 -0.00270
O36 -0.00036 0.00088 -0.00056
Ti1 0.00007 0.00025 -0.00101
Ti2 0.00046 0.00052 -0.00070
Ti3 0.00033 -0.00048 -0.00036
Ti4 0.00006 0.00039 0.00049
Ti5 0.00027 -0.00110 -0.00050
Ti6 0.00014 0.00034 0.00014
Ti7 0.00012 -0.00071 -0.00007
Ti8 -0.00055 0.00067 -0.00036
Ti9 -0.00028 -0.00058 0.00028
Ti10 -0.00012 0.00001 0.00026
Ti11 -0.00008 -0.00030 -0.00023
Ti12 -0.00014 0.00082 0.00017
Xe1 0.00120 -0.00023 -0.00168
Xe2 0.00006 0.00005 -0.00009
Xe3 -0.00024 -0.00001 0.00013
Xe4 0.00004 -0.00003 -0.00001
Xe5 -0.00017 -0.00001 0.00002
Xe6 -0.00005 -0.00017 -0.00007
Xe7 -0.00029 0.00046 -0.00076
Xe8 -0.00004 0.00006 -0.00005
Xe9 -0.00003 -0.00016 0.00004
Xe10 0.00001 -0.00002 -0.00012
Xe11 0.00061 -0.00031 0.01067
Xe12 -0.00004 0.00003 0.00005

Xe12 moved by 0.01500 0.00000 -0.00007; energy -115464.664599
O1 -0.00023 0.00168 -0.00069
O2 -0.00003 -0.00013 0.00018
O3 -0.00006 -0.00011 0.00022
O4 0.00025 -0.00030 0.00069
O5 -0.00041 -0.00138 -0.00055
O6 -0.00004 0.00050 0.00019
O7 -0.00022 -0.00232 0.00081
O8 0.00001 -0.00041 0.00012
O9 -0.00035 0.00014 -0.00014
O10 0.00024 0.00004 -0.00004
O11 0.00037 -0.00161 0.00074
O12 -0.00002 0.00056 -0.00009
O13 0.00043 0.00137 0.00056
O14 -0.00005 -0.00100 0.00026
O15 -0.00035 -0.00006 0.00022
O16 0.00015 -0.00034 0.00002
O17 0.00150 0.00061 0.00028
O18 0.00000 0.00067 -0.00023
O19 0.00095 0.00302 -0.00032
O20 0.00002 -0.00024 0.00003
O21 -0.00042 -0.00031 0.00004
O22 0.00032 0.00006 -0.00031
O23 -0.00020 -0.00023 0.00035
O24 0.00001 0.00049 -0.00018
O25 0.00031 -0.00092 -0.00058
O26 0.00002 -0.00025 0.00009
O27 -0.00007 0.00001 -0.00033
O28 0.00027 0.00018 -0.00018
O29 0.00000 -0.00167 -0.00020
O30 0.00005 0.00004 -0.00009
O31 0.00031 -0.00015 -0.00014
O32 0.00007 -0.00086 0.00021
O33 -0.00014 0.00010 -0.00016
O34 0.00033 -0.00006 -0.00011
O35 0.00009 0.00227 -0.00107
O36 0.00001 0.00105 -0.00027
Ti1 0.00022 0.00022 -0.00067
Ti2 0.00046 0.00053 -0.00071
Ti3 0.00014 -0.00040 0.00024
Ti4 0.00005 0.00030 0.00046
Ti5 0.00027 -0.00101 -0.00044
Ti6 0.00013 0.00038 0.00014
Ti7 -0.00002 -0.00073 0.00023
Ti8 -0.00055 0.00073 -0.00038
Ti9 -0.00007 -0.00050 0.00094
Ti10 -0.00012 -0.00003 0.00029
Ti11 -0.00009 -0.00023 -0.00018
Ti12 -0.00013 0.00086 0.00019
Xe1 0.00023 -0.00005 0.00034
Xe2 0.00018 0.00028 -0.00040
Xe3 0.00003 -0.00001 0.00004
Xe4 0.00021 -0.00033 -0.00058
Xe5 -0.00004 0.00002 0.00006
Xe6 0.00091 -0.00011 -0.00008
Xe7 -0.00006 -0.00017 -0.00016
Xe8 -0.00006 0.00005 -0.00008
Xe9 -0.00002 -0.00007 0.00008
Xe10 0.00061 -0.00015 0.00087
Xe11 -0.00008 -0.00004 0.00000
Xe12 -0.00523 -0.00006 0.00050

Xe12 moved by -0.01500 0.00000 0.00007; energy -115464.664601
O1 -0.00031 0.00169 -0.00070
O2 -0.00002 -0.00013 0.00020
O3 -0.00006 -0.00011 0.00022
O4 0.00025 -0.00029 0.00069
O5 -0.00041 -0.00137 -0.00055
O6 -0.00004 0.00050 0.00019
O7 -0.00026 -0.00242 0.00084
O8 -0.00002 -0.00045 0.00006
O9 -0.00035 0.00014 -0.00014
O10 0.00025 0.00004 -0.00005
O11 0.00027 -0.00161 0.00076
O12 -0.00002 0.00056 -0.00010
O13 0.00043 0.00135 0.00055
O14 -0.00004 -0.00098 0.00025
O15 -0.00035 -0.00005 0.00021
O16 0.00016 -0.00033 0.00000
O17 -0.00186 0.00008 0.00004
O18 0.00000 0.00067 -0.00023
O19 -0.00081 0.00181 0.00138
O20 0.00000 -0.00025 0.00007
O21 -0.00042 -0.00031 0.00003
O22 0.00032 0.00007 -0.00031
O23 -0.00060 0.00036 0.00011
O24 0.00001 0.00049 -0.00018
O25 -0.00027 0.00017 -0.00009
O26 0.00002 -0.00027 0.00008
O27 -0.00007 0.00000 -0.00034
O28 0.00026 0.00018 -0.00018
O29 0.00004 -0.00275 -0.00037
O30 0.00005 0.00004 -0.00010
O31 0.00024 0.00012 -0.00038
O32 0.00005 -0.00082 0.00019
O33 -0.00014 0.00010 -0.00017
O34 0.00033 -0.00006 -0.00012
O35 0.00003 0.00233 -0.00093
O36 0.00001 0.00104 -0.00028
Ti1 0.00022 0.00022 -0.00067
Ti2 0.00045 0.00050 -0.00071
Ti3 0.00014 -0.00040 0.00026
Ti4 0.00007 0.00037 0.00046
Ti5 0.00027 -0.00102 -0.00043
Ti6 0.00015 0.00035 0.00019
Ti7 -0.00002 -0.00073 0.00024
Ti8 -0.00055 0.00069 -0.00039
Ti9 -0.00006 -0.00050 0.00095
Ti10 -0.00013 0.00000 0.00029
Ti11 -0.00009 -0.00024 -0.00017
Ti12 -0.00015 0.00085 0.00021
Xe1 -0.00010 -0.00005 -0.00037
Xe2 -0.00007 -0.00019 0.00021
Xe3 0.00003 -0.00001 0.00003
Xe4 -0.00014 0.00027 0.00054
Xe5 -0.00003 0.00003 0.00005
Xe6 -0.00100 -0.00019 -0.00008
Xe7 0.00003 0.00016 0.00021
Xe8 -0.00002 0.00007 -0.00002
Xe9 -0.00002 -0.00006 0.00008
Xe10 -0.00061 0.00011 -0.00115
Xe11 -0.00008 -0.00004 0.00000
Xe12 0.00511 0.00017 -0.00042

Xe12 moved by 0.00000 0.01500 0.00019; energy -115464.664596
O1 -0.00029 0.00195 -0.00062
O2 -0.00002 -0.00013 0.00020
O3 -0.00006 -0.00011 0.00023
O4 0.00025 -0.00029 0.00070
O5 -0.00041 -0.00137 -0.00056
O6 -0.00004 0.00050 0.00020
O7 -0.00024 -0.00223 0.00079
O8 -0.00001 -0.00044 0.00009
O9 -0.00035 0.00014 -0.00013
O10 0.00025 0.00004 -0.00004
O11 0.00033 -0.00100 0.00071
O12 -0.00002 0.00056 -0.00009
O13 0.00043 0.00135 0.00056
O14 -0.00005 -0.00099 0.00026
O15 -0.00035 -0.00005 0.00022
O16 0.00016 -0.00034 0.00002
O17 -0.00048 0.00035 0.00018
O18 0.00000 0.00067 -0.00022
O19 0.00118 0.00295 -0.00044
O20 0.00000 -0.00023 0.00007
O21 -0.00042 -0.00031 0.00004
O22 0.00032 0.00007 -0.00030
O23 -0.00074 0.00072 -0.00008
O24 0.00001 0.00049 -0.00017
O25 0.00006 -0.00013 -0.00025
O26 0.00002 -0.00026 0.00009
O27 -0.00007 0.00000 -0.00033
O28 0.00027 0.00018 -0.00016
O29 -0.00003 -0.00156 -0.00018
O30 0.00005 0.00004 -0.00009
O31 0.00021 0.00023 -0.00044
O32 0.00007 -0.00084 0.00020
O33 -0.00014 0.00010 -0.00016
O34 0.00033 -0.00006 -0.00011
O35 0.00008 0.00225 -0.00110
O36 0.00001 0.00104 -0.00027
Ti1 0.00022 0.00022 -0.00069
Ti2 0.00046 0.00051 -0.00072
Ti3 0.00014 -0.00040 0.00024
Ti4 0.00007 0.00035 0.00044
Ti5 0.00027 -0.00102 -0.00045
Ti6 0.00014 0.00037 0.00015
Ti7 -0.00002 -0.00073 0.00022
Ti8 -0.00055 0.00069 -0.00040
Ti9 -0.00006 -0.00050 0.00093
Ti10 -0.00013 -0.00001 0.00027
Ti11 -0.00009 -0.00023 -0.00019
Ti12 -0.00014 0.00086 0.00018
Xe1 0.00006 0.00003 -0.00003
Xe2 0.00027 0.00049 -0.00067
Xe3 0.00003 -0.00001 0.00003
Xe4 -0.00027 0.00040 0.00084
Xe5 -0.00003 0.00003 0.00006
Xe6 0.00002 0.00036 -0.00008
Xe7 -0.00018 0.00119 0.00155
Xe8 -0.00005 -0.00001 -0.00006
Xe9 -0.00001 -0.00006 0.00009
Xe10 -0.00009 -0.00001 -0.00027
Xe11 -0.00008 -0.00004 0.00000
Xe12 -0.00016 -0.00579 -0.00022

Xe12 moved by 0.00000 -0.01500 -0.00019; energy -115464.664595
O1 -0.00025 0.00142 -0.00078
O2 -0.00003 -0.00014 0.00018
O3 -0.00006 -0.00011 0.00021
O4 0.00025 -0.00030 0.00069
O5 -0.00041 -0.00137 -0.00055
O6 -0.00004 0.00050 0.00018
O7 -0.00024 -0.00251 0.00086
O8 0.00000 -0.00041 0.00008
O9 -0.00035 0.00014 -0.00015
O10 0.00025 0.00004 -0.00005
O11 0.00030 -0.00217 0.00080
O12 -0.00002 0.00056 -0.00010
O13 0.00043 0.00137 0.00056
O14 -0.00004 -0.00099 0.00025
O15 -0.00035 -0.00005 0.00021
O16 0.00015 -0.00033 0.00001
O17 0.00007 0.00036 0.00016
O18 0.00000 0.00068 -0.00024
O19 -0.00106 0.00189 0.00150
O20 0.00002 -0.00026 0.00002
O21 -0.00042 -0.00031 0.00003
O22 0.00032 0.00006 -0.00031
O23 -0.00005 -0.00061 0.00056
O24 0.00001 0.00049 -0.00019
O25 -0.00001 -0.00058 -0.00040
O26 0.00002 -0.00026 0.00008
O27 -0.00007 0.00001 -0.00034
O28 0.00026 0.00018 -0.00019
O29 0.00007 -0.00286 -0.00038
O30 0.00005 0.00004 -0.00010
O31 0.00035 -0.00027 -0.00007
O32 0.00006 -0.00084 0.00021
O33 -0.00014 0.00010 -0.00017
O34 0.00033 -0.00006 -0.00012
O35 0.00004 0.00235 -0.00089
O36 0.00001 0.00105 -0.00028
Ti1 0.00022 0.00023 -0.00065
Ti2 0.00046 0.00052 -0.00070
Ti3 0.00014 -0.00040 0.00026
Ti4 0.00005 0.00032 0.00049
Ti5 0.00027 -0.00102 -0.00042
Ti6 0.00014 0.00036 0.00017
Ti7 -0.00002 -0.00073 0.00025
Ti8 -0.00055 0.00073 -0.00038
Ti9 -0.00006 -0.00050 0.00096
Ti10 -0.00011 -0.00002 0.00031
Ti11 -0.00009 -0.00023 -0.00016
Ti12 -0.00014 0.00085 0.00021
Xe1 0.00006 -0.00013 -0.00001
Xe2 -0.00015 -0.00039 0.00046
Xe3 0.00003 -0.00001 0.00004
Xe4 0.00035 -0.00047 -0.00089
Xe5 -0.00003 0.00003 0.00005
Xe6 -0.00010 -0.00069 -0.00008
Xe7 0.00014 -0.00116 -0.00144
Xe8 -0.00003 0.00013 -0.00003
Xe9 -0.00002 -0.00006 0.00007
Xe10 0.00012 -0.00003 0.00002
Xe11 -0.00008 -0.00004 0.00000
Xe12 0.00007 0.00587 0.00020

Xe12 moved by 0.00112 0.00082 0.01494; energy -115464.664584
O1 -0.00027 0.00171 -0.00061
O2 -0.00001 -0.00013 0.00017
O3 -0.00006 -0.00011 0.00021
O4 0.00026 -0.00029 0.00068
O5 -0.00041 -0.00137 -0.00055
O6 -0.00004 0.00050 0.00018
O7 -0.00025 -0.00276 0.00095
O8 0.00001 -0.00042 0.00009
O9 -0.00035 0.00014 -0.00015
O10 0.00024 0.00004 -0.00006
O11 0.00031 -0.00157 0.00079
O12 -0.00002 0.00056 -0.00011
O13 0.00043 0.00136 0.00055
O14 -0.00004 -0.00098 0.00022
O15 -0.00035 -0.00005 0.00020
O16 0.00014 -0.00034 0.00000
O17 -0.00026 0.00037 0.00019
O18 0.00000 0.00067 -0.00024
O19 -0.00055 0.00203 0.00098
O20 -0.00001 -0.00023 0.00005
O21 -0.00042 -0.00031 0.00003
O22 0.00031 0.00007 -0.00032
O23 -0.00026 -0.00030 0.00047
O24 0.00001 0.00050 -0.00019
O25 0.00006 -0.00030 -0.00025
O26 0.00002 -0.00026 0.00004
O27 -0.00007 0.00000 -0.00035
O28 0.00028 0.00018 -0.00018
O29 0.00005 -0.00255 -0.00030
O30 0.00005 0.00004 -0.00011
O31 0.00034 -0.00012 -0.00019
O32 0.00006 -0.00084 0.00019
O33 -0.00014 0.00010 -0.00017
O34 0.00034 -0.00006 -0.00013
O35 -0.00001 0.00252 -0.00039
O36 0.00001 0.00104 -0.00028
Ti1 0.00021 0.00022 -0.00065
Ti2 0.00045 0.00050 -0.00068
Ti3 0.00014 -0.00040 0.00027
Ti4 0.00007 0.00033 0.00046
Ti5 0.00027 -0.00102 -0.00042
Ti6 0.00013 0.00037 0.00016
Ti7 -0.00002 -0.00073 0.00025
Ti8 -0.00054 0.00070 -0.00038
Ti9 -0.00007 -0.00049 0.00097
Ti10 -0.00013 -0.00001 0.00032
Ti11 -0.00008 -0.00023 -0.00016
Ti12 -0.00013 0.00085 0.00023
Xe1 0.00043 -0.00004 0.00025
Xe2 -0.00019 -0.00048 0.00067
Xe3 0.00003 -0.00001 0.00002
Xe4 -0.00049 0.00076 0.00150
Xe5 -0.00003 0.00003 0.00004
Xe6 0.00004 -0.00012 0.00003
Xe7 -0.00021 0.00154 0.00184
Xe8 -0.00006 0.00003 -0.00009
Xe9 -0.00002 -0.00006 0.00008
Xe10 0.00099 -0.00020 0.00129
Xe11 -0.00008 -0.00004 -0.00002
Xe12 -0.00001 -0.00042 -0.00741

Xe12 moved by -0.00112 -0.00082 -0.01494; energy -115464.664583
O1 -0.00027 0.00167 -0.00078
O2 -0.00003 -0.00013 0.00021
O3 -0.00006 -0.00011 0.00023
O4 0.00024 -0.00030 0.00070
O5 -0.00041 -0.00137 -0.00055
O6 -0.00004 0.00049 0.00020
O7 -0.00023 -0.00200 0.00071
O8 -0.00002 -0.00043 0.00008
O9 -0.00035 0.00014 -0.00013
O10 0.00026 0.00004 -0.00004
O11 0.00032 -0.00164 0.00071
O12 -0.00002 0.00056 -0.00008
O13 0.00043 0.00136 0.00056
O14 -0.00004 -0.00100 0.00029
O15 -0.00035 -0.00005 0.00023
O16 0.00017 -0.00034 0.00002
O17 -0.00016 0.00033 0.00014
O18 0.00000 0.00068 -0.00022
O19 0.00071 0.00281 0.00005
O20 0.00003 -0.00026 0.00004
O21 -0.00042 -0.00031 0.00004
O22 0.00033 0.00006 -0.00030
O23 -0.00054 0.00043 -0.00001
O24 0.00001 0.00049 -0.00017
O25 -0.00002 -0.00041 -0.00040
O26 0.00002 -0.00026 0.00013
O27 -0.00007 0.00001 -0.00032
O28 0.00025 0.00018 -0.00017
O29 -0.00001 -0.00186 -0.00026
O30 0.00005 0.00004 -0.00008
O31 0.00021 0.00009 -0.00034
O32 0.00006 -0.00084 0.00021
O33 -0.00014 0.00010 -0.00016
O34 0.00032 -0.00006 -0.00010
O35 0.00012 0.00207 -0.00156
O36 0.00001 0.00105 -0.00026
Ti1 0.00022 0.00023 -0.00069
Ti2 0.00047 0.00052 -0.00074
Ti3 0.00013 -0.00040 0.00023
Ti4 0.00005 0.00033 0.00047
Ti5 0.00027 -0.00102 -0.00045
Ti6 0.00015 0.00036 0.00017
Ti7 -0.00003 -0.00072 0.00022
Ti8 -0.00056 0.00072 -0.00039
Ti9 -0.00006 -0.00050 0.00093
Ti10 -0.00011 -0.00003 0.00026
Ti11 -0.00009 -0.00024 -0.00019
Ti12 -0.00015 0.00086 0.00016
Xe1 -0.00030 -0.00007 -0.00027
Xe2 0.00031 0.00060 -0.00089
Xe3 0.00003 0.00000 0.00004
Xe4 0.00059 -0.00086 -0.00160
Xe5 -0.00004 0.00002 0.00007
Xe6 -0.00013 -0.00023 -0.00019
Xe7 0.00017 -0.00148 -0.00171
Xe8 -0.00001 0.00008 -0.00001
Xe9 -0.00002 -0.00007 0.00008
Xe10 -0.00102 0.00016 -0.00162
Xe11 -0.00008 -0.00004 0.00002
Xe12 -0.00006 0.00046 0.00749
```

The force constants are Φ(iα, jβ) = −ΔF(jβ)/Δu(iα), with the forces at rest taken off. In the first cell the force on O1 changes by -0.00524 eV/Å along its shift, so its spring that way is 0.00524/0.015 = 0.349 eV/Å² from this one sense. The two senses are averaged, and symmetry supplies the other atoms.

An exact Φ is symmetric, and each row sums to zero over the atoms, since moving the whole crystal costs nothing. The raw one is asymmetric by 0.0022 eV/Å² in root mean square and 0.059 at most, and its sums miss zero by up to 0.0038. Both faults were taken out. That repair, weighted by the masses and applied to a mode's eigenvector, measures the mode's noise, which is taken as no less than the root-mean-square asymmetry divided by the mode's mean mass, weighted by the squared displacements. For the lowest mode its size is 6.5e-05 eV/Å²/amu, which is worth 521.47 × √6.5e-05 = 4.2 cm⁻¹. A mode whose frequency is under its own noise can't be told from zero.

Each site's own block of Φ gives the springs that hold it when all other atoms stand still, and the frequencies at which it would rattle alone:

| Site | Atoms | Principal springs (eV/Å²) | Lone frequencies (cm⁻¹) |
| --- | --- | --- | --- |
| O1 | 1 | 0.25 0.39 75.79 | 65 82 1135 |
| O2 | 1 | 3.23 19.64 22.27 | 234 578 615 |
| O3 | 1 | 8.12 11.20 22.80 | 372 436 622 |
| O4 | 1 | 8.14 11.24 22.80 | 372 437 623 |
| O5 | 1 | 0.18 0.33 75.85 | 55 75 1135 |
| O6 | 1 | 3.22 19.65 22.25 | 234 578 615 |
| O7 | 1 | 0.25 0.49 75.84 | 65 91 1135 |
| O8 | 1 | 3.23 19.64 22.25 | 234 578 615 |
| O9 | 1 | 8.13 11.21 22.79 | 372 437 622 |
| O10 | 1 | 8.10 11.17 22.78 | 371 436 622 |
| O11 | 1 | 0.13 0.38 75.79 | 46 80 1135 |
| O12 | 1 | 3.23 19.63 22.29 | 234 578 616 |
| O13 | 1 | 0.17 0.39 75.87 | 53 82 1136 |
| O14 | 1 | 3.23 19.66 22.17 | 234 578 614 |
| O15 | 1 | 8.17 11.30 22.85 | 373 438 623 |
| O16 | 1 | 8.17 11.29 22.84 | 373 438 623 |
| O17 | 1 | 0.21 0.39 75.92 | 60 82 1136 |
| O18 | 1 | 3.24 19.66 22.17 | 235 578 614 |
| O19 | 1 | 0.28 0.66 76.07 | 68 106 1137 |
| O20 | 1 | 3.24 19.70 22.22 | 235 579 615 |
| O21 | 1 | 8.17 11.34 22.89 | 373 439 624 |
| O22 | 1 | 8.16 11.30 22.85 | 372 438 623 |
| O23 | 1 | 0.25 0.26 76.22 | 65 67 1138 |
| O24 | 1 | 3.23 19.67 22.20 | 234 578 614 |
| O25 | 1 | 0.19 0.50 75.95 | 57 93 1136 |
| O26 | 1 | 3.23 19.68 22.21 | 234 578 614 |
| O27 | 1 | 8.17 11.32 22.87 | 373 439 623 |
| O28 | 1 | 8.19 11.38 22.91 | 373 440 624 |
| O29 | 1 | 0.31 0.48 76.08 | 73 90 1137 |
| O30 | 1 | 3.24 19.70 22.22 | 235 579 615 |
| O31 | 1 | 0.28 0.35 76.18 | 69 77 1138 |
| O32 | 1 | 3.23 19.63 22.18 | 234 578 614 |
| O33 | 1 | 8.15 11.25 22.80 | 372 437 622 |
| O34 | 1 | 8.15 11.25 22.81 | 372 437 623 |
| O35 | 1 | 0.14 0.44 75.91 | 48 87 1136 |
| O36 | 1 | 3.23 19.63 22.19 | 234 578 614 |
| Ti1 | 1 | 18.65 23.45 32.53 | 325 365 430 |
| Ti2 | 1 | 18.59 23.48 32.57 | 325 365 430 |
| Ti3 | 1 | 18.61 23.47 32.56 | 325 365 430 |
| Ti4 | 1 | 18.66 23.47 32.55 | 326 365 430 |
| Ti5 | 1 | 18.56 23.52 32.60 | 325 366 430 |
| Ti6 | 1 | 18.58 23.49 32.57 | 325 365 430 |
| Ti7 | 1 | 18.62 23.46 32.55 | 325 365 430 |
| Ti8 | 1 | 18.66 23.46 32.55 | 326 365 430 |
| Ti9 | 1 | 18.65 23.46 32.56 | 325 365 430 |
| Ti10 | 1 | 18.62 23.49 32.57 | 325 365 430 |
| Ti11 | 1 | 18.70 23.48 32.57 | 326 365 430 |
| Ti12 | 1 | 18.67 23.46 32.54 | 326 365 430 |
| Xe1 | 1 | 0.27 0.43 0.51 | 24 30 33 |
| Xe2 | 1 | 0.30 0.68 0.75 | 25 37 39 |
| Xe3 | 1 | 0.29 0.70 0.70 | 25 38 38 |
| Xe4 | 1 | 0.39 0.54 0.62 | 29 33 36 |
| Xe5 | 1 | 0.40 0.60 0.75 | 29 35 39 |
| Xe6 | 1 | 0.25 0.49 0.61 | 23 32 35 |
| Xe7 | 1 | 0.28 0.51 0.57 | 24 33 34 |
| Xe8 | 1 | 0.41 0.63 0.72 | 29 36 39 |
| Xe9 | 1 | 0.35 0.57 0.68 | 27 34 38 |
| Xe10 | 1 | 0.42 0.65 0.74 | 29 37 39 |
| Xe11 | 1 | 0.40 0.64 0.73 | 29 36 39 |
| Xe12 | 1 | 0.34 0.39 0.51 | 26 28 32 |

### The modes

Dividing Φ by the square roots of the two masses gives the dynamical matrix, whose eigenvalues are the squared frequencies. Three are the crystal's rigid translations, which leaves 177 optical modes. The matrix was first split by the point group's representations, so that each mode has a label however close two frequencies lie. By symmetry the optical modes are 177A, allowed in both Raman and infrared spectra.

For the highest mode the eigenvalue is 9.5125 eV/Å²/amu, and 521.47 × √9.5125 = 1608.3 cm⁻¹. These are transverse frequencies, without the field of a long polar wave. The number of atoms that take part is the inverse of the sum of the squares of their shares of the kinetic energy.

| Mode | cm⁻¹ | THz | Symmetry | Allowed in | Atoms taking part | Kinetic energy and motion |
| --- | --- | --- | --- | --- | --- | --- |
| 1 | 3.3 | 0.10 | A | Raman and infrared | 40.0 | Ti 37%, Xe 33%, O 30% |
| 2 | 9.8 | 0.29 | A | Raman and infrared | 8.7 | Xe 97% |
| 3 | 13.3 | 0.40 | A | Raman and infrared | 8.8 | Xe 70%, O 19% |
| 4 | 15.1 | 0.45 | A | Raman and infrared | 4.8 | Xe 93% |
| 5 | 16.3 | 0.49 | A | Raman and infrared | 12.5 | Xe 81%, O 19% |
| 6 | 17.2 | 0.51 | A | Raman and infrared | 6.6 | Xe 89% |
| 7 | 19.7 | 0.59 | A | Raman and infrared | 16.8 | Xe 65%, O 34% |
| 8 | 20.2 | 0.61 | A | Raman and infrared | 9.5 | Xe 72%, O 27% |
| 9 | 21.6 | 0.65 | A | Raman and infrared | 10.5 | Xe 86% |
| 10 | 22.4 | 0.67 | A | Raman and infrared | 10.8 | Xe 73%, O 25% |
| 11 | 22.7 | 0.68 | A | Raman and infrared | 6.1 | Xe 82% |
| 12 | 23.4 | 0.70 | A | Raman and infrared | 8.7 | Xe 80%, O 19% |
| 13 | 24.7 | 0.74 | A | Raman and infrared | 10.7 | Xe 81%, O 16% |
| 14 | 25.4 | 0.76 | A | Raman and infrared | 12.0 | Xe 72%, O 19% |
| 15 | 25.8 | 0.77 | A | Raman and infrared | 12.4 | Xe 86% |
| 16 | 26.9 | 0.81 | A | Raman and infrared | 17.8 | Xe 73% |
| 17 | 28.3 | 0.85 | A | Raman and infrared | 9.5 | Xe 85% |
| 18 | 28.8 | 0.86 | A | Raman and infrared | 15.0 | Xe 76%, O 21% |
| 19 | 29.7 | 0.89 | A | Raman and infrared | 10.4 | Xe 84% |
| 20 | 30.3 | 0.91 | A | Raman and infrared | 7.7 | Xe 82%, O 15% |
| 21 | 31.0 | 0.93 | A | Raman and infrared | 9.6 | Xe 84% |
| 22 | 31.4 | 0.94 | A | Raman and infrared | 6.3 | Xe 91% |
| 23 | 31.5 | 0.94 | A | Raman and infrared | 12.3 | Xe 75%, O 25% |
| 24 | 32.5 | 0.98 | A | Raman and infrared | 10.9 | Xe 84%, O 15% |
| 25 | 33.1 | 0.99 | A | Raman and infrared | 10.7 | Xe 94% |
| 26 | 33.9 | 1.02 | A | Raman and infrared | 11.8 | Xe 69%, O 31% |
| 27 | 34.3 | 1.03 | A | Raman and infrared | 10.5 | Xe 87% |
| 28 | 35.1 | 1.05 | A | Raman and infrared | 5.0 | Xe 91% |
| 29 | 36.1 | 1.08 | A | Raman and infrared | 4.9 | Xe 93% |
| 30 | 36.4 | 1.09 | A | Raman and infrared | 6.6 | Xe 89% |
| 31 | 37.1 | 1.11 | A | Raman and infrared | 10.7 | Xe 84%, O 16% |
| 32 | 37.2 | 1.12 | A | Raman and infrared | 7.4 | Xe 87% |
| 33 | 38.1 | 1.14 | A | Raman and infrared | 8.3 | Xe 84%, O 16% |
| 34 | 39.7 | 1.19 | A | Raman and infrared | 10.0 | Xe 70%, O 29% |
| 35 | 39.9 | 1.19 | A | Raman and infrared | 14.5 | Xe 68%, O 32% |
| 36 | 41.4 | 1.24 | A | Raman and infrared | 9.9 | Xe 69%, O 31% |
| 37 | 42.8 | 1.28 | A | Raman and infrared | 12.5 | Xe 73%, O 27% |
| 38 | 44.0 | 1.32 | A | Raman and infrared | 9.0 | O 57%, Xe 43% |
| 39 | 45.1 | 1.35 | A | Raman and infrared | 22.9 | Xe 56%, O 29% |
| 40 | 45.7 | 1.37 | A | Raman and infrared | 8.1 | O 67%, Xe 33% |
| 41 | 46.1 | 1.38 | A | Raman and infrared | 11.6 | Xe 69%, O 31% |
| 42 | 46.7 | 1.40 | A | Raman and infrared | 7.3 | Xe 69%, O 31% |
| 43 | 48.6 | 1.46 | A | Raman and infrared | 8.2 | O 63%, Xe 37% |
| 44 | 49.4 | 1.48 | A | Raman and infrared | 4.9 | O 68%, Xe 31% |
| 45 | 52.2 | 1.57 | A | Raman and infrared | 14.9 | O 72%, Xe 26%; shifts O₂ groups |
| 46 | 53.8 | 1.61 | A | Raman and infrared | 8.8 | O 88% |
| 47 | 54.9 | 1.65 | A | Raman and infrared | 4.8 | O 89% |
| 48 | 56.0 | 1.68 | A | Raman and infrared | 9.2 | O 88% |
| 49 | 56.6 | 1.70 | A | Raman and infrared | 10.8 | O 85%, Xe 15%; shifts O₂ groups |
| 50 | 58.9 | 1.77 | A | Raman and infrared | 9.3 | O 88% |
| 51 | 62.8 | 1.88 | A | Raman and infrared | 5.0 | O 95%; turns O₂ groups |
| 52 | 65.1 | 1.95 | A | Raman and infrared | 5.5 | O 94%; turns O₂ groups |
| 53 | 68.4 | 2.05 | A | Raman and infrared | 4.4 | O 91%; turns O₂ groups |
| 54 | 70.5 | 2.11 | A | Raman and infrared | 3.4 | O 99%; turns O₂ groups |
| 55 | 72.0 | 2.16 | A | Raman and infrared | 6.8 | O 96%; shifts O₂ groups |
| 56 | 77.1 | 2.31 | A | Raman and infrared | 6.2 | O 96% |
| 57 | 78.9 | 2.37 | A | Raman and infrared | 6.3 | O 96%; shifts O₂ groups |
| 58 | 81.9 | 2.46 | A | Raman and infrared | 6.4 | O 98% |
| 59 | 88.8 | 2.66 | A | Raman and infrared | 5.9 | O 99% |
| 60 | 90.8 | 2.72 | A | Raman and infrared | 6.1 | O 98%; turns O₂ groups |
| 61 | 92.6 | 2.78 | A | Raman and infrared | 6.3 | O 98%; shifts O₂ groups |
| 62 | 93.8 | 2.81 | A | Raman and infrared | 5.2 | O 99%; shifts O₂ groups |
| 63 | 94.9 | 2.84 | A | Raman and infrared | 17.0 | Ti 83%, O 17% |
| 64 | 97.6 | 2.92 | A | Raman and infrared | 4.9 | O 99% |
| 65 | 102.6 | 3.07 | A | Raman and infrared | 4.2 | O 99%; turns O₂ groups |
| 66 | 110.9 | 3.32 | A | Raman and infrared | 2.9 | O 100% |
| 67 | 116.1 | 3.48 | A | Raman and infrared | 8.4 | Ti 83%, O 17% |
| 68 | 116.1 | 3.48 | A | Raman and infrared | 8.4 | Ti 83%, O 17% |
| 69 | 127.7 | 3.83 | A | Raman and infrared | 2.4 | O 100%; turns O₂ groups |
| 70 | 141.3 | 4.24 | A | Raman and infrared | 27.6 | O 63%, Ti 37% |
| 71 | 141.3 | 4.24 | A | Raman and infrared | 28.8 | O 64%, Ti 36% |
| 72 | 144.4 | 4.33 | A | Raman and infrared | 17.4 | Ti 63%, O 37% |
| 73 | 144.7 | 4.34 | A | Raman and infrared | 17.4 | Ti 63%, O 37% |
| 74 | 146.1 | 4.38 | A | Raman and infrared | 11.1 | Ti 84%, O 16% |
| 75 | 146.1 | 4.38 | A | Raman and infrared | 11.1 | Ti 84%, O 16% |
| 76 | 176.1 | 5.28 | A | Raman and infrared | 14.3 | Ti 69%, O 31% |
| 77 | 176.2 | 5.28 | A | Raman and infrared | 14.3 | Ti 69%, O 31% |
| 78 | 179.3 | 5.37 | A | Raman and infrared | 20.2 | O 51%, Ti 49% |
| 79 | 181.0 | 5.43 | A | Raman and infrared | 18.2 | O 79%, Ti 21% |
| 80 | 181.2 | 5.43 | A | Raman and infrared | 12.9 | O 79%, Ti 21% |
| 81 | 181.3 | 5.44 | A | Raman and infrared | 16.1 | O 76%, Ti 24% |
| 82 | 181.3 | 5.44 | A | Raman and infrared | 13.3 | O 79%, Ti 21% |
| 83 | 222.1 | 6.66 | A | Raman and infrared | 17.3 | Ti 59%, O 41% |
| 84 | 222.6 | 6.67 | A | Raman and infrared | 14.2 | Ti 65%, O 35% |
| 85 | 222.7 | 6.68 | A | Raman and infrared | 9.4 | Ti 65%, O 35% |
| 86 | 222.9 | 6.68 | A | Raman and infrared | 9.4 | Ti 65%, O 35% |
| 87 | 224.3 | 6.72 | A | Raman and infrared | 24.5 | O 67%, Ti 33% |
| 88 | 229.0 | 6.87 | A | Raman and infrared | 9.1 | O 93% |
| 89 | 229.1 | 6.87 | A | Raman and infrared | 9.1 | O 93% |
| 90 | 234.5 | 7.03 | A | Raman and infrared | 15.4 | O 62%, Ti 38% |
| 91 | 234.6 | 7.03 | A | Raman and infrared | 15.9 | O 62%, Ti 38% |
| 92 | 235.5 | 7.06 | A | Raman and infrared | 12.6 | O 70%, Ti 30% |
| 93 | 235.7 | 7.07 | A | Raman and infrared | 12.6 | O 70%, Ti 30% |
| 94 | 247.3 | 7.41 | A | Raman and infrared | 18.4 | O 78%, Ti 22% |
| 95 | 248.5 | 7.45 | A | Raman and infrared | 18.3 | Ti 69%, O 31% |
| 96 | 248.5 | 7.45 | A | Raman and infrared | 18.4 | Ti 69%, O 31% |
| 97 | 251.7 | 7.55 | A | Raman and infrared | 14.3 | Ti 62%, O 38% |
| 98 | 251.8 | 7.55 | A | Raman and infrared | 14.3 | Ti 62%, O 38% |
| 99 | 251.9 | 7.55 | A | Raman and infrared | 17.9 | Ti 62%, O 38% |
| 100 | 252.2 | 7.56 | A | Raman and infrared | 18.3 | Ti 61%, O 39% |
| 101 | 256.9 | 7.70 | A | Raman and infrared | 23.8 | O 54%, Ti 46% |
| 102 | 280.4 | 8.41 | A | Raman and infrared | 20.3 | Ti 69%, O 31% |
| 103 | 280.6 | 8.41 | A | Raman and infrared | 18.4 | Ti 64%, O 36% |
| 104 | 280.7 | 8.41 | A | Raman and infrared | 17.5 | Ti 64%, O 36% |
| 105 | 286.5 | 8.59 | A | Raman and infrared | 25.6 | Ti 60%, O 40% |
| 106 | 286.6 | 8.59 | A | Raman and infrared | 25.6 | Ti 60%, O 40% |
| 107 | 314.3 | 9.42 | A | Raman and infrared | 13.7 | O 99% |
| 108 | 314.4 | 9.42 | A | Raman and infrared | 13.7 | O 99% |
| 109 | 348.7 | 10.45 | A | Raman and infrared | 11.0 | O 93% |
| 110 | 348.7 | 10.46 | A | Raman and infrared | 11.5 | O 93% |
| 111 | 349.6 | 10.48 | A | Raman and infrared | 12.2 | O 89% |
| 112 | 349.6 | 10.48 | A | Raman and infrared | 12.8 | O 89% |
| 113 | 350.1 | 10.50 | A | Raman and infrared | 10.7 | O 90% |
| 114 | 350.2 | 10.50 | A | Raman and infrared | 10.6 | O 90% |
| 115 | 355.5 | 10.66 | A | Raman and infrared | 17.5 | O 80%, Ti 20% |
| 116 | 355.6 | 10.66 | A | Raman and infrared | 16.9 | O 81%, Ti 19% |
| 117 | 387.3 | 11.61 | A | Raman and infrared | 14.1 | O 100% |
| 118 | 390.5 | 11.71 | A | Raman and infrared | 21.3 | O 59%, Ti 41%; stretches Ti–O |
| 119 | 390.5 | 11.71 | A | Raman and infrared | 21.3 | O 59%, Ti 41%; stretches Ti–O |
| 120 | 414.4 | 12.42 | A | Raman and infrared | 16.8 | Ti 55%, O 45% |
| 121 | 414.5 | 12.43 | A | Raman and infrared | 15.7 | Ti 55%, O 45% |
| 122 | 414.5 | 12.43 | A | Raman and infrared | 14.7 | Ti 54%, O 46% |
| 123 | 414.5 | 12.43 | A | Raman and infrared | 14.3 | Ti 54%, O 46% |
| 124 | 439.3 | 13.17 | A | Raman and infrared | 18.2 | O 81%, Ti 19%; stretches Ti–O |
| 125 | 443.2 | 13.29 | A | Raman and infrared | 14.0 | O 66%, Ti 34% |
| 126 | 443.3 | 13.29 | A | Raman and infrared | 16.3 | O 66%, Ti 34% |
| 127 | 443.3 | 13.29 | A | Raman and infrared | 20.7 | O 67%, Ti 33% |
| 128 | 443.5 | 13.30 | A | Raman and infrared | 22.4 | O 66%, Ti 34% |
| 129 | 447.2 | 13.41 | A | Raman and infrared | 12.0 | O 97% |
| 130 | 460.8 | 13.81 | A | Raman and infrared | 31.3 | O 50%, Ti 50% |
| 131 | 460.8 | 13.81 | A | Raman and infrared | 31.3 | O 50%, Ti 50% |
| 132 | 478.3 | 14.34 | A | Raman and infrared | 15.3 | O 88% |
| 133 | 478.3 | 14.34 | A | Raman and infrared | 15.3 | O 88% |
| 134 | 487.8 | 14.62 | A | Raman and infrared | 18.8 | O 91% |
| 135 | 487.8 | 14.62 | A | Raman and infrared | 18.8 | O 91% |
| 136 | 497.5 | 14.91 | A | Raman and infrared | 18.2 | O 87%; stretches Ti–O |
| 137 | 506.4 | 15.18 | A | Raman and infrared | 9.8 | O 84%, Ti 16%; stretches Ti–O |
| 138 | 506.4 | 15.18 | A | Raman and infrared | 9.7 | O 84%, Ti 16%; stretches Ti–O |
| 139 | 507.2 | 15.21 | A | Raman and infrared | 19.0 | O 83%, Ti 17%; stretches Ti–O |
| 140 | 508.2 | 15.24 | A | Raman and infrared | 9.7 | O 90%; stretches Ti–O |
| 141 | 508.3 | 15.24 | A | Raman and infrared | 9.7 | O 90%; stretches Ti–O |
| 142 | 580.4 | 17.40 | A | Raman and infrared | 20.7 | O 95% |
| 143 | 583.3 | 17.49 | A | Raman and infrared | 11.1 | O 91%; stretches Ti–O |
| 144 | 583.4 | 17.49 | A | Raman and infrared | 11.1 | O 91%; stretches Ti–O |
| 145 | 583.5 | 17.49 | A | Raman and infrared | 11.9 | O 91%; stretches Ti–O |
| 146 | 583.6 | 17.50 | A | Raman and infrared | 11.9 | O 91%; stretches Ti–O |
| 147 | 627.7 | 18.82 | A | Raman and infrared | 8.6 | O 97%; stretches Ti–O |
| 148 | 627.8 | 18.82 | A | Raman and infrared | 8.6 | O 97%; stretches Ti–O |
| 149 | 667.0 | 20.00 | A | Raman and infrared | 8.4 | O 68%, Ti 32%; stretches Ti–O |
| 150 | 667.1 | 20.00 | A | Raman and infrared | 8.3 | O 68%, Ti 32%; stretches Ti–O |
| 151 | 667.3 | 20.00 | A | Raman and infrared | 8.4 | O 68%, Ti 32%; stretches Ti–O |
| 152 | 667.4 | 20.01 | A | Raman and infrared | 8.1 | O 68%, Ti 32%; stretches Ti–O |
| 153 | 668.4 | 20.04 | A | Raman and infrared | 15.9 | O 72%, Ti 28%; stretches Ti–O |
| 154 | 668.5 | 20.04 | A | Raman and infrared | 15.6 | O 72%, Ti 28%; stretches Ti–O |
| 155 | 672.5 | 20.16 | A | Raman and infrared | 17.9 | O 73%, Ti 27%; stretches Ti–O |
| 156 | 672.7 | 20.17 | A | Raman and infrared | 17.6 | O 73%, Ti 27%; stretches Ti–O |
| 157 | 674.6 | 20.22 | A | Raman and infrared | 19.4 | O 71%, Ti 29%; stretches Ti–O |
| 158 | 674.6 | 20.22 | A | Raman and infrared | 19.1 | O 71%, Ti 29%; stretches Ti–O |
| 159 | 675.7 | 20.26 | A | Raman and infrared | 12.6 | O 98%; stretches Ti–O |
| 160 | 712.8 | 21.37 | A | Raman and infrared | 25.7 | O 65%, Ti 35%; stretches Ti–O |
| 161 | 718.0 | 21.52 | A | Raman and infrared | 22.1 | O 71%, Ti 29%; stretches Ti–O |
| 162 | 736.7 | 22.08 | A | Raman and infrared | 15.5 | O 83%, Ti 17%; stretches Ti–O |
| 163 | 736.8 | 22.09 | A | Raman and infrared | 15.5 | O 83%, Ti 17%; stretches Ti–O |
| 164 | 761.2 | 22.82 | A | Raman and infrared | 12.7 | O 95%; stretches Ti–O |
| 165 | 761.2 | 22.82 | A | Raman and infrared | 12.7 | O 95%; stretches Ti–O |
| 166 | 800.5 | 24.00 | A | Raman and infrared | 12.8 | O 90%; stretches Ti–O |
| 167 | 800.5 | 24.00 | A | Raman and infrared | 12.8 | O 90%; stretches Ti–O |
| 168 | 800.9 | 24.01 | A | Raman and infrared | 11.0 | O 90%; stretches Ti–O |
| 169 | 800.9 | 24.01 | A | Raman and infrared | 11.1 | O 90%; stretches Ti–O |
| 170 | 830.6 | 24.90 | A | Raman and infrared | 14.8 | O 74%, Ti 26%; stretches Ti–O |
| 171 | 830.7 | 24.91 | A | Raman and infrared | 14.8 | O 74%, Ti 26%; stretches Ti–O |
| 172 | 1604.5 | 48.10 | A | Raman and infrared | 2.2 | O 100%; stretches O–O |
| 173 | 1605.1 | 48.12 | A | Raman and infrared | 2.5 | O 100%; stretches O–O |
| 174 | 1605.2 | 48.12 | A | Raman and infrared | 2.6 | O 100%; stretches O–O |
| 175 | 1605.7 | 48.14 | A | Raman and infrared | 2.6 | O 100%; stretches O–O |
| 176 | 1606.3 | 48.15 | A | Raman and infrared | 2.7 | O 100%; stretches O–O |
| 177 | 1608.3 | 48.22 | A | Raman and infrared | 2.5 | O 100%; stretches O–O |

The mode at 3 cm⁻¹ (A) can't be told from zero, as the noise in the force constants is worth up to 5 cm⁻¹ there.

The eigenvectors of the lowest and highest modes follow, weighted by mass and of unit length, with one partner of any degenerate set:

| Atom | 3 cm⁻¹ (A) | 10 cm⁻¹ (A) | 13 cm⁻¹ (A) | 1606 cm⁻¹ (A) | 1608 cm⁻¹ (A) |
| --- | --- | --- | --- | --- | --- |
| O1 | 0.013 0.056 0.008 | -0.018 -0.038 -0.011 | 0.027 -0.027 -0.027 | -0.001 0.022 -0.008 | 0.002 -0.037 0.014 |
| O2 | 0.004 -0.102 -0.001 | 0.002 -0.001 -0.001 | 0.053 0.003 0.000 | 0.000 0.000 0.000 | 0.000 0.000 0.000 |
| O3 | 0.001 -0.103 -0.001 | 0.004 -0.001 -0.001 | 0.055 0.003 0.000 | 0.000 0.000 0.000 | 0.000 0.000 0.000 |
| O4 | 0.001 -0.102 -0.002 | 0.004 0.000 -0.001 | 0.055 0.003 0.000 | 0.000 0.000 0.000 | 0.000 0.000 0.000 |
| O5 | 0.000 0.052 -0.004 | -0.008 0.038 0.002 | -0.094 -0.029 0.013 | 0.015 0.052 0.021 | 0.013 0.045 0.018 |
| O6 | 0.003 -0.102 -0.002 | 0.005 -0.001 -0.002 | 0.054 0.003 -0.001 | 0.000 0.000 0.000 | 0.000 0.000 0.000 |
| O7 | -0.003 0.069 -0.004 | -0.003 0.066 -0.005 | 0.060 0.045 0.017 | -0.003 -0.122 0.047 | -0.002 -0.052 0.020 |
| O8 | 0.004 -0.102 -0.002 | 0.001 -0.001 -0.001 | 0.054 0.003 0.000 | 0.000 0.000 0.000 | 0.000 0.000 0.000 |
| O9 | 0.001 -0.103 -0.002 | 0.004 -0.001 -0.001 | 0.055 0.003 0.000 | 0.000 0.000 0.000 | 0.000 0.000 0.000 |
| O10 | 0.001 -0.103 -0.001 | 0.004 0.000 -0.001 | 0.055 0.003 0.000 | 0.000 0.000 0.000 | 0.000 0.000 0.000 |
| O11 | 0.001 0.056 0.008 | -0.009 -0.038 -0.011 | -0.101 -0.035 -0.030 | 0.001 -0.022 0.008 | -0.002 0.037 -0.014 |
| O12 | 0.004 -0.102 -0.001 | 0.007 0.000 -0.001 | 0.052 0.003 0.000 | 0.000 0.000 0.000 | 0.000 0.000 0.000 |
| O13 | 0.006 0.052 -0.009 | -0.002 0.040 -0.009 | -0.019 -0.036 -0.025 | -0.015 -0.052 -0.021 | -0.013 -0.045 -0.018 |
| O14 | 0.001 -0.102 -0.001 | 0.005 -0.001 -0.001 | 0.053 0.003 -0.001 | 0.000 0.000 0.000 | 0.000 0.000 0.000 |
| O15 | 0.001 -0.102 -0.002 | 0.004 0.000 -0.001 | 0.055 0.003 -0.001 | 0.000 0.000 0.000 | 0.000 0.000 0.000 |
| O16 | 0.001 -0.101 -0.002 | 0.004 -0.001 0.000 | 0.055 0.003 -0.001 | 0.000 0.000 0.000 | 0.000 0.000 0.000 |
| O17 | -0.002 0.070 -0.003 | -0.024 -0.067 -0.017 | -0.104 0.013 -0.010 | -0.048 0.133 0.058 | -0.033 0.093 0.040 |
| O18 | 0.000 -0.102 -0.001 | 0.004 -0.001 0.000 | 0.054 0.003 -0.001 | 0.000 0.000 0.000 | 0.000 0.000 0.000 |
| O19 | -0.005 0.064 0.000 | -0.018 0.000 0.012 | -0.100 0.000 0.087 | 0.025 -0.651 -0.079 | -0.007 0.198 0.024 |
| O20 | -0.002 -0.102 -0.001 | 0.006 -0.001 -0.002 | 0.054 0.003 0.000 | 0.000 0.000 0.000 | 0.000 0.000 0.000 |
| O21 | 0.001 -0.101 -0.001 | 0.004 0.000 -0.002 | 0.054 0.003 0.000 | 0.000 0.000 0.000 | 0.000 0.000 0.000 |
| O22 | 0.001 -0.101 -0.001 | 0.004 -0.001 -0.002 | 0.055 0.003 -0.001 | 0.000 0.000 0.000 | 0.000 0.000 0.000 |
| O23 | 0.003 0.063 0.004 | -0.020 0.022 -0.001 | -0.054 0.022 -0.034 | 0.125 -0.012 -0.097 | 0.522 -0.050 -0.408 |
| O24 | -0.001 -0.102 -0.002 | 0.003 -0.001 -0.002 | 0.054 0.003 -0.001 | 0.000 0.000 0.000 | 0.000 0.000 0.000 |
| O25 | -0.002 0.070 -0.001 | -0.004 -0.067 0.000 | 0.008 0.040 0.021 | 0.048 -0.133 -0.059 | 0.034 -0.093 -0.041 |
| O26 | -0.002 -0.102 -0.001 | 0.007 -0.001 -0.001 | 0.054 0.003 0.000 | 0.000 0.000 0.000 | 0.000 0.000 0.000 |
| O27 | 0.001 -0.101 0.000 | 0.004 0.000 0.000 | 0.055 0.003 -0.001 | 0.000 0.000 0.000 | 0.000 0.000 0.000 |
| O28 | 0.001 -0.101 -0.001 | 0.004 -0.001 -0.001 | 0.055 0.003 0.000 | 0.000 0.000 0.000 | 0.000 0.000 0.000 |
| O29 | 0.001 0.065 -0.008 | -0.013 0.003 -0.008 | -0.077 0.022 -0.089 | -0.024 0.651 0.079 | 0.007 -0.198 -0.024 |
| O30 | -0.003 -0.102 -0.001 | 0.001 0.000 -0.001 | 0.056 0.003 0.000 | 0.000 0.000 0.000 | 0.000 0.000 0.000 |
| O31 | 0.004 0.066 0.004 | -0.029 -0.033 -0.006 | -0.042 -0.023 -0.014 | -0.125 0.012 0.097 | -0.522 0.050 0.408 |
| O32 | 0.001 -0.102 -0.001 | 0.003 -0.001 -0.001 | 0.055 0.003 0.000 | 0.000 0.000 0.000 | 0.000 0.000 0.000 |
| O33 | 0.001 -0.102 -0.001 | 0.004 -0.001 -0.001 | 0.055 0.003 0.000 | 0.000 0.000 0.000 | 0.000 0.000 0.000 |
| O34 | 0.001 -0.102 -0.001 | 0.004 0.000 -0.001 | 0.055 0.003 0.000 | 0.000 0.000 0.000 | 0.000 0.000 0.000 |
| O35 | -0.003 0.069 -0.003 | -0.036 0.068 -0.002 | -0.165 0.062 0.045 | 0.004 0.122 -0.047 | 0.001 0.052 -0.020 |
| O36 | 0.002 -0.102 -0.001 | 0.004 -0.001 -0.001 | 0.054 0.003 0.000 | 0.000 0.000 0.000 | 0.000 0.000 0.000 |
| Ti1 | 0.001 -0.177 -0.003 | 0.007 -0.001 -0.003 | 0.095 0.005 -0.001 | 0.000 0.000 0.000 | 0.000 0.000 0.000 |
| Ti2 | 0.002 -0.176 -0.002 | 0.007 -0.001 -0.002 | 0.094 0.006 -0.001 | 0.000 0.000 0.000 | 0.000 0.000 0.000 |
| Ti3 | 0.002 -0.176 -0.002 | 0.007 -0.001 -0.001 | 0.094 0.005 -0.001 | 0.000 0.000 0.000 | 0.000 0.000 0.000 |
| Ti4 | 0.002 -0.176 -0.002 | 0.007 -0.001 -0.002 | 0.095 0.005 0.000 | 0.000 0.000 0.000 | 0.000 0.000 0.000 |
| Ti5 | 0.002 -0.176 -0.002 | 0.007 -0.001 -0.002 | 0.095 0.006 -0.001 | 0.000 0.000 0.000 | 0.000 0.000 0.000 |
| Ti6 | 0.002 -0.176 -0.002 | 0.006 -0.001 -0.001 | 0.095 0.006 -0.001 | 0.000 0.000 0.000 | 0.000 0.000 0.000 |
| Ti7 | 0.002 -0.176 -0.002 | 0.007 -0.001 -0.003 | 0.094 0.005 0.000 | 0.000 0.000 0.000 | 0.000 0.000 0.000 |
| Ti8 | 0.001 -0.176 -0.002 | 0.007 -0.001 -0.002 | 0.095 0.006 0.000 | 0.000 0.000 0.000 | 0.000 0.000 0.000 |
| Ti9 | 0.001 -0.176 -0.001 | 0.006 -0.001 -0.002 | 0.095 0.005 0.000 | 0.000 0.000 0.000 | 0.000 0.000 0.000 |
| Ti10 | 0.002 -0.176 -0.002 | 0.007 -0.001 -0.002 | 0.094 0.005 0.000 | 0.000 0.000 0.000 | 0.000 0.000 0.000 |
| Ti11 | 0.001 -0.176 -0.002 | 0.007 0.000 -0.002 | 0.094 0.005 -0.001 | 0.000 0.000 0.000 | 0.000 0.000 0.000 |
| Ti12 | 0.001 -0.176 -0.002 | 0.007 -0.001 -0.001 | 0.094 0.005 -0.001 | 0.000 0.000 0.000 | 0.000 0.000 0.000 |
| Xe1 | -0.012 0.171 0.035 | -0.081 0.046 0.027 | -0.493 -0.038 -0.006 | 0.000 0.000 0.000 | 0.000 0.000 0.000 |
| Xe2 | 0.004 0.210 0.010 | 0.007 -0.387 0.002 | 0.065 -0.009 -0.034 | 0.000 0.000 0.000 | 0.000 0.000 0.000 |
| Xe3 | 0.003 0.203 0.022 | 0.014 0.383 0.036 | 0.065 -0.092 -0.008 | 0.000 0.000 0.000 | 0.000 0.000 0.000 |
| Xe4 | 0.004 0.089 -0.008 | 0.001 -0.282 0.014 | 0.092 0.042 0.018 | 0.000 0.000 0.000 | 0.000 0.000 0.000 |
| Xe5 | 0.005 0.074 -0.014 | 0.015 0.280 -0.007 | 0.088 -0.047 -0.059 | 0.000 0.000 0.000 | 0.000 0.000 0.000 |
| Xe6 | -0.008 0.160 0.021 | 0.011 -0.097 -0.002 | -0.321 -0.047 0.042 | 0.000 0.000 0.000 | 0.000 0.000 0.000 |
| Xe7 | -0.019 0.164 -0.008 | 0.005 0.107 0.007 | -0.333 0.144 -0.062 | 0.000 0.000 0.000 | 0.000 0.000 0.000 |
| Xe8 | 0.006 0.155 0.072 | 0.001 -0.332 -0.064 | 0.073 0.040 0.056 | 0.000 0.000 0.000 | 0.000 0.000 0.000 |
| Xe9 | 0.004 0.183 -0.068 | 0.016 0.370 -0.066 | 0.092 -0.062 -0.010 | 0.000 0.000 0.000 | 0.000 0.000 0.000 |
| Xe10 | 0.000 0.162 -0.062 | 0.014 -0.335 0.023 | 0.068 0.039 -0.007 | 0.000 0.000 0.000 | 0.000 0.000 0.000 |
| Xe11 | -0.002 0.129 0.056 | 0.001 0.327 0.034 | 0.063 0.003 0.049 | 0.000 0.000 0.000 | 0.000 0.000 0.000 |
| Xe12 | -0.010 0.167 -0.030 | -0.021 -0.064 0.038 | -0.366 -0.057 0.044 | 0.000 0.000 0.000 | 0.000 0.000 0.000 |

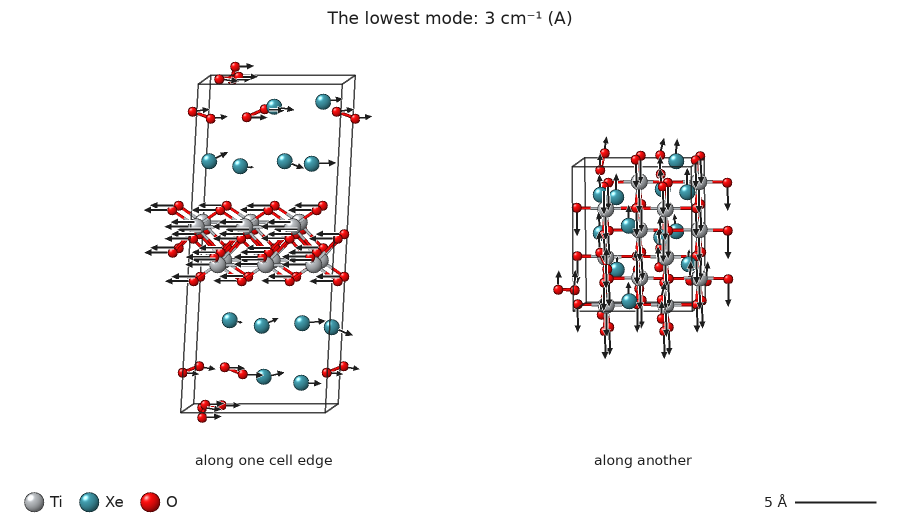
The lowest mode of polymorph S7 of TiXeO3, at 3 cm⁻¹ (A). Its kinetic energy and motion: Ti 37%, Xe 33%, O 30%. The arrows give the atoms' displacements, much enlarged and seen along two edges of the cell. Those under 15% of the largest are left out.

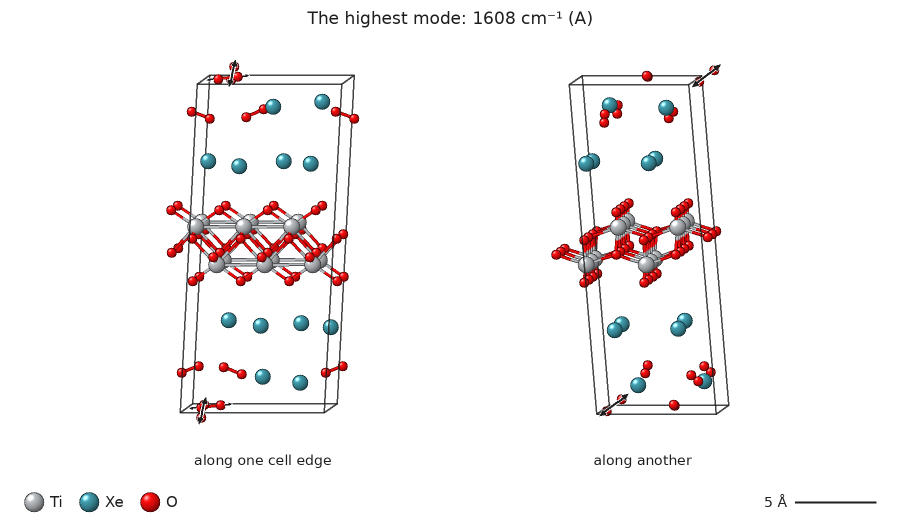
The highest mode of polymorph S7 of TiXeO3, at 1608 cm⁻¹ (A). Its kinetic energy and motion: O 100%; stretches O–O. The arrows give the atoms' displacements, much enlarged and seen along two edges of the cell. Those under 15% of the largest are left out.

### Convergence and error bars

To test the settings, a mode was frozen in, by 0.03 Å for the atom that moves most, in both senses. The table has its normal coordinate Q in Å √amu, and the returned forces projected on it, in eV/(Å √amu). The frequency is 521.47 times the root of (F₋ − F₊)/2Q.

| Mode | k-mesh | Cutoff (eV) | Q | F₊ | F₋ | cm⁻¹ |
| --- | --- | --- | --- | --- | --- | --- |
| 224 cm⁻¹ (A) | 4×4×2 | 500 | 0.49719 | -0.092287 | 0.092317 | 224.69 |
| 224 cm⁻¹ (A) | 5×4×2 | 500 | 0.49719 | -0.092288 | 0.092317 | 224.69 |
| 224 cm⁻¹ (A) | 4×4×2 | 650 | 0.49719 | -0.092413 | 0.092443 | 224.84 |
| 1608 cm⁻¹ (A) | 4×4×2 | 500 | 0.18053 | -2.061616 | 1.453646 | 1627.11 |
| 1608 cm⁻¹ (A) | 5×4×2 | 500 | 0.18053 | -2.061602 | 1.450437 | 1626.36 |
| 1608 cm⁻¹ (A) | 4×4×2 | 650 | 0.18053 | -2.048074 | 1.452034 | 1623.60 |

So the mode at 224 cm⁻¹ (A) moves by 0.00 for the finer mesh, 0.15 for the higher cutoff, 0.42 for freezing the mode in place of single atoms and 0.07 for the noise in the force constants, which add in quadrature to ±0.5 cm⁻¹.

So the mode at 1608 cm⁻¹ (A) moves by 0.75 for the finer mesh, 3.51 for the higher cutoff, 18.77 for freezing the mode in place of single atoms and 0.20 for the noise in the force constants, which add in quadrature to ±19.2 cm⁻¹.

A frozen mode moves its atoms further than the force constants' step does, so in a stiff bond the change from freezing it is largely that longer step's anharmonicity, and overstates the error.

The error bars are numerical, and rounded up. They leave out the functional's own error, which is usually the larger, and all effects of temperature.

### Against the learned potential

The search kept no frequencies for this cell, so they can't be compared.


```
Our DFT code, r²SCAN+rVV10 with spin, a relaxation of the cell and the atoms: 60 atoms (P1 at rest), 4×4×2 k-points, 500 eV, 13.3 min on one NVIDIA GB200 GPU
Our DFT code, r²SCAN+rVV10 with spin, the forces and stress at rest: 60 atoms (P1 at rest), 4×4×2 k-points, 500 eV, 24 s on one NVIDIA GB200 GPU
Our DFT code, r²SCAN+rVV10 with spin, the forces of a displaced cell: 60 atoms (P1 at rest), 4×4×2 k-points, 500 eV, 22 s (median of 364 runs) on one NVIDIA GB200 GPU
Our DFT code, r²SCAN+rVV10 with spin, the forces of a frozen mode: 60 atoms (P1 at rest), 4×4×2 k-points, 500 eV, 24 s (median of 4 runs) on one NVIDIA GB200 GPU
Our DFT code, r²SCAN+rVV10 with spin, the forces of a frozen mode: 60 atoms (P1 at rest), 5×4×2 k-points, 500 eV, 27 s (median of 4 runs) on one NVIDIA GB200 GPU
Our DFT code, r²SCAN+rVV10 with spin, the forces of a frozen mode: 60 atoms (P1 at rest), 4×4×2 k-points, 650 eV, 33 s (median of 4 runs) on one NVIDIA GB200 GPU
```

### Limits

Only Γ was calculated, so these modes say nothing of distortions that enlarge the cell. They are harmonic, at 0 K.

Further known sources of error: the size of the finite steps or strains.

## Permittivity and Born charges: polymorph S7 of TiXeO3

### The electrons' response

A steady field polarises the electrons while the nuclei stay where they are. Density-functional perturbation theory gives that response, local fields included, here in HSE06 in our DFT code, starting from a mesh of 3×3×1 k-points. The cell is the one that was relaxed for the vibrations, in r²SCAN+rVV10, and the axes are its Cartesian ones. The gap in this run is 3.72 eV.

It printed the following, with the sites numbered from 0 in the order O1, O2, O3, O4, O5, O6, O7, O8, O9, O10, O11, O12, O13, O14, O15, O16, O17, O18, O19, O20, O21, O22, O23, O24, O25, O26, O27, O28, O29, O30, O31, O32, O33, O34, O35, O36, Ti1, Ti2, Ti3, Ti4, Ti5, Ti6, Ti7, Ti8, Ti9, Ti10, Ti11, Ti12, Xe1, Xe2, Xe3, Xe4, Xe5, Xe6, Xe7, Xe8, Xe9, Xe10, Xe11, Xe12.

```
  ε∞ (high-frequency dielectric tensor):
        2.795947    -0.002419    -0.009528
       -0.002419     3.342539     0.014942
       -0.009527     0.014941     2.273425
  Born effective charges Z* (e; rows j = field, columns β = displacement):
    site 0:
        -0.00119    0.00955   -0.00548
        -0.00612   -0.01745    0.00209
         0.00100   -0.00026   -0.01703
    site 1:
        -0.92814   -0.03105    0.01340
        -0.02660   -5.31608   -0.05105
         0.00534   -0.05295   -1.01905
    site 2:
        -4.20405   -0.00079    0.02257
        -0.00039   -2.03024   -0.01316
         0.01581   -0.01362   -0.89656
    site 3:
        -4.20406    0.00070    0.01078
        -0.00048   -2.03151   -0.01726
         0.01481   -0.01600   -0.90146
    site 4:
        -0.01078    0.01242    0.00146
        -0.00405   -0.00866   -0.00311
         0.00201    0.01630   -0.01005
    site 5:
        -0.92531   -0.02499   -0.00527
        -0.02212   -5.31437   -0.05023
        -0.00289   -0.04445   -1.02147
    site 6:
        -0.00557   -0.00850    0.00474
         0.00644   -0.02311    0.01388
        -0.00360   -0.01758   -0.01454
    site 7:
        -0.92822   -0.03291   -0.00752
        -0.02346   -5.31000   -0.06152
        -0.00831   -0.05788   -1.02167
    site 8:
        -4.20244   -0.00081    0.01110
        -0.00037   -2.02891   -0.01923
         0.01336   -0.01667   -0.90001
    site 9:
        -4.20152   -0.00083    0.02039
        -0.00039   -2.02816   -0.01498
         0.01454   -0.01449   -0.89521
    site 10:
        -0.01221   -0.01001    0.00879
         0.00476   -0.00065   -0.00278
         0.00272   -0.00093   -0.01789
    site 11:
        -0.93078   -0.03938    0.00462
        -0.02621   -5.30984   -0.05193
         0.00164   -0.05410   -1.02663
    site 12:
        -0.00395   -0.01206   -0.00733
         0.00102   -0.01172    0.00236
        -0.00718   -0.01694   -0.02349
    site 13:
        -0.92477    0.00333   -0.00880
         0.00121   -5.29953   -0.05071
        -0.00548   -0.05403   -1.02552
    site 14:
        -4.20277    0.00125    0.00699
         0.00034   -2.03335   -0.01762
         0.01540   -0.01648   -0.91095
    site 15:
        -4.20195    0.00100    0.00709
         0.00055   -2.03176   -0.01974
         0.01423   -0.01710   -0.91775
    site 16:
        -0.01235   -0.01533   -0.00351
        -0.00132   -0.00606    0.00703
         0.00360    0.00434   -0.01393
    site 17:
        -0.92318    0.00856   -0.00481
         0.00382   -5.30014   -0.06343
        -0.00619   -0.06860   -1.01987
    site 18:
        -0.00611    0.00747    0.01414
        -0.00025   -0.02334   -0.00366
         0.01744    0.00238   -0.00032
    site 19:
        -0.92517    0.02935   -0.00109
         0.02381   -5.30812   -0.05181
        -0.00531   -0.05649   -1.02195
    site 20:
        -4.20908    0.00197    0.01128
         0.00173   -2.03297   -0.01330
         0.01320   -0.01426   -0.92719
    site 21:
        -4.20385    0.00153    0.02353
         0.00162   -2.03308   -0.01007
         0.01412   -0.01180   -0.91771
    site 22:
        -0.00489   -0.00540    0.00229
         0.02365   -0.01453   -0.01782
         0.00289    0.00391   -0.00426
    site 23:
        -0.92572    0.02597    0.00536
         0.01950   -5.30878   -0.05219
         0.00105   -0.04160   -1.01611
    site 24:
        -0.00969    0.01752    0.00996
         0.00629   -0.02511   -0.01110
         0.00375   -0.01046   -0.02473
    site 25:
        -0.92466    0.02370    0.01118
         0.02102   -5.30439   -0.06546
         0.00766   -0.05852   -1.02167
    site 26:
        -4.20732    0.00069    0.02459
         0.00162   -2.03185   -0.01460
         0.01564   -0.01361   -0.92189
    site 27:
        -4.21069    0.00061    0.01551
         0.00169   -2.03417   -0.01631
         0.01450   -0.01484   -0.92396
    site 28:
        -0.00563   -0.00804   -0.01194
         0.00006    0.01472    0.00543
        -0.01600   -0.00199   -0.00580
    site 29:
        -0.92580    0.03069    0.00103
         0.02386   -5.30044   -0.05185
        -0.00156   -0.05728   -1.02761
    site 30:
         0.00031    0.00549   -0.00249
        -0.02350   -0.00515    0.01299
        -0.00543   -0.00353    0.00315
    site 31:
        -0.92421   -0.00054    0.00890
        -0.00371   -5.30180   -0.05343
         0.00357   -0.05184   -1.02170
    site 32:
        -4.19897    0.00105    0.02693
         0.00069   -2.03229   -0.01239
         0.01362   -0.01255   -0.90336
    site 33:
        -4.20273    0.00036    0.02634
         0.00066   -2.03099   -0.01210
         0.01475   -0.01283   -0.90350
    site 34:
        -0.01478    0.00620   -0.00909
        -0.00670   -0.00469   -0.01228
        -0.00230    0.02240   -0.02098
    site 35:
        -0.92471   -0.00898    0.01564
        -0.00672   -5.30496   -0.06519
         0.00593   -0.06416   -1.02059
    site 36:
         5.12013    0.00536   -0.04927
        -0.00157    7.33874    0.06995
        -0.06604    0.07266    1.94281
    site 37:
         5.11109   -0.01576   -0.04013
         0.02274    7.33675    0.06799
        -0.04347    0.07026    1.93164
    site 38:
         5.11354   -0.00533   -0.04161
         0.01699    7.32497    0.07474
        -0.05041    0.08242    1.93844
    site 39:
         5.11897    0.00637   -0.04525
        -0.00078    7.34230    0.07466
        -0.06012    0.07870    1.93508
    site 40:
         5.10297   -0.01615   -0.01356
         0.01918    7.34442    0.07180
        -0.00130    0.06890    1.92479
    site 41:
         5.10790   -0.01202   -0.00083
         0.02217    7.32729    0.07288
         0.01264    0.06943    1.93383
    site 42:
         5.11840   -0.00114    0.01208
         0.00000    7.33608    0.06363
         0.03758    0.05368    1.93738
    site 43:
         5.11600    0.00780   -0.00053
        -0.01943    7.33933    0.06483
         0.01573    0.06091    1.93171
    site 44:
         5.11778    0.01323   -0.00168
        -0.01474    7.32837    0.06988
         0.02203    0.06763    1.93863
    site 45:
         5.11541    0.00351    0.00150
         0.00216    7.34461    0.07028
         0.03141    0.06219    1.93182
    site 46:
         5.11274    0.00870   -0.02551
        -0.01558    7.34622    0.07301
        -0.02627    0.07241    1.92161
    site 47:
         5.11561    0.01480   -0.03484
        -0.02264    7.32889    0.07456
        -0.04052    0.07648    1.93766
    site 48:
         0.01921   -0.00189   -0.00412
        -0.00461    0.01994    0.00931
        -0.00505    0.01020    0.01061
    site 49:
         0.02684   -0.00241   -0.00303
        -0.00071   -0.01002   -0.00024
        -0.00389    0.00278    0.02451
    site 50:
         0.02694   -0.00277    0.00491
        -0.00134   -0.00633   -0.00720
         0.00544   -0.01254    0.02587
    site 51:
         0.02904    0.00197    0.00207
         0.00168    0.01789   -0.00383
         0.00077   -0.00008   -0.00445
    site 52:
         0.02967    0.00104   -0.00411
        -0.00073    0.01725    0.01348
        -0.00321    0.01208   -0.00485
    site 53:
         0.00866    0.00472    0.00368
         0.00633    0.02628    0.01233
         0.00528    0.01523    0.00988
    site 54:
         0.00938   -0.00424    0.00437
        -0.00232    0.02854   -0.01109
         0.00518   -0.01362    0.01146
    site 55:
         0.02840   -0.00243    0.00043
        -0.00106    0.01126    0.00576
         0.00001   -0.00957    0.00969
    site 56:
         0.02776   -0.00303    0.00128
        -0.00373    0.00190   -0.00014
         0.00273    0.00965    0.01589
    site 57:
         0.02706    0.00376   -0.00711
         0.00234    0.00852    0.00123
        -0.00737    0.01072    0.01239
    site 58:
         0.02607    0.00272    0.00446
         0.00114    0.01075   -0.00453
         0.00536   -0.01147    0.00422
    site 59:
         0.01733    0.00339   -0.00452
         0.00260    0.01956   -0.00677
        -0.00481   -0.01052    0.01269
  Z* charge neutrality: 2.229e-4 e pre-enforcement
```

The principal values of the electronic permittivity ε∞ are 2.273, 2.796 and 3.343, with a mean of 2.804. Their square roots, 1.508, 1.672 and 1.828, are the refractive indices well below the gap and above the vibrations.

The log of the vibrations tells of the spins.

With spin, this code has no perturbation theory for an electric field in r²SCAN, so that is in the hybrid HSE06, without a U, on the same structure and in the same spin order.

### Born charges

A Born charge Z*(αβ) is the dipole along α that appears for each Å that the atom moves along β, which is also the force along β in a field along α. The charges have to sum to zero over the cell. Our DFT code's raw ones missed that by 0.00022 e, which it took off itself. The printed tensors come to the following in e, for one atom of each site:

| Site | Atoms | Mean | Principal values of the symmetric part |
| --- | --- | --- | --- |
| O1 | 1 | -0.012 | -0.02 -0.02 0.00 |
| O2 | 1 | -2.421 | -5.32 -1.02 -0.93 |
| O3 | 1 | -2.377 | -4.20 -2.03 -0.90 |
| O4 | 1 | -2.379 | -4.20 -2.03 -0.90 |
| O5 | 1 | -0.010 | -0.02 -0.01 0.00 |
| O6 | 1 | -2.420 | -5.32 -1.02 -0.93 |
| O7 | 1 | -0.014 | -0.02 -0.01 -0.01 |
| O8 | 1 | -2.420 | -5.31 -1.02 -0.93 |
| O9 | 1 | -2.377 | -4.20 -2.03 -0.90 |
| O10 | 1 | -2.375 | -4.20 -2.03 -0.89 |
| O11 | 1 | -0.010 | -0.02 -0.01 0.00 |
| O12 | 1 | -2.422 | -5.31 -1.03 -0.93 |
| O13 | 1 | -0.013 | -0.03 -0.01 0.00 |
| O14 | 1 | -2.417 | -5.30 -1.03 -0.92 |
| O15 | 1 | -2.382 | -4.20 -2.03 -0.91 |
| O16 | 1 | -2.384 | -4.20 -2.03 -0.92 |
| O17 | 1 | -0.011 | -0.02 -0.01 0.00 |
| O18 | 1 | -2.414 | -5.30 -1.02 -0.92 |
| O19 | 1 | -0.010 | -0.03 -0.02 0.01 |
| O20 | 1 | -2.418 | -5.31 -1.02 -0.92 |
| O21 | 1 | -2.390 | -4.21 -2.03 -0.93 |
| O22 | 1 | -2.385 | -4.20 -2.03 -0.92 |
| O23 | 1 | -0.008 | -0.02 0.00 0.00 |
| O24 | 1 | -2.417 | -5.31 -1.02 -0.93 |
| O25 | 1 | -0.020 | -0.04 -0.02 0.00 |
| O26 | 1 | -2.417 | -5.31 -1.02 -0.92 |
| O27 | 1 | -2.387 | -4.21 -2.03 -0.92 |
| O28 | 1 | -2.390 | -4.21 -2.03 -0.92 |
| O29 | 1 | 0.001 | -0.02 0.01 0.02 |
| O30 | 1 | -2.418 | -5.30 -1.03 -0.93 |
| O31 | 1 | -0.001 | -0.01 0.00 0.01 |
| O32 | 1 | -2.416 | -5.30 -1.02 -0.92 |
| O33 | 1 | -2.378 | -4.20 -2.03 -0.90 |
| O34 | 1 | -2.379 | -4.20 -2.03 -0.90 |
| O35 | 1 | -0.013 | -0.03 -0.01 0.00 |
| O36 | 1 | -2.417 | -5.31 -1.02 -0.92 |
| Ti1 | 1 | 4.801 | 1.94 5.12 7.34 |
| Ti2 | 1 | 4.793 | 1.93 5.11 7.34 |
| Ti3 | 1 | 4.792 | 1.94 5.11 7.33 |
| Ti4 | 1 | 4.799 | 1.93 5.12 7.34 |
| Ti5 | 1 | 4.791 | 1.92 5.10 7.35 |
| Ti6 | 1 | 4.790 | 1.93 5.11 7.33 |
| Ti7 | 1 | 4.797 | 1.94 5.12 7.34 |
| Ti8 | 1 | 4.796 | 1.93 5.12 7.34 |
| Ti9 | 1 | 4.795 | 1.94 5.12 7.33 |
| Ti10 | 1 | 4.797 | 1.93 5.12 7.35 |
| Ti11 | 1 | 4.794 | 1.92 5.11 7.35 |
| Ti12 | 1 | 4.794 | 1.94 5.12 7.33 |
| Xe1 | 1 | 0.017 | 0.00 0.02 0.03 |
| Xe2 | 1 | 0.014 | -0.01 0.02 0.03 |
| Xe3 | 1 | 0.015 | -0.01 0.02 0.03 |
| Xe4 | 1 | 0.014 | 0.00 0.02 0.03 |
| Xe5 | 1 | 0.014 | -0.01 0.02 0.03 |
| Xe6 | 1 | 0.015 | 0.00 0.01 0.04 |
| Xe7 | 1 | 0.016 | 0.00 0.01 0.04 |
| Xe8 | 1 | 0.016 | 0.01 0.01 0.03 |
| Xe9 | 1 | 0.015 | 0.00 0.02 0.03 |
| Xe10 | 1 | 0.016 | 0.00 0.02 0.03 |
| Xe11 | 1 | 0.014 | 0.00 0.02 0.03 |
| Xe12 | 1 | 0.017 | 0.01 0.02 0.03 |

The mean Born charges are -1.60 on O (nominally -2), +4.79 on Ti (nominally +4) and +0.02 on Xe (nominally +2). A Born charge differs from the ion's own charge because electrons shift along the bonds as their lengths change. The nominal charges are only those assumed for the formula, and needn't be the ions' own.

### The lattice's part

In a slow field the ions move too, along the modes that were calculated for the vibrations at Γ. A mode with the mass-weighted eigenvector e has the dipole p(α) = Σ Z*(αβ) e(β)/√m, summed over the atoms, and adds 4π(e²/4πε₀) p(α) p(β)/(V ω²) to the permittivity, where e²/4πε₀ = 14.400 eV Å.

For the mode that adds most, at 224 cm⁻¹ (A), |p|² is 10.77429 e²/amu, ω² is 0.18495 eV/Å²/amu and V is 1364.99 Å³. So it adds 4π × 14.400 × 10.77429/(1364.99 × 0.18495) = 7.722 to the trace, or 2.574 to the mean. All the real modes that carry a dipole follow.

| cm⁻¹ | Symmetry | Dipole p (e/√amu) | Δε xx | yy | zz | yz | xz | xy | Mean |
| --- | --- | --- | --- | --- | --- | --- | --- | --- | --- |
| 9.8 | A | 0.0000 -0.0001 0.0001 | 0.000 | 0.000 | 0.000 | 0.000 | 0.000 | 0.000 | 0.000 |
| 13.3 | A | 0.0018 0.0003 -0.0001 | 0.001 | 0.000 | 0.000 | 0.000 | 0.000 | 0.000 | 0.000 |
| 15.1 | A | -0.0005 0.0008 0.0002 | 0.000 | 0.000 | 0.000 | 0.000 | 0.000 | 0.000 | 0.000 |
| 16.3 | A | 0.0003 0.0005 0.0001 | 0.000 | 0.000 | 0.000 | 0.000 | 0.000 | 0.000 | 0.000 |
| 17.2 | A | 0.0009 0.0006 -0.0003 | 0.000 | 0.000 | 0.000 | 0.000 | 0.000 | 0.000 | 0.000 |
| 19.7 | A | 0.0007 -0.0005 0.0002 | 0.000 | 0.000 | 0.000 | 0.000 | 0.000 | 0.000 | 0.000 |
| 20.2 | A | -0.0009 0.0006 0.0000 | 0.000 | 0.000 | 0.000 | 0.000 | 0.000 | 0.000 | 0.000 |
| 21.6 | A | -0.0011 -0.0006 -0.0004 | 0.000 | 0.000 | 0.000 | 0.000 | 0.000 | 0.000 | 0.000 |
| 22.4 | A | -0.0012 0.0001 -0.0002 | 0.000 | 0.000 | 0.000 | 0.000 | 0.000 | 0.000 | 0.000 |
| 22.7 | A | -0.0018 0.0008 -0.0006 | 0.000 | 0.000 | 0.000 | 0.000 | 0.000 | 0.000 | 0.000 |
| 23.4 | A | 0.0011 0.0003 -0.0006 | 0.000 | 0.000 | 0.000 | 0.000 | 0.000 | 0.000 | 0.000 |
| 24.7 | A | -0.0008 0.0016 0.0010 | 0.000 | 0.000 | 0.000 | 0.000 | 0.000 | 0.000 | 0.000 |
| 25.4 | A | -0.0004 -0.0011 0.0004 | 0.000 | 0.000 | 0.000 | 0.000 | 0.000 | 0.000 | 0.000 |
| 25.8 | A | 0.0020 0.0012 -0.0002 | 0.000 | 0.000 | 0.000 | 0.000 | 0.000 | 0.000 | 0.000 |
| 26.9 | A | 0.0054 -0.0007 0.0007 | 0.001 | 0.000 | 0.000 | 0.000 | 0.000 | 0.000 | 0.000 |
| 28.3 | A | -0.0011 -0.0021 0.0016 | 0.000 | 0.000 | 0.000 | 0.000 | 0.000 | 0.000 | 0.000 |
| 28.8 | A | -0.0008 0.0020 0.0031 | 0.000 | 0.000 | 0.000 | 0.000 | 0.000 | 0.000 | 0.000 |
| 29.7 | A | -0.0010 0.0009 -0.0015 | 0.000 | 0.000 | 0.000 | 0.000 | 0.000 | 0.000 | 0.000 |
| 30.3 | A | 0.0004 -0.0029 0.0010 | 0.000 | 0.000 | 0.000 | 0.000 | 0.000 | 0.000 | 0.000 |
| 31.0 | A | -0.0010 -0.0033 0.0012 | 0.000 | 0.000 | 0.000 | 0.000 | 0.000 | 0.000 | 0.000 |
| 31.4 | A | 0.0002 -0.0027 -0.0020 | 0.000 | 0.000 | 0.000 | 0.000 | 0.000 | 0.000 | 0.000 |
| 31.5 | A | -0.0003 0.0008 -0.0009 | 0.000 | 0.000 | 0.000 | 0.000 | 0.000 | 0.000 | 0.000 |
| 32.5 | A | -0.0010 -0.0020 0.0003 | 0.000 | 0.000 | 0.000 | 0.000 | 0.000 | 0.000 | 0.000 |
| 33.1 | A | -0.0004 -0.0022 -0.0015 | 0.000 | 0.000 | 0.000 | 0.000 | 0.000 | 0.000 | 0.000 |
| 33.9 | A | -0.0003 0.0023 0.0006 | 0.000 | 0.000 | 0.000 | 0.000 | 0.000 | 0.000 | 0.000 |
| 34.3 | A | -0.0003 0.0013 -0.0008 | 0.000 | 0.000 | 0.000 | 0.000 | 0.000 | 0.000 | 0.000 |
| 35.1 | A | -0.0003 -0.0008 0.0005 | 0.000 | 0.000 | 0.000 | 0.000 | 0.000 | 0.000 | 0.000 |
| 36.1 | A | 0.0004 -0.0004 0.0011 | 0.000 | 0.000 | 0.000 | 0.000 | 0.000 | 0.000 | 0.000 |
| 36.4 | A | -0.0004 0.0043 0.0013 | 0.000 | 0.000 | 0.000 | 0.000 | 0.000 | 0.000 | 0.000 |
| 37.1 | A | 0.0001 0.0021 -0.0015 | 0.000 | 0.000 | 0.000 | 0.000 | 0.000 | 0.000 | 0.000 |
| 37.2 | A | -0.0014 -0.0001 -0.0011 | 0.000 | 0.000 | 0.000 | 0.000 | 0.000 | 0.000 | 0.000 |
| 38.1 | A | -0.0005 0.0002 0.0013 | 0.000 | 0.000 | 0.000 | 0.000 | 0.000 | 0.000 | 0.000 |
| 39.7 | A | -0.0011 -0.0030 -0.0010 | 0.000 | 0.000 | 0.000 | 0.000 | 0.000 | 0.000 | 0.000 |
| 39.9 | A | 0.0002 0.0016 -0.0006 | 0.000 | 0.000 | 0.000 | 0.000 | 0.000 | 0.000 | 0.000 |
| 41.4 | A | 0.0000 -0.0005 0.0003 | 0.000 | 0.000 | 0.000 | 0.000 | 0.000 | 0.000 | 0.000 |
| 42.8 | A | -0.0011 -0.0032 -0.0005 | 0.000 | 0.000 | 0.000 | 0.000 | 0.000 | 0.000 | 0.000 |
| 44.0 | A | 0.0010 0.0033 0.0000 | 0.000 | 0.000 | 0.000 | 0.000 | 0.000 | 0.000 | 0.000 |
| 45.1 | A | 0.0002 0.0009 -0.0034 | 0.000 | 0.000 | 0.000 | 0.000 | 0.000 | 0.000 | 0.000 |
| 45.7 | A | 0.0000 -0.0003 0.0002 | 0.000 | 0.000 | 0.000 | 0.000 | 0.000 | 0.000 | 0.000 |
| 46.1 | A | 0.0015 -0.0018 0.0013 | 0.000 | 0.000 | 0.000 | 0.000 | 0.000 | 0.000 | 0.000 |
| 46.7 | A | 0.0012 -0.0017 -0.0004 | 0.000 | 0.000 | 0.000 | 0.000 | 0.000 | 0.000 | 0.000 |
| 48.6 | A | 0.0002 -0.0052 -0.0002 | 0.000 | 0.000 | 0.000 | 0.000 | 0.000 | 0.000 | 0.000 |
| 49.4 | A | -0.0028 0.0019 0.0002 | 0.000 | 0.000 | 0.000 | 0.000 | 0.000 | 0.000 | 0.000 |
| 52.2 | A | -0.0023 0.0010 -0.0058 | 0.000 | 0.000 | 0.000 | 0.000 | 0.000 | 0.000 | 0.000 |
| 53.8 | A | 0.0019 -0.0015 -0.0007 | 0.000 | 0.000 | 0.000 | 0.000 | 0.000 | 0.000 | 0.000 |
| 54.9 | A | 0.0028 0.0023 -0.0028 | 0.000 | 0.000 | 0.000 | 0.000 | 0.000 | 0.000 | 0.000 |
| 56.0 | A | 0.0005 0.0019 0.0033 | 0.000 | 0.000 | 0.000 | 0.000 | 0.000 | 0.000 | 0.000 |
| 56.6 | A | 0.0007 0.0063 -0.0019 | 0.000 | 0.000 | 0.000 | 0.000 | 0.000 | 0.000 | 0.000 |
| 58.9 | A | -0.0038 0.0045 0.0027 | 0.000 | 0.000 | 0.000 | 0.000 | 0.000 | 0.000 | 0.000 |
| 62.8 | A | -0.0004 0.0007 0.0012 | 0.000 | 0.000 | 0.000 | 0.000 | 0.000 | 0.000 | 0.000 |
| 65.1 | A | 0.0025 0.0031 0.0022 | 0.000 | 0.000 | 0.000 | 0.000 | 0.000 | 0.000 | 0.000 |
| 68.4 | A | -0.0012 0.0006 0.0050 | 0.000 | 0.000 | 0.000 | 0.000 | 0.000 | 0.000 | 0.000 |
| 70.5 | A | 0.0011 0.0005 0.0028 | 0.000 | 0.000 | 0.000 | 0.000 | 0.000 | 0.000 | 0.000 |
| 72.0 | A | -0.0008 -0.0003 0.0002 | 0.000 | 0.000 | 0.000 | 0.000 | 0.000 | 0.000 | 0.000 |
| 77.1 | A | 0.0014 0.0018 -0.0013 | 0.000 | 0.000 | 0.000 | 0.000 | 0.000 | 0.000 | 0.000 |
| 78.9 | A | 0.0032 0.0007 0.0010 | 0.000 | 0.000 | 0.000 | 0.000 | 0.000 | 0.000 | 0.000 |
| 81.9 | A | 0.0023 0.0000 -0.0036 | 0.000 | 0.000 | 0.000 | 0.000 | 0.000 | 0.000 | 0.000 |
| 88.8 | A | -0.0031 -0.0007 0.0004 | 0.000 | 0.000 | 0.000 | 0.000 | 0.000 | 0.000 | 0.000 |
| 90.8 | A | -0.0010 0.0016 -0.0010 | 0.000 | 0.000 | 0.000 | 0.000 | 0.000 | 0.000 | 0.000 |
| 92.6 | A | 0.0002 -0.0017 -0.0015 | 0.000 | 0.000 | 0.000 | 0.000 | 0.000 | 0.000 | 0.000 |
| 93.8 | A | -0.0002 0.0011 0.0032 | 0.000 | 0.000 | 0.000 | 0.000 | 0.000 | 0.000 | 0.000 |
| 94.9 | A | -0.0001 -0.0003 0.0000 | 0.000 | 0.000 | 0.000 | 0.000 | 0.000 | 0.000 | 0.000 |
| 97.6 | A | -0.0012 0.0001 0.0020 | 0.000 | 0.000 | 0.000 | 0.000 | 0.000 | 0.000 | 0.000 |
| 102.6 | A | -0.0019 -0.0049 0.0022 | 0.000 | 0.000 | 0.000 | 0.000 | 0.000 | 0.000 | 0.000 |
| 110.9 | A | 0.0003 -0.0001 -0.0066 | 0.000 | 0.000 | 0.000 | 0.000 | 0.000 | 0.000 | 0.000 |
| 116.1 | A | 0.0000 0.0008 0.0000 | 0.000 | 0.000 | 0.000 | 0.000 | 0.000 | 0.000 | 0.000 |
| 116.1 | A | 0.0002 0.0024 0.0001 | 0.000 | 0.000 | 0.000 | 0.000 | 0.000 | 0.000 | 0.000 |
| 127.7 | A | 0.0019 -0.0008 0.0062 | 0.000 | 0.000 | 0.000 | 0.000 | 0.000 | 0.000 | 0.000 |
| 141.3 | A | -0.0002 0.0002 0.0007 | 0.000 | 0.000 | 0.000 | 0.000 | 0.000 | 0.000 | 0.000 |
| 141.3 | A | 0.0010 -0.0006 0.0009 | 0.000 | 0.000 | 0.000 | 0.000 | 0.000 | 0.000 | 0.000 |
| 144.4 | A | -0.0001 -0.0021 0.0001 | 0.000 | 0.000 | 0.000 | 0.000 | 0.000 | 0.000 | 0.000 |
| 144.7 | A | 0.0004 -0.0007 -0.0015 | 0.000 | 0.000 | 0.000 | 0.000 | 0.000 | 0.000 | 0.000 |
| 146.1 | A | -0.0022 -0.0003 0.0001 | 0.000 | 0.000 | 0.000 | 0.000 | 0.000 | 0.000 | 0.000 |
| 146.1 | A | 0.0028 0.0000 0.0000 | 0.000 | 0.000 | 0.000 | 0.000 | 0.000 | 0.000 | 0.000 |
| 176.1 | A | 0.0006 -0.0018 -0.0005 | 0.000 | 0.000 | 0.000 | 0.000 | 0.000 | 0.000 | 0.000 |
| 176.2 | A | -0.0019 0.0002 -0.0002 | 0.000 | 0.000 | 0.000 | 0.000 | 0.000 | 0.000 | 0.000 |
| 179.3 | A | -0.0001 -0.0008 -0.0001 | 0.000 | 0.000 | 0.000 | 0.000 | 0.000 | 0.000 | 0.000 |
| 181.0 | A | -0.0126 -0.0187 -0.0021 | 0.000 | 0.000 | 0.000 | 0.000 | 0.000 | 0.000 | 0.000 |
| 181.2 | A | -0.0004 0.0000 -0.0041 | 0.000 | 0.000 | 0.000 | 0.000 | 0.000 | 0.000 | 0.000 |
| 181.3 | A | -0.0015 -0.0035 -0.0005 | 0.000 | 0.000 | 0.000 | 0.000 | 0.000 | 0.000 | 0.000 |
| 181.3 | A | 0.0010 -0.0030 0.0101 | 0.000 | 0.000 | 0.000 | 0.000 | 0.000 | 0.000 | 0.000 |
| 222.1 | A | 0.0545 1.4328 0.0178 | 0.002 | 1.500 | 0.000 | 0.019 | 0.001 | 0.057 | 0.501 |
| 222.6 | A | 0.0100 0.2715 0.0030 | 0.000 | 0.054 | 0.000 | 0.001 | 0.000 | 0.002 | 0.018 |
| 222.7 | A | -0.0076 0.0086 0.0012 | 0.000 | 0.000 | 0.000 | 0.000 | 0.000 | 0.000 | 0.000 |
| 222.9 | A | 0.0066 -0.1233 -0.0044 | 0.000 | 0.011 | 0.000 | 0.000 | 0.000 | -0.001 | 0.004 |
| 224.3 | A | -0.0218 3.2821 0.0426 | 0.000 | 7.721 | 0.001 | 0.100 | -0.001 | -0.051 | 2.574 |
| 229.0 | A | 0.0001 -0.0377 -0.0008 | 0.000 | 0.001 | 0.000 | 0.000 | 0.000 | 0.000 | 0.000 |
| 229.1 | A | -0.0017 -0.0632 -0.0003 | 0.000 | 0.003 | 0.000 | 0.000 | 0.000 | 0.000 | 0.001 |
| 234.5 | A | 0.0066 -0.0067 -0.0013 | 0.000 | 0.000 | 0.000 | 0.000 | 0.000 | 0.000 | 0.000 |
| 234.6 | A | -0.0019 -0.0060 -0.0010 | 0.000 | 0.000 | 0.000 | 0.000 | 0.000 | 0.000 | 0.000 |
| 235.5 | A | 0.0060 0.0038 -0.0004 | 0.000 | 0.000 | 0.000 | 0.000 | 0.000 | 0.000 | 0.000 |
| 235.7 | A | 0.0103 0.0054 -0.0004 | 0.000 | 0.000 | 0.000 | 0.000 | 0.000 | 0.000 | 0.000 |
| 247.3 | A | -1.4988 0.0443 0.0069 | 1.324 | 0.001 | 0.000 | 0.000 | -0.006 | -0.039 | 0.442 |
| 248.5 | A | -0.0292 -0.0008 -0.0008 | 0.000 | 0.000 | 0.000 | 0.000 | 0.000 | 0.000 | 0.000 |
| 248.5 | A | -0.0074 0.0015 0.0015 | 0.000 | 0.000 | 0.000 | 0.000 | 0.000 | 0.000 | 0.000 |
| 251.7 | A | -0.0130 0.0222 0.0045 | 0.000 | 0.000 | 0.000 | 0.000 | 0.000 | 0.000 | 0.000 |
| 251.8 | A | 0.0103 -0.0347 -0.0058 | 0.000 | 0.001 | 0.000 | 0.000 | 0.000 | 0.000 | 0.000 |
| 251.9 | A | -0.0251 0.0140 0.0002 | 0.000 | 0.000 | 0.000 | 0.000 | 0.000 | 0.000 | 0.000 |
| 252.2 | A | -0.3003 -0.2016 -0.0002 | 0.051 | 0.023 | 0.000 | 0.000 | 0.000 | 0.034 | 0.025 |
| 256.9 | A | -0.0026 0.0020 0.0000 | 0.000 | 0.000 | 0.000 | 0.000 | 0.000 | 0.000 | 0.000 |
| 280.4 | A | 0.0000 -0.0002 -0.0003 | 0.000 | 0.000 | 0.000 | 0.000 | 0.000 | 0.000 | 0.000 |
| 280.6 | A | -0.0007 0.0010 0.0020 | 0.000 | 0.000 | 0.000 | 0.000 | 0.000 | 0.000 | 0.000 |
| 280.7 | A | -0.0001 -0.0019 -0.0008 | 0.000 | 0.000 | 0.000 | 0.000 | 0.000 | 0.000 | 0.000 |
| 286.5 | A | -0.0002 -0.0095 -0.0003 | 0.000 | 0.000 | 0.000 | 0.000 | 0.000 | 0.000 | 0.000 |
| 286.6 | A | 0.0004 -0.0010 0.0021 | 0.000 | 0.000 | 0.000 | 0.000 | 0.000 | 0.000 | 0.000 |
| 314.3 | A | 0.0001 0.0077 0.0002 | 0.000 | 0.000 | 0.000 | 0.000 | 0.000 | 0.000 | 0.000 |
| 314.4 | A | 0.0005 -0.0028 0.0000 | 0.000 | 0.000 | 0.000 | 0.000 | 0.000 | 0.000 | 0.000 |
| 348.7 | A | -0.0033 -0.0198 -0.0015 | 0.000 | 0.000 | 0.000 | 0.000 | 0.000 | 0.000 | 0.000 |
| 348.7 | A | 0.0027 0.0176 0.0014 | 0.000 | 0.000 | 0.000 | 0.000 | 0.000 | 0.000 | 0.000 |
| 349.6 | A | -0.0006 0.0109 -0.0081 | 0.000 | 0.000 | 0.000 | 0.000 | 0.000 | 0.000 | 0.000 |
| 349.6 | A | -0.0008 0.0106 -0.0097 | 0.000 | 0.000 | 0.000 | 0.000 | 0.000 | 0.000 | 0.000 |
| 350.1 | A | 0.0021 0.0160 0.0011 | 0.000 | 0.000 | 0.000 | 0.000 | 0.000 | 0.000 | 0.000 |
| 350.2 | A | 0.0033 0.0423 0.0036 | 0.000 | 0.001 | 0.000 | 0.000 | 0.000 | 0.000 | 0.000 |
| 355.5 | A | -0.0009 0.0010 -0.0002 | 0.000 | 0.000 | 0.000 | 0.000 | 0.000 | 0.000 | 0.000 |
| 355.6 | A | -0.0011 -0.0003 0.0028 | 0.000 | 0.000 | 0.000 | 0.000 | 0.000 | 0.000 | 0.000 |
| 387.3 | A | 0.0001 0.0000 0.0000 | 0.000 | 0.000 | 0.000 | 0.000 | 0.000 | 0.000 | 0.000 |
| 390.5 | A | -0.0062 -0.0001 -0.0001 | 0.000 | 0.000 | 0.000 | 0.000 | 0.000 | 0.000 | 0.000 |
| 390.5 | A | 0.0089 -0.0004 0.0001 | 0.000 | 0.000 | 0.000 | 0.000 | 0.000 | 0.000 | 0.000 |
| 414.4 | A | 0.0649 0.0317 0.0018 | 0.001 | 0.000 | 0.000 | 0.000 | 0.000 | 0.000 | 0.000 |
| 414.5 | A | 0.0331 0.0071 0.0038 | 0.000 | 0.000 | 0.000 | 0.000 | 0.000 | 0.000 | 0.000 |
| 414.5 | A | -0.0140 -0.0073 0.0066 | 0.000 | 0.000 | 0.000 | 0.000 | 0.000 | 0.000 | 0.000 |
| 414.5 | A | -0.0058 0.0039 -0.0084 | 0.000 | 0.000 | 0.000 | 0.000 | 0.000 | 0.000 | 0.000 |
| 439.3 | A | -4.2526 -0.0003 0.0187 | 3.379 | 0.000 | 0.000 | 0.000 | -0.015 | 0.000 | 1.126 |
| 443.2 | A | -0.0999 0.0446 0.0002 | 0.002 | 0.000 | 0.000 | 0.000 | 0.000 | -0.001 | 0.001 |
| 443.3 | A | -0.1113 0.0364 0.0000 | 0.002 | 0.000 | 0.000 | 0.000 | 0.000 | -0.001 | 0.001 |
| 443.3 | A | 0.0402 -0.0112 -0.0003 | 0.000 | 0.000 | 0.000 | 0.000 | 0.000 | 0.000 | 0.000 |
| 443.5 | A | 0.0125 0.0098 0.0074 | 0.000 | 0.000 | 0.000 | 0.000 | 0.000 | 0.000 | 0.000 |
| 447.2 | A | 0.0000 0.0001 0.0002 | 0.000 | 0.000 | 0.000 | 0.000 | 0.000 | 0.000 | 0.000 |
| 460.8 | A | 0.0046 0.0012 -0.0014 | 0.000 | 0.000 | 0.000 | 0.000 | 0.000 | 0.000 | 0.000 |
| 460.8 | A | -0.0074 0.0006 -0.0031 | 0.000 | 0.000 | 0.000 | 0.000 | 0.000 | 0.000 | 0.000 |
| 478.3 | A | -0.0001 0.0332 -0.0003 | 0.000 | 0.000 | 0.000 | 0.000 | 0.000 | 0.000 | 0.000 |
| 478.3 | A | -0.0003 -0.0126 -0.0022 | 0.000 | 0.000 | 0.000 | 0.000 | 0.000 | 0.000 | 0.000 |
| 487.8 | A | 0.0000 -0.0084 0.0003 | 0.000 | 0.000 | 0.000 | 0.000 | 0.000 | 0.000 | 0.000 |
| 487.8 | A | -0.0014 -0.0015 0.0002 | 0.000 | 0.000 | 0.000 | 0.000 | 0.000 | 0.000 | 0.000 |
| 497.5 | A | 0.0017 4.9739 0.0644 | 0.000 | 3.604 | 0.001 | 0.047 | 0.000 | 0.001 | 1.201 |
| 506.4 | A | -0.0002 -0.0040 -0.0001 | 0.000 | 0.000 | 0.000 | 0.000 | 0.000 | 0.000 | 0.000 |
| 506.4 | A | 0.0005 0.0063 0.0003 | 0.000 | 0.000 | 0.000 | 0.000 | 0.000 | 0.000 | 0.000 |
| 507.2 | A | 0.0000 0.0059 -0.0001 | 0.000 | 0.000 | 0.000 | 0.000 | 0.000 | 0.000 | 0.000 |
| 508.2 | A | 0.0026 -0.0011 0.0000 | 0.000 | 0.000 | 0.000 | 0.000 | 0.000 | 0.000 | 0.000 |
| 508.3 | A | 0.0074 -0.0044 -0.0001 | 0.000 | 0.000 | 0.000 | 0.000 | 0.000 | 0.000 | 0.000 |
| 580.4 | A | 0.0006 -0.0048 0.4777 | 0.000 | 0.000 | 0.024 | 0.000 | 0.000 | 0.000 | 0.008 |
| 583.3 | A | -0.0002 -0.0001 -0.0308 | 0.000 | 0.000 | 0.000 | 0.000 | 0.000 | 0.000 | 0.000 |
| 583.4 | A | -0.0014 -0.0021 -0.0420 | 0.000 | 0.000 | 0.000 | 0.000 | 0.000 | 0.000 | 0.000 |
| 583.5 | A | -0.0080 -0.0086 0.0133 | 0.000 | 0.000 | 0.000 | 0.000 | 0.000 | 0.000 | 0.000 |
| 583.6 | A | 0.0136 0.0097 -0.0088 | 0.000 | 0.000 | 0.000 | 0.000 | 0.000 | 0.000 | 0.000 |
| 627.7 | A | -0.0008 0.0001 0.0001 | 0.000 | 0.000 | 0.000 | 0.000 | 0.000 | 0.000 | 0.000 |
| 627.8 | A | -0.0007 -0.0002 0.0000 | 0.000 | 0.000 | 0.000 | 0.000 | 0.000 | 0.000 | 0.000 |
| 667.0 | A | -0.0012 0.0043 -0.0004 | 0.000 | 0.000 | 0.000 | 0.000 | 0.000 | 0.000 | 0.000 |
| 667.1 | A | 0.0018 -0.0018 -0.0004 | 0.000 | 0.000 | 0.000 | 0.000 | 0.000 | 0.000 | 0.000 |
| 667.3 | A | 0.0001 -0.0008 0.0034 | 0.000 | 0.000 | 0.000 | 0.000 | 0.000 | 0.000 | 0.000 |
| 667.4 | A | -0.0003 0.0006 -0.0052 | 0.000 | 0.000 | 0.000 | 0.000 | 0.000 | 0.000 | 0.000 |
| 668.4 | A | 0.0019 -0.0113 0.0007 | 0.000 | 0.000 | 0.000 | 0.000 | 0.000 | 0.000 | 0.000 |
| 668.5 | A | 0.0004 0.0041 0.0048 | 0.000 | 0.000 | 0.000 | 0.000 | 0.000 | 0.000 | 0.000 |
| 672.5 | A | -0.0002 -0.0075 -0.0022 | 0.000 | 0.000 | 0.000 | 0.000 | 0.000 | 0.000 | 0.000 |
| 672.7 | A | -0.0004 0.0062 -0.0020 | 0.000 | 0.000 | 0.000 | 0.000 | 0.000 | 0.000 | 0.000 |
| 674.6 | A | -0.0012 0.0012 -0.0001 | 0.000 | 0.000 | 0.000 | 0.000 | 0.000 | 0.000 | 0.000 |
| 674.6 | A | -0.0004 -0.0003 -0.0001 | 0.000 | 0.000 | 0.000 | 0.000 | 0.000 | 0.000 | 0.000 |
| 675.7 | A | 0.0001 0.0000 0.0000 | 0.000 | 0.000 | 0.000 | 0.000 | 0.000 | 0.000 | 0.000 |
| 712.8 | A | 0.0018 -0.0195 1.4518 | 0.000 | 0.000 | 0.150 | -0.002 | 0.000 | 0.000 | 0.050 |
| 718.0 | A | 0.0000 0.0000 -0.0013 | 0.000 | 0.000 | 0.000 | 0.000 | 0.000 | 0.000 | 0.000 |
| 736.7 | A | 0.0007 -0.0028 -0.0015 | 0.000 | 0.000 | 0.000 | 0.000 | 0.000 | 0.000 | 0.000 |
| 736.8 | A | 0.0005 0.0050 -0.0048 | 0.000 | 0.000 | 0.000 | 0.000 | 0.000 | 0.000 | 0.000 |
| 761.2 | A | -0.0005 0.0000 0.0000 | 0.000 | 0.000 | 0.000 | 0.000 | 0.000 | 0.000 | 0.000 |
| 761.2 | A | -0.0011 -0.0002 -0.0001 | 0.000 | 0.000 | 0.000 | 0.000 | 0.000 | 0.000 | 0.000 |
| 800.5 | A | 0.0006 0.0003 -0.0018 | 0.000 | 0.000 | 0.000 | 0.000 | 0.000 | 0.000 | 0.000 |
| 800.5 | A | -0.0002 0.0005 -0.0020 | 0.000 | 0.000 | 0.000 | 0.000 | 0.000 | 0.000 | 0.000 |
| 800.9 | A | -0.0057 -0.0029 0.0003 | 0.000 | 0.000 | 0.000 | 0.000 | 0.000 | 0.000 | 0.000 |
| 800.9 | A | 0.0058 0.0038 -0.0001 | 0.000 | 0.000 | 0.000 | 0.000 | 0.000 | 0.000 | 0.000 |
| 830.6 | A | -0.0006 -0.0094 0.0029 | 0.000 | 0.000 | 0.000 | 0.000 | 0.000 | 0.000 | 0.000 |
| 830.7 | A | 0.0025 0.0022 0.0039 | 0.000 | 0.000 | 0.000 | 0.000 | 0.000 | 0.000 | 0.000 |
| 1604.5 | A | 0.0036 -0.0032 -0.0004 | 0.000 | 0.000 | 0.000 | 0.000 | 0.000 | 0.000 | 0.000 |
| 1605.1 | A | -0.0036 -0.0018 -0.0053 | 0.000 | 0.000 | 0.000 | 0.000 | 0.000 | 0.000 | 0.000 |
| 1605.2 | A | 0.0033 -0.0007 0.0075 | 0.000 | 0.000 | 0.000 | 0.000 | 0.000 | 0.000 | 0.000 |
| 1605.7 | A | -0.0063 0.0013 0.0001 | 0.000 | 0.000 | 0.000 | 0.000 | 0.000 | 0.000 | 0.000 |
| 1606.3 | A | -0.0035 0.0103 0.0023 | 0.000 | 0.000 | 0.000 | 0.000 | 0.000 | 0.000 | 0.000 |
| 1608.3 | A | -0.0007 0.0087 0.0033 | 0.000 | 0.000 | 0.000 | 0.000 | 0.000 | 0.000 | 0.000 |

The mode at 3 cm⁻¹ (A) can't be told from zero, as the noise in the force constants is worth up to 5 cm⁻¹ there.

Since a mode that carries a dipole isn't safely real, the harmonic static permittivity isn't defined. ε∞ and the real modes alone give a mean of 8.76.

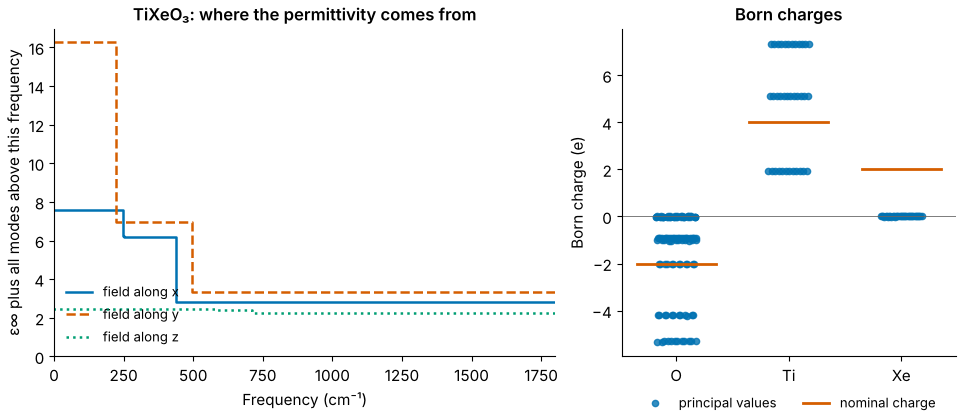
Left: the diagonal entries of the permittivity of polymorph S7 of TiXeO3, as ε∞ plus what each real polar mode adds, summed from the highest mode down. Modes that aren't safely real are left out, so they don't reach a static value. Right: the three principal values of the Born charge of each site, by element.

### Longitudinal modes

A long longitudinal wave of polarisation carries its own field, which stiffens it. For a wave along the unit vector q, the dynamical matrix gains 4π(e²/4πε₀) (q·p)(q·p)′/(V q·ε∞·q) between any two polar modes. The table has the polar modes' frequencies in cm⁻¹, in order, without that field and for waves along each axis. A row needn't be one mode throughout, since the field mixes them.

| No field | q along x | q along y | q along z |
| --- | --- | --- | --- |
| 3.3 | 3.3 | 3.3 | 3.3 |
| 9.8 | 9.8 | 9.8 | 9.8 |
| 13.3 | 13.3 | 13.3 | 13.3 |
| 15.1 | 15.1 | 15.1 | 15.1 |
| 16.3 | 16.3 | 16.3 | 16.3 |
| 17.2 | 17.2 | 17.2 | 17.2 |
| 19.7 | 19.7 | 19.7 | 19.7 |
| 20.2 | 20.2 | 20.2 | 20.2 |
| 21.6 | 21.6 | 21.6 | 21.6 |
| 22.4 | 22.4 | 22.4 | 22.4 |
| 22.7 | 22.7 | 22.7 | 22.7 |
| 23.4 | 23.4 | 23.4 | 23.4 |
| 24.7 | 24.7 | 24.7 | 24.7 |
| 25.4 | 25.4 | 25.4 | 25.4 |
| 25.8 | 25.8 | 25.8 | 25.8 |
| 26.9 | 26.9 | 26.9 | 26.9 |
| 28.3 | 28.3 | 28.3 | 28.3 |
| 28.8 | 28.8 | 28.8 | 28.8 |
| 29.7 | 29.7 | 29.7 | 29.7 |
| 30.3 | 30.3 | 30.3 | 30.3 |
| 31.0 | 31.0 | 31.0 | 31.0 |
| 31.4 | 31.4 | 31.4 | 31.4 |
| 31.5 | 31.5 | 31.5 | 31.5 |
| 32.5 | 32.5 | 32.5 | 32.5 |
| 33.1 | 33.1 | 33.1 | 33.1 |
| 33.9 | 33.9 | 33.9 | 33.9 |
| 34.3 | 34.3 | 34.3 | 34.3 |
| 35.1 | 35.1 | 35.1 | 35.1 |
| 36.1 | 36.1 | 36.1 | 36.1 |
| 36.4 | 36.4 | 36.4 | 36.4 |
| 37.1 | 37.1 | 37.1 | 37.1 |
| 37.2 | 37.2 | 37.2 | 37.2 |
| 38.1 | 38.1 | 38.1 | 38.1 |
| 39.7 | 39.7 | 39.7 | 39.7 |
| 39.9 | 39.9 | 39.9 | 39.9 |
| 41.4 | 41.4 | 41.4 | 41.4 |
| 42.8 | 42.8 | 42.8 | 42.8 |
| 44.0 | 44.0 | 44.1 | 44.0 |
| 45.1 | 45.1 | 45.1 | 45.1 |
| 45.7 | 45.7 | 45.7 | 45.7 |
| 46.1 | 46.1 | 46.1 | 46.1 |
| 46.7 | 46.7 | 46.7 | 46.7 |
| 48.6 | 48.6 | 48.6 | 48.6 |
| 49.4 | 49.4 | 49.4 | 49.4 |
| 52.2 | 52.2 | 52.2 | 52.3 |
| 53.8 | 53.8 | 53.8 | 53.8 |
| 54.9 | 54.9 | 54.9 | 54.9 |
| 56.0 | 56.0 | 56.0 | 56.0 |
| 56.6 | 56.6 | 56.6 | 56.6 |
| 58.9 | 58.9 | 58.9 | 58.9 |
| 62.8 | 62.8 | 62.8 | 62.8 |
| 65.1 | 65.1 | 65.1 | 65.1 |
| 68.4 | 68.4 | 68.4 | 68.4 |
| 70.5 | 70.5 | 70.5 | 70.5 |
| 72.0 | 72.0 | 72.0 | 72.0 |
| 77.1 | 77.1 | 77.1 | 77.1 |
| 78.9 | 78.9 | 78.9 | 78.9 |
| 81.9 | 81.9 | 81.9 | 81.9 |
| 88.8 | 88.8 | 88.8 | 88.8 |
| 90.8 | 90.8 | 90.8 | 90.8 |
| 92.6 | 92.6 | 92.6 | 92.6 |
| 93.8 | 93.8 | 93.8 | 93.8 |
| 94.9 | 94.9 | 94.9 | 94.9 |
| 97.6 | 97.6 | 97.6 | 97.6 |
| 102.6 | 102.6 | 102.6 | 102.6 |
| 110.9 | 110.9 | 110.9 | 110.9 |
| 116.1 | 116.1 | 116.1 | 116.1 |
| 116.1 | 116.1 | 116.1 | 116.1 |
| 127.7 | 127.7 | 127.7 | 127.7 |
| 141.3 | 141.3 | 141.3 | 141.3 |
| 141.3 | 141.3 | 141.3 | 141.3 |
| 144.4 | 144.4 | 144.4 | 144.4 |
| 144.7 | 144.7 | 144.7 | 144.7 |
| 146.1 | 146.1 | 146.1 | 146.1 |
| 146.1 | 146.1 | 146.1 | 146.1 |
| 176.1 | 176.1 | 176.1 | 176.1 |
| 176.2 | 176.2 | 176.2 | 176.2 |
| 179.3 | 179.3 | 179.3 | 179.3 |
| 181.0 | 181.0 | 181.0 | 181.0 |
| 181.2 | 181.2 | 181.2 | 181.2 |
| 181.3 | 181.3 | 181.3 | 181.3 |
| 181.3 | 181.3 | 181.3 | 181.3 |
| 222.1 | 222.1 | 222.4 | 222.1 |
| 222.6 | 222.6 | 222.6 | 222.6 |
| 222.7 | 222.7 | 222.7 | 222.7 |
| 222.9 | 222.9 | 222.9 | 222.9 |
| 224.3 | 224.3 | 229.0 | 224.3 |
| 229.0 | 229.0 | 229.1 | 229.0 |
| 229.1 | 229.1 | 234.5 | 229.1 |
| 234.5 | 234.5 | 234.6 | 234.5 |
| 234.6 | 234.6 | 235.5 | 234.6 |
| 235.5 | 235.5 | 235.7 | 235.5 |
| 235.7 | 235.7 | 247.3 | 235.7 |
| 247.3 | 248.5 | 248.5 | 247.3 |
| 248.5 | 248.5 | 248.5 | 248.5 |
| 248.5 | 251.7 | 251.7 | 248.5 |
| 251.7 | 251.8 | 251.8 | 251.7 |
| 251.8 | 251.9 | 251.9 | 251.8 |
| 251.9 | 251.9 | 252.1 | 251.9 |
| 252.2 | 256.9 | 256.9 | 252.2 |
| 256.9 | 267.6 | 280.4 | 256.9 |
| 280.4 | 280.4 | 280.6 | 280.4 |
| 280.6 | 280.6 | 280.7 | 280.6 |
| 280.7 | 280.7 | 286.5 | 280.7 |
| 286.5 | 286.5 | 286.6 | 286.5 |
| 286.6 | 286.6 | 314.3 | 286.6 |
| 314.3 | 314.3 | 314.4 | 314.3 |
| 314.4 | 314.4 | 316.2 | 314.4 |
| 348.7 | 348.7 | 348.7 | 348.7 |
| 348.7 | 348.7 | 348.7 | 348.7 |
| 349.6 | 349.6 | 349.6 | 349.6 |
| 349.6 | 349.6 | 349.6 | 349.6 |
| 350.1 | 350.1 | 350.1 | 350.1 |
| 350.2 | 350.2 | 350.2 | 350.2 |
| 355.5 | 355.5 | 355.5 | 355.5 |
| 355.6 | 355.6 | 355.6 | 355.6 |
| 387.3 | 387.3 | 387.3 | 387.3 |
| 390.5 | 390.5 | 390.5 | 390.5 |
| 390.5 | 390.5 | 390.5 | 390.5 |
| 414.4 | 414.4 | 414.4 | 414.4 |
| 414.5 | 414.5 | 414.5 | 414.5 |
| 414.5 | 414.5 | 414.5 | 414.5 |
| 414.5 | 414.5 | 414.5 | 414.5 |
| 439.3 | 443.2 | 439.3 | 439.3 |
| 443.2 | 443.3 | 443.2 | 443.2 |
| 443.3 | 443.3 | 443.3 | 443.3 |
| 443.3 | 443.5 | 443.3 | 443.3 |
| 443.5 | 447.2 | 443.5 | 443.5 |
| 447.2 | 460.8 | 447.2 | 447.2 |
| 460.8 | 460.8 | 460.8 | 460.8 |
| 460.8 | 478.3 | 460.8 | 460.8 |
| 478.3 | 478.3 | 478.3 | 478.3 |
| 478.3 | 487.8 | 478.3 | 478.3 |
| 487.8 | 487.8 | 487.8 | 487.8 |
| 487.8 | 497.5 | 487.8 | 487.8 |
| 497.5 | 506.4 | 506.4 | 497.5 |
| 506.4 | 506.4 | 506.4 | 506.4 |
| 506.4 | 507.2 | 507.2 | 506.4 |
| 507.2 | 508.2 | 508.2 | 507.2 |
| 508.2 | 508.3 | 508.3 | 508.2 |
| 508.3 | 580.4 | 580.4 | 508.3 |
| 580.4 | 583.3 | 583.3 | 582.8 |
| 583.3 | 583.4 | 583.4 | 583.3 |
| 583.4 | 583.5 | 583.5 | 583.5 |
| 583.5 | 583.6 | 583.6 | 583.6 |
| 583.6 | 627.7 | 627.7 | 583.6 |
| 627.7 | 627.8 | 627.8 | 627.7 |
| 627.8 | 667.0 | 667.0 | 627.8 |
| 667.0 | 667.1 | 667.1 | 667.0 |
| 667.1 | 667.3 | 667.3 | 667.1 |
| 667.3 | 667.4 | 667.4 | 667.3 |
| 667.4 | 668.1 | 668.4 | 667.4 |
| 668.4 | 668.4 | 668.5 | 668.4 |
| 668.5 | 668.5 | 672.5 | 668.5 |
| 672.5 | 672.5 | 672.7 | 672.5 |
| 672.7 | 672.7 | 674.6 | 672.7 |
| 674.6 | 674.6 | 674.6 | 674.6 |
| 674.6 | 674.6 | 675.7 | 674.6 |
| 675.7 | 675.7 | 712.8 | 675.7 |
| 712.8 | 712.8 | 718.0 | 718.0 |
| 718.0 | 718.0 | 736.7 | 736.3 |
| 736.7 | 736.7 | 736.8 | 736.7 |
| 736.8 | 736.8 | 761.2 | 736.8 |
| 761.2 | 761.2 | 761.2 | 761.2 |
| 761.2 | 761.2 | 777.5 | 761.2 |
| 800.5 | 800.5 | 800.5 | 800.5 |
| 800.5 | 800.5 | 800.5 | 800.5 |
| 800.9 | 800.9 | 800.9 | 800.9 |
| 800.9 | 800.9 | 800.9 | 800.9 |
| 830.6 | 830.6 | 830.6 | 830.6 |
| 830.7 | 830.7 | 830.7 | 830.7 |
| 1604.5 | 1604.5 | 1604.5 | 1604.5 |
| 1605.1 | 1605.1 | 1605.1 | 1605.1 |
| 1605.2 | 1605.2 | 1605.2 | 1605.2 |
| 1605.7 | 1605.7 | 1605.7 | 1605.7 |
| 1606.3 | 1606.3 | 1606.3 | 1606.3 |
| 1608.3 | 1608.3 | 1608.3 | 1608.3 |

Over all directions the highest polar vibration reaches 1608 cm⁻¹, against 1608 without the field.

### Error bars

The response was calculated again on the same structure on a mesh of 2×2×1, to see how much rests on the k-points. That run printed:

```
  ε∞ (high-frequency dielectric tensor):
        2.784434    -0.002406    -0.009834
       -0.002406     3.339085     0.014547
       -0.009833     0.014546     2.272759
  Born effective charges Z* (e; rows j = field, columns β = displacement):
    site 0:
        -0.00117    0.00959   -0.00550
        -0.00612   -0.01749    0.00211
         0.00100   -0.00025   -0.01704
    site 1:
        -0.92798   -0.03106    0.01339
        -0.02664   -5.31649   -0.05121
         0.00533   -0.05293   -1.01912
    site 2:
        -4.20270   -0.00078    0.02241
        -0.00039   -2.03070   -0.01342
         0.01596   -0.01366   -0.89616
    site 3:
        -4.20271    0.00070    0.01061
        -0.00048   -2.03196   -0.01750
         0.01497   -0.01605   -0.90104
    site 4:
        -0.01082    0.01229    0.00141
        -0.00405   -0.00861   -0.00309
         0.00201    0.01631   -0.01003
    site 5:
        -0.92517   -0.02501   -0.00532
        -0.02215   -5.31477   -0.05034
        -0.00288   -0.04441   -1.02155
    site 6:
        -0.00555   -0.00852    0.00475
         0.00645   -0.02315    0.01391
        -0.00361   -0.01758   -0.01455
    site 7:
        -0.92807   -0.03290   -0.00755
        -0.02350   -5.31041   -0.06165
        -0.00830   -0.05784   -1.02174
    site 8:
        -4.20109   -0.00080    0.01093
        -0.00037   -2.02936   -0.01946
         0.01352   -0.01673   -0.89960
    site 9:
        -4.20017   -0.00083    0.02023
        -0.00039   -2.02863   -0.01524
         0.01468   -0.01454   -0.89480
    site 10:
        -0.01221   -0.01006    0.00882
         0.00476   -0.00061   -0.00279
         0.00273   -0.00094   -0.01787
    site 11:
        -0.93062   -0.03938    0.00462
        -0.02627   -5.31025   -0.05210
         0.00163   -0.05408   -1.02670
    site 12:
        -0.00390   -0.01193   -0.00727
         0.00102   -0.01177    0.00234
        -0.00718   -0.01694   -0.02351
    site 13:
        -0.92462    0.00333   -0.00884
         0.00123   -5.29998   -0.05086
        -0.00545   -0.05400   -1.02560
    site 14:
        -4.20142    0.00125    0.00682
         0.00033   -2.03378   -0.01784
         0.01557   -0.01654   -0.91052
    site 15:
        -4.20060    0.00100    0.00693
         0.00054   -2.03220   -0.01995
         0.01439   -0.01716   -0.91731
    site 16:
        -0.01240   -0.01514   -0.00343
        -0.00132   -0.00600    0.00705
         0.00360    0.00437   -0.01390
    site 17:
        -0.92304    0.00856   -0.00487
         0.00384   -5.30058   -0.06359
        -0.00617   -0.06856   -1.01997
    site 18:
        -0.00611    0.00748    0.01412
        -0.00026   -0.02331   -0.00366
         0.01744    0.00238   -0.00032
    site 19:
        -0.92501    0.02936   -0.00114
         0.02385   -5.30854   -0.05197
        -0.00528   -0.05644   -1.02204
    site 20:
        -4.20773    0.00197    0.01112
         0.00173   -2.03340   -0.01355
         0.01336   -0.01432   -0.92676
    site 21:
        -4.20250    0.00153    0.02337
         0.00161   -2.03351   -0.01036
         0.01426   -0.01183   -0.91728
    site 22:
        -0.00488   -0.00540    0.00229
         0.02363   -0.01453   -0.01781
         0.00288    0.00391   -0.00425
    site 23:
        -0.92555    0.02596    0.00538
         0.01952   -5.30917   -0.05230
         0.00107   -0.04156   -1.01618
    site 24:
        -0.00963    0.01734    0.00989
         0.00629   -0.02517   -0.01112
         0.00375   -0.01048   -0.02476
    site 25:
        -0.92450    0.02372    0.01118
         0.02105   -5.30479   -0.06559
         0.00768   -0.05847   -1.02175
    site 26:
        -4.20597    0.00069    0.02443
         0.00161   -2.03228   -0.01487
         0.01578   -0.01364   -0.92146
    site 27:
        -4.20935    0.00061    0.01535
         0.00168   -2.03459   -0.01656
         0.01465   -0.01489   -0.92352
    site 28:
        -0.00562   -0.00805   -0.01193
         0.00007    0.01470    0.00543
        -0.01599   -0.00200   -0.00580
    site 29:
        -0.92564    0.03071    0.00100
         0.02391   -5.30084   -0.05202
        -0.00152   -0.05723   -1.02769
    site 30:
         0.00031    0.00549   -0.00248
        -0.02347   -0.00515    0.01297
        -0.00542   -0.00354    0.00314
    site 31:
        -0.92405   -0.00056    0.00893
        -0.00372   -5.30225   -0.05358
         0.00357   -0.05182   -1.02178
    site 32:
        -4.19762    0.00106    0.02678
         0.00068   -2.03274   -0.01266
         0.01375   -0.01258   -0.90294
    site 33:
        -4.20138    0.00036    0.02618
         0.00066   -2.03143   -0.01236
         0.01489   -0.01287   -0.90308
    site 34:
        -0.01479    0.00622   -0.00910
        -0.00670   -0.00464   -0.01229
        -0.00230    0.02239   -0.02096
    site 35:
        -0.92455   -0.00898    0.01566
        -0.00674   -5.30539   -0.06535
         0.00592   -0.06414   -1.02067
    site 36:
         5.11864    0.00535   -0.04906
        -0.00156    7.33956    0.07032
        -0.06620    0.07266    1.94243
    site 37:
         5.10960   -0.01572   -0.03993
         0.02277    7.33762    0.06839
        -0.04362    0.07031    1.93125
    site 38:
         5.11205   -0.00533   -0.04141
         0.01701    7.32584    0.07514
        -0.05056    0.08247    1.93805
    site 39:
         5.11749    0.00634   -0.04504
        -0.00076    7.34315    0.07504
        -0.06028    0.07871    1.93469
    site 40:
         5.10147   -0.01612   -0.01339
         0.01920    7.34530    0.07217
        -0.00146    0.06893    1.92439
    site 41:
         5.10638   -0.01200   -0.00069
         0.02218    7.32817    0.07325
         0.01247    0.06946    1.93341
    site 42:
         5.11687   -0.00113    0.01220
        -0.00000    7.33691    0.06400
         0.03741    0.05367    1.93696
    site 43:
         5.11450    0.00780   -0.00037
        -0.01945    7.34020    0.06522
         0.01554    0.06091    1.93132
    site 44:
         5.11628    0.01321   -0.00154
        -0.01476    7.32923    0.07027
         0.02184    0.06764    1.93825
    site 45:
         5.11389    0.00350    0.00166
         0.00215    7.34545    0.07065
         0.03123    0.06218    1.93140
    site 46:
         5.11126    0.00869   -0.02533
        -0.01559    7.34708    0.07338
        -0.02645    0.07241    1.92124
    site 47:
         5.11413    0.01477   -0.03465
        -0.02264    7.32975    0.07493
        -0.04069    0.07648    1.93727
    site 48:
         0.01921   -0.00188   -0.00412
        -0.00462    0.01994    0.00932
        -0.00505    0.01020    0.01059
    site 49:
         0.02682   -0.00241   -0.00302
        -0.00071   -0.01003   -0.00022
        -0.00389    0.00280    0.02459
    site 50:
         0.02692   -0.00276    0.00491
        -0.00134   -0.00634   -0.00716
         0.00544   -0.01254    0.02595
    site 51:
         0.02904    0.00197    0.00208
         0.00168    0.01790   -0.00380
         0.00077   -0.00009   -0.00437
    site 52:
         0.02967    0.00105   -0.00410
        -0.00073    0.01726    0.01351
        -0.00321    0.01208   -0.00476
    site 53:
         0.00866    0.00469    0.00367
         0.00633    0.02629    0.01233
         0.00528    0.01523    0.00985
    site 54:
         0.00937   -0.00423    0.00437
        -0.00232    0.02853   -0.01109
         0.00517   -0.01362    0.01144
    site 55:
         0.02838   -0.00243    0.00044
        -0.00106    0.01126    0.00579
         0.00001   -0.00956    0.00978
    site 56:
         0.02776   -0.00303    0.00129
        -0.00373    0.00187   -0.00014
         0.00273    0.00963    0.01597
    site 57:
         0.02706    0.00375   -0.00710
         0.00234    0.00852    0.00127
        -0.00738    0.01070    0.01248
    site 58:
         0.02606    0.00272    0.00447
         0.00114    0.01077   -0.00450
         0.00537   -0.01145    0.00430
    site 59:
         0.01732    0.00340   -0.00452
         0.00260    0.01954   -0.00677
        -0.00481   -0.01052    0.01267
  Z* charge neutrality: 2.409e-4 e pre-enforcement
```

Its mean ε∞ is 2.7988, and its Born charges differ from the first run's by at most 0.002 e. Our DFT code warns that this run's mesh is coarse for a field.

The mean of ε∞ is 2.80 ± 0.01. Worked out again, it changes by 0.005 with the field's response from the other k-mesh.

The error bars are numerical, and rounded up. They leave out the functional's own error, which is usually the larger, and all effects of temperature.


```
Our DFT code, HSE06 with spin, ε∞ and the Born charges: 60 atoms (P1 at rest), 2×2×1 k-points, 500 eV, 4.2 min on one NVIDIA GB200 GPU
Our DFT code, HSE06 with spin, ε∞ and the Born charges on the finer mesh: 60 atoms (P1 at rest), 3×3×1 k-points, 500 eV, 4.7 min on one NVIDIA GB200 GPU
```

### Limits

The static value is harmonic, at 0 K and fixed cell shape, and leaves out any conduction by ions or electrons.

## Raman spectrum: polymorph S7 of TiXeO3

### The Raman tensors

A vibration scatters light if it changes the polarisability. The modes are from r²SCAN+rVV10. Each allowed mode was frozen in, by 0.03 Å for the atom that moves most and in both senses, and ε∞ was calculated for both in HSE06, in our DFT code, on a mesh of 2×2×1 k-points. The slope of the polarisability is V/4π times that of ε∞, and was averaged over the symmetry. This took the place of third-order perturbation theory, which was used only without spin.

The log of the vibrations tells of the spins.

Our DFT code returned these values of ε∞, as xx, yy, zz, yz, xz and xy, with the normal coordinate Q in Å √amu:

| cm⁻¹ | Symmetry | Q | At +Q | At −Q |
| --- | --- | --- | --- | --- |
| 3.3 | A | 1.1664 | 2.784448 3.339111 2.272688 0.014548 -0.009858 -0.002338 | 2.784419 3.339060 2.272829 0.014547 -0.009810 -0.002474 |
| 9.8 | A | 0.8883 | 2.784435 3.339073 2.272688 0.014288 -0.009778 -0.002674 | 2.784434 3.339106 2.272840 0.014808 -0.009889 -0.002137 |
| 13.3 | A | 0.6589 | 2.784744 3.338694 2.272471 0.014887 -0.009735 -0.002825 | 2.784198 3.339555 2.273136 0.014197 -0.009939 -0.001986 |
| 15.1 | A | 0.5413 | 2.784447 3.338932 2.272796 0.014619 -0.009616 -0.003018 | 2.784441 3.339249 2.272751 0.014475 -0.010049 -0.001793 |
| 16.3 | A | 0.5618 | 2.784489 3.339023 2.272827 0.014447 -0.009908 -0.002057 | 2.784416 3.339181 2.272731 0.014649 -0.009757 -0.002755 |
| 17.2 | A | 0.6794 | 2.784573 3.339007 2.272962 0.014198 -0.010076 -0.001132 | 2.784376 3.339247 2.272607 0.014897 -0.009599 -0.003671 |
| 19.7 | A | 0.4649 | 2.784449 3.339083 2.272849 0.014454 -0.009785 -0.002861 | 2.784447 3.339114 2.272695 0.014645 -0.009884 -0.001949 |
| 20.2 | A | 0.4359 | 2.784611 3.338774 2.272924 0.014638 -0.009846 -0.002686 | 2.784294 3.339444 2.272637 0.014459 -0.009835 -0.002122 |
| 21.6 | A | 0.7058 | 2.784360 3.339142 2.272563 0.014763 -0.009906 -0.003113 | 2.784554 3.339055 2.272989 0.014327 -0.009768 -0.001701 |
| 22.4 | A | 0.5016 | 2.784617 3.338770 2.272840 0.014570 -0.009916 -0.002258 | 2.784300 3.339452 2.272739 0.014525 -0.009739 -0.002556 |
| 22.7 | A | 0.5587 | 2.784350 3.339021 2.272676 0.014689 -0.009660 -0.002327 | 2.784539 3.339178 2.272867 0.014400 -0.010000 -0.002487 |
| 23.4 | A | 0.4867 | 2.784412 3.339182 2.272753 0.014567 -0.009932 -0.002640 | 2.784463 3.339003 2.272772 0.014530 -0.009738 -0.002172 |
| 24.7 | A | 0.7246 | 2.784622 3.339002 2.272580 0.014593 -0.009956 -0.002486 | 2.784280 3.339188 2.272949 0.014500 -0.009718 -0.002319 |
| 25.4 | A | 0.8422 | 2.784454 3.339003 2.272769 0.014658 -0.009792 -0.002096 | 2.784467 3.339241 2.272780 0.014440 -0.009866 -0.002719 |
| 25.8 | A | 0.8767 | 2.784507 3.339407 2.273033 0.014296 -0.009938 -0.002389 | 2.784440 3.338772 2.272527 0.014799 -0.009747 -0.002432 |
| 26.9 | A | 0.9476 | 2.784160 3.339175 2.272978 0.014718 -0.009839 -0.002148 | 2.784704 3.339016 2.272596 0.014386 -0.009831 -0.002666 |
| 28.3 | A | 0.6044 | 2.784455 3.339525 2.272682 0.014582 -0.009914 -0.002238 | 2.784432 3.338678 2.272842 0.014512 -0.009758 -0.002572 |
| 28.8 | A | 0.6725 | 2.784432 3.338905 2.272757 0.014393 -0.009966 -0.002428 | 2.784448 3.339294 2.272769 0.014714 -0.009696 -0.002387 |
| 29.7 | A | 0.6970 | 2.784340 3.339301 2.272734 0.015172 -0.009887 -0.002535 | 2.784550 3.338903 2.272827 0.013929 -0.009790 -0.002275 |
| 30.3 | A | 0.6460 | 2.784435 3.339180 2.272685 0.014810 -0.009859 -0.002315 | 2.784448 3.339025 2.272840 0.014290 -0.009810 -0.002494 |
| 31.0 | A | 0.6194 | 2.784311 3.339290 2.272665 0.014437 -0.009803 -0.002237 | 2.784562 3.338907 2.272869 0.014662 -0.009873 -0.002574 |
| 31.4 | A | 0.6500 | 2.784531 3.339117 2.272710 0.014826 -0.009759 -0.002185 | 2.784340 3.339083 2.272817 0.014267 -0.009901 -0.002625 |
| 31.5 | A | 0.5415 | 2.784459 3.339313 2.272744 0.014369 -0.009850 -0.002177 | 2.784424 3.338883 2.272795 0.014726 -0.009818 -0.002633 |
| 32.5 | A | 0.5546 | 2.784491 3.339134 2.272690 0.014586 -0.009871 -0.002435 | 2.784385 3.339061 2.272839 0.014509 -0.009792 -0.002377 |
| 33.1 | A | 0.8059 | 2.784329 3.338793 2.272812 0.014443 -0.009657 -0.002170 | 2.784562 3.339400 2.272733 0.014653 -0.010017 -0.002637 |
| 33.9 | A | 0.4630 | 2.784474 3.339356 2.272550 0.014945 -0.009835 -0.002403 | 2.784398 3.338838 2.272991 0.014150 -0.009833 -0.002406 |
| 34.3 | A | 0.5783 | 2.784501 3.339125 2.272623 0.014605 -0.009905 -0.002184 | 2.784373 3.339057 2.272924 0.014487 -0.009755 -0.002625 |
| 35.1 | A | 0.5661 | 2.784579 3.339213 2.272497 0.014412 -0.009811 -0.002395 | 2.784288 3.338965 2.273031 0.014676 -0.009859 -0.002416 |
| 36.1 | A | 0.6123 | 2.784597 3.338914 2.272891 0.014384 -0.009755 -0.002645 | 2.784279 3.339284 2.272670 0.014710 -0.009915 -0.002169 |
| 36.4 | A | 0.6070 | 2.784353 3.339018 2.272802 0.014788 -0.009766 -0.002221 | 2.784510 3.339164 2.272749 0.014308 -0.009907 -0.002593 |
| 37.1 | A | 0.5617 | 2.784270 3.338997 2.273017 0.014031 -0.009626 -0.002114 | 2.784614 3.339199 2.272550 0.015057 -0.010031 -0.002695 |
| 37.2 | A | 0.6965 | 2.784423 3.339277 2.272512 0.014914 -0.009760 -0.002909 | 2.784465 3.338924 2.273042 0.014182 -0.009925 -0.001901 |
| 38.1 | A | 0.6747 | 2.784516 3.339169 2.272707 0.014662 -0.009805 -0.002332 | 2.784367 3.339049 2.272884 0.014431 -0.009867 -0.002484 |
| 39.7 | A | 0.4009 | 2.784552 3.338829 2.272799 0.014562 -0.009711 -0.002474 | 2.784346 3.339376 2.272777 0.014537 -0.009952 -0.002338 |
| 39.9 | A | 0.4478 | 2.784384 3.339710 2.272156 0.014725 -0.009852 -0.002420 | 2.784498 3.338495 2.273412 0.014369 -0.009818 -0.002388 |
| 41.4 | A | 0.3899 | 2.784575 3.338754 2.272841 0.014661 -0.009803 -0.002776 | 2.784334 3.339458 2.272738 0.014427 -0.009870 -0.002034 |
| 42.8 | A | 0.5172 | 2.784375 3.338805 2.272996 0.014946 -0.009753 -0.002738 | 2.784521 3.339417 2.272567 0.014141 -0.009927 -0.002073 |
| 44.0 | A | 0.2782 | 2.784519 3.338974 2.272850 0.014909 -0.010088 -0.002203 | 2.784369 3.339235 2.272703 0.014185 -0.009573 -0.002603 |
| 45.1 | A | 0.5656 | 2.784498 3.339215 2.272504 0.015013 -0.009939 -0.002171 | 2.784426 3.339023 2.273054 0.014074 -0.009727 -0.002639 |
| 45.7 | A | 0.2487 | 2.784486 3.339062 2.272841 0.014471 -0.010273 -0.001796 | 2.784423 3.339154 2.272716 0.014614 -0.009393 -0.003013 |
| 46.1 | A | 0.3783 | 2.784354 3.339198 2.272543 0.014752 -0.009920 -0.002144 | 2.784539 3.339013 2.273005 0.014336 -0.009745 -0.002662 |
| 46.7 | A | 0.3799 | 2.784345 3.338919 2.273263 0.014746 -0.009508 -0.002549 | 2.784556 3.339310 2.272311 0.014353 -0.010153 -0.002264 |
| 48.6 | A | 0.2582 | 2.784411 3.338792 2.273463 0.014444 -0.009941 -0.002003 | 2.784480 3.339433 2.272115 0.014655 -0.009727 -0.002815 |
| 49.4 | A | 0.1860 | 2.784533 3.339068 2.272968 0.014120 -0.009969 -0.002231 | 2.784376 3.339147 2.272582 0.014968 -0.009703 -0.002581 |
| 52.2 | A | 0.3395 | 2.784258 3.339194 2.273109 0.014509 -0.009800 -0.001764 | 2.784653 3.339039 2.272458 0.014580 -0.009874 -0.003051 |
| 53.8 | A | 0.2737 | 2.784736 3.339194 2.272192 0.014557 -0.009968 -0.001189 | 2.784240 3.339090 2.273443 0.014536 -0.009690 -0.003610 |
| 54.9 | A | 0.1917 | 2.784659 3.338945 2.272716 0.014712 -0.009770 -0.002548 | 2.784250 3.339277 2.272836 0.014395 -0.009905 -0.002263 |
| 56.0 | A | 0.2907 | 2.784469 3.338743 2.273350 0.014285 -0.009484 -0.001575 | 2.784546 3.339570 2.272314 0.014816 -0.010166 -0.003261 |
| 56.6 | A | 0.2625 | 2.784504 3.338925 2.273300 0.014549 -0.009517 -0.002511 | 2.784425 3.339306 2.272298 0.014541 -0.010138 -0.002290 |
| 58.9 | A | 0.2439 | 2.784129 3.339658 2.272741 0.014649 -0.009751 -0.002427 | 2.784815 3.338593 2.272856 0.014462 -0.009898 -0.002392 |
| 62.8 | A | 0.2086 | 2.784242 3.339331 2.272644 0.014603 -0.009320 -0.001922 | 2.784712 3.338929 2.272959 0.014489 -0.010362 -0.002884 |
| 65.1 | A | 0.2132 | 2.784787 3.339023 2.272413 0.014290 -0.009700 -0.002367 | 2.784165 3.339250 2.273173 0.014820 -0.009963 -0.002428 |
| 68.4 | A | 0.1853 | 2.784796 3.339053 2.272655 0.014637 -0.009873 -0.002170 | 2.784147 3.339194 2.272920 0.014448 -0.009810 -0.002644 |
| 70.5 | A | 0.1692 | 2.784067 3.339245 2.273141 0.014428 -0.010162 -0.002290 | 2.784858 3.338978 2.272459 0.014657 -0.009491 -0.002532 |
| 72.0 | A | 0.2443 | 2.784949 3.338885 2.272690 0.014278 -0.009816 -0.002102 | 2.783973 3.339374 2.272926 0.014817 -0.009839 -0.002699 |
| 77.1 | A | 0.2437 | 2.784545 3.338878 2.273064 0.015013 -0.009905 -0.003215 | 2.784393 3.339385 2.272570 0.014075 -0.009760 -0.001593 |
| 78.9 | A | 0.2176 | 2.784397 3.338828 2.273130 0.014819 -0.009879 -0.002015 | 2.784496 3.339378 2.272423 0.014266 -0.009784 -0.002801 |
| 81.9 | A | 0.2323 | 2.784916 3.339263 2.272139 0.013655 -0.009806 -0.002595 | 2.784022 3.338990 2.273500 0.015445 -0.009867 -0.002204 |
| 88.8 | A | 0.2102 | 2.784518 3.339606 2.272038 0.015077 -0.009939 -0.002397 | 2.784394 3.338647 2.273624 0.014028 -0.009731 -0.002415 |
| 90.8 | A | 0.2189 | 2.784274 3.338537 2.273699 0.014338 -0.009935 -0.002411 | 2.784651 3.339722 2.271955 0.014754 -0.009755 -0.002408 |
| 92.6 | A | 0.2163 | 2.784458 3.339155 2.272973 0.014312 -0.009948 -0.001858 | 2.784460 3.339065 2.272610 0.014770 -0.009748 -0.002957 |
| 93.8 | A | 0.1997 | 2.784676 3.338813 2.272991 0.014925 -0.009642 -0.002794 | 2.784225 3.339399 2.272577 0.014161 -0.010017 -0.002022 |
| 94.9 | A | 0.7865 | 2.783355 3.336969 2.272848 0.015574 -0.009814 -0.002445 | 2.783336 3.337005 2.272803 0.013467 -0.009843 -0.002368 |
| 97.6 | A | 0.2109 | 2.784431 3.339367 2.272477 0.014291 -0.009561 -0.003043 | 2.784481 3.338881 2.273137 0.014789 -0.010112 -0.001767 |
| 102.6 | A | 0.2000 | 2.784480 3.339732 2.272025 0.014928 -0.009633 -0.002349 | 2.784436 3.338541 2.273667 0.014183 -0.010024 -0.002456 |
| 110.9 | A | 0.1658 | 2.784433 3.339058 2.272861 0.015246 -0.009896 -0.002871 | 2.784473 3.339173 2.272715 0.013850 -0.009790 -0.001938 |
| 116.1 | A | 0.5564 | 2.784072 3.338671 2.272798 0.014541 -0.009834 -0.002401 | 2.784071 3.338672 2.272799 0.014542 -0.009834 -0.002410 |
| 116.1 | A | 0.5564 | 2.784071 3.338673 2.272797 0.014547 -0.009830 -0.002407 | 2.784071 3.338676 2.272799 0.014537 -0.009830 -0.002405 |
| 127.7 | A | 0.1568 | 2.784372 3.338978 2.272976 0.015462 -0.009826 -0.002161 | 2.784527 3.339262 2.272611 0.013634 -0.009828 -0.002654 |
| 141.3 | A | 0.5191 | 2.784558 3.339337 2.272828 0.014538 -0.009791 -0.002407 | 2.784551 3.339320 2.272856 0.014566 -0.009753 -0.002404 |
| 141.3 | A | 0.5269 | 2.784558 3.339338 2.272844 0.014560 -0.009891 -0.002403 | 2.784565 3.339345 2.272849 0.014532 -0.009907 -0.002405 |
| 144.4 | A | 0.6172 | 2.784443 3.339446 2.272906 0.014600 -0.009852 -0.002408 | 2.784451 3.339419 2.272976 0.014493 -0.009818 -0.002405 |
| 144.7 | A | 0.6156 | 2.784450 3.339402 2.273007 0.014526 -0.009836 -0.002407 | 2.784441 3.339462 2.272865 0.014575 -0.009834 -0.002406 |
| 146.1 | A | 0.5471 | 2.784363 3.339081 2.272825 0.014544 -0.009815 -0.002409 | 2.784339 3.339080 2.272822 0.014548 -0.009848 -0.002403 |
| 146.1 | A | 0.5712 | 2.784341 3.339080 2.272826 0.014552 -0.009845 -0.002399 | 2.784347 3.339080 2.272829 0.014541 -0.009822 -0.002414 |
| 176.1 | A | 0.5155 | 2.784299 3.339010 2.272818 0.014526 -0.009957 -0.002390 | 2.784295 3.339004 2.272823 0.014565 -0.009710 -0.002421 |
| 176.2 | A | 0.5645 | 2.784271 3.338990 2.272826 0.014562 -0.009670 -0.002408 | 2.784268 3.338984 2.272839 0.014527 -0.009996 -0.002403 |
| 179.3 | A | 0.3914 | 2.784245 3.339082 2.272742 0.014692 -0.007933 -0.002427 | 2.784236 3.339065 2.272813 0.014401 -0.011734 -0.002379 |
| 181.0 | A | 0.3489 | 2.784458 3.339245 2.272844 0.014487 -0.009785 -0.002429 | 2.784462 3.339270 2.272806 0.014610 -0.009880 -0.002423 |
| 181.2 | A | 0.3121 | 2.784513 3.339352 2.272656 0.014407 -0.009710 -0.002463 | 2.784395 3.339091 2.272965 0.014690 -0.009943 -0.002363 |
| 181.3 | A | 0.3003 | 2.784476 3.339258 2.272737 0.014837 -0.010328 -0.002404 | 2.784403 3.339142 2.272872 0.014258 -0.009357 -0.002388 |
| 181.3 | A | 0.3028 | 2.784495 3.339278 2.272727 0.014475 -0.009790 -0.002419 | 2.784413 3.339151 2.272889 0.014621 -0.009876 -0.002372 |
| 222.1 | A | 0.4878 | 2.784404 3.339039 2.272955 0.014472 -0.009875 -0.002325 | 2.784411 3.339067 2.272887 0.014615 -0.009797 -0.002326 |
| 222.6 | A | 0.4703 | 2.784557 3.339466 2.272881 0.014886 -0.009609 -0.002530 | 2.784539 3.339436 2.272943 0.014213 -0.010062 -0.002492 |
| 222.7 | A | 0.4080 | 2.784507 3.339210 2.273149 0.014560 -0.009860 -0.002455 | 2.784537 3.339536 2.272598 0.014537 -0.009807 -0.002286 |
| 222.9 | A | 0.4212 | 2.784514 3.339277 2.273057 0.014584 -0.009840 -0.002500 | 2.784536 3.339502 2.272698 0.014516 -0.009826 -0.002384 |
| 224.3 | A | 0.4972 | 2.783742 3.337086 2.272885 0.014527 -0.009836 -0.002374 | 2.783741 3.337091 2.272892 0.014515 -0.009827 -0.002374 |
| 229.0 | A | 0.3243 | 2.784574 3.339424 2.272876 0.014547 -0.009841 -0.002419 | 2.784600 3.339450 2.272830 0.014553 -0.009828 -0.002392 |
| 229.1 | A | 0.2844 | 2.784546 3.339358 2.272826 0.014550 -0.009840 -0.002392 | 2.784559 3.339356 2.272837 0.014549 -0.009828 -0.002420 |
| 234.5 | A | 0.3242 | 2.784521 3.339275 2.272823 0.014546 -0.009825 -0.002400 | 2.784531 3.339268 2.272832 0.014559 -0.009833 -0.002406 |
| 234.6 | A | 0.3295 | 2.784505 3.339272 2.272820 0.014558 -0.009843 -0.002393 | 2.784558 3.339272 2.272842 0.014529 -0.009838 -0.002412 |
| 235.5 | A | 0.3010 | 2.784437 3.339286 2.272838 0.014557 -0.009829 -0.002434 | 2.784463 3.339290 2.272845 0.014544 -0.009842 -0.002382 |
| 235.7 | A | 0.2884 | 2.784451 3.339277 2.272834 0.014547 -0.009815 -0.002411 | 2.784451 3.339262 2.272835 0.014547 -0.009851 -0.002404 |
| 247.3 | A | 0.4389 | 2.784580 3.339705 2.272979 0.014553 -0.009840 -0.002396 | 2.784579 3.339707 2.272973 0.014550 -0.009829 -0.002392 |
| 248.5 | A | 0.6160 | 2.784892 3.339749 2.272917 0.014477 -0.009831 -0.002410 | 2.785065 3.339731 2.273038 0.014625 -0.009843 -0.002401 |
| 248.5 | A | 0.6273 | 2.785121 3.339784 2.273005 0.014531 -0.009867 -0.002408 | 2.784881 3.339749 2.272965 0.014574 -0.009806 -0.002404 |
| 251.7 | A | 0.4785 | 2.784260 3.339384 2.272788 0.014514 -0.009832 -0.002253 | 2.784106 3.339211 2.272836 0.014583 -0.009834 -0.002478 |
| 251.8 | A | 0.5047 | 2.784218 3.339378 2.272798 0.014524 -0.009817 -0.002371 | 2.784095 3.339268 2.272841 0.014575 -0.009850 -0.002532 |
| 251.9 | A | 0.6388 | 2.783918 3.339439 2.272871 0.014350 -0.010654 -0.002584 | 2.784043 3.339497 2.272846 0.014752 -0.009012 -0.002601 |
| 252.2 | A | 0.5970 | 2.784063 3.339428 2.272860 0.014550 -0.009793 -0.002260 | 2.784060 3.339423 2.272859 0.014549 -0.009872 -0.002252 |
| 256.9 | A | 0.5500 | 2.783841 3.339569 2.272999 0.014529 0.001773 -0.002554 | 2.783819 3.339570 2.273202 0.014569 -0.021434 -0.002263 |
| 280.4 | A | 0.5989 | 2.802692 3.339377 2.282191 0.014407 -0.009910 -0.002412 | 2.767605 3.339155 2.263565 0.014684 -0.009765 -0.002399 |
| 280.6 | A | 0.6550 | 2.784765 3.339579 2.272967 0.014494 -0.009823 -0.002407 | 2.784838 3.339509 2.273008 0.014605 -0.009849 -0.002404 |
| 280.7 | A | 0.6780 | 2.779634 3.339539 2.270257 0.014518 -0.009807 -0.002410 | 2.790098 3.339580 2.275745 0.014581 -0.009866 -0.002402 |
| 286.5 | A | 0.6171 | 2.784241 3.339576 2.273016 0.014552 -0.009829 -0.002405 | 2.784217 3.339617 2.272944 0.014557 -0.009839 -0.002407 |
| 286.6 | A | 0.5915 | 2.784256 3.339583 2.272885 0.014532 -0.009839 -0.002403 | 2.784231 3.339525 2.273032 0.014562 -0.009826 -0.002409 |
| 314.3 | A | 0.4044 | 2.784089 3.338014 2.272819 0.014537 -0.009891 -0.002406 | 2.784093 3.338016 2.272828 0.014529 -0.009891 -0.002405 |
| 314.4 | A | 0.4017 | 2.784096 3.338033 2.272819 0.014529 -0.009774 -0.002409 | 2.784096 3.338028 2.272824 0.014538 -0.009776 -0.002404 |
| 348.7 | A | 0.2779 | 2.784435 3.339086 2.272823 0.014550 -0.009835 -0.002409 | 2.784502 3.339099 2.272757 0.014542 -0.009833 -0.002366 |
| 348.7 | A | 0.2954 | 2.784438 3.339110 2.272837 0.014543 -0.009831 -0.002416 | 2.784513 3.339068 2.272751 0.014551 -0.009837 -0.002355 |
| 349.6 | A | 0.3008 | 2.784406 3.339183 2.272793 0.014480 -0.009844 -0.002486 | 2.784358 3.339194 2.272812 0.014616 -0.009824 -0.002481 |
| 349.6 | A | 0.3406 | 2.784357 3.339230 2.272830 0.014617 -0.009821 -0.002513 | 2.784378 3.339221 2.272800 0.014480 -0.009849 -0.002515 |
| 350.1 | A | 0.2950 | 2.784317 3.339261 2.272877 0.014536 -0.009835 -0.002390 | 2.784510 3.339077 2.272729 0.014559 -0.009831 -0.002292 |
| 350.2 | A | 0.2668 | 2.784450 3.339107 2.272775 0.014573 -0.009834 -0.002342 | 2.784392 3.339188 2.272815 0.014521 -0.009834 -0.002379 |
| 355.5 | A | 0.3830 | 2.784404 3.338219 2.272754 0.014576 -0.009824 -0.002406 | 2.784402 3.338196 2.272746 0.014502 -0.009843 -0.002412 |
| 355.6 | A | 0.3638 | 2.784388 3.338374 2.272735 0.014549 -0.009833 -0.002413 | 2.784424 3.338220 2.272767 0.014522 -0.009834 -0.002406 |
| 387.3 | A | 0.4098 | 2.784464 3.338281 2.272822 0.013976 -0.009831 -0.002404 | 2.784470 3.338271 2.272849 0.015096 -0.009838 -0.002409 |
| 390.5 | A | 0.4707 | 2.783590 3.339052 2.272704 0.014547 -0.009853 -0.002404 | 2.783596 3.339035 2.272705 0.014547 -0.009837 -0.002406 |
| 390.5 | A | 0.4697 | 2.783599 3.339048 2.272699 0.014552 -0.009812 -0.002406 | 2.783597 3.339039 2.272711 0.014543 -0.009821 -0.002405 |
| 414.4 | A | 0.5090 | 2.785273 3.340193 2.273111 0.014467 -0.009766 -0.002442 | 2.785155 3.340244 2.272930 0.014647 -0.009914 -0.002429 |
| 414.5 | A | 0.5089 | 2.784936 3.340410 2.272607 0.014732 -0.009932 -0.002405 | 2.785495 3.340022 2.273426 0.014382 -0.009652 -0.002384 |
| 414.5 | A | 0.4812 | 2.784871 3.340291 2.272554 0.014443 -0.009805 -0.002430 | 2.785394 3.339905 2.273433 0.014671 -0.009943 -0.002379 |
| 414.5 | A | 0.4755 | 2.784837 3.340262 2.272656 0.014519 -0.009828 -0.002405 | 2.785394 3.339887 2.273312 0.014594 -0.009851 -0.002376 |
| 439.3 | A | 0.4654 | 2.780248 3.336480 2.272709 0.014516 -0.009814 -0.002407 | 2.780242 3.336483 2.272709 0.014513 -0.009814 -0.002404 |
| 443.2 | A | 0.2985 | 2.785337 3.339103 2.272555 0.014540 -0.009917 -0.002396 | 2.783849 3.339457 2.272985 0.014558 -0.009734 -0.002401 |
| 443.3 | A | 0.3086 | 2.783197 3.339628 2.273171 0.014555 -0.009736 -0.002381 | 2.786007 3.338958 2.272371 0.014543 -0.009901 -0.002364 |
| 443.3 | A | 0.3302 | 2.782768 3.339772 2.273303 0.014536 -0.009921 -0.002388 | 2.786488 3.338878 2.272245 0.014564 -0.009812 -0.002358 |
| 443.5 | A | 0.4146 | 2.784349 3.339559 2.272884 0.014552 -0.009839 -0.002535 | 2.785136 3.339364 2.272674 0.014552 -0.009833 -0.002541 |
| 447.2 | A | 0.3437 | 2.795210 3.336848 2.269824 0.014560 -0.009875 -0.002409 | 2.774073 3.341907 2.275810 0.014540 -0.009793 -0.002391 |
| 460.8 | A | 0.6786 | 2.786267 3.341935 2.273464 0.014601 -0.010004 -0.002401 | 2.786654 3.341880 2.273432 0.014545 -0.010011 -0.002406 |
| 460.8 | A | 0.6872 | 2.786407 3.342005 2.273455 0.014562 -0.009669 -0.002416 | 2.786618 3.341956 2.273470 0.014582 -0.009687 -0.002399 |
| 478.3 | A | 0.3982 | 2.785054 3.339666 2.272880 0.014521 -0.009835 -0.002406 | 2.785090 3.339660 2.272852 0.014584 -0.009838 -0.002405 |
| 478.3 | A | 0.3588 | 2.784921 3.339550 2.272918 0.014574 -0.009836 -0.002408 | 2.784984 3.339553 2.272770 0.014529 -0.009837 -0.002403 |
| 487.8 | A | 0.4560 | 2.785402 3.339445 2.272865 0.014449 -0.009847 -0.002406 | 2.785389 3.339455 2.272874 0.014651 -0.009829 -0.002405 |
| 487.8 | A | 0.4572 | 2.785373 3.339464 2.272848 0.014656 -0.009837 -0.002405 | 2.785428 3.339438 2.272892 0.014444 -0.009838 -0.002406 |
| 497.5 | A | 0.4620 | 2.783242 3.325645 2.272592 0.014409 -0.009827 -0.002408 | 2.783240 3.325665 2.272573 0.014355 -0.009827 -0.002411 |
| 506.4 | A | 0.3315 | 2.783729 3.332510 2.272666 0.014647 -0.009833 -0.002416 | 2.783730 3.332520 2.272665 0.014282 -0.009834 -0.002399 |
| 506.4 | A | 0.3336 | 2.783722 3.332430 2.272660 0.014371 -0.009826 -0.002403 | 2.783722 3.332422 2.272669 0.014562 -0.009826 -0.002411 |
| 507.2 | A | 0.4624 | 2.783042 3.325979 2.272091 -0.002729 -0.009835 -0.002432 | 2.783047 3.325204 2.272959 0.031492 -0.009817 -0.002387 |
| 508.2 | A | 0.3527 | 2.782787 3.337695 2.272736 0.014635 -0.009833 -0.002406 | 2.782782 3.337700 2.272726 0.014424 -0.009819 -0.002405 |
| 508.3 | A | 0.3086 | 2.783172 3.338032 2.272737 0.014570 -0.009810 -0.002407 | 2.783169 3.338030 2.272736 0.014498 -0.009846 -0.002404 |
| 580.4 | A | 0.4842 | 2.785975 3.340948 2.273318 0.014540 -0.009852 -0.002417 | 2.785966 3.340953 2.273326 0.014576 -0.009839 -0.002378 |
| 583.3 | A | 0.3390 | 2.783966 3.336933 2.272585 0.014530 -0.009833 -0.002320 | 2.784103 3.336903 2.272545 0.014515 -0.009833 -0.002546 |
| 583.4 | A | 0.3401 | 2.784102 3.336896 2.272539 0.014516 -0.009844 -0.002486 | 2.783971 3.336931 2.272593 0.014524 -0.009819 -0.002282 |
| 583.5 | A | 0.3105 | 2.784070 3.337258 2.272608 0.014527 -0.009901 -0.002329 | 2.784119 3.337239 2.272592 0.014527 -0.009760 -0.002362 |
| 583.6 | A | 0.3114 | 2.784085 3.337227 2.272598 0.014519 -0.009877 -0.002471 | 2.784100 3.337236 2.272600 0.014533 -0.009791 -0.002462 |
| 627.7 | A | 0.2984 | 2.783882 3.338444 2.272747 0.014539 -0.009833 -0.002393 | 2.783883 3.338440 2.272743 0.014539 -0.009830 -0.002418 |
| 627.8 | A | 0.3305 | 2.783759 3.338291 2.272742 0.014538 -0.009827 -0.002404 | 2.783758 3.338290 2.272739 0.014538 -0.009835 -0.002407 |
| 667.0 | A | 0.2696 | 2.784515 3.339403 2.272927 0.014560 -0.009407 -0.002397 | 2.784505 3.339423 2.272936 0.014539 -0.010263 -0.002416 |
| 667.1 | A | 0.2577 | 2.784506 3.339379 2.272915 0.014555 -0.009419 -0.002381 | 2.784501 3.339387 2.272918 0.014542 -0.010249 -0.002427 |
| 667.3 | A | 0.2689 | 2.784543 3.339382 2.272902 0.014561 -0.009788 -0.002663 | 2.784479 3.339439 2.272958 0.014536 -0.009882 -0.002144 |
| 667.4 | A | 0.2509 | 2.784534 3.339349 2.272873 0.014550 -0.009804 -0.002642 | 2.784468 3.339397 2.272944 0.014546 -0.009866 -0.002171 |
| 668.4 | A | 0.3667 | 2.784595 3.339783 2.273072 0.014473 -0.009818 -0.002420 | 2.784567 3.339737 2.273103 0.014631 -0.009852 -0.002393 |
| 668.5 | A | 0.3455 | 2.784583 3.339686 2.273012 0.014563 -0.009869 -0.002420 | 2.784543 3.339675 2.273094 0.014537 -0.009797 -0.002394 |
| 672.5 | A | 0.3667 | 2.784562 3.339945 2.273066 0.014553 -0.009844 -0.002387 | 2.784574 3.339902 2.273066 0.014553 -0.009830 -0.002421 |
| 672.7 | A | 0.3566 | 2.784573 3.339896 2.273083 0.014534 -0.009813 -0.002407 | 2.784557 3.339866 2.273026 0.014569 -0.009857 -0.002400 |
| 674.6 | A | 0.4014 | 2.784770 3.340177 2.273272 0.014552 -0.009750 -0.002415 | 2.784763 3.340171 2.273242 0.014555 -0.009902 -0.002402 |
| 674.6 | A | 0.3973 | 2.784754 3.340147 2.273205 0.014552 -0.009765 -0.002408 | 2.784766 3.340154 2.273288 0.014555 -0.009922 -0.002408 |
| 675.7 | A | 0.4145 | 2.782659 3.338114 2.272865 0.014538 -0.022905 -0.002240 | 2.782689 3.338120 2.272621 0.014531 0.003253 -0.002571 |
| 712.8 | A | 0.5407 | 2.785939 3.342780 2.273978 0.014507 -0.009885 -0.002454 | 2.785941 3.342841 2.274031 0.014625 -0.009817 -0.002356 |
| 718.0 | A | 0.5016 | 2.786559 3.308345 2.259154 0.014358 -0.009840 -0.002417 | 2.784351 3.375543 2.288340 0.014775 -0.009844 -0.002393 |
| 736.7 | A | 0.3708 | 2.785067 3.339436 2.272915 0.014601 -0.009847 -0.002398 | 2.785059 3.339450 2.272961 0.014505 -0.009830 -0.002413 |
| 736.8 | A | 0.3693 | 2.785067 3.339316 2.272911 0.014472 -0.009820 -0.002415 | 2.785049 3.339557 2.272973 0.014612 -0.009857 -0.002397 |
| 761.2 | A | 0.3772 | 2.787062 3.339442 2.272974 0.014551 -0.009529 -0.002414 | 2.787081 3.339452 2.272958 0.014544 -0.009525 -0.002407 |
| 761.2 | A | 0.3779 | 2.787089 3.339448 2.272972 0.014540 -0.010177 -0.002394 | 2.787066 3.339447 2.272973 0.014553 -0.010166 -0.002409 |
| 800.5 | A | 0.3408 | 2.785740 3.340070 2.272820 0.014553 -0.009832 -0.002220 | 2.785773 3.340111 2.272967 0.014559 -0.009822 -0.002369 |
| 800.5 | A | 0.3324 | 2.785696 3.340039 2.272925 0.014561 -0.009848 -0.002542 | 2.785687 3.340036 2.272850 0.014552 -0.009859 -0.002483 |
| 800.9 | A | 0.3260 | 2.785652 3.339991 2.272902 0.014559 -0.009662 -0.002395 | 2.785639 3.340009 2.272887 0.014552 -0.010018 -0.002393 |
| 800.9 | A | 0.3285 | 2.785666 3.340010 2.272906 0.014564 -0.009657 -0.002422 | 2.785664 3.340022 2.272891 0.014545 -0.010027 -0.002412 |
| 830.6 | A | 0.3561 | 2.784668 3.341876 2.272954 0.014532 -0.009839 -0.002401 | 2.784690 3.341741 2.273079 0.014627 -0.009835 -0.002409 |
| 830.7 | A | 0.3778 | 2.784700 3.342233 2.272964 0.014588 -0.009844 -0.002399 | 2.784724 3.342078 2.273148 0.014546 -0.009830 -0.002410 |
| 1604.5 | A | 0.1728 | 2.785105 3.341766 2.274601 0.013417 -0.009754 -0.002561 | 2.783982 3.336953 2.271441 0.015450 -0.009923 -0.002252 |
| 1605.1 | A | 0.1787 | 2.782902 3.334526 2.269840 0.015585 -0.009612 -0.002549 | 2.786234 3.344238 2.276213 0.013279 -0.010092 -0.002253 |
| 1605.2 | A | 0.1814 | 2.784529 3.338402 2.272373 0.013751 -0.010516 -0.003246 | 2.784584 3.340336 2.273628 0.015575 -0.009111 -0.001469 |
| 1605.7 | A | 0.1819 | 2.786241 3.343292 2.275482 0.016367 -0.010474 -0.003109 | 2.782902 3.335442 2.270484 0.012956 -0.009286 -0.001826 |
| 1606.3 | A | 0.1829 | 2.783482 3.336189 2.272053 0.014103 -0.009654 -0.002509 | 2.785685 3.342909 2.273804 0.015038 -0.010050 -0.002326 |
| 1608.3 | A | 0.1805 | 2.783057 3.339759 2.271671 0.014613 -0.008738 -0.002448 | 2.786125 3.338768 2.274188 0.014510 -0.011136 -0.002400 |

So the Raman tensors, in Å²/√amu, are as follows, with one for each partner of a degenerate mode.

| cm⁻¹ | Symmetry | xx | yy | zz | yz | xz | xy |
| --- | --- | --- | --- | --- | --- | --- | --- |
| 9.8 | A | 0.000 | -0.002 | -0.009 | -0.032 | 0.007 | -0.033 |
| 13.3 | A | 0.045 | -0.071 | -0.055 | 0.057 | 0.017 | -0.069 |
| 15.1 | A | 0.001 | -0.032 | 0.005 | 0.014 | 0.043 | -0.123 |
| 16.3 | A | 0.007 | -0.015 | 0.009 | -0.020 | -0.015 | 0.068 |
| 17.2 | A | 0.016 | -0.019 | 0.028 | -0.056 | -0.038 | 0.203 |
| 19.7 | A | 0.000 | -0.004 | 0.018 | -0.022 | 0.012 | -0.106 |
| 20.2 | A | 0.039 | -0.083 | 0.036 | 0.022 | -0.001 | -0.070 |
| 21.6 | A | -0.015 | 0.007 | -0.033 | 0.034 | -0.011 | -0.109 |
| 22.4 | A | 0.034 | -0.074 | 0.011 | 0.005 | -0.019 | 0.032 |
| 22.7 | A | -0.018 | -0.015 | -0.019 | 0.028 | 0.033 | 0.016 |
| 23.4 | A | -0.006 | 0.020 | -0.002 | 0.004 | -0.022 | -0.052 |
| 24.7 | A | 0.026 | -0.014 | -0.028 | 0.007 | -0.018 | -0.013 |
| 25.4 | A | -0.001 | -0.015 | -0.001 | 0.014 | 0.005 | 0.040 |
| 25.8 | A | 0.004 | 0.039 | 0.031 | -0.031 | -0.012 | 0.003 |
| 26.9 | A | -0.031 | 0.009 | 0.022 | 0.019 | 0.000 | 0.030 |
| 28.3 | A | 0.002 | 0.076 | -0.014 | 0.006 | -0.014 | 0.030 |
| 28.8 | A | -0.001 | -0.031 | -0.001 | -0.026 | -0.022 | -0.003 |
| 29.7 | A | -0.016 | 0.031 | -0.007 | 0.097 | -0.008 | -0.020 |
| 30.3 | A | -0.001 | 0.013 | -0.013 | 0.044 | -0.004 | 0.015 |
| 31.0 | A | -0.022 | 0.034 | -0.018 | -0.020 | 0.006 | 0.030 |
| 31.4 | A | 0.016 | 0.003 | -0.009 | 0.047 | 0.012 | 0.037 |
| 31.5 | A | 0.004 | 0.043 | -0.005 | -0.036 | -0.003 | 0.046 |
| 32.5 | A | 0.010 | 0.007 | -0.015 | 0.008 | -0.008 | -0.006 |
| 33.1 | A | -0.016 | -0.041 | 0.005 | -0.014 | 0.024 | 0.031 |
| 33.9 | A | 0.009 | 0.061 | -0.052 | 0.093 | 0.000 | 0.000 |
| 34.3 | A | 0.012 | 0.006 | -0.028 | 0.011 | -0.014 | 0.041 |
| 35.1 | A | 0.028 | 0.024 | -0.051 | -0.025 | 0.005 | 0.002 |
| 36.1 | A | 0.028 | -0.033 | 0.020 | -0.029 | 0.014 | -0.042 |
| 36.4 | A | -0.014 | -0.013 | 0.005 | 0.043 | 0.013 | 0.033 |
| 37.1 | A | -0.033 | -0.020 | 0.045 | -0.099 | 0.039 | 0.056 |
| 37.2 | A | -0.003 | 0.028 | -0.041 | 0.057 | 0.013 | -0.079 |
| 38.1 | A | 0.012 | 0.010 | -0.014 | 0.019 | 0.005 | 0.012 |
| 39.7 | A | 0.028 | -0.074 | 0.003 | 0.003 | 0.033 | -0.018 |
| 39.9 | A | -0.014 | 0.147 | -0.152 | 0.043 | -0.004 | -0.004 |
| 41.4 | A | 0.034 | -0.098 | 0.014 | 0.033 | 0.009 | -0.103 |
| 42.8 | A | -0.015 | -0.064 | 0.045 | 0.084 | 0.018 | -0.070 |
| 44.0 | A | 0.029 | -0.051 | 0.029 | 0.141 | -0.100 | 0.078 |
| 45.1 | A | 0.007 | 0.018 | -0.053 | 0.090 | -0.020 | 0.045 |
| 45.7 | A | 0.014 | -0.020 | 0.027 | -0.031 | -0.192 | 0.266 |
| 46.1 | A | -0.027 | 0.027 | -0.066 | 0.060 | -0.025 | 0.074 |
| 46.7 | A | -0.030 | -0.056 | 0.136 | 0.056 | 0.092 | -0.041 |
| 48.6 | A | -0.015 | -0.135 | 0.284 | -0.044 | -0.045 | 0.171 |
| 49.4 | A | 0.046 | -0.023 | 0.113 | -0.248 | -0.078 | 0.102 |
| 52.2 | A | -0.063 | 0.025 | 0.104 | -0.011 | 0.012 | 0.206 |
| 53.8 | A | 0.098 | 0.021 | -0.248 | 0.004 | -0.055 | 0.480 |
| 54.9 | A | 0.116 | -0.094 | -0.034 | 0.090 | 0.038 | -0.081 |
| 56.0 | A | -0.014 | -0.155 | 0.194 | -0.099 | 0.127 | 0.315 |
| 56.6 | A | 0.016 | -0.079 | 0.207 | 0.002 | 0.129 | -0.046 |
| 58.9 | A | -0.153 | 0.237 | -0.026 | 0.042 | 0.033 | -0.008 |
| 62.8 | A | -0.122 | 0.105 | -0.082 | 0.030 | 0.271 | 0.251 |
| 65.1 | A | 0.158 | -0.058 | -0.194 | -0.135 | 0.067 | 0.015 |
| 68.4 | A | 0.190 | -0.041 | -0.078 | 0.055 | -0.018 | 0.139 |
| 70.5 | A | -0.254 | 0.086 | 0.219 | -0.074 | -0.215 | 0.078 |
| 72.0 | A | 0.217 | -0.109 | -0.052 | -0.120 | 0.005 | 0.133 |
| 77.1 | A | 0.034 | -0.113 | 0.110 | 0.209 | -0.032 | -0.362 |
| 78.9 | A | -0.025 | -0.137 | 0.176 | 0.138 | -0.024 | 0.196 |
| 81.9 | A | 0.209 | 0.064 | -0.318 | -0.418 | 0.014 | -0.091 |
| 88.8 | A | 0.032 | 0.248 | -0.410 | 0.271 | -0.054 | 0.005 |
| 90.8 | A | -0.094 | -0.294 | 0.433 | -0.103 | -0.045 | -0.001 |
| 92.6 | A | -0.001 | 0.023 | 0.091 | -0.115 | -0.050 | 0.276 |
| 93.8 | A | 0.123 | -0.159 | 0.113 | 0.208 | 0.102 | -0.210 |
| 94.9 | A | 0.001 | -0.002 | 0.003 | 0.145 | 0.002 | -0.005 |
| 97.6 | A | -0.013 | 0.125 | -0.170 | -0.128 | 0.142 | -0.329 |
| 102.6 | A | 0.012 | 0.323 | -0.446 | 0.202 | 0.106 | 0.029 |
| 110.9 | A | -0.013 | -0.038 | 0.048 | 0.457 | -0.035 | -0.306 |
| 116.1 | A | 0.000 | 0.000 | 0.000 | 0.000 | 0.000 | 0.001 |
| 116.1 | A | 0.000 | 0.000 | 0.000 | 0.001 | 0.000 | 0.000 |
| 127.7 | A | -0.054 | -0.098 | 0.126 | 0.633 | 0.001 | 0.171 |
| 141.3 | A | 0.001 | 0.002 | -0.003 | -0.003 | -0.004 | 0.000 |
| 141.3 | A | -0.001 | -0.001 | -0.001 | 0.003 | 0.002 | 0.000 |
| 144.4 | A | -0.001 | 0.002 | -0.006 | 0.009 | -0.003 | 0.000 |
| 144.7 | A | 0.001 | -0.005 | 0.013 | -0.004 | 0.000 | 0.000 |
| 146.1 | A | 0.002 | 0.000 | 0.000 | 0.000 | 0.003 | -0.001 |
| 146.1 | A | -0.001 | 0.000 | 0.000 | 0.001 | -0.002 | 0.001 |
| 176.1 | A | 0.000 | 0.001 | -0.001 | -0.004 | -0.026 | 0.003 |
| 176.2 | A | 0.000 | 0.001 | -0.001 | 0.003 | 0.031 | 0.000 |
| 179.3 | A | 0.001 | 0.002 | -0.010 | 0.040 | 0.527 | -0.007 |
| 181.0 | A | -0.001 | -0.004 | 0.006 | -0.019 | 0.015 | -0.001 |
| 181.2 | A | 0.021 | 0.045 | -0.054 | -0.049 | 0.041 | -0.017 |
| 181.3 | A | 0.013 | 0.021 | -0.024 | 0.105 | -0.176 | -0.003 |
| 181.3 | A | 0.015 | 0.023 | -0.029 | -0.026 | 0.015 | -0.008 |
| 222.1 | A | -0.001 | -0.003 | 0.008 | -0.016 | -0.009 | 0.000 |
| 222.6 | A | 0.002 | 0.003 | -0.007 | 0.078 | 0.052 | -0.004 |
| 222.7 | A | -0.004 | -0.043 | 0.073 | 0.003 | -0.007 | -0.022 |
| 222.9 | A | -0.003 | -0.029 | 0.046 | 0.009 | -0.002 | -0.015 |
| 224.3 | A | 0.000 | -0.001 | -0.001 | 0.001 | -0.001 | 0.000 |
| 229.0 | A | -0.004 | -0.004 | 0.008 | -0.001 | -0.002 | -0.005 |
| 229.1 | A | -0.002 | 0.000 | -0.002 | 0.000 | -0.002 | 0.005 |
| 234.5 | A | -0.002 | 0.001 | -0.002 | -0.002 | 0.001 | 0.001 |
| 234.6 | A | -0.009 | 0.000 | -0.004 | 0.005 | -0.001 | 0.003 |
| 235.5 | A | -0.005 | -0.001 | -0.001 | 0.002 | 0.002 | -0.009 |
| 235.7 | A | 0.000 | 0.003 | 0.000 | 0.000 | 0.007 | -0.001 |
| 247.3 | A | 0.000 | 0.000 | 0.001 | 0.000 | -0.001 | 0.000 |
| 248.5 | A | -0.015 | 0.002 | -0.011 | -0.013 | 0.001 | -0.001 |
| 248.5 | A | 0.021 | 0.003 | 0.003 | -0.004 | -0.005 | 0.000 |
| 251.7 | A | 0.017 | 0.020 | -0.005 | -0.008 | 0.000 | 0.026 |
| 251.8 | A | 0.013 | 0.012 | -0.005 | -0.005 | 0.004 | 0.017 |
| 251.9 | A | -0.011 | -0.005 | 0.002 | -0.034 | -0.140 | 0.001 |
| 252.2 | A | 0.000 | 0.000 | 0.000 | 0.000 | 0.007 | -0.001 |
| 256.9 | A | 0.002 | 0.000 | -0.020 | -0.004 | 2.292 | -0.029 |
| 280.4 | A | 3.182 | 0.020 | 1.689 | -0.025 | -0.013 | -0.001 |
| 280.6 | A | -0.006 | 0.006 | -0.003 | -0.009 | 0.002 | 0.000 |
| 280.7 | A | -0.838 | -0.003 | -0.440 | -0.005 | 0.005 | -0.001 |
| 286.5 | A | 0.002 | -0.004 | 0.006 | 0.000 | 0.001 | 0.000 |
| 286.6 | A | 0.002 | 0.005 | -0.013 | -0.003 | -0.001 | 0.001 |
| 314.3 | A | -0.001 | 0.000 | -0.001 | 0.001 | 0.000 | 0.000 |
| 314.4 | A | 0.000 | 0.001 | -0.001 | -0.001 | 0.000 | -0.001 |
| 348.7 | A | -0.013 | -0.003 | 0.013 | 0.002 | 0.000 | -0.008 |
| 348.7 | A | -0.014 | 0.008 | 0.016 | -0.001 | 0.001 | -0.011 |
| 349.6 | A | 0.009 | -0.002 | -0.003 | -0.025 | -0.004 | -0.001 |
| 349.6 | A | -0.003 | 0.001 | 0.005 | 0.022 | 0.004 | 0.000 |
| 350.1 | A | -0.036 | 0.034 | 0.027 | -0.004 | -0.001 | -0.018 |
| 350.2 | A | 0.012 | -0.016 | -0.008 | 0.011 | 0.000 | 0.008 |
| 355.5 | A | 0.000 | 0.003 | 0.001 | 0.010 | 0.003 | 0.001 |
| 355.6 | A | -0.005 | 0.023 | -0.005 | 0.004 | 0.000 | -0.001 |
| 387.3 | A | -0.001 | 0.001 | -0.004 | -0.148 | 0.001 | 0.001 |
| 390.5 | A | -0.001 | 0.002 | 0.000 | 0.000 | -0.002 | 0.000 |
| 390.5 | A | 0.000 | 0.001 | -0.001 | 0.001 | 0.001 | 0.000 |
| 414.4 | A | 0.013 | -0.005 | 0.019 | -0.019 | 0.016 | -0.001 |
| 414.5 | A | -0.060 | 0.041 | -0.087 | 0.037 | -0.030 | -0.002 |
| 414.5 | A | -0.059 | 0.044 | -0.099 | -0.026 | 0.016 | -0.006 |
| 414.5 | A | -0.064 | 0.043 | -0.075 | -0.009 | 0.003 | -0.003 |
| 439.3 | A | 0.001 | 0.000 | 0.000 | 0.000 | 0.000 | 0.000 |
| 443.2 | A | 0.271 | -0.064 | -0.078 | -0.003 | -0.033 | 0.001 |
| 443.3 | A | -0.495 | 0.118 | 0.141 | 0.002 | 0.029 | -0.003 |
| 443.3 | A | -0.612 | 0.147 | 0.174 | -0.005 | -0.018 | -0.005 |
| 443.5 | A | -0.103 | 0.026 | 0.028 | 0.000 | -0.001 | 0.001 |
| 447.2 | A | 3.340 | -0.799 | -0.946 | 0.003 | -0.013 | -0.003 |
| 460.8 | A | -0.031 | 0.004 | 0.003 | 0.004 | 0.001 | 0.000 |
| 460.8 | A | -0.017 | 0.004 | -0.001 | -0.002 | 0.001 | -0.001 |
| 478.3 | A | -0.005 | 0.001 | 0.004 | -0.009 | 0.000 | 0.000 |
| 478.3 | A | -0.010 | 0.000 | 0.022 | 0.007 | 0.000 | -0.001 |
| 487.8 | A | 0.002 | -0.001 | -0.001 | -0.024 | -0.002 | 0.000 |
| 487.8 | A | -0.007 | 0.003 | -0.005 | 0.025 | 0.000 | 0.000 |
| 497.5 | A | 0.000 | -0.002 | 0.002 | 0.006 | 0.000 | 0.000 |
| 506.4 | A | 0.000 | -0.002 | 0.000 | 0.060 | 0.000 | -0.003 |
| 506.4 | A | 0.000 | 0.001 | -0.001 | -0.031 | 0.000 | 0.001 |
| 507.2 | A | -0.001 | 0.091 | -0.102 | -4.019 | -0.002 | -0.005 |
| 508.2 | A | 0.001 | -0.001 | 0.002 | 0.032 | -0.002 | 0.000 |
| 508.3 | A | 0.001 | 0.000 | 0.000 | 0.013 | 0.006 | -0.001 |
| 580.4 | A | 0.001 | -0.001 | -0.001 | -0.004 | -0.001 | -0.004 |
| 583.3 | A | -0.022 | 0.005 | 0.006 | 0.002 | 0.000 | 0.036 |
| 583.4 | A | 0.021 | -0.006 | -0.009 | -0.001 | -0.004 | -0.033 |
| 583.5 | A | -0.009 | 0.003 | 0.003 | 0.000 | -0.025 | 0.006 |
| 583.6 | A | -0.003 | -0.002 | 0.000 | -0.002 | -0.015 | -0.002 |
| 627.7 | A | 0.000 | 0.001 | 0.001 | 0.000 | -0.001 | 0.005 |
| 627.8 | A | 0.000 | 0.000 | 0.000 | 0.000 | 0.001 | 0.000 |
| 667.0 | A | 0.002 | -0.004 | -0.002 | 0.004 | 0.172 | 0.004 |
| 667.1 | A | 0.001 | -0.002 | -0.001 | 0.003 | 0.175 | 0.010 |
| 667.3 | A | 0.013 | -0.012 | -0.011 | 0.005 | 0.019 | -0.105 |
| 667.4 | A | 0.014 | -0.010 | -0.015 | 0.001 | 0.013 | -0.102 |
| 668.4 | A | 0.004 | 0.007 | -0.005 | -0.023 | 0.005 | -0.004 |
| 668.5 | A | 0.006 | 0.002 | -0.013 | 0.004 | -0.011 | -0.004 |
| 672.5 | A | -0.002 | 0.006 | 0.000 | 0.000 | -0.002 | 0.005 |
| 672.7 | A | 0.002 | 0.005 | 0.009 | -0.005 | 0.007 | -0.001 |
| 674.6 | A | 0.001 | 0.001 | 0.004 | 0.000 | 0.020 | -0.002 |
| 674.6 | A | -0.002 | -0.001 | -0.011 | 0.000 | 0.022 | 0.000 |
| 675.7 | A | -0.004 | -0.001 | 0.032 | 0.001 | -3.428 | 0.043 |
| 712.8 | A | 0.000 | -0.006 | -0.005 | -0.012 | -0.007 | -0.010 |
| 718.0 | A | 0.239 | -7.276 | -3.160 | -0.045 | 0.000 | -0.003 |
| 736.7 | A | 0.001 | -0.002 | -0.007 | 0.014 | -0.003 | 0.002 |
| 736.8 | A | 0.003 | -0.035 | -0.009 | -0.021 | 0.005 | -0.003 |
| 761.2 | A | -0.003 | -0.001 | 0.002 | 0.001 | -0.001 | -0.001 |
| 761.2 | A | 0.003 | 0.000 | 0.000 | -0.002 | -0.002 | 0.002 |
| 800.5 | A | -0.005 | -0.007 | -0.023 | -0.001 | -0.002 | 0.024 |
| 800.5 | A | 0.001 | 0.000 | 0.012 | 0.001 | 0.002 | -0.010 |
| 800.9 | A | 0.002 | -0.003 | 0.002 | 0.001 | 0.059 | 0.000 |
| 800.9 | A | 0.000 | -0.002 | 0.002 | 0.003 | 0.061 | -0.002 |
| 830.6 | A | -0.003 | 0.021 | -0.019 | -0.014 | -0.001 | 0.001 |
| 830.7 | A | -0.003 | 0.022 | -0.026 | 0.006 | -0.002 | 0.002 |
| 1604.5 | A | 0.353 | 1.512 | 0.993 | -0.639 | 0.053 | -0.097 |
| 1605.1 | A | -1.013 | -2.952 | -1.937 | 0.701 | 0.146 | -0.090 |
| 1605.2 | A | -0.016 | -0.579 | -0.376 | -0.546 | -0.421 | -0.532 |
| 1605.7 | A | 0.997 | 2.344 | 1.492 | 1.019 | -0.355 | -0.383 |
| 1606.3 | A | -0.654 | -1.995 | -0.520 | -0.278 | 0.118 | -0.054 |
| 1608.3 | A | -0.923 | 0.298 | -0.757 | 0.031 | 0.722 | -0.014 |

### The lines of a powder

A powder sees only a tensor's mean a and its anisotropy γ, summed in squares over any partners. The activity, here for each primitive cell, is 45a² + 7γ², and the depolarisation ratio is 3γ²/(45a² + 4γ²), which is 0.75 unless the mode keeps the whole symmetry. For the strongest line, at 718 cm⁻¹ (A), a² = 11.5519 and γ² = 42.4860 Å⁴/amu, so 45a² + 7γ² = 817.24. A line's area is the activity times (ν₀ − ν)⁴ (n + 1)/ν, where ν₀ is the laser's 18,797 cm⁻¹ and n is the mode's occupation, here 0.033 at 300 K. These modes include polar ones. Light that is sent straight back makes a wave along its own path, whose field mixes those modes and moves some of their scattering to other frequencies. So the waves were found for 300 directions, and each one's scattering was shared among the modes that it is made of, with a weight of 1/(1 + (Δ/15 cm⁻¹)⁴) for its distance Δ from each. That usually lowers a polar line's activity, and mixing can raise it. The depolarisation ratios are those of the plain tensors. For this line the activity that is seen becomes 818.48. As the share of the light that is sent straight back, this line's is 53.8 × 10⁻⁹ per cm and steradian.

| cm⁻¹ | Symmetry | a² | γ² | Activity (Å⁴/amu) | Activity seen | Depolarisation | Area (strongest = 100) | Kinetic energy and motion |
| --- | --- | --- | --- | --- | --- | --- | --- | --- |
| 9.8 | A | 0 | 0.0065 | 0.0461 | 0.0461 | 0.73 | 10.2 | Xe 97% |
| 13.3 | A | 0.0007 | 0.0367 | 0.290 | 0.290 | 0.61 | 35.0 | Xe 70%, O 19% |
| 15.1 | A | 0.0001 | 0.0528 | 0.373 | 0.373 | 0.74 | 34.8 | Xe 93% |
| 16.3 | A | 0 | 0.0160 | 0.112 | 0.112 | 0.75 | 9.0 | Xe 81%, O 19% |
| 17.2 | A | 0.0001 | 0.139 | 0.977 | 0.976 | 0.75 | 71.1 | Xe 89% |
| 19.7 | A | 0 | 0.0363 | 0.255 | 0.255 | 0.74 | 14.2 | Xe 65%, O 34% |
| 20.2 | A | 0 | 0.0310 | 0.217 | 0.218 | 0.75 | 11.5 | Xe 72%, O 27% |
| 21.6 | A | 0.0002 | 0.0403 | 0.291 | 0.290 | 0.71 | 13.5 | Xe 86% |
| 22.4 | A | 0.0001 | 0.0140 | 0.102 | 0.102 | 0.70 | 4.4 | Xe 73%, O 25% |
| 22.7 | A | 0.0003 | 0.0064 | 0.0582 | 0.0583 | 0.49 | 2.5 | Xe 82% |
| 23.4 | A | 0 | 0.0102 | 0.0723 | 0.0722 | 0.74 | 2.9 | Xe 80%, O 19% |
| 24.7 | A | 0 | 0.0039 | 0.0284 | 0.0283 | 0.69 | 1.0 | Xe 81%, O 16% |
| 25.4 | A | 0 | 0.0057 | 0.0414 | 0.0414 | 0.71 | 1.4 | Xe 72%, O 19% |
| 25.8 | A | 0.0006 | 0.0044 | 0.0586 | 0.0587 | 0.29 | 1.9 | Xe 86% |
| 26.9 | A | 0 | 0.0060 | 0.0422 | 0.0421 | 0.75 | 1.3 | Xe 73% |
| 28.3 | A | 0.0005 | 0.0104 | 0.0931 | 0.0933 | 0.50 | 2.6 | Xe 85% |
| 28.8 | A | 0.0001 | 0.0044 | 0.0364 | 0.0365 | 0.57 | 1.0 | Xe 76%, O 21% |
| 29.7 | A | 0 | 0.0314 | 0.220 | 0.221 | 0.75 | 5.5 | Xe 84% |
| 30.3 | A | 0 | 0.0070 | 0.0488 | 0.0489 | 0.75 | 1.2 | Xe 82%, O 15% |
| 31.0 | A | 0 | 0.0068 | 0.0477 | 0.0478 | 0.74 | 1.1 | Xe 84% |
| 31.4 | A | 0 | 0.0115 | 0.0809 | 0.0810 | 0.74 | 1.8 | Xe 91% |
| 31.5 | A | 0.0002 | 0.0121 | 0.0935 | 0.0937 | 0.64 | 2.1 | Xe 75%, O 25% |
| 32.5 | A | 0 | 0.0010 | 0.0070 | 0.0070 | 0.74 | 0.1 | Xe 84%, O 15% |
| 33.1 | A | 0.0003 | 0.0069 | 0.0617 | 0.0616 | 0.51 | 1.2 | Xe 94% |
| 33.9 | A | 0 | 0.0356 | 0.251 | 0.251 | 0.74 | 4.9 | Xe 69%, O 31% |
| 34.3 | A | 0 | 0.0075 | 0.0533 | 0.0533 | 0.74 | 1.0 | Xe 87% |
| 35.1 | A | 0 | 0.0079 | 0.0556 | 0.0556 | 0.75 | 1.0 | Xe 91% |
| 36.1 | A | 0 | 0.0117 | 0.0832 | 0.0832 | 0.73 | 1.4 | Xe 93% |
| 36.4 | A | 0.0001 | 0.0097 | 0.0702 | 0.0702 | 0.70 | 1.2 | Xe 89% |
| 37.1 | A | 0 | 0.0488 | 0.342 | 0.342 | 0.75 | 5.6 | Xe 84%, O 16% |
| 37.2 | A | 0 | 0.0324 | 0.228 | 0.228 | 0.74 | 3.7 | Xe 87% |
| 38.1 | A | 0 | 0.0022 | 0.0157 | 0.0157 | 0.73 | 0.2 | Xe 84%, O 16% |
| 39.7 | A | 0.0002 | 0.0127 | 0.0985 | 0.0986 | 0.63 | 1.4 | Xe 70%, O 29% |
| 39.9 | A | 0 | 0.0732 | 0.514 | 0.515 | 0.75 | 7.3 | Xe 68%, O 32% |
| 41.4 | A | 0.0003 | 0.0506 | 0.367 | 0.368 | 0.71 | 4.9 | Xe 69%, O 31% |
| 42.8 | A | 0.0001 | 0.0460 | 0.328 | 0.329 | 0.73 | 4.1 | Xe 73%, O 27% |
| 44.0 | A | 0 | 0.115 | 0.805 | 0.804 | 0.75 | 9.4 | O 57%, Xe 43% |
| 45.1 | A | 0.0001 | 0.0361 | 0.256 | 0.256 | 0.73 | 2.9 | Xe 56%, O 29% |
| 45.7 | A | 0 | 0.328 | 2.29 | 2.29 | 0.75 | 25.1 | O 67%, Xe 33% |
| 46.1 | A | 0.0005 | 0.0357 | 0.272 | 0.272 | 0.65 | 2.9 | Xe 69%, O 31% |
| 46.7 | A | 0.0003 | 0.0725 | 0.520 | 0.520 | 0.72 | 5.4 | Xe 69%, O 31% |
| 48.6 | A | 0.0020 | 0.239 | 1.76 | 1.76 | 0.69 | 17.1 | O 63%, Xe 37% |
| 49.4 | A | 0.0020 | 0.247 | 1.82 | 1.82 | 0.69 | 17.2 | O 68%, Xe 31% |
| 52.2 | A | 0.0005 | 0.149 | 1.06 | 1.06 | 0.72 | 9.0 | O 72%, Xe 26%; shifts O₂ groups |
| 53.8 | A | 0.0019 | 0.801 | 5.69 | 5.69 | 0.73 | 45.5 | O 88% |
| 54.9 | A | 0 | 0.0832 | 0.583 | 0.584 | 0.75 | 4.5 | O 89% |
| 56.0 | A | 0.0001 | 0.468 | 3.28 | 3.27 | 0.75 | 24.3 | O 88% |
| 56.6 | A | 0.0023 | 0.120 | 0.942 | 0.942 | 0.62 | 6.9 | O 85%, Xe 15%; shifts O₂ groups |
| 58.9 | A | 0.0004 | 0.127 | 0.908 | 0.909 | 0.73 | 6.1 | O 88% |
| 62.8 | A | 0.0011 | 0.456 | 3.24 | 3.24 | 0.73 | 19.4 | O 95%; turns O₂ groups |
| 65.1 | A | 0.0010 | 0.163 | 1.19 | 1.19 | 0.70 | 6.6 | O 94%; turns O₂ groups |
| 68.4 | A | 0.0006 | 0.131 | 0.945 | 0.945 | 0.72 | 4.8 | O 91%; turns O₂ groups |
| 70.5 | A | 0.0003 | 0.352 | 2.48 | 2.47 | 0.74 | 11.9 | O 99%; turns O₂ groups |
| 72.0 | A | 0.0003 | 0.187 | 1.32 | 1.32 | 0.73 | 6.2 | O 96%; shifts O₂ groups |
| 77.1 | A | 0.0001 | 0.565 | 3.96 | 3.96 | 0.75 | 16.2 | O 96% |
| 78.9 | A | 0 | 0.250 | 1.75 | 1.75 | 0.75 | 6.9 | O 96%; shifts O₂ groups |
| 81.9 | A | 0.0002 | 0.773 | 5.42 | 5.43 | 0.75 | 19.9 | O 98% |
| 88.8 | A | 0.0019 | 0.566 | 4.05 | 4.05 | 0.72 | 12.8 | O 99% |
| 90.8 | A | 0.0002 | 0.461 | 3.23 | 3.24 | 0.75 | 9.8 | O 98%; turns O₂ groups |
| 92.6 | A | 0.0014 | 0.283 | 2.04 | 2.04 | 0.71 | 6.0 | O 98%; shifts O₂ groups |
| 93.8 | A | 0.0006 | 0.370 | 2.62 | 2.62 | 0.74 | 7.5 | O 99%; shifts O₂ groups |
| 94.9 | A | 0 | 0.0636 | 0.445 | 0.446 | 0.75 | 1.3 | Ti 83%, O 17% |
| 97.6 | A | 0.0004 | 0.499 | 3.51 | 3.51 | 0.74 | 9.3 | O 99% |
| 102.6 | A | 0.0014 | 0.609 | 4.32 | 4.33 | 0.73 | 10.5 | O 99%; turns O₂ groups |
| 110.9 | A | 0 | 0.917 | 6.42 | 6.42 | 0.75 | 13.6 | O 100% |
| 116.1 | A | 0 | 0 | 0 | 0 | 0.75 | 0.0 | Ti 83%, O 17% |
| 116.1 | A | 0 | 0 | 0 | 0 | 0.68 | 0.0 | Ti 83%, O 17% |
| 127.7 | A | 0.0001 | 1.33 | 9.34 | 9.35 | 0.75 | 15.4 | O 100%; turns O₂ groups |
| 141.3 | A | 0 | 0.0001 | 0.0007 | 0.0007 | 0.75 | 0.0 | O 63%, Ti 37% |
| 141.3 | A | 0 | 0 | 0.0002 | 0.0002 | 0.65 | 0.0 | O 64%, Ti 36% |
| 144.4 | A | 0 | 0.0003 | 0.0025 | 0.0025 | 0.70 | 0.0 | Ti 63%, O 37% |
| 144.7 | A | 0 | 0.0003 | 0.0024 | 0.0024 | 0.59 | 0.0 | Ti 63%, O 37% |
| 146.1 | A | 0 | 0 | 0.0003 | 0.0003 | 0.60 | 0.0 | Ti 84%, O 16% |
| 146.1 | A | 0 | 0 | 0.0002 | 0.0002 | 0.72 | 0.0 | Ti 84%, O 16% |
| 176.1 | A | 0 | 0.0021 | 0.0148 | 0.0148 | 0.75 | 0.0 | Ti 69%, O 31% |
| 176.2 | A | 0 | 0.0030 | 0.0209 | 0.0208 | 0.75 | 0.0 | Ti 69%, O 31% |
| 179.3 | A | 0 | 0.840 | 5.88 | 5.87 | 0.75 | 5.4 | O 51%, Ti 49% |
| 181.0 | A | 0 | 0.0018 | 0.0129 | 0.0130 | 0.75 | 0.0 | O 79%, Ti 21% |
| 181.2 | A | 0 | 0.0211 | 0.149 | 0.149 | 0.74 | 0.1 | O 79%, Ti 21% |
| 181.3 | A | 0 | 0.127 | 0.891 | 0.888 | 0.75 | 0.8 | O 76%, Ti 24% |
| 181.3 | A | 0 | 0.0053 | 0.0376 | 0.0373 | 0.74 | 0.0 | O 79%, Ti 21% |
| 222.1 | A | 0 | 0.0011 | 0.0077 | 0.0412 | 0.74 | 0.0 | Ti 59%, O 41% |
| 222.6 | A | 0 | 0.0265 | 0.185 | 0.145 | 0.75 | 0.1 | Ti 65%, O 35% |
| 222.7 | A | 0.0001 | 0.0123 | 0.0893 | 0.0896 | 0.70 | 0.1 | Ti 65%, O 35% |
| 222.9 | A | 0 | 0.0053 | 0.0381 | 0.0375 | 0.71 | 0.0 | Ti 65%, O 35% |
| 224.3 | A | 0 | 0 | 0.0001 | 0.0083 | 0.62 | 0.0 | O 67%, Ti 33% |
| 229.0 | A | 0 | 0.0002 | 0.0016 | 0.0016 | 0.75 | 0.0 | O 93% |
| 229.1 | A | 0 | 0.0001 | 0.0009 | 0.0009 | 0.62 | 0.0 | O 93% |
| 234.5 | A | 0 | 0 | 0.0002 | 0.0002 | 0.64 | 0.0 | O 62%, Ti 38% |
| 234.6 | A | 0 | 0.0002 | 0.0019 | 0.0019 | 0.34 | 0.0 | O 62%, Ti 38% |
| 235.5 | A | 0 | 0.0003 | 0.0024 | 0.0024 | 0.64 | 0.0 | O 70%, Ti 30% |
| 235.7 | A | 0 | 0.0002 | 0.0011 | 0.0011 | 0.71 | 0.0 | O 70%, Ti 30% |
| 247.3 | A | 0 | 0 | 0.0001 | 0.0060 | 0.70 | 0.0 | O 78%, Ti 22% |
| 248.5 | A | 0.0001 | 0.0007 | 0.0082 | 0.0082 | 0.38 | 0.0 | Ti 69%, O 31% |
| 248.5 | A | 0.0001 | 0.0004 | 0.0068 | 0.0067 | 0.24 | 0.0 | Ti 69%, O 31% |
| 251.7 | A | 0.0001 | 0.0027 | 0.0241 | 0.0232 | 0.51 | 0.0 | Ti 62%, O 38% |
| 251.8 | A | 0 | 0.0013 | 0.0114 | 0.0131 | 0.54 | 0.0 | Ti 62%, O 38% |
| 251.9 | A | 0 | 0.0621 | 0.436 | 0.416 | 0.75 | 0.2 | Ti 62%, O 38% |
| 252.2 | A | 0 | 0.0002 | 0.0011 | 0.0182 | 0.75 | 0.0 | Ti 61%, O 39% |
| 256.9 | A | 0 | 15.8 | 110 | 110 | 0.75 | 56.8 | O 54%, Ti 46% |
| 280.4 | A | 2.66 | 7.51 | 172 | 172 | 0.15 | 77.5 | Ti 69%, O 31% |
| 280.6 | A | 0 | 0.0004 | 0.0027 | 0.0067 | 0.72 | 0.0 | Ti 64%, O 36% |
| 280.7 | A | 0.182 | 0.523 | 11.9 | 11.9 | 0.15 | 5.3 | Ti 64%, O 36% |
| 286.5 | A | 0 | 0.0001 | 0.0007 | 0.0007 | 0.54 | 0.0 | Ti 60%, O 40% |
| 286.6 | A | 0 | 0.0003 | 0.0025 | 0.0025 | 0.66 | 0.0 | Ti 60%, O 40% |
| 314.3 | A | 0 | 0 | 0 | 0 | 0.32 | 0.0 | O 99% |
| 314.4 | A | 0 | 0 | 0.0001 | 0.0001 | 0.75 | 0.0 | O 99% |
| 348.7 | A | 0 | 0.0007 | 0.0052 | 0.0054 | 0.74 | 0.0 | O 93% |
| 348.7 | A | 0 | 0.0011 | 0.0081 | 0.0078 | 0.68 | 0.0 | O 93% |
| 349.6 | A | 0 | 0.0020 | 0.0140 | 0.0143 | 0.75 | 0.0 | O 89% |
| 349.6 | A | 0 | 0.0015 | 0.0108 | 0.0106 | 0.75 | 0.0 | O 89% |
| 350.1 | A | 0.0001 | 0.0054 | 0.0413 | 0.0420 | 0.65 | 0.0 | O 90% |
| 350.2 | A | 0 | 0.0011 | 0.0088 | 0.0081 | 0.64 | 0.0 | O 90% |
| 355.5 | A | 0 | 0.0004 | 0.0026 | 0.0026 | 0.70 | 0.0 | O 80%, Ti 20% |
| 355.6 | A | 0 | 0.0008 | 0.0067 | 0.0067 | 0.60 | 0.0 | O 81%, Ti 19% |
| 387.3 | A | 0 | 0.0661 | 0.463 | 0.463 | 0.75 | 0.1 | O 100% |
| 390.5 | A | 0 | 0 | 0.0001 | 0.0001 | 0.68 | 0.0 | O 59%, Ti 41%; stretches Ti–O |
| 390.5 | A | 0 | 0 | 0.0001 | 0.0001 | 0.75 | 0.0 | O 59%, Ti 41%; stretches Ti–O |
| 414.4 | A | 0.0001 | 0.0024 | 0.0200 | 0.0255 | 0.55 | 0.0 | Ti 55%, O 45% |
| 414.5 | A | 0.0012 | 0.0207 | 0.201 | 0.214 | 0.45 | 0.1 | Ti 55%, O 45% |
| 414.5 | A | 0.0015 | 0.0191 | 0.199 | 0.181 | 0.40 | 0.0 | Ti 54%, O 46% |
| 414.5 | A | 0.0010 | 0.0129 | 0.136 | 0.135 | 0.40 | 0.0 | Ti 54%, O 46% |
| 439.3 | A | 0 | 0 | 0 | 0.0427 | 0.69 | 0.0 | O 81%, Ti 19%; stretches Ti–O |
| 443.2 | A | 0.0018 | 0.120 | 0.925 | 0.968 | 0.64 | 0.2 | O 66%, Ti 34% |
| 443.3 | A | 0.0062 | 0.392 | 3.02 | 2.95 | 0.64 | 0.7 | O 66%, Ti 34% |
| 443.3 | A | 0.0094 | 0.598 | 4.61 | 4.59 | 0.64 | 1.1 | O 67%, Ti 33% |
| 443.5 | A | 0.0003 | 0.0168 | 0.130 | 0.131 | 0.63 | 0.0 | O 66%, Ti 34% |
| 447.2 | A | 0.283 | 17.8 | 137 | 137 | 0.64 | 31.2 | O 97% |
| 460.8 | A | 0.0001 | 0.0013 | 0.0116 | 0.0116 | 0.48 | 0.0 | O 50%, Ti 50% |
| 460.8 | A | 0 | 0.0004 | 0.0035 | 0.0036 | 0.45 | 0.0 | O 50%, Ti 50% |
| 478.3 | A | 0 | 0.0003 | 0.0019 | 0.0019 | 0.75 | 0.0 | O 88% |
| 478.3 | A | 0 | 0.0010 | 0.0075 | 0.0075 | 0.62 | 0.0 | O 88% |
| 487.8 | A | 0 | 0.0017 | 0.0122 | 0.0123 | 0.75 | 0.0 | O 91% |
| 487.8 | A | 0 | 0.0020 | 0.0143 | 0.0143 | 0.72 | 0.0 | O 91% |
| 497.5 | A | 0 | 0.0001 | 0.0010 | 0.0041 | 0.75 | 0.0 | O 87%; stretches Ti–O |
| 506.4 | A | 0 | 0.0107 | 0.0751 | 0.0753 | 0.75 | 0.0 | O 84%, Ti 16%; stretches Ti–O |
| 506.4 | A | 0 | 0.0029 | 0.0205 | 0.0206 | 0.75 | 0.0 | O 84%, Ti 16%; stretches Ti–O |
| 507.2 | A | 0 | 48.5 | 339 | 340 | 0.75 | 65.4 | O 83%, Ti 17%; stretches Ti–O |
| 508.2 | A | 0 | 0.0032 | 0.0223 | 0.0223 | 0.75 | 0.0 | O 90%; stretches Ti–O |
| 508.3 | A | 0 | 0.0006 | 0.0042 | 0.0042 | 0.75 | 0.0 | O 90%; stretches Ti–O |
| 580.4 | A | 0 | 0.0001 | 0.0008 | 0.0012 | 0.75 | 0.0 | O 95% |
| 583.3 | A | 0 | 0.0047 | 0.0337 | 0.0297 | 0.73 | 0.0 | O 91%; stretches Ti–O |
| 583.4 | A | 0 | 0.0040 | 0.0284 | 0.0320 | 0.74 | 0.0 | O 91%; stretches Ti–O |
| 583.5 | A | 0 | 0.0021 | 0.0145 | 0.0140 | 0.75 | 0.0 | O 91%; stretches Ti–O |
| 583.6 | A | 0 | 0.0007 | 0.0050 | 0.0054 | 0.72 | 0.0 | O 91%; stretches Ti–O |
| 627.7 | A | 0 | 0.0001 | 0.0005 | 0.0005 | 0.73 | 0.0 | O 97%; stretches Ti–O |
| 627.8 | A | 0 | 0 | 0 | 0 | 0.66 | 0.0 | O 97%; stretches Ti–O |
| 667.0 | A | 0 | 0.0893 | 0.625 | 0.623 | 0.75 | 0.1 | O 68%, Ti 32%; stretches Ti–O |
| 667.1 | A | 0 | 0.0921 | 0.645 | 0.645 | 0.75 | 0.1 | O 68%, Ti 32%; stretches Ti–O |
| 667.3 | A | 0 | 0.0347 | 0.244 | 0.244 | 0.75 | 0.0 | O 68%, Ti 32%; stretches Ti–O |
| 667.4 | A | 0 | 0.0325 | 0.228 | 0.228 | 0.75 | 0.0 | O 68%, Ti 32%; stretches Ti–O |
| 668.4 | A | 0 | 0.0019 | 0.0133 | 0.0133 | 0.73 | 0.0 | O 72%, Ti 28%; stretches Ti–O |
| 668.5 | A | 0 | 0.0008 | 0.0057 | 0.0057 | 0.72 | 0.0 | O 72%, Ti 28%; stretches Ti–O |
| 672.5 | A | 0 | 0.0001 | 0.0011 | 0.0011 | 0.63 | 0.0 | O 73%, Ti 27%; stretches Ti–O |
| 672.7 | A | 0 | 0.0003 | 0.0030 | 0.0030 | 0.34 | 0.0 | O 73%, Ti 27%; stretches Ti–O |
| 674.6 | A | 0 | 0.0013 | 0.0091 | 0.0091 | 0.73 | 0.0 | O 71%, Ti 29%; stretches Ti–O |
| 674.6 | A | 0 | 0.0015 | 0.0114 | 0.0114 | 0.64 | 0.0 | O 71%, Ti 29%; stretches Ti–O |
| 675.7 | A | 0.0001 | 35.3 | 247 | 246 | 0.75 | 32.5 | O 98%; stretches Ti–O |
| 712.8 | A | 0 | 0.0009 | 0.0069 | 0.0165 | 0.63 | 0.0 | O 65%, Ti 35%; stretches Ti–O |
| 718.0 | A | 11.6 | 42.5 | 817 | 818 | 0.18 | 100.0 | O 71%, Ti 29%; stretches Ti–O |
| 736.7 | A | 0 | 0.0007 | 0.0050 | 0.0051 | 0.68 | 0.0 | O 83%, Ti 17%; stretches Ti–O |
| 736.8 | A | 0.0002 | 0.0025 | 0.0265 | 0.0260 | 0.40 | 0.0 | O 83%, Ti 17%; stretches Ti–O |
| 761.2 | A | 0 | 0 | 0.0002 | 0.0002 | 0.65 | 0.0 | O 95%; stretches Ti–O |
| 761.2 | A | 0 | 0 | 0.0004 | 0.0004 | 0.57 | 0.0 | O 95%; stretches Ti–O |
| 800.5 | A | 0.0001 | 0.0020 | 0.0204 | 0.0204 | 0.42 | 0.0 | O 90%; stretches Ti–O |
| 800.5 | A | 0 | 0.0004 | 0.0039 | 0.0039 | 0.47 | 0.0 | O 90%; stretches Ti–O |
| 800.9 | A | 0 | 0.0106 | 0.0741 | 0.0799 | 0.75 | 0.0 | O 90%; stretches Ti–O |
| 800.9 | A | 0 | 0.0113 | 0.0789 | 0.0729 | 0.75 | 0.0 | O 90%; stretches Ti–O |
| 830.6 | A | 0 | 0.0018 | 0.0128 | 0.0129 | 0.75 | 0.0 | O 74%, Ti 26%; stretches Ti–O |
| 830.7 | A | 0 | 0.0019 | 0.0137 | 0.0137 | 0.72 | 0.0 | O 74%, Ti 26%; stretches Ti–O |
| 1604.5 | A | 0.908 | 2.27 | 56.8 | 56.8 | 0.14 | 2.5 | O 100%; stretches O–O |
| 1605.1 | A | 3.87 | 4.38 | 205 | 205 | 0.07 | 8.9 | O 100%; stretches O–O |
| 1605.2 | A | 0.105 | 2.52 | 22.3 | 22.3 | 0.51 | 1.0 | O 100%; stretches O–O |
| 1605.7 | A | 2.60 | 5.32 | 154 | 154 | 0.12 | 6.7 | O 100%; stretches O–O |
| 1606.3 | A | 1.12 | 2.28 | 66.2 | 66.2 | 0.12 | 2.9 | O 100%; stretches O–O |
| 1608.3 | A | 0.212 | 2.88 | 29.7 | 29.7 | 0.41 | 1.3 | O 100%; stretches O–O |

The mode at 3 cm⁻¹ (A) can't be told from zero, as the noise in the force constants is worth up to 5 cm⁻¹ there.

The Raman tensors are static ones, which hold for a laser well below the crystal's electronic transitions. On its k-mesh, r²SCAN+rVV10 gives 2.24 eV for both the gap and the smallest direct gap. The HSE06 run for the field gives a gap of 3.72 eV on its own mesh. The laser's 2.33 eV lies within the range of these gaps, so the light may be absorbed, and the scattering may be resonant or nearly so.

These gaps are only a guide to where absorption starts, since semilocal functionals tend to make gaps too small, a k-mesh can miss the band edges, and excitons are left out. The modes' frequencies and symmetries don't depend on the laser, but the strengths are those of scattering far from resonance, and a spectrum measured with this laser may have different ones.

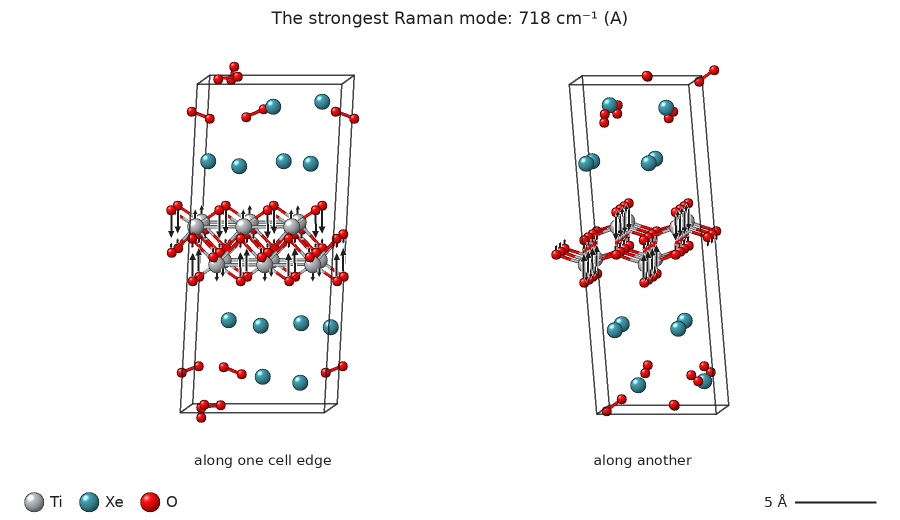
The strongest Raman mode of polymorph S7 of TiXeO3, at 718 cm⁻¹ (A). Its kinetic energy and motion: O 71%, Ti 29%; stretches Ti–O. The arrows give the atoms' displacements, much enlarged and seen along two edges of the cell. Those under 15% of the largest are left out.

With each line a Lorentzian of 6 cm⁻¹, an assumed width, the spectrum's peaks are as follows, in % of the tallest.

| cm⁻¹ | Height |
| --- | --- |
| 17 | 100.0 |
| 49 | 58.6 |
| 54 | 69.6 |
| 62 | 32.7 |
| 70 | 25.1 |
| 78 | 26.8 |
| 81 | 26.4 |
| 91 | 24.6 |
| 102 | 13.8 |
| 111 | 12.6 |
| 128 | 12.0 |
| 180 | 4.7 |
| 224 | 0.8 |
| 257 | 40.5 |
| 280 | 58.3 |
| 348 | 0.3 |
| 387 | 0.3 |
| 415 | 0.4 |
| 447 | 22.4 |
| 507 | 45.5 |
| 583 | 0.2 |
| 676 | 23.0 |
| 718 | 69.6 |
| 800 | 0.1 |
| 1606 | 15.2 |

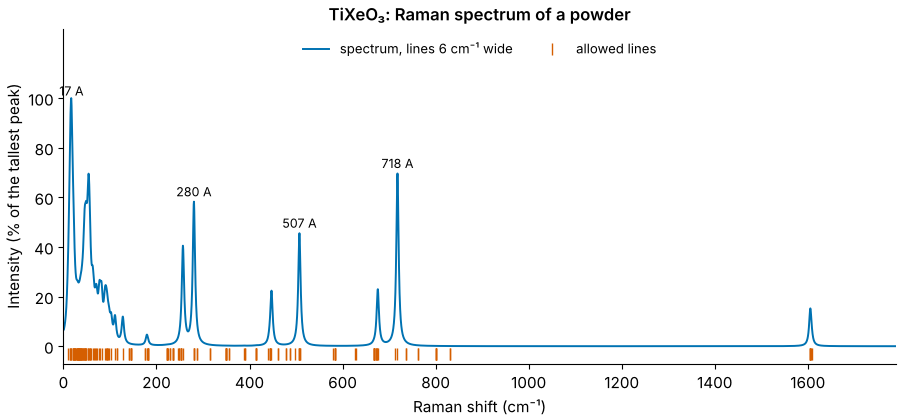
The Stokes Raman spectrum of a powder of polymorph S7 of TiXeO3, for a laser at 532 nm and 300 K, with resonance left out, with an assumed width of 6 cm⁻¹. The ticks mark every real line that symmetry allows.

### Error bars

Strong modes were repeated from a mesh of 3×3×1, which returned:

| cm⁻¹ | Symmetry | Q | At +Q | At −Q |
| --- | --- | --- | --- | --- |
| 718.0 | A | 0.5016 | 2.797626 3.312087 2.259781 0.014726 -0.009542 -0.002430 | 2.796373 3.378832 2.289062 0.015202 -0.009525 -0.002406 |
| 507.2 | A | 0.4624 | 2.794492 3.329395 2.272750 -0.002356 -0.009530 -0.002447 | 2.794496 3.328622 2.273624 0.031901 -0.009512 -0.002399 |

For the mode at 718 cm⁻¹ (A), the tensor above, which is averaged over the symmetry, has a summed square of 62.98 Å⁴/amu. Times (8πQ/V)², with V = 1364.99 Å³, that is 0.005373 for the change in ε∞. The repeat gives 0.005314, which differs by 2%, rounded up. For the mode at 507 cm⁻¹ (A), the tensor above, which is averaged over the symmetry, has a summed square of 32.32 Å⁴/amu. Times (8πQ/V)², with V = 1364.99 Å³, that is 0.002343 for the change in ε∞. The repeat gives 0.002348, which differs by 1%, rounded up. The areas are uncertain by about as much.

The error bars are numerical, and rounded up. They leave out the functional's own error, which is usually the larger, and all effects of temperature.


```
Our DFT code, HSE06 with spin, ε∞ of a frozen mode: 60 atoms (P1 at rest), 2×2×1 k-points, 500 eV, 3.2 min (median of 222 runs) on one NVIDIA GB200 GPU
Our DFT code, HSE06 with spin, ε∞ of a frozen mode, from a finer mesh: 60 atoms (P1 at rest), 3×3×1 k-points, 500 eV, 4.7 min (median of 4 runs) on one NVIDIA GB200 GPU
```

### Limits

The polarisability is the static one. Widths are assumed, and overtones and longitudinal lines are left out.

## Optical properties of TiXeO3 in polymorph S7

It is one ordered structure, in space group P1.

#### Set-up

The cell has 60 atoms, and these vectors in Å, which fix the axes x, y and z and all fractional coordinates: a₁ = (7.4197, 0.0011, 0.0028); a₂ = (0.0039, 8.9718, 0.0059); a₃ = (1.6256, 0.8430, 20.6032). The ground state is that of r²SCAN+rVV10 in VASP, at 600 eV on a 3×2×1 mesh, with 456 valence electrons. No Hubbard U is added. The spins are parallel, as in the relaxation, which need not be the lowest order.

```
       N       E                     dE             d eps       ncg     rms          rms(c)
DAV:   1     0.864838594263E+04    0.86484E+04   -0.20790E+05  5205   0.164E+03
DAV:   2     0.119312593602E+04   -0.74553E+04   -0.70303E+04  8190   0.920E+02
DAV:   3    -0.770672966033E+03   -0.19638E+04   -0.18845E+04  9300   0.580E+02
DAV:   4    -0.104843262986E+04   -0.27776E+03   -0.26788E+03  9240   0.231E+02
DAV:   5    -0.108021465896E+04   -0.31782E+02   -0.30987E+02  9465   0.838E+01
DAV:   6    -0.108486313441E+04   -0.46485E+01   -0.45337E+01  9120   0.236E+01    0.614E+01
DAV:   7    -0.813260257678E+03    0.27160E+03   -0.85607E+01  8730   0.552E+01    0.370E+01
DAV:   8    -0.798661688185E+03    0.14599E+02   -0.31814E+02  9165   0.723E+01    0.416E+01
DAV:   9    -0.787931924801E+03    0.10730E+02   -0.82345E+01  8865   0.704E+01    0.136E+01
DAV:  10    -0.793011983441E+03   -0.50801E+01   -0.31230E+01  9315   0.218E+01    0.172E+01
DAV:  11    -0.786603287476E+03    0.64087E+01   -0.11151E+01  9330   0.208E+01    0.502E+00
DAV:  12    -0.786590848669E+03    0.12439E-01   -0.26871E+00  9450   0.771E+00    0.223E+00
DAV:  13    -0.786639136919E+03   -0.48288E-01   -0.46766E-01  8910   0.281E+00    0.139E+00
DAV:  14    -0.786630930712E+03    0.82062E-02   -0.67773E-02  9405   0.173E+00    0.849E-01
DAV:  15    -0.786616688404E+03    0.14242E-01   -0.68072E-02  9180   0.160E+00    0.503E-01
DAV:  16    -0.786616691866E+03   -0.34620E-05   -0.22350E-02  9000   0.609E-01    0.541E-01
DAV:  17    -0.786610222208E+03    0.64697E-02   -0.87937E-03  9360   0.655E-01    0.135E-01
DAV:  18    -0.786609067561E+03    0.11546E-02   -0.28335E-03  8640   0.226E-01    0.111E-01
DAV:  19    -0.786608800450E+03    0.26711E-03   -0.16192E-03  9225   0.276E-01    0.142E-01
DAV:  20    -0.786608420807E+03    0.37964E-03   -0.57321E-04  8130   0.142E-01    0.721E-02
DAV:  21    -0.786608235320E+03    0.18549E-03   -0.53495E-04  7800   0.893E-02    0.291E-02
DAV:  22    -0.786608188636E+03    0.46684E-04   -0.15352E-04  6090   0.547E-02    0.221E-02
DAV:  23    -0.786608159399E+03    0.29238E-04   -0.50656E-05  4530   0.346E-02    0.193E-02
DAV:  24    -0.786608128171E+03    0.31228E-04   -0.28565E-05  4140   0.308E-02    0.163E-02
DAV:  25    -0.786608103645E+03    0.24526E-04   -0.24864E-05  3840   0.297E-02    0.131E-02
DAV:  26    -0.786608083709E+03    0.19936E-04   -0.49996E-05  4440   0.312E-02    0.988E-03
DAV:  27    -0.786608079531E+03    0.41777E-05   -0.13581E-05  3300   0.248E-02
   1 F= -.78660808E+03 E0= -.78660808E+03  d E =-.415010E-14  mag=    12.0004
```

Its density was then held while many empty bands were found on other meshes. ε₂ is the sum of the squared dipoles of all the vertical transitions at each energy, broadened by Gaussians of 0.1 eV, since tetrahedra need too much memory in so large a cell. This treats electrons and holes as independent, so it has no excitons, no local fields and no transitions that need a phonon. These are the optical run's main settings.

```
ENCUT = 600
NBANDS = 611
ISMEAR = 0
SIGMA = 0.1
ISPIN = 2
METAGGA = R2SCAN
LUSE_VDW = True
BPARAM = 11.95
CPARAM = 0.0093
ICHARG = 11
LOPTICS = True
OMEGAMAX = 120
NEDOS = 12001
CSHIFT = 1e-06
```

#### Convergence

On the 2×2×1 mesh VASP's real part begins with the static tensor:

```
  frequency dependent      REAL DIELECTRIC FUNCTION (independent particle, no local field effects) density-density
     E(ev)        X           Y           Z
    0.000000    3.079324    3.655281    2.841066
```

On the 3×3×1 mesh VASP's real part begins with the static tensor:

```
  frequency dependent      REAL DIELECTRIC FUNCTION (independent particle, no local field effects) density-density
     E(ev)        X           Y           Z
    0.000000    3.061024    3.652150    2.841806
```

| Mesh | Distinct points | Bands | Complete to (eV) | Least direct gap (eV) | ε₁(0) along x | Along y | Along z | Mean |
| --- | --- | --- | --- | --- | --- | --- | --- | --- |
| 2×2×1 | 4 | 660 | 25.78 | 2.236 | 3.079 | 3.655 | 2.841 | 3.192 |
| 3×3×1 | 5 | 660 | 25.82 | 2.236 | 3.061 | 3.652 | 2.842 | 3.185 |

A run is complete up to its top band's lowest level, measured from the valence top. VASP rounds the number of bands up to suit its processors, so two meshes can have unlike numbers. The finer mesh is the one used from here on. As a check, the static limit was also summed directly from the dipoles at the mesh's points, as ε = 1 + (8π e²/V) Σ w r²/ΔE, where r² is the squared dipole as a mean over x, y and z, with e² = 14.400 eV Å, V = 1371.43 Å³ and w each point's weight with its spins. That gives 3.185, against 3.185 from VASP. Up to 23 eV, where both runs are complete, this sum is 3.116 on the coarser mesh and 3.109 on the finer. The table shows how this sum and the oscillator strengths build up with the transitions' energy.

| Up to (eV) | ε₁(0) so far | Electrons' worth of strength |
| --- | --- | --- |
| 3 | 1.000 | 0.00 |
| 4 | 1.035 | 0.49 |
| 5 | 1.288 | 5.76 |
| 6 | 1.614 | 15.38 |
| 7 | 1.752 | 21.15 |
| 8 | 1.947 | 32.28 |
| 9 | 2.169 | 48.10 |
| 10 | 2.390 | 68.07 |
| 12 | 2.701 | 104.78 |
| 14 | 2.847 | 128.92 |
| 16 | 2.936 | 148.98 |
| 18 | 3.002 | 167.88 |
| 20 | 3.054 | 186.37 |
| 22 | 3.093 | 203.52 |
| 24 | 3.120 | 217.46 |
| 26 | 3.138 | 228.83 |
| 28 | 3.150 | 237.27 |
| 30 | 3.155 | 241.25 |
| all | 3.185 | 286.39 |

A complete set of bands would give about the cell's 456 electrons, so 170 are missing, all in transitions above 25.82 eV. One electron's strength at the energy ΔE adds (4π e² ħ²/mV)/ΔE² = 1.01 eV²/ΔE² to the static permittivity. So the permittivity here is too low, by at most 170 × 1.01/25.82² = 0.26, and by less as far as those transitions lie higher.

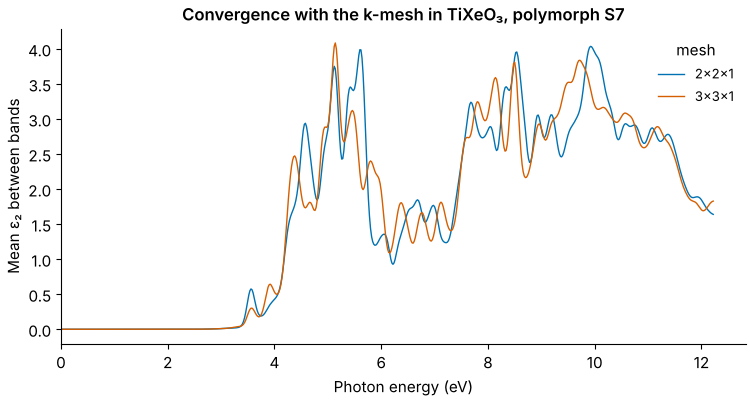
The mean ε₂ of transitions between bands on each k-mesh, as calculated, with no shift and no further smoothing.

#### The gap

The band edges were sought on the finer mesh and in a further run at the held density, at Γ and at the band edges' own points. These are VASP's levels in eV round the gap, where the edges and the least direct gap lie.

```
 spin component 1
 k-point     1 :       0.0000    0.0000    0.0000
  band No.  band energies     occupation
    233      -1.1345      1.00000
    234      -1.1030      1.00000
    235       1.1325      0.00000
    236       1.3401      0.00000
```

So r²SCAN+rVV10 has the valence top at Γ, spin 1 and the conduction bottom at Γ, spin 1, and its gap is 1.1325 − (-1.1030) = 2.236 eV. The least direct gap is 2.236 eV, at Γ, spin 1.

A semilocal functional tends to make gaps too narrow, so the levels were calculated again in the hybrid HSE06. A gap needs fewer k-points than a spectrum does. It was run at 500 eV on a 2×2×1 mesh, with the band edges' own points added at no weight where the mesh lacks them. r²SCAN was run first with the same settings and no rVV10, to give the starting orbitals and a gap to compare with.

```
 spin component 1
 k-point     1 :       0.0000    0.0000    0.0000
  band No.  band energies     occupation
    233      -1.1429      1.00000
    234      -1.1115      1.00000
    235       1.1399      0.00000
    236       1.3509      0.00000
 k-point     2 :       0.5000    0.0000    0.0000
  band No.  band energies     occupation
    233      -1.1454      1.00000
    234      -1.1263      1.00000
    235       1.5041      0.00000
    236       1.5069      0.00000
 k-point     3 :       0.0000    0.5000    0.0000
  band No.  band energies     occupation
    233      -1.1325      1.00000
    234      -1.1121      1.00000
    235       1.1471      0.00000
    236       1.1483      0.00000
 k-point     4 :       0.5000    0.5000    0.0000
  band No.  band energies     occupation
    233      -1.1444      1.00000
    234      -1.1190      1.00000
    235       1.5172      0.00000
    236       1.5177      0.00000
 spin component 2
 k-point     1 :       0.0000    0.0000    0.0000
  band No.  band energies     occupation
    221      -1.7018      1.00000
    222      -1.6959      1.00000
    223       1.1399      0.00000
    224       1.3508      0.00000
 k-point     2 :       0.5000    0.0000    0.0000
  band No.  band energies     occupation
    221      -1.8940      1.00000
    222      -1.8432      1.00000
    223       1.5041      0.00000
    224       1.5069      0.00000
 k-point     3 :       0.0000    0.5000    0.0000
  band No.  band energies     occupation
    221      -1.8136      1.00000
    222      -1.7853      1.00000
    223       1.1472      0.00000
    224       1.1483      0.00000
 k-point     4 :       0.5000    0.5000    0.0000
  band No.  band energies     occupation
    221      -1.8998      1.00000
    222      -1.8444      1.00000
    223       1.5172      0.00000
    224       1.5176      0.00000
```

Its gap is 1.1399 − (-1.1115) = 2.251 eV, and its least direct gap among these few points 2.251 eV. The hybrid then took these settings and cycles.

```
ENCUT = 500
NBANDS = 285
ISPIN = 2
GGA = PE
LHFCALC = True
HFSCREEN = 0.20787
PRECFOCK = Fast
```

```
       N       E                     dE             d eps       ncg     rms          rms(c)
DAV:   1    -0.508132168817E+03   -0.50813E+03   -0.11257E+01  6990   0.205E+01    0.726E+00
DAV:   2    -0.507988889320E+03    0.14328E+00   -0.74127E-01  8310   0.474E+00    0.556E+00
DAV:   3    -0.507913057099E+03    0.75832E-01   -0.28906E-01  8595   0.291E+00    0.427E+00
DAV:   4    -0.507908349401E+03    0.47077E-02   -0.48423E-02  8400   0.118E+00    0.322E+00
DAV:   5    -0.507894392291E+03    0.13957E-01   -0.20392E-02  7395   0.591E-01    0.235E+00
DAV:   6    -0.507890810207E+03    0.35821E-02   -0.10702E-02  6240   0.374E-01    0.172E+00
DAV:   7    -0.507889340447E+03    0.14698E-02   -0.23272E-03  4155   0.285E-01    0.129E+00
DAV:   8    -0.507888461653E+03    0.87879E-03   -0.18132E-03  3990   0.231E-01    0.960E-01
DAV:   9    -0.507888062544E+03    0.39911E-03   -0.10271E-03  3135   0.238E-01
   1 F= -.50788806E+03 E0= -.50788806E+03  d E =-.121441E-50  mag=    12.0000
```

These are its levels at every point that was run.

```
 spin component 1
 k-point     1 :       0.0000    0.0000    0.0000
  band No.  band energies     occupation
    233      -2.1285      1.00000
    234      -2.1239      1.00000
    235       1.6670      0.00000
    236       1.8986      0.00000
 k-point     2 :       0.5000    0.0000    0.0000
  band No.  band energies     occupation
    233      -2.1859      1.00000
    234      -2.1743      1.00000
    235       2.0899      0.00000
    236       2.0928      0.00000
 k-point     3 :       0.0000    0.5000    0.0000
  band No.  band energies     occupation
    233      -2.1720      1.00000
    234      -2.1514      1.00000
    235       1.6804      0.00000
    236       1.6817      0.00000
 k-point     4 :       0.5000    0.5000    0.0000
  band No.  band energies     occupation
    233      -2.1794      1.00000
    234      -2.1652      1.00000
    235       2.0680      0.00000
    236       2.0685      0.00000
 spin component 2
 k-point     1 :       0.0000    0.0000    0.0000
  band No.  band energies     occupation
    221      -2.1577      1.00000
    222      -2.1518      1.00000
    223       1.6670      0.00000
    224       1.8985      0.00000
 k-point     2 :       0.5000    0.0000    0.0000
  band No.  band energies     occupation
    221      -2.3660      1.00000
    222      -2.3165      1.00000
    223       2.0899      0.00000
    224       2.0927      0.00000
 k-point     3 :       0.0000    0.5000    0.0000
  band No.  band energies     occupation
    221      -2.2776      1.00000
    222      -2.2497      1.00000
    223       1.6804      0.00000
    224       1.6817      0.00000
 k-point     4 :       0.5000    0.5000    0.0000
  band No.  band energies     occupation
    221      -2.3733      1.00000
    222      -2.3185      1.00000
    223       2.0680      0.00000
    224       2.0685      0.00000
```

The valence top lies at Γ in spin 1 and the conduction bottom at Γ in spin 1, so the gap is 1.6670 − (-2.1239) = 3.791 eV. Among these points the least direct gap is 3.791 eV, at Γ. At the same settings the hybrid thus changes the gap by +1.540 eV. Those settings, with no rVV10, a lower cutoff and fewer points, take the gap from r²SCAN+rVV10's 2.236 to 2.251 eV, which no error bar here covers. Against the gap of the spectrum's own bands, HSE06's lies 3.7909 − 2.2355 = 1.5554 eV higher. Moving all their empty levels up by that puts their least direct gap at 2.236 + 1.555 = 3.79 eV.

These are the gaps within each spin, from the levels of those two runs.

| Spin | r²SCAN (eV) | HSE06 (eV) | Change |
| --- | --- | --- | --- |
| 1 | 2.251 | 3.791 | +1.540 |
| 2 | 2.835 | 3.819 | +0.984 |

So one shift doesn't suit every transition. The table of error bars also has the values with all of them moved by 0.984 eV, which shows what that could do to the permittivity and index, and doesn't apply to the edge.

For an error bar both were run again on a 2×1×1 mesh. First r²SCAN, then HSE06:

```
 spin component 1
 k-point     1 :       0.0000    0.0000    0.0000
  band No.  band energies     occupation
    233      -1.1503      1.00000
    234      -1.1179      1.00000
    235       1.1623      0.00000
    236       1.3677      0.00000
```

```
 spin component 1
 k-point     1 :       0.0000    0.0000    0.0000
  band No.  band energies     occupation
    233      -2.1222      1.00000
    234      -2.1195      1.00000
    235       1.6914      0.00000
    236       1.9197      0.00000
```

Here the gaps are 1.1623 − (-1.1179) = 2.280 eV and 1.6914 − (-2.1195) = 3.811 eV, so the hybrid's change is +1.531 eV. HSE06's gaps on the two meshes differ by |3.7909 − 3.8109| = 0.0200 eV.

Spin–orbit coupling was left out, since no p, d or f shell of arsenic or a heavier element makes up 5% of either band edge.

#### Which transitions are allowed

A transition's oscillator strength along an axis is f = ΔE |r|² / (ħ²/2m), with r the dipole between its two states, read from VASP's file WAVEDER. It is added up over degenerate levels, for one spin. ħ²/2m is 3.810 eV Å². Here and below, physical constants are CODATA's. V1 is the highest filled band and C1 the lowest empty one. Here a transition counts as allowed if f reaches 0.05 along some axis, as forbidden if it stays under 0.001, and as weak in between. These are the lowest at the points of the further run, among those from at most the 11 highest filled bands to at most the 7 lowest empty ones, with r²SCAN+rVV10's own energies.

At Γ:

| ΔE (eV) | Spin | From | To | r² along x, y, z (Å²) | f along x | f along y | f along z | Kind |
| --- | --- | --- | --- | --- | --- | --- | --- | --- |
| 2.236 | 1 | V1 (O p 95%) | C1 (Ti d 98%) | 0.0000, 0.0000, 0.0000 | 0.0000 | 0.0000 | 0.0000 | forbidden |
| 2.267 | 1 | V2 (O p 96%) | C1 (Ti d 98%) | 0.0000, 0.0000, 0.0000 | 0.0000 | 0.0000 | 0.0000 | forbidden |
| 2.283 | 1 | V3 (O p 94%) | C1 (Ti d 98%) | 0.0000, 0.0000, 0.0000 | 0.0000 | 0.0000 | 0.0000 | forbidden |
| 2.308 | 1 | V4 (O p 95%) | C1 (Ti d 98%) | 0.0000, 0.0000, 0.0000 | 0.0000 | 0.0000 | 0.0000 | forbidden |
| 2.320 | 1 | V5 (O p 94%) | C1 (Ti d 98%) | 0.0000, 0.0000, 0.0000 | 0.0000 | 0.0000 | 0.0000 | forbidden |
| 2.342 | 1 | V6 (O p 96%) | C1 (Ti d 98%) | 0.0000, 0.0000, 0.0000 | 0.0000 | 0.0000 | 0.0000 | forbidden |
| 2.349 | 1 | V7 (O p 93%) | C1 (Ti d 98%) | 0.0000, 0.0000, 0.0000 | 0.0000 | 0.0000 | 0.0000 | forbidden |
| 2.370 | 1 | V8 (O p 94%) | C1 (Ti d 98%) | 0.0000, 0.0000, 0.0000 | 0.0000 | 0.0000 | 0.0000 | forbidden |
| 2.401 | 1 | V9 (O p 94%) | C1 (Ti d 98%) | 0.0000, 0.0000, 0.0000 | 0.0000 | 0.0000 | 0.0000 | forbidden |
| 2.442 | 1 | V10 (O p 94%) | C1 (Ti d 98%) | 0.0000, 0.0000, 0.0000 | 0.0000 | 0.0000 | 0.0000 | forbidden |
| 2.444 | 1 | V1 (O p 95%) | C2+3+4+5 (Ti d 91%) | 0.0000, 0.0000, 0.0003 | 0.0000 | 0.0000 | 0.0002 | forbidden |
| 2.464 | 1 | V11 (O p 92%) | C1 (Ti d 98%) | 0.0000, 0.0000, 0.0000 | 0.0000 | 0.0000 | 0.0000 | forbidden |

The lowest transition, at Γ, goes from O p 95% to Ti d 98%. It is forbidden. None of the transitions listed is allowed.

#### The spectrum

These are rows of VASP's imaginary part, every 0.1 eV and then every 0.5, on the 3×3×1 mesh, from just under the gap, before any shift.

```
  frequency dependent IMAGINARY DIELECTRIC FUNCTION (independent particle, no local field effects) density-density
     E(ev)      X         Y         Z
    2.000000    0.000000    0.000000    0.000000
    2.100000    0.000001    0.000002    0.000009
    2.200000    0.000027    0.000028    0.000131
    2.300000    0.000143    0.000121    0.000498
    2.400000    0.000297    0.000207    0.001318
    2.500000    0.000428    0.000400    0.002626
    2.600000    0.000450    0.000883    0.003310
    2.700000    0.000374    0.001716    0.002868
    2.800000    0.000627    0.005511    0.002717
    2.900000    0.001709    0.010683    0.005753
    3.000000    0.002971    0.009425    0.011589
    3.100000    0.005364    0.010025    0.022698
    3.200000    0.011192    0.020768    0.037096
    3.300000    0.021268    0.037621    0.047222
    3.400000    0.079692    0.051017    0.050145
    3.500000    0.503585    0.089937    0.065280
    3.600000    0.571352    0.164207    0.101557
    3.700000    0.179504    0.227429    0.121158
    3.800000    0.500308    0.367917    0.158648
    3.900000    1.067264    0.586704    0.244151
    4.000000    0.517656    0.679452    0.346966
    4.100000    0.437322    0.839926    0.425896
    4.200000    1.477044    1.683207    0.485217
    4.300000    2.731552    3.370927    0.518854
    4.400000    2.860044    3.855497    0.581246
    4.500000    2.016645    3.060314    0.767148
    4.600000    1.612631    2.784076    0.795079
    4.700000    1.228623    3.381454    0.743766
    4.800000    1.113160    3.395453    1.059207
    4.900000    1.647685    4.869119    1.655508
    5.000000    1.227195    6.077985    1.402370
    5.100000    1.150066    9.061232    1.528965
    5.200000    1.343008    7.690776    1.522192
    5.300000    1.513479    5.239076    1.228692
    5.400000    1.929857    5.869250    1.120404
    5.500000    2.733297    5.346483    1.068114
    5.600000    3.163155    2.567989    1.053677
    5.700000    3.451942    1.865670    0.951758
    5.800000    2.989734    2.856685    1.286426
    5.900000    2.229907    3.006947    1.424836
    6.000000    1.845889    2.781894    1.259816
    6.100000    1.050777    1.677029    0.968976
    6.200000    1.010813    1.524863    0.945618
    6.300000    1.996091    1.699185    1.165190
    6.400000    2.414862    1.320006    1.592954
    6.500000    1.428887    1.430019    1.528359
    6.600000    0.955284    1.202447    1.551528
    6.700000    1.109444    1.831335    1.711911
    6.800000    1.224339    1.960978    1.598080
    6.900000    0.971309    1.696078    1.198710
    7.000000    1.444870    2.060804    0.672071
    7.100000    2.439915    1.904532    1.037249
    7.200000    1.996200    1.248166    1.658537
    7.300000    1.649917    1.004303    1.569097
    7.400000    2.041079    1.404460    1.428409
    7.500000    2.723730    2.518574    1.850967
    7.600000    2.617422    3.247740    2.363204
    7.700000    2.260953    3.608406    2.626610
    7.800000    2.792196    4.147581    2.805028
    7.900000    2.554146    3.566326    3.034114
    8.000000    1.988673    3.843636    3.313127
    8.100000    2.026840    4.465501    3.976207
    8.200000    2.052376    4.412177    3.701748
    8.300000    2.425078    2.647198    2.750132
    8.400000    3.064961    3.034777    2.884642
    8.500000    2.997039    4.598128    3.822594
    8.600000    2.074527    3.364029    2.731792
    8.700000    1.947392    2.615137    1.923314
    8.800000    1.938755    3.196283    1.925015
    8.900000    2.197224    3.526298    2.784824
    9.000000    2.822677    2.634990    3.076966
    9.100000    2.575266    2.262056    3.285086
    9.200000    2.610290    2.520429    3.758225
    9.300000    3.299133    2.700470    3.152831
    9.400000    3.651939    3.217847    3.073542
    9.500000    3.390653    3.903616    3.274517
    9.600000    3.379996    4.246739    3.091961
    9.700000    3.893165    4.528263    3.075939
    9.800000    3.762880    4.177309    3.324216
    9.900000    3.454788    3.428230    3.610542
   10.000000    3.265510    2.639742    3.659024
   10.100000    3.079842    2.475657    3.873948
   10.200000    3.046033    2.556688    3.829984
   10.300000    3.142752    2.281369    3.669289
   10.400000    2.980577    2.232833    3.668482
   10.500000    2.969008    2.466062    3.653597
   10.600000    3.094638    2.704531    3.417701
   10.700000    2.960091    2.826191    3.245454
   10.800000    2.674022    2.638314    2.982778
   10.900000    2.460737    2.739672    2.563095
   11.000000    2.473783    2.770170    2.697189
   11.100000    2.835604    2.821251    2.821739
   11.200000    3.115189    2.838927    2.694090
   11.300000    2.990490    2.688984    2.524539
   11.400000    2.942072    2.585640    2.358643
   11.500000    2.763366    2.389231    2.188593
   11.600000    2.344353    2.118640    2.061328
   11.700000    2.052835    1.870811    1.959892
   11.800000    1.878822    1.750618    1.913322
   11.900000    1.817887    1.770167    1.821677
   12.000000    1.686885    1.744777    1.666534
   12.100000    1.892243    1.623020    1.660170
   12.200000    2.018086    1.578346    1.888816
   12.500000    1.592174    1.665223    1.958054
   13.000000    1.393300    1.395966    1.740823
   13.500000    1.158099    1.094260    1.286895
   14.000000    1.123188    1.130288    1.021161
   14.500000    1.016226    1.072672    0.947900
   15.000000    1.033927    1.043628    0.905895
   15.500000    1.557504    1.179560    1.314417
   16.000000    0.878202    0.956436    0.852273
   16.500000    0.949824    0.903216    0.858375
   17.000000    0.858149    1.026367    0.775801
   17.500000    0.868565    0.893310    0.748857
   18.000000    0.833200    0.806995    0.676638
   18.500000    0.780565    0.815926    0.689016
   19.000000    0.805099    0.905418    0.741851
   19.500000    0.711368    0.850422    0.758571
   20.000000    0.639932    0.747347    0.659830
   20.500000    0.622048    0.666316    0.633864
   21.000000    0.630325    0.687094    0.818286
   21.500000    0.687641    0.506802    0.607404
   22.000000    0.685873    0.496073    0.570090
   22.500000    0.550235    0.544253    0.556536
   23.000000    0.456093    0.440515    0.441548
```

Every transition under 30 eV was moved up by the 1.555 eV that brings the gap to HSE06's, with its dipole kept, and ε₁ was found again. That takes the mean static permittivity from 3.18 to 2.83, with principal values from 2.57 to 3.20.

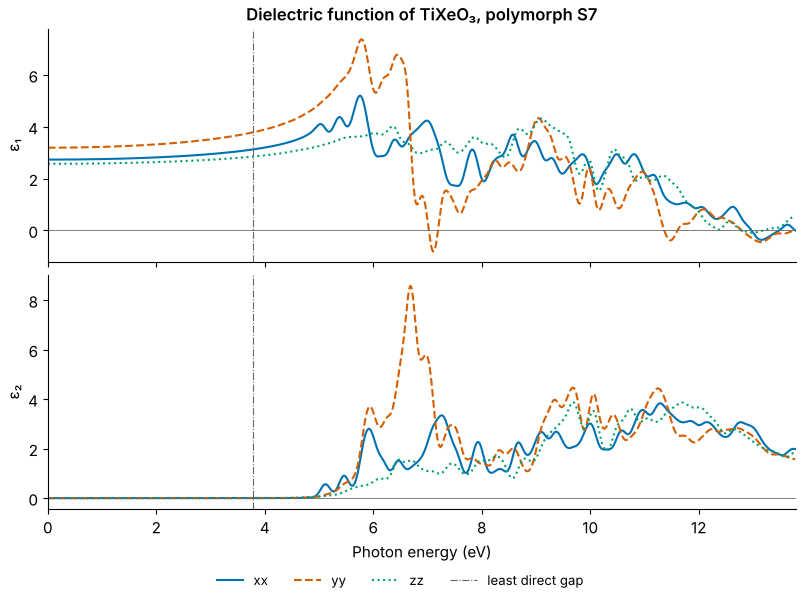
The real (top) and imaginary (bottom) diagonal parts of the dielectric tensor from independent transitions in r²SCAN+rVV10, moved up by 1.56 eV to HSE06's gap, smoothed by 0.05 eV.

The table gives the tensor that results, in the axes above, each value as a mean over 0.02 eV. The complex index is n + ik = √ε, the absorption coefficient is α = 4πk/λ, and the reflectance face on is |(√ε − 1)/(√ε + 1)|². In the table n, k and α are those of the mean of the tensor's diagonal, and R is the mean over its three principal polarisations.

| Energy (eV) | ε₁ xx | ε₁ yy | ε₁ zz | ε₁ xy | ε₁ xz | ε₁ yz | ε₂ xx | ε₂ yy | ε₂ zz | ε₂ xy | ε₂ xz | ε₂ yz | n | k | α (1/µm) | R (%) |
| --- | --- | --- | --- | --- | --- | --- | --- | --- | --- | --- | --- | --- | --- | --- | --- | --- |
| 0.0 | 2.73 | 3.19 | 2.57 | 0.03 | -0.01 | 0.00 | 0.00 | 0.00 | 0.00 | 0.00 | 0.00 | 0.00 | 1.683 | 0.000 | 0.00 | 6.5 |
| 0.5 | 2.74 | 3.20 | 2.58 | 0.03 | -0.01 | 0.00 | 0.00 | 0.00 | 0.00 | 0.00 | 0.00 | 0.00 | 1.685 | 0.000 | 0.00 | 6.5 |
| 1.0 | 2.75 | 3.22 | 2.59 | 0.03 | -0.01 | 0.00 | 0.00 | 0.00 | 0.00 | 0.00 | 0.00 | 0.00 | 1.690 | 0.000 | 0.00 | 6.6 |
| 1.5 | 2.78 | 3.26 | 2.61 | 0.03 | -0.01 | 0.00 | 0.00 | 0.00 | 0.00 | 0.00 | 0.00 | 0.00 | 1.698 | 0.000 | 0.00 | 6.7 |
| 2.0 | 2.82 | 3.32 | 2.64 | 0.04 | -0.01 | 0.00 | 0.00 | 0.00 | 0.00 | 0.00 | 0.00 | 0.00 | 1.710 | 0.000 | 0.00 | 6.9 |
| 2.5 | 2.87 | 3.40 | 2.68 | 0.04 | -0.01 | 0.00 | 0.00 | 0.00 | 0.00 | 0.00 | 0.00 | 0.00 | 1.727 | 0.000 | 0.00 | 7.1 |
| 2.8 | 2.91 | 3.47 | 2.71 | 0.04 | -0.01 | 0.00 | 0.00 | 0.00 | 0.00 | 0.00 | 0.00 | 0.00 | 1.740 | 0.000 | 0.00 | 7.3 |
| 2.9 | 2.93 | 3.49 | 2.72 | 0.04 | -0.01 | 0.00 | 0.00 | 0.00 | 0.00 | 0.00 | 0.00 | 0.00 | 1.745 | 0.000 | 0.00 | 7.3 |
| 3.0 | 2.95 | 3.52 | 2.73 | 0.04 | -0.01 | 0.00 | 0.00 | 0.00 | 0.00 | 0.00 | 0.00 | 0.00 | 1.750 | 0.000 | 0.00 | 7.4 |
| 3.1 | 2.96 | 3.54 | 2.74 | 0.04 | -0.01 | 0.00 | 0.00 | 0.00 | 0.00 | 0.00 | 0.00 | 0.00 | 1.756 | 0.000 | 0.00 | 7.5 |
| 3.2 | 2.98 | 3.57 | 2.75 | 0.04 | -0.02 | 0.00 | 0.00 | 0.00 | 0.00 | 0.00 | 0.00 | 0.00 | 1.762 | 0.000 | 0.00 | 7.6 |
| 3.3 | 3.00 | 3.60 | 2.77 | 0.04 | -0.02 | 0.00 | 0.00 | 0.00 | 0.00 | 0.00 | 0.00 | 0.00 | 1.768 | 0.000 | 0.00 | 7.7 |
| 3.4 | 3.03 | 3.64 | 2.78 | 0.04 | -0.02 | 0.00 | 0.00 | 0.00 | 0.00 | 0.00 | 0.00 | 0.00 | 1.774 | 0.000 | 0.00 | 7.8 |
| 3.5 | 3.05 | 3.67 | 2.80 | 0.04 | -0.02 | 0.00 | 0.00 | 0.00 | 0.00 | 0.00 | 0.00 | 0.00 | 1.781 | 0.000 | 0.00 | 7.9 |
| 3.6 | 3.07 | 3.71 | 2.82 | 0.04 | -0.02 | 0.00 | 0.00 | 0.00 | 0.00 | 0.00 | 0.00 | 0.00 | 1.789 | 0.000 | 0.00 | 8.0 |
| 3.7 | 3.10 | 3.75 | 2.84 | 0.04 | -0.02 | 0.00 | 0.00 | 0.00 | 0.00 | 0.00 | 0.00 | 0.00 | 1.797 | 0.000 | 0.00 | 8.1 |
| 3.8 | 3.13 | 3.79 | 2.86 | 0.04 | -0.02 | 0.00 | 0.00 | 0.00 | 0.00 | 0.00 | 0.00 | 0.00 | 1.806 | 0.000 | 0.00 | 8.2 |
| 3.9 | 3.16 | 3.84 | 2.88 | 0.04 | -0.02 | 0.00 | 0.00 | 0.00 | 0.00 | 0.00 | 0.00 | 0.00 | 1.815 | 0.000 | 0.00 | 8.3 |
| 4.0 | 3.20 | 3.89 | 2.90 | 0.04 | -0.02 | 0.00 | 0.00 | 0.00 | 0.00 | 0.00 | 0.00 | 0.00 | 1.825 | 0.000 | 0.01 | 8.5 |
| 4.1 | 3.24 | 3.95 | 2.92 | 0.04 | -0.02 | 0.00 | 0.00 | 0.00 | 0.00 | 0.00 | 0.00 | 0.00 | 1.836 | 0.000 | 0.02 | 8.6 |
| 4.2 | 3.28 | 4.01 | 2.95 | 0.04 | -0.02 | 0.00 | 0.00 | 0.00 | 0.00 | 0.00 | 0.00 | 0.00 | 1.847 | 0.000 | 0.02 | 8.8 |
| 4.3 | 3.32 | 4.08 | 2.98 | 0.04 | -0.02 | 0.00 | 0.00 | 0.00 | 0.00 | 0.00 | 0.00 | 0.00 | 1.860 | 0.001 | 0.02 | 9.0 |
| 4.4 | 3.38 | 4.16 | 3.01 | 0.05 | -0.02 | 0.00 | 0.00 | 0.01 | 0.00 | 0.00 | 0.00 | 0.00 | 1.875 | 0.001 | 0.05 | 9.2 |
| 4.5 | 3.44 | 4.24 | 3.05 | 0.05 | -0.02 | 0.00 | 0.00 | 0.01 | 0.01 | 0.00 | 0.00 | 0.00 | 1.890 | 0.002 | 0.09 | 9.4 |
| 4.6 | 3.51 | 4.33 | 3.09 | 0.05 | -0.02 | 0.00 | 0.00 | 0.01 | 0.02 | 0.00 | 0.00 | 0.00 | 1.908 | 0.002 | 0.11 | 9.7 |
| 4.7 | 3.59 | 4.44 | 3.13 | 0.05 | -0.02 | 0.00 | 0.01 | 0.01 | 0.03 | 0.00 | 0.00 | 0.00 | 1.929 | 0.004 | 0.21 | 10.0 |
| 4.8 | 3.70 | 4.56 | 3.16 | 0.05 | -0.02 | 0.00 | 0.02 | 0.03 | 0.04 | 0.00 | 0.00 | 0.00 | 1.952 | 0.007 | 0.36 | 10.3 |
| 4.9 | 3.86 | 4.70 | 3.20 | 0.05 | -0.02 | 0.00 | 0.03 | 0.04 | 0.05 | 0.00 | 0.00 | 0.00 | 1.979 | 0.010 | 0.51 | 10.7 |
| 5.0 | 4.14 | 4.86 | 3.26 | 0.05 | -0.02 | 0.00 | 0.19 | 0.06 | 0.05 | 0.00 | 0.00 | 0.00 | 2.022 | 0.026 | 1.29 | 11.3 |
| 5.1 | 4.01 | 5.06 | 3.32 | 0.06 | -0.02 | 0.00 | 0.66 | 0.12 | 0.08 | 0.00 | 0.00 | 0.00 | 2.034 | 0.071 | 3.65 | 11.6 |
| 5.2 | 3.71 | 5.25 | 3.37 | 0.06 | -0.02 | 0.00 | 0.38 | 0.19 | 0.11 | 0.00 | 0.00 | 0.00 | 2.028 | 0.056 | 2.96 | 11.4 |
| 5.3 | 4.18 | 5.50 | 3.44 | 0.07 | -0.02 | 0.00 | 0.20 | 0.27 | 0.13 | 0.00 | 0.00 | 0.00 | 2.092 | 0.048 | 2.57 | 12.3 |
| 5.4 | 4.49 | 5.76 | 3.53 | 0.07 | -0.02 | 0.01 | 0.80 | 0.47 | 0.19 | 0.01 | 0.00 | 0.00 | 2.147 | 0.114 | 6.22 | 13.2 |
| 5.5 | 3.91 | 5.94 | 3.59 | 0.08 | -0.01 | 0.01 | 0.94 | 0.64 | 0.29 | 0.02 | 0.00 | 0.01 | 2.122 | 0.146 | 8.17 | 12.9 |
| 5.6 | 4.22 | 6.31 | 3.61 | 0.06 | -0.02 | 0.00 | 0.39 | 0.73 | 0.39 | 0.04 | 0.01 | 0.02 | 2.174 | 0.115 | 6.53 | 13.5 |
| 5.7 | 5.12 | 7.03 | 3.62 | 0.05 | -0.03 | -0.01 | 0.75 | 1.08 | 0.46 | 0.04 | 0.00 | 0.01 | 2.299 | 0.165 | 9.56 | 15.3 |
| 5.8 | 5.24 | 7.57 | 3.63 | 0.05 | -0.02 | -0.02 | 2.11 | 2.45 | 0.50 | 0.03 | 0.00 | 0.01 | 2.368 | 0.356 | 20.95 | 16.9 |
| 5.9 | 4.14 | 6.57 | 3.68 | 0.05 | -0.03 | -0.01 | 2.93 | 3.81 | 0.53 | 0.02 | 0.01 | 0.00 | 2.255 | 0.537 | 32.12 | 17.0 |
| 6.0 | 2.97 | 5.27 | 3.78 | 0.05 | -0.04 | 0.00 | 2.55 | 3.56 | 0.65 | 0.02 | 0.00 | 0.00 | 2.073 | 0.544 | 33.07 | 15.1 |
| 6.1 | 2.85 | 5.40 | 3.72 | 0.04 | -0.03 | -0.01 | 1.77 | 2.73 | 0.81 | 0.03 | -0.02 | 0.00 | 2.043 | 0.433 | 26.79 | 13.5 |
| 6.2 | 2.84 | 6.02 | 3.70 | 0.05 | -0.02 | -0.01 | 1.53 | 3.12 | 0.76 | 0.01 | 0.00 | 0.00 | 2.091 | 0.431 | 27.06 | 13.8 |
| 6.3 | 3.13 | 5.94 | 3.95 | 0.05 | -0.03 | -0.01 | 0.99 | 3.29 | 0.81 | 0.02 | 0.00 | 0.00 | 2.122 | 0.401 | 25.58 | 13.9 |
| 6.4 | 3.66 | 6.87 | 4.08 | 0.05 | -0.02 | 0.00 | 1.41 | 3.93 | 1.38 | 0.03 | -0.01 | -0.01 | 2.262 | 0.495 | 32.11 | 16.3 |
| 6.5 | 3.17 | 6.63 | 3.46 | 0.03 | -0.02 | 0.01 | 1.55 | 5.48 | 1.61 | 0.02 | 0.00 | -0.01 | 2.202 | 0.655 | 43.12 | 16.4 |
| 6.6 | 3.36 | 6.50 | 3.42 | 0.03 | -0.03 | 0.01 | 1.11 | 7.10 | 1.39 | 0.00 | -0.01 | 0.01 | 2.224 | 0.720 | 48.13 | 17.1 |
| 6.7 | 3.73 | 2.92 | 3.23 | 0.05 | -0.02 | 0.00 | 1.25 | 9.35 | 1.59 | 0.00 | -0.01 | 0.01 | 2.064 | 0.985 | 66.86 | 19.6 |
| 6.8 | 3.88 | 0.55 | 2.96 | 0.05 | -0.02 | 0.00 | 1.42 | 6.08 | 1.37 | 0.01 | 0.00 | 0.01 | 1.776 | 0.832 | 57.36 | 18.0 |
| 6.9 | 4.12 | 1.64 | 2.99 | 0.05 | -0.02 | -0.01 | 1.66 | 5.47 | 1.17 | -0.01 | 0.00 | 0.01 | 1.862 | 0.742 | 51.92 | 16.6 |
| 7.0 | 4.31 | 0.47 | 3.07 | 0.07 | -0.03 | -0.01 | 2.22 | 6.04 | 1.07 | 0.00 | 0.00 | 0.00 | 1.828 | 0.850 | 60.31 | 18.9 |
| 7.1 | 3.92 | -1.22 | 3.12 | 0.06 | -0.03 | -0.01 | 2.96 | 4.14 | 1.11 | 0.01 | 0.00 | 0.00 | 1.627 | 0.841 | 60.51 | 20.8 |
| 7.2 | 3.36 | 0.07 | 3.14 | 0.06 | -0.03 | 0.00 | 3.23 | 1.84 | 0.96 | 0.00 | 0.00 | 0.00 | 1.607 | 0.626 | 45.67 | 14.8 |
| 7.3 | 2.42 | 1.68 | 3.45 | 0.07 | -0.03 | 0.00 | 3.42 | 2.36 | 1.05 | 0.00 | 0.00 | 0.00 | 1.719 | 0.662 | 49.00 | 13.5 |
| 7.4 | 1.73 | 1.41 | 3.37 | 0.07 | -0.03 | 0.00 | 2.65 | 2.97 | 1.40 | 0.01 | 0.00 | 0.00 | 1.637 | 0.715 | 53.63 | 13.9 |
| 7.5 | 1.77 | 1.06 | 3.07 | 0.07 | -0.04 | -0.01 | 2.10 | 3.01 | 1.40 | 0.01 | 0.00 | 0.00 | 1.564 | 0.693 | 52.72 | 12.9 |
| 7.6 | 1.65 | 0.48 | 2.96 | 0.07 | -0.04 | -0.01 | 1.52 | 2.29 | 1.10 | 0.00 | 0.00 | 0.00 | 1.423 | 0.574 | 44.25 | 11.0 |
| 7.7 | 2.37 | 1.10 | 3.24 | 0.09 | -0.04 | -0.01 | 0.86 | 1.48 | 0.94 | 0.00 | 0.00 | 0.00 | 1.538 | 0.356 | 27.76 | 7.7 |
| 7.8 | 3.24 | 1.61 | 3.52 | 0.09 | -0.04 | -0.01 | 1.37 | 1.66 | 1.01 | 0.00 | 0.00 | 0.00 | 1.716 | 0.392 | 31.03 | 9.7 |
| 7.9 | 2.91 | 1.56 | 3.65 | 0.10 | -0.04 | 0.00 | 2.38 | 1.51 | 1.44 | 0.00 | 0.00 | 0.00 | 1.723 | 0.515 | 41.27 | 10.8 |
| 8.0 | 1.81 | 1.98 | 3.36 | 0.10 | -0.05 | -0.01 | 2.06 | 1.38 | 1.53 | 0.01 | 0.00 | 0.00 | 1.626 | 0.509 | 41.29 | 9.6 |
| 8.1 | 2.01 | 2.11 | 3.33 | 0.11 | -0.05 | -0.01 | 1.08 | 1.32 | 1.49 | -0.01 | 0.00 | 0.00 | 1.626 | 0.400 | 32.84 | 7.9 |
| 8.2 | 2.62 | 2.73 | 3.37 | 0.13 | -0.06 | -0.01 | 1.00 | 1.36 | 1.63 | 0.00 | 0.00 | 0.00 | 1.747 | 0.381 | 31.67 | 9.1 |
| 8.3 | 2.86 | 2.66 | 3.08 | 0.14 | -0.07 | -0.01 | 1.19 | 2.06 | 1.71 | 0.00 | 0.00 | 0.00 | 1.756 | 0.471 | 39.61 | 10.3 |
| 8.4 | 2.87 | 2.36 | 2.81 | 0.17 | -0.08 | -0.02 | 1.13 | 1.76 | 1.51 | 0.01 | 0.00 | 0.00 | 1.693 | 0.432 | 36.82 | 9.1 |
| 8.5 | 3.48 | 2.71 | 2.88 | 0.16 | -0.09 | -0.01 | 1.04 | 1.85 | 0.91 | 0.01 | 0.00 | 0.00 | 1.774 | 0.356 | 30.70 | 9.5 |
| 8.6 | 3.84 | 2.43 | 3.65 | 0.22 | -0.11 | -0.02 | 1.97 | 2.11 | 0.73 | -0.02 | 0.00 | 0.01 | 1.869 | 0.429 | 37.38 | 11.8 |
| 8.7 | 2.93 | 2.19 | 4.02 | 0.27 | -0.17 | -0.04 | 2.37 | 1.60 | 1.38 | 0.00 | -0.02 | 0.01 | 1.814 | 0.492 | 43.43 | 11.5 |
| 8.8 | 2.84 | 2.72 | 3.72 | 0.38 | -0.18 | -0.06 | 1.72 | 1.07 | 1.66 | 0.02 | -0.13 | -0.03 | 1.806 | 0.410 | 36.61 | 10.1 |
| 8.9 | 3.35 | 3.61 | 3.73 | 0.51 | -0.09 | -0.05 | 1.76 | 1.10 | 1.46 | 0.19 | -0.15 | -0.07 | 1.925 | 0.375 | 33.79 | 11.4 |
| 9.0 | 3.52 | 4.37 | 4.17 | 0.44 | -0.09 | -0.01 | 2.37 | 1.87 | 1.54 | 0.46 | -0.14 | -0.11 | 2.059 | 0.467 | 42.64 | 14.0 |
| 9.1 | 2.95 | 4.27 | 4.37 | 0.23 | -0.07 | 0.08 | 2.79 | 2.94 | 2.11 | 0.56 | -0.19 | -0.12 | 2.065 | 0.633 | 58.39 | 15.8 |
| 9.2 | 2.61 | 3.86 | 4.16 | 0.12 | -0.01 | 0.17 | 2.37 | 3.32 | 2.52 | 0.56 | -0.19 | -0.01 | 2.002 | 0.683 | 63.68 | 15.5 |
| 9.3 | 2.91 | 3.57 | 3.98 | -0.07 | 0.03 | 0.08 | 2.52 | 4.00 | 2.71 | 0.66 | -0.19 | 0.12 | 2.017 | 0.763 | 71.88 | 16.7 |
| 9.4 | 2.37 | 2.63 | 3.89 | -0.30 | 0.07 | -0.03 | 2.76 | 3.88 | 2.93 | 0.46 | -0.15 | 0.12 | 1.912 | 0.834 | 79.46 | 17.0 |
| 9.5 | 2.11 | 2.86 | 3.73 | -0.24 | 0.07 | -0.11 | 2.24 | 3.57 | 3.12 | 0.32 | -0.12 | 0.04 | 1.878 | 0.792 | 76.29 | 15.7 |
| 9.6 | 2.47 | 2.77 | 3.68 | -0.26 | 0.07 | -0.08 | 1.97 | 4.24 | 3.57 | 0.34 | -0.10 | -0.07 | 1.921 | 0.848 | 82.54 | 16.9 |
| 9.7 | 2.64 | 1.85 | 2.75 | -0.38 | 0.06 | 0.02 | 2.08 | 4.62 | 4.05 | 0.23 | -0.10 | -0.09 | 1.836 | 0.977 | 96.02 | 18.5 |
| 9.8 | 2.89 | 0.70 | 2.02 | -0.35 | 0.10 | 0.05 | 2.18 | 3.59 | 3.22 | 0.05 | -0.10 | -0.02 | 1.644 | 0.911 | 90.50 | 17.3 |
| 9.9 | 2.98 | 1.91 | 2.55 | -0.23 | 0.10 | 0.02 | 2.70 | 2.37 | 2.63 | -0.02 | -0.05 | 0.00 | 1.739 | 0.739 | 74.14 | 13.7 |
| 10.0 | 2.36 | 2.70 | 2.92 | -0.14 | 0.08 | 0.02 | 3.16 | 3.97 | 3.41 | 0.00 | -0.05 | 0.01 | 1.879 | 0.934 | 94.66 | 18.0 |
| 10.1 | 1.64 | 0.86 | 1.59 | -0.15 | 0.08 | -0.01 | 2.57 | 4.28 | 3.54 | 0.06 | -0.04 | 0.02 | 1.594 | 1.087 | 111.27 | 19.3 |
| 10.2 | 2.05 | 0.80 | 1.54 | -0.17 | 0.08 | -0.01 | 1.92 | 2.83 | 2.23 | -0.01 | -0.04 | -0.03 | 1.450 | 0.802 | 82.87 | 13.4 |
| 10.3 | 2.39 | 1.65 | 2.36 | -0.07 | 0.10 | 0.06 | 1.99 | 2.79 | 1.82 | -0.01 | -0.02 | -0.02 | 1.612 | 0.682 | 71.25 | 11.9 |
| 10.4 | 2.72 | 1.52 | 3.18 | -0.11 | 0.09 | 0.03 | 1.94 | 3.48 | 2.24 | 0.05 | 0.02 | 0.06 | 1.735 | 0.736 | 77.59 | 14.4 |
| 10.5 | 3.05 | 0.76 | 3.04 | -0.10 | 0.06 | -0.05 | 2.52 | 3.18 | 3.06 | -0.01 | 0.02 | 0.02 | 1.731 | 0.844 | 89.80 | 16.8 |
| 10.6 | 2.55 | 1.00 | 2.79 | -0.03 | 0.05 | -0.01 | 2.82 | 2.35 | 3.05 | 0.01 | 0.05 | -0.02 | 1.669 | 0.821 | 88.24 | 15.0 |
| 10.7 | 2.65 | 1.64 | 2.72 | -0.06 | 0.00 | 0.01 | 2.47 | 2.36 | 3.64 | 0.10 | 0.06 | -0.01 | 1.732 | 0.816 | 88.47 | 14.8 |
| 10.8 | 3.03 | 1.91 | 1.89 | -0.14 | -0.08 | 0.01 | 2.92 | 2.57 | 3.52 | 0.07 | 0.03 | -0.01 | 1.738 | 0.863 | 94.51 | 15.9 |
| 10.9 | 2.74 | 2.22 | 1.97 | -0.14 | -0.07 | 0.02 | 3.51 | 2.88 | 3.02 | -0.01 | -0.10 | 0.01 | 1.761 | 0.890 | 98.31 | 16.3 |
| 11.0 | 2.14 | 2.29 | 2.15 | -0.06 | 0.04 | 0.00 | 3.59 | 3.55 | 3.20 | -0.04 | -0.12 | 0.02 | 1.771 | 0.973 | 108.46 | 17.9 |
| 11.1 | 2.07 | 1.85 | 1.89 | -0.04 | 0.07 | -0.03 | 3.27 | 4.07 | 3.22 | 0.07 | -0.10 | 0.02 | 1.725 | 1.021 | 114.83 | 18.5 |
| 11.2 | 2.20 | 1.32 | 1.95 | -0.17 | 0.13 | -0.02 | 3.64 | 4.42 | 3.06 | 0.03 | -0.06 | -0.03 | 1.725 | 1.073 | 121.85 | 19.6 |
| 11.3 | 1.60 | 0.42 | 2.11 | -0.09 | 0.13 | 0.01 | 3.91 | 4.42 | 3.13 | -0.08 | 0.01 | 0.00 | 1.649 | 1.158 | 132.68 | 21.5 |
| 11.4 | 1.19 | -0.23 | 2.11 | -0.02 | 0.09 | -0.02 | 3.60 | 3.90 | 3.48 | -0.01 | 0.05 | 0.01 | 1.553 | 1.179 | 136.23 | 22.5 |
| 11.5 | 1.07 | -0.47 | 1.85 | -0.06 | 0.04 | -0.02 | 3.38 | 3.04 | 3.62 | 0.02 | 0.04 | -0.03 | 1.459 | 1.146 | 133.60 | 22.4 |
| 11.6 | 0.99 | -0.02 | 1.71 | -0.08 | 0.07 | 0.01 | 3.16 | 2.50 | 3.76 | 0.00 | 0.01 | -0.04 | 1.442 | 1.089 | 128.07 | 20.5 |
| 11.7 | 1.06 | 0.28 | 1.34 | -0.06 | 0.09 | 0.03 | 3.04 | 2.54 | 3.91 | -0.01 | 0.08 | -0.03 | 1.446 | 1.094 | 129.71 | 19.8 |
| 11.8 | 1.08 | 0.22 | 1.02 | -0.09 | 0.03 | 0.03 | 3.10 | 2.46 | 3.75 | 0.01 | 0.12 | -0.02 | 1.409 | 1.101 | 131.72 | 20.0 |
| 11.9 | 0.86 | 0.45 | 0.92 | -0.11 | -0.05 | 0.04 | 3.12 | 2.20 | 3.64 | -0.04 | 0.12 | -0.02 | 1.383 | 1.081 | 130.36 | 19.2 |
| 12.0 | 0.88 | 0.76 | 0.75 | -0.07 | -0.12 | 0.07 | 2.89 | 2.33 | 3.68 | -0.08 | 0.06 | 0.03 | 1.390 | 1.067 | 129.74 | 18.7 |
| 12.1 | 0.90 | 0.83 | 0.40 | -0.03 | -0.11 | 0.01 | 3.07 | 2.55 | 3.60 | -0.08 | -0.05 | 0.05 | 1.391 | 1.106 | 135.61 | 19.7 |
| 12.2 | 0.61 | 0.72 | 0.23 | 0.01 | -0.05 | 0.00 | 3.06 | 2.80 | 3.30 | -0.08 | -0.09 | 0.02 | 1.345 | 1.135 | 140.36 | 20.7 |
| 12.3 | 0.43 | 0.45 | 0.09 | 0.05 | 0.01 | 0.01 | 2.84 | 2.75 | 3.16 | -0.03 | -0.10 | 0.01 | 1.276 | 1.143 | 142.54 | 21.3 |
| 12.4 | 0.47 | 0.52 | -0.01 | 0.05 | 0.06 | 0.03 | 2.54 | 2.66 | 2.76 | 0.02 | -0.06 | 0.02 | 1.225 | 1.084 | 136.21 | 20.1 |
| 12.5 | 0.69 | 0.43 | 0.31 | 0.01 | 0.04 | 0.00 | 2.44 | 2.78 | 2.56 | 0.06 | -0.02 | 0.06 | 1.248 | 1.039 | 131.69 | 18.6 |
| 12.6 | 0.94 | 0.34 | 0.35 | -0.03 | 0.05 | -0.02 | 2.59 | 2.77 | 2.80 | 0.06 | -0.03 | 0.04 | 1.288 | 1.056 | 134.90 | 19.0 |
| 12.7 | 0.84 | 0.20 | 0.12 | -0.06 | 0.06 | -0.04 | 3.02 | 2.85 | 2.76 | 0.05 | -0.01 | 0.03 | 1.282 | 1.122 | 144.39 | 21.0 |
| 12.8 | 0.40 | -0.04 | 0.00 | -0.10 | 0.06 | -0.05 | 3.08 | 2.77 | 2.62 | 0.00 | 0.00 | 0.00 | 1.214 | 1.164 | 151.02 | 22.6 |
| 12.9 | 0.19 | -0.18 | -0.07 | -0.06 | 0.06 | -0.01 | 2.96 | 2.65 | 2.46 | -0.06 | 0.02 | -0.04 | 1.157 | 1.164 | 152.17 | 23.1 |
| 13.0 | -0.08 | -0.34 | -0.10 | 0.00 | 0.03 | 0.02 | 2.90 | 2.51 | 2.28 | -0.05 | 0.04 | 0.00 | 1.094 | 1.170 | 154.21 | 24.0 |
| 13.1 | -0.37 | -0.45 | -0.05 | 0.03 | 0.03 | -0.01 | 2.59 | 2.28 | 2.13 | 0.01 | 0.03 | 0.02 | 1.015 | 1.149 | 152.53 | 24.5 |
| 13.2 | -0.36 | -0.45 | 0.00 | -0.02 | 0.02 | -0.01 | 2.20 | 1.99 | 2.01 | 0.04 | 0.05 | -0.01 | 0.952 | 1.085 | 145.15 | 23.7 |
| 13.3 | -0.24 | -0.30 | 0.07 | -0.05 | -0.01 | 0.01 | 1.96 | 1.79 | 1.93 | 0.01 | 0.04 | 0.00 | 0.934 | 1.015 | 136.80 | 21.8 |
| 13.4 | -0.09 | -0.13 | 0.09 | -0.03 | -0.03 | 0.00 | 1.84 | 1.75 | 1.89 | -0.01 | 0.03 | 0.03 | 0.944 | 0.967 | 131.39 | 20.0 |
| 13.5 | -0.01 | -0.11 | 0.11 | -0.03 | -0.02 | -0.04 | 1.75 | 1.78 | 1.75 | 0.01 | -0.01 | 0.01 | 0.937 | 0.939 | 128.42 | 19.1 |
| 13.6 | 0.24 | -0.13 | 0.28 | -0.06 | 0.01 | -0.02 | 1.75 | 1.69 | 1.64 | 0.00 | -0.01 | -0.02 | 0.956 | 0.885 | 122.04 | 17.2 |
| 13.7 | 0.18 | -0.04 | 0.50 | -0.05 | 0.03 | 0.00 | 2.01 | 1.59 | 1.73 | -0.04 | -0.01 | -0.02 | 1.001 | 0.888 | 123.35 | 16.8 |
| 14.0 | 0.05 | 0.08 | 0.31 | -0.05 | 0.01 | -0.02 | 1.58 | 1.69 | 1.90 | 0.03 | 0.02 | 0.04 | 0.968 | 0.889 | 126.18 | 17.1 |
| 14.5 | 0.25 | -0.24 | 0.00 | 0.01 | -0.02 | -0.01 | 1.40 | 1.47 | 1.78 | 0.03 | 0.02 | 0.03 | 0.883 | 0.879 | 129.20 | 18.4 |
| 15.0 | 0.08 | 0.06 | -0.10 | -0.01 | 0.00 | -0.02 | 1.18 | 1.12 | 1.36 | -0.01 | -0.02 | 0.01 | 0.786 | 0.777 | 118.09 | 17.1 |
| 15.5 | 0.26 | 0.26 | 0.12 | 0.05 | -0.03 | 0.01 | 1.17 | 1.12 | 1.05 | -0.01 | -0.01 | 0.00 | 0.821 | 0.678 | 106.52 | 13.1 |
| 16.0 | 0.43 | 0.33 | 0.29 | 0.02 | -0.01 | -0.01 | 1.02 | 1.07 | 0.97 | -0.01 | 0.00 | -0.01 | 0.845 | 0.603 | 97.76 | 10.3 |
| 16.5 | 0.56 | 0.42 | 0.46 | 0.01 | 0.02 | 0.01 | 1.02 | 1.03 | 0.91 | 0.03 | -0.01 | 0.00 | 0.888 | 0.555 | 92.85 | 8.3 |
| 17.0 | 0.58 | 0.34 | 0.43 | -0.05 | 0.07 | -0.08 | 1.50 | 1.22 | 1.34 | -0.20 | 0.10 | 0.01 | 0.967 | 0.699 | 120.42 | 11.4 |
| 17.5 | 0.37 | 0.42 | 0.23 | 0.06 | -0.02 | -0.01 | 0.88 | 0.94 | 0.85 | 0.02 | -0.02 | -0.01 | 0.804 | 0.553 | 98.17 | 9.9 |
| 18.0 | 0.33 | 0.40 | 0.35 | 0.02 | -0.01 | 0.00 | 0.99 | 0.92 | 0.86 | 0.05 | -0.03 | -0.02 | 0.824 | 0.562 | 102.48 | 9.5 |
| 18.5 | 0.44 | 0.43 | 0.37 | 0.01 | 0.00 | 0.01 | 0.85 | 1.03 | 0.80 | 0.04 | -0.02 | 0.00 | 0.836 | 0.533 | 99.94 | 8.6 |
| 19.0 | 0.46 | 0.31 | 0.43 | 0.00 | 0.00 | 0.01 | 0.86 | 0.91 | 0.75 | 0.03 | -0.02 | 0.00 | 0.816 | 0.515 | 99.14 | 8.4 |
| 19.5 | 0.41 | 0.33 | 0.44 | 0.01 | 0.01 | 0.01 | 0.85 | 0.84 | 0.69 | 0.03 | -0.01 | -0.01 | 0.799 | 0.496 | 98.00 | 8.2 |
| 20.0 | 0.45 | 0.40 | 0.53 | 0.02 | 0.00 | 0.02 | 0.76 | 0.83 | 0.69 | 0.07 | -0.02 | -0.01 | 0.822 | 0.462 | 93.69 | 7.0 |
| 20.5 | 0.47 | 0.41 | 0.55 | 0.00 | 0.01 | 0.01 | 0.79 | 0.90 | 0.74 | 0.08 | -0.03 | 0.04 | 0.841 | 0.480 | 99.71 | 7.1 |
| 21.0 | 0.44 | 0.29 | 0.56 | -0.05 | 0.02 | -0.02 | 0.69 | 0.85 | 0.73 | 0.06 | -0.03 | 0.00 | 0.806 | 0.468 | 99.63 | 7.5 |
| 21.5 | 0.44 | 0.24 | 0.51 | -0.07 | 0.03 | 0.01 | 0.63 | 0.75 | 0.66 | 0.03 | -0.01 | 0.00 | 0.769 | 0.442 | 96.28 | 7.7 |
| 22.0 | 0.48 | 0.27 | 0.50 | -0.05 | 0.03 | 0.01 | 0.63 | 0.68 | 0.66 | 0.02 | 0.00 | 0.00 | 0.773 | 0.423 | 94.31 | 7.2 |
| 22.5 | 0.46 | 0.20 | 0.57 | -0.05 | 0.02 | 0.00 | 0.63 | 0.72 | 0.78 | 0.00 | 0.00 | 0.00 | 0.785 | 0.454 | 103.49 | 8.0 |
| 23.0 | 0.54 | 0.24 | 0.30 | -0.04 | 0.02 | 0.00 | 0.64 | 0.52 | 0.67 | 0.01 | 0.01 | 0.00 | 0.729 | 0.417 | 97.25 | 8.4 |
| 23.5 | 0.35 | 0.35 | 0.45 | -0.03 | 0.02 | 0.00 | 0.69 | 0.51 | 0.57 | -0.01 | 0.01 | -0.01 | 0.739 | 0.400 | 95.28 | 7.2 |
| 24.0 | 0.34 | 0.37 | 0.37 | -0.04 | 0.01 | 0.00 | 0.58 | 0.54 | 0.57 | -0.01 | 0.00 | 0.01 | 0.716 | 0.393 | 95.50 | 7.6 |
| 24.5 | 0.33 | 0.22 | 0.41 | -0.02 | 0.01 | 0.01 | 0.45 | 0.46 | 0.44 | -0.01 | 0.00 | 0.00 | 0.659 | 0.343 | 85.10 | 8.4 |
| 25.0 | 0.40 | 0.32 | 0.43 | -0.02 | 0.01 | 0.00 | 0.41 | 0.41 | 0.42 | -0.01 | 0.00 | 0.00 | 0.686 | 0.299 | 75.86 | 6.5 |

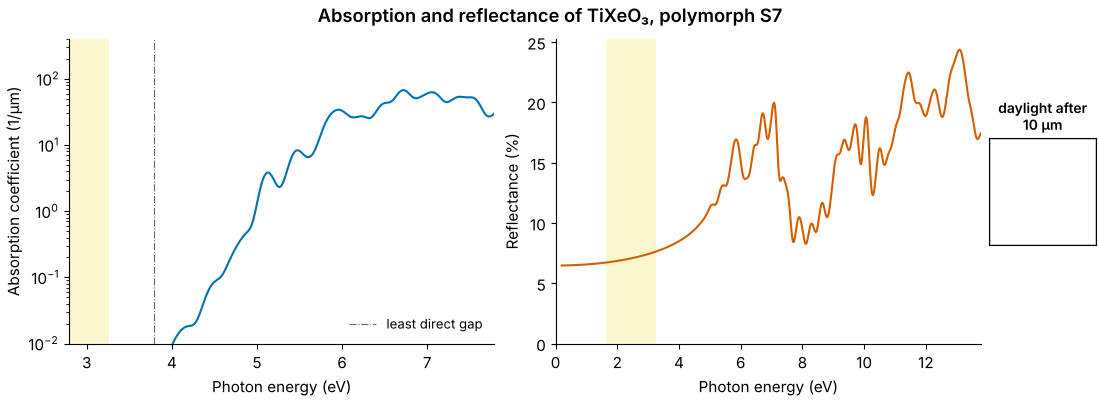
The absorption coefficient of the mean permittivity (left), and the reflectance face on as a mean over polarisations, smoothed by 0.05 eV (middle), moved up by 1.56 eV to HSE06's gap. Yellow marks the visible range. The square is the colour of daylight after 10 µm of the crystal, with no loss to reflection.

Daylight that has passed 10 µm of the crystal has the CIELAB coordinates L* 100, a* 0, b* 0, which is colourless. With no shift it has L* 99, a* -4, b* 12, which is pale yellow. Daylight and the eye are the CIE's standards, D65 and the observer of 1931. Excitons, which are left out, absorb below the gap, and so could colour it.

These are the most prominent peaks of the mean ε₂ between bands below 14 eV, after smoothing by 0.1 eV. The shares are those of the transitions within 0.25 eV of each, by the shells on which they start and end.

| Energy (eV) | ε₂ | Largest shares |
| --- | --- | --- |
| 5.96 | 2.14 | O p → Ti d 52%, Xe p → Ti d 27% and Xe p → O p 11% |
| 6.68 | 3.44 | O p → Ti d 69% and Xe p → Ti d 8% |
| 9.66 | 3.29 | O p → Ti d 47% and O p → O p 20% |
| 11.28 | 3.71 | Xe p → Xe d 24%, O p → Ti d 17% and Xe p → O p 12% |

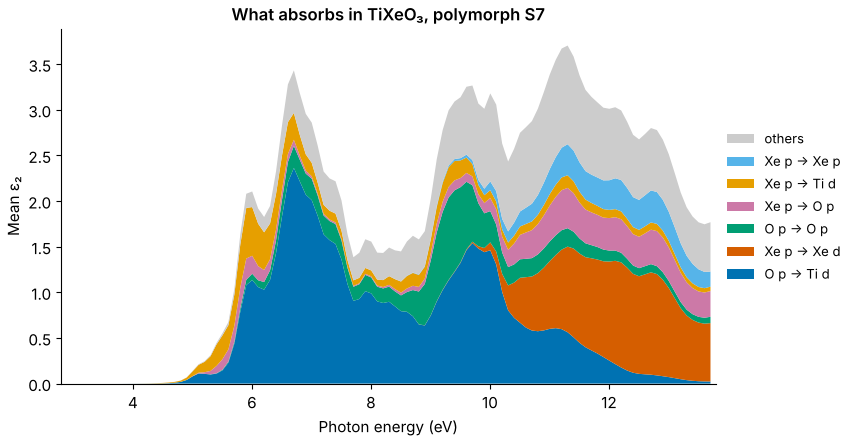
The mean ε₂, moved up by 1.56 eV to HSE06's gap, smoothed by 0.1 eV and split by the shells on which its transitions start and end. The shares are those at the coarser mesh's points, by the states' weights in the atoms' spheres.

#### Energy loss and films

A fast electron loses energy in proportion to −Im(1/ε), which peaks at a plasmon, where ε₁ passes through zero. A peak at which ε₁ stays far from zero comes from transitions between bands, and the main plasmon can lie above the range shown. Local fields, which are left out, move such peaks, and transitions above 30 eV count here only by their static part. The curve is highest near the end of its range, and isn't reliable there, since local fields can damp such a rise strongly and the calculated bands are running out.

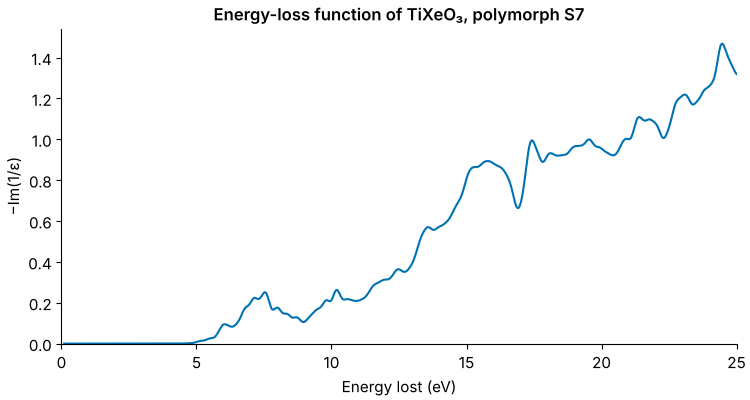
The loss function of the mean permittivity, as fast electrons would see it at small angles, moved up by 1.56 eV to HSE06's gap, smoothed by 0.1 eV.

| Peak (eV) | −Im(1/ε) | ε₁ there | ε₂ there |
| --- | --- | --- | --- |
| 15.78 | 0.89 | 0.28 | 1.04 |
| 24.46 | 1.47 | 0.30 | 0.46 |

A free-standing film of thickness d passes the share |(1 − r²) e^(iδ) / (1 − r² e^(2iδ))|² of the light, with r = (√ε − 1)/(√ε + 1) and δ = 2π √ε d/λ. The table gives it in %, for the mean permittivity.

| Wavelength (nm) | 50 nm | 200 nm | 1000 nm |
| --- | --- | --- | --- |
| 193 | 12.1 | 0.1 | 0.0 |
| 248 | 80.0 | 59.2 | 21.2 |
| 355 | 72.9 | 100.0 | 99.6 |
| 405 | 74.9 | 83.7 | 78.8 |
| 486 | 78.9 | 76.2 | 95.9 |
| 589 | 83.3 | 92.8 | 91.5 |
| 656 | 85.7 | 99.5 | 89.8 |
| 1064 | 93.5 | 79.9 | 92.0 |
| 1550 | 96.7 | 77.7 | 92.3 |
| 2500 | 98.7 | 85.7 | 81.0 |

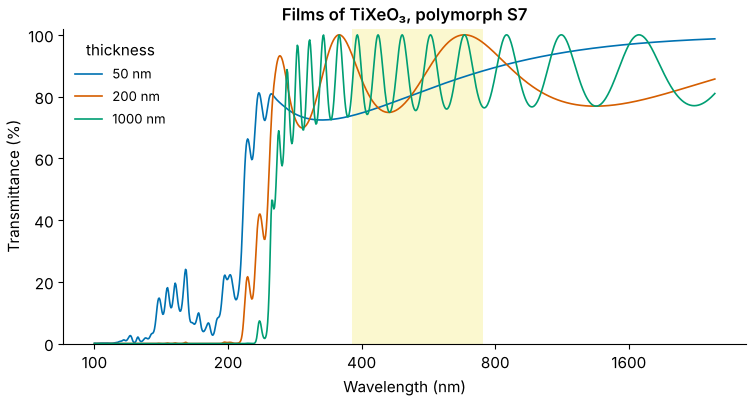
The transmittance of free-standing films of fine grains, with their interference fringes, moved up by 1.56 eV to HSE06's gap. Yellow marks the visible range.

#### Refractive index

Under the gap the principal indices are the roots of the tensor's eigenvalues, and the birefringence is the greatest less the least. The lattice's part, which lowers the index in the infrared, is left out.

| Wavelength (nm) | Least | Middle | Greatest | Mean | Birefringence |
| --- | --- | --- | --- | --- | --- |
| 355 | 1.673 | 1.745 | 1.916 | 1.778 | 0.243 |
| 405 | 1.654 | 1.719 | 1.880 | 1.751 | 0.226 |
| 486 | 1.637 | 1.696 | 1.848 | 1.727 | 0.211 |
| 589 | 1.626 | 1.681 | 1.827 | 1.711 | 0.202 |
| 656 | 1.621 | 1.675 | 1.819 | 1.705 | 0.198 |
| 1064 | 1.610 | 1.661 | 1.799 | 1.690 | 0.189 |
| 1550 | 1.607 | 1.657 | 1.793 | 1.685 | 0.187 |
| 2500 | 1.605 | 1.654 | 1.790 | 1.683 | 0.185 |
| 5000 | 1.604 | 1.653 | 1.788 | 1.682 | 0.184 |

The Abbe number is (n₅₈₉ − 1)/(n₄₈₆ − n₆₅₆) = 0.7113/0.02192 = 32. Infrared phonons and excitons, which are missing, would both lower it.

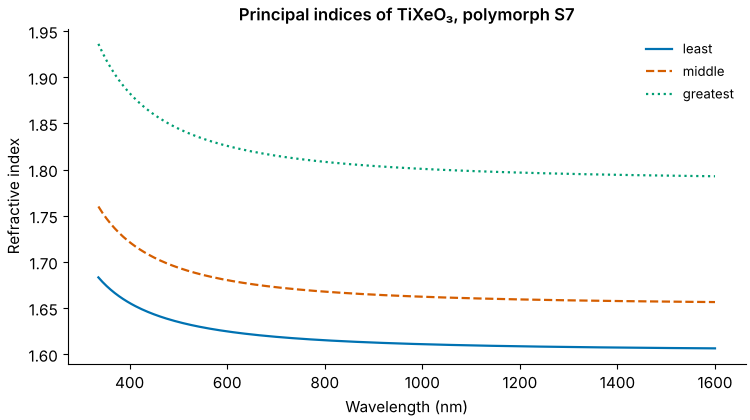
The three principal refractive indices where the crystal doesn't absorb by direct transitions, moved up by 1.56 eV to HSE06's gap. The lattice's part is left out.

Up to 2.84 eV the mean permittivity fits Sellmeier's form n² = 1.6861 + 1.1470 λ²/(λ² − 0.02856), with λ in µm, and misses by 2.9e-05 as a root mean square. From it come the group index, n − λ dn/dλ, and the dispersion of the group velocity, λ³/(2πc²) d²n/dλ². The lattice's part, which turns the dispersion negative in the infrared, is left out.

| Wavelength (nm) | Index | Group index | Dispersion (fs²/mm) |
| --- | --- | --- | --- |
| 486 | 1.729 | 1.833 | 312 |
| 589 | 1.713 | 1.779 | 227 |
| 656 | 1.707 | 1.758 | 193 |
| 1064 | 1.692 | 1.710 | 105 |
| 1550 | 1.687 | 1.696 | 69 |
| 2500 | 1.685 | 1.688 | 42 |

#### As a solar absorber

A film of thickness d with a mirror behind it absorbs the share 1 − exp(−2αd) of each energy in the standard spectrum AM1.5G (ASTM G173, 1000 W/m²), which gives its short-circuit current J. Its dark current is taken as the emission of a perfect absorber with its gap of 3.7909 eV, without spin–orbit coupling, at 300 K: J₀ = 2πq (kT)³ (x² + 2x + 2) exp(−x)/(h³c²) = 1.23e-57 mA/cm², with q the electron's charge and x the gap over kT. So a weak edge lowers the current, and isn't allowed to raise the open-circuit voltage, V = kT ln(J/J₀ + 1)/q. The efficiency is the greatest power on the diode's curve, J × V × the fill factor, over the sunlight's. All the sunlight above the gap would give 0.1 mA/cm² and 0.3%, which is Shockley and Queisser's limit. Defects, reflection and transport are left out.

| Thickness (nm) | J (mA/cm²) | Share of the light above the gap (%) | V (V) | Fill factor | Efficiency (%) |
| --- | --- | --- | --- | --- | --- |
| 50 | 0.00 | 0 | 3.122 | 0.952 | 0.0 |
| 100 | 0.00 | 0 | 3.139 | 0.953 | 0.0 |
| 200 | 0.00 | 0 | 3.157 | 0.953 | 0.0 |
| 500 | 0.00 | 0 | 3.181 | 0.953 | 0.0 |
| 1000 | 0.00 | 1 | 3.199 | 0.953 | 0.0 |
| 2000 | 0.00 | 1 | 3.217 | 0.954 | 0.0 |
| 5000 | 0.00 | 4 | 3.240 | 0.954 | 0.0 |

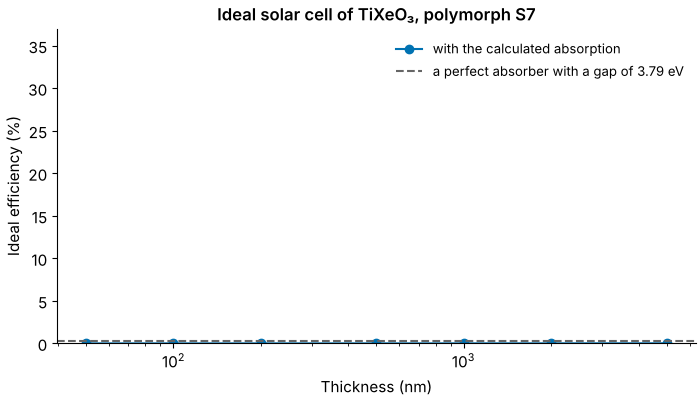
An ideal solar cell's efficiency against the film's thickness, with two passes of the light and a perfect absorber's dark current.

#### Error bars

Each value was found again from the coarser mesh's spectrum, and with the gap raised by its own error bar. Its error bar is the root of the sum of the two changes' squares. That covers the sampling of the Brillouin zone alone, and not along a₃, where both meshes have the same count. The last column has each value with r²SCAN+rVV10's own gap, and so shows how much it hangs on the functional. Neither covers excitons, local fields or the lattice's motion.

|  | Finer mesh | Coarser mesh | Gap raised by its error bar | ± | Shifted by 0.98 eV | With no shift |
| --- | --- | --- | --- | --- | --- | --- |
| Mean electronic permittivity after the shift | 2.833 | 2.838 | 2.829 | 0.007 | 2.946 | 3.185 |
| Least principal permittivity | 2.571 | 2.571 | 2.568 | 0.003 | 2.659 | 2.840 |
| Greatest principal permittivity | 3.196 | 3.199 | 3.191 | 0.006 | 3.343 | 3.655 |
| Mean index at 589 nm | 1.7113 | 1.7131 | 1.7100 | 0.0022 | 1.7520 | 1.8430 |
| Birefringence at 589 nm without local fields | 0.2016 | 0.2027 | 0.2010 | 0.0013 | 0.2207 | 0.2676 |
| Abbe number | 32.4 | 32.3 | 32.7 | 0.3 | 26.6 | – |
| Energy at which absorption first reaches 1 per µm (eV) | 4.981 | 4.957 | 5.001 | 0.031 | 4.419 | 3.454 |
| Absorption 0.5 eV above the least direct gap (1/µm) | 0.02 | 0.03 | 0.02 | 0.01 | 0.02 | 0.01 |
| Absorption 1 eV above the least direct gap (1/µm) | 0.34 | 0.22 | 0.34 | 0.12 | 0.30 | 0.23 |
| Ideal solar efficiency of a 500 nm film (%) | 0.00 | 0.00 | 0.00 | 0.00 | 0.04 | 1.35 |
| Ideal solar efficiency of a 2 µm film (%) | 0.00 | 0.00 | 0.00 | 0.00 | 0.14 | 2.70 |
| Solar limit of a perfect absorber with the same gap (%) | 0.29 | 0.29 | 0.24 | 0.05 | 2.71 | 17.84 |
| Reflectance at 589 nm (%) | 6.90 | 6.92 | 6.88 | 0.03 | 7.48 | 8.80 |

The error bar of HSE06's gaps is the 0.0200 eV between its two meshes, and covers the mesh alone.

#### Limits

The shift rests on HSE06. Another hybrid can give another gap, which the error bars don't cover.

Local fields differ between the axes, so they can change the birefringence by far more than its error bar here. A self-consistent response to a field includes them, and this spectrum doesn't.

Gaussians at a few k-points give the absorption just above the edge as separate bumps, and what they spill under the least direct gap is cut from ε₂ but kept in ε₁. So the onset and any thin film's efficiency are rough.

Transitions within an open shell (d–d or f–f), which are weak but can set a crystal's colour, aren't described by independent electrons. Nor are the multiplets and the pull of a hole left in such a shell, so an edge that starts on one is rough.

HSE06's cycles stopped before the gap had settled. Another HSE06 run in VASP, of S7 (P1) at 500 eV on the 2×1×1 mesh, had Pulay's mixing, a slightly finer grid and a tighter tolerance. These are its cycles and its levels at the band edges.

```
       N       E                     dE             d eps       ncg     rms          rms(c)
DAV:   1    -0.509538584402E+03   -0.50954E+03   -0.16260E+01  3750   0.319E+01    0.111E+01
DAV:   2    -0.508264087072E+03    0.12745E+01   -0.21341E+00  4230   0.800E+00    0.765E+00
DAV:   3    -0.508344979164E+03   -0.80892E-01   -0.30015E+00  4470   0.114E+01    0.589E+00
DAV:   4    -0.509969436896E+03   -0.16245E+01   -0.63687E+00  4440   0.201E+01    0.948E+00
DAV:   5    -0.508279056480E+03    0.16904E+01   -0.12469E+00  3930   0.805E+00    0.532E+00
DAV:   6    -0.508013050109E+03    0.26601E+00   -0.27316E-01  4440   0.312E+00    0.307E+00
DAV:   7    -0.508161916344E+03   -0.14887E+00   -0.47373E-02  4560   0.106E+00    0.335E+00
DAV:   8    -0.507937382991E+03    0.22453E+00   -0.69568E-01  4500   0.359E+00    0.401E-01
DAV:   9    -0.508054048926E+03   -0.11667E+00   -0.22004E-01  4530   0.166E+00    0.170E+00
DAV:  10    -0.508095830905E+03   -0.41782E-01   -0.37968E-02  4620   0.736E-01    0.236E+00
DAV:  11    -0.508100656841E+03   -0.48259E-02   -0.87959E-03  4770   0.296E-01    0.258E+00
DAV:  12    -0.508052479198E+03    0.48178E-01   -0.10753E-02  4680   0.451E-01    0.212E+00
DAV:  13    -0.508005822472E+03    0.46657E-01   -0.36550E-02  4560   0.814E-01    0.130E+00
DAV:  14    -0.508006712724E+03   -0.89025E-03   -0.98091E-03  4680   0.373E-01    0.984E-01
DAV:  15    -0.507994773712E+03    0.11939E-01   -0.13725E-02  4620   0.582E-01    0.442E-01
DAV:  16    -0.507996135463E+03   -0.13618E-02   -0.21207E-02  4590   0.608E-01    0.156E-01
DAV:  17    -0.507999857647E+03   -0.37222E-02   -0.42509E-03  4680   0.256E-01    0.369E-01
DAV:  18    -0.507999531978E+03    0.32567E-03   -0.15848E-04  4500   0.570E-02    0.380E-01
DAV:  19    -0.507998898190E+03    0.63379E-03   -0.56223E-05  3690   0.386E-02    0.349E-01
DAV:  20    -0.507997724765E+03    0.11734E-02   -0.49414E-04  4410   0.109E-01    0.247E-01
DAV:  21    -0.507997205853E+03    0.51891E-03   -0.75926E-04  4440   0.112E-01    0.134E-01
DAV:  22    -0.507997263306E+03   -0.57453E-04   -0.14066E-04  3900   0.489E-02    0.946E-02
DAV:  23    -0.507997231507E+03    0.31799E-04   -0.48868E-05  3690   0.326E-02    0.673E-02
DAV:  24    -0.507997204842E+03    0.26664E-04   -0.28851E-05  3180   0.283E-02    0.456E-02
DAV:  25    -0.507997194985E+03    0.98569E-05   -0.51774E-05  2880   0.231E-02    0.257E-02
DAV:  26    -0.507997192214E+03    0.27713E-05   -0.27073E-05  3030   0.221E-02
   1 F= -.50799719E+03 E0= -.50799719E+03  d E =-.300005E-33  mag=    12.0000
```

```
 spin component 1
 k-point     1 :       0.0000    0.0000    0.0000
  band No.  band energies     occupation
    233      -2.1065      1.00000
    234      -2.1025      1.00000
    235       1.6485      0.00000
    236       1.8768      0.00000
```

The earlier run on that mesh ended on this energy, and had these edges among the mesh's own points.

```
   1 F= -.50799858E+03 E0= -.50799858E+03  d E =-.161564E-39  mag=    12.0000
```

```
 spin component 1
 k-point     1 :       0.0000    0.0000    0.0000
  band No.  band energies     occupation
    233      -2.1222      1.00000
    234      -2.1195      1.00000
    235       1.6914      0.00000
    236       1.9197      0.00000
```

The gap at those points thus goes from 1.6914 − (-2.1195) = 3.811 eV to 1.6485 − (-2.1025) = 3.751 eV. The error bars don't cover that, either in the gap or in the shift.



Further known sources of error: the limited number of empty bands; the electrons' incomplete convergence.

